# Simulated properties of Zn3Ga8Co, polymorph F2 (part 3 of 3)

Zn3Ga8Co is treated as an alloy, with no charges. A structure search gave the polymorphs and their orderings their names. “The learned potential” is the interatomic potential of that search. Our DFT code, like VASP, is a plane-wave DFT code. These logs supplement a report on the compound, whose other calculations supply the inputs that aren't derived here.

F2-183, an ordering of polymorph F2, as partly relaxed in r²SCAN+rVV10 with no U, in fractional coordinates:
P1; a 6.412, b 10.846, c 12.092, α 69.4, β 84.6, γ 87.5
Zn 0.107 0.252 0.379
Zn 0.160 0.883 0.448
Zn 0.954 0.930 0.753
Zn 0.755 0.361 0.244
Zn 0.607 0.992 0.233
Zn 0.620 0.743 0.372
Zn 0.656 0.405 0.449
Zn 0.341 0.595 0.553
Zn 0.446 0.429 0.758
Zn 0.266 0.460 0.426
Zn 0.073 0.299 0.781
Zn 0.924 0.703 0.220
Ga 0.057 0.071 0.250
Ga 0.895 0.759 0.624
Ga 0.851 0.107 0.553
Ga 0.767 0.964 0.428
Ga 0.527 0.190 0.438
Ga 0.379 0.010 0.759
Ga 0.247 0.634 0.759
Ga 0.478 0.811 0.565
Ga 0.576 0.802 0.771
Ga 0.241 0.033 0.561
Ga 0.566 0.552 0.902
Ga 0.802 0.225 0.103
Ga 0.433 0.447 0.106
Ga 0.497 0.998 0.000
Ga 0.189 0.774 0.901
Ga 0.754 0.749 0.000
Ga 0.429 0.199 0.233
Ga 0.559 0.572 0.249
Ga 0.380 0.280 0.628
Ga 0.249 0.861 0.238
Ga 0.042 0.670 0.424
Ga 0.873 0.501 0.769
Ga 0.759 0.139 0.761
Ga 0.969 0.329 0.571
Ga 0.733 0.549 0.567
Ga 0.075 0.050 0.901
Ga 0.301 0.720 0.097
Ga 0.919 0.949 0.102
Ga 0.996 0.496 0.002
Ga 0.693 0.272 0.906
Ga 0.248 0.254 0.992
Ga 0.104 0.492 0.234
Co 0.899 0.683 0.844
Co 0.108 0.310 0.154
Co 0.410 0.181 0.842
Co 0.589 0.812 0.152
Zn has 7 to 10 neighbours at 2.46–2.95 Å (uncounted ones from 2.94); Ga has 2 to 9 neighbours at 2.30–2.98 Å (uncounted ones from 2.84); Co has 9 neighbours at 2.30–2.57 Å.

F2-567, an ordering of polymorph F2, as partly relaxed in r²SCAN+rVV10 with no U, in fractional coordinates:
P1; a 6.413, b 10.840, c 12.077, α 70.0, β 84.4, γ 87.3
Zn 0.062 0.069 0.241
Zn 0.159 0.906 0.446
Zn 0.906 0.758 0.625
Zn 0.845 0.096 0.557
Zn 0.955 0.927 0.754
Zn 0.241 0.633 0.760
Zn 0.499 0.998 0.004
Zn 0.425 0.198 0.226
Zn 0.389 0.256 0.623
Zn 0.461 0.432 0.746
Zn 0.030 0.693 0.435
Zn 0.744 0.545 0.565
Ga 0.106 0.230 0.372
Ga 0.773 0.960 0.428
Ga 0.739 0.357 0.240
Ga 0.537 0.179 0.430
Ga 0.373 0.002 0.776
Ga 0.469 0.831 0.568
Ga 0.585 0.805 0.768
Ga 0.240 0.044 0.571
Ga 0.557 0.557 0.895
Ga 0.810 0.221 0.094
Ga 0.425 0.441 0.096
Ga 0.191 0.765 0.901
Ga 0.752 0.755 0.001
Ga 0.617 0.994 0.230
Ga 0.628 0.740 0.381
Ga 0.543 0.568 0.244
Ga 0.646 0.400 0.449
Ga 0.344 0.611 0.555
Ga 0.248 0.467 0.435
Ga 0.253 0.857 0.247
Ga 0.873 0.511 0.762
Ga 0.741 0.134 0.760
Ga 0.963 0.318 0.569
Ga 0.087 0.311 0.772
Ga 0.059 0.061 0.897
Ga 0.315 0.739 0.089
Ga 0.931 0.946 0.099
Ga 0.988 0.496 0.998
Ga 0.684 0.274 0.901
Ga 0.259 0.239 0.009
Ga 0.125 0.494 0.231
Ga 0.938 0.698 0.230
Co 0.891 0.683 0.850
Co 0.087 0.316 0.157
Co 0.395 0.187 0.843
Co 0.605 0.803 0.167
Zn has 2 to 10 neighbours at 2.41–2.97 Å (uncounted ones from 2.89); Ga has 2 to 8 neighbours at 2.31–2.95 Å (uncounted ones from 2.80); Co has 9 neighbours at 2.31–2.56 Å.

A calculation below may use another cell or other axes, or relax the structure again.

## The vibrations under pressure: polymorph F2 of Zn3Ga8Co

### Ordering F2-567 (P1)

It stands for 12% of the polymorph at 300 K. Its modes are its own, so what follows isn't averaged with other orderings.

The modes are from r²SCAN+rVV10, in our DFT code. The log of the vibrations tells of the occupations.

Pressure shortens bonds and usually raises their frequencies, and a mode that falls instead may point to a coming distortion. The elastic constants and the atoms' shifts under strain, from strained cells, gave the cell and the atoms for a small pressure of each sign. Each of those cells then had its force constants calculated as the relaxed one had, by displacements of 0.015 Å in r²SCAN+rVV10, in our DFT code.

The relaxed cell was strained in each of the six ways, in both senses, with the atoms held at their fractional places. The stress in GPa, positive in tension, and the forces in eV/Å are from r²SCAN+rVV10 on a mesh of 6×4×4 k-points. Shears are engineering strains, and tensors are listed as xx, yy, zz, yz, xz and xy. Our DFT code returned:

```
strain xx +1%
stress 1.4409 0.4898 0.5474 0.0121 -0.0103 -0.0876
Co1 0.01420 0.00752 0.01066
Co2 -0.03779 -0.00634 -0.01375
Co3 0.02080 0.01602 0.01844
Co4 -0.03213 -0.00614 -0.02658
Ga1 0.01730 -0.01548 -0.00997
Ga2 0.03959 -0.00067 0.01713
Ga3 0.01781 -0.00515 -0.01863
Ga4 -0.01128 -0.01446 0.02907
Ga5 -0.01359 0.01653 0.01984
Ga6 0.00631 0.01935 -0.02860
Ga7 0.05041 -0.00517 -0.00159
Ga8 -0.02538 0.00450 -0.01667
Ga9 0.04646 0.00365 -0.03704
Ga10 0.06899 0.00998 0.03229
Ga11 -0.03735 0.00676 0.03953
Ga12 -0.08515 -0.01234 -0.02804
Ga13 -0.00264 -0.00288 0.00426
Ga14 0.01001 -0.02001 -0.01139
Ga15 0.02199 -0.01790 -0.00991
Ga16 -0.02132 0.00874 -0.00075
Ga17 -0.01640 -0.00011 0.01959
Ga18 0.01353 0.00095 -0.01011
Ga19 0.04565 -0.00472 0.01408
Ga20 0.01991 0.00271 0.00563
Ga21 -0.01092 0.01498 0.01556
Ga22 -0.02876 -0.00599 0.00519
Ga23 0.00534 0.01582 -0.02381
Ga24 0.05375 -0.01155 -0.00201
Ga25 0.04643 -0.00056 -0.03990
Ga26 0.06710 0.01311 0.02953
Ga27 -0.03860 0.00516 0.03595
Ga28 0.00395 0.00380 0.00365
Ga29 -0.07974 -0.01980 -0.03038
Ga30 -0.00358 0.00662 0.00043
Ga31 0.02031 -0.01957 -0.02129
Ga32 -0.03741 0.01499 -0.00169
Zn1 -0.01651 0.01056 -0.00874
Zn2 -0.02938 -0.00891 0.01519
Zn3 -0.01153 0.00895 0.00449
Zn4 0.02866 0.00036 -0.01030
Zn5 0.00947 -0.01918 0.00519
Zn6 -0.02511 0.00010 0.00802
Zn7 0.00017 -0.00125 -0.00120
Zn8 -0.02599 0.00663 0.00871
Zn9 -0.00872 0.01113 0.00217
Zn10 0.00999 -0.01743 0.00552
Zn11 -0.02189 -0.00256 0.02410
Zn12 -0.01694 0.00924 -0.02191

strain xx -1%
stress -1.6215 -0.5386 -0.5090 -0.0622 0.0210 0.0737
Co1 -0.01723 -0.01519 -0.00794
Co2 0.03273 0.00514 0.00997
Co3 -0.01678 -0.02222 -0.00881
Co4 0.02425 0.01824 0.01546
Ga1 -0.00684 0.00690 -0.00954
Ga2 -0.03990 0.01772 -0.02595
Ga3 -0.01687 0.00513 0.01072
Ga4 0.01006 0.00727 -0.01977
Ga5 0.01636 -0.01151 -0.02323
Ga6 -0.00688 -0.01823 0.02267
Ga7 -0.04856 0.00608 0.00887
Ga8 0.02588 -0.01070 0.03644
Ga9 -0.03961 0.00540 0.03411
Ga10 -0.06754 0.00878 -0.02163
Ga11 0.04081 -0.00947 -0.03352
Ga12 0.07792 0.00620 0.02681
Ga13 0.00329 -0.00291 -0.01037
Ga14 -0.02736 0.01034 0.02509
Ga15 -0.01580 0.01058 0.00771
Ga16 0.03736 -0.00985 0.01848
Ga17 0.01493 0.00969 -0.03834
Ga18 -0.01907 -0.00229 0.03035
Ga19 -0.02237 0.00842 -0.01660
Ga20 -0.01834 -0.00403 0.00207
Ga21 0.01551 0.00792 -0.01611
Ga22 0.01116 0.00907 -0.00402
Ga23 -0.00696 -0.00971 0.02257
Ga24 -0.04148 0.00064 0.00996
Ga25 -0.03857 0.01448 0.04057
Ga26 -0.07771 0.00247 -0.03944
Ga27 0.04289 -0.01864 -0.03173
Ga28 -0.00333 -0.00462 -0.00079
Ga29 0.06945 0.00167 0.02159
Ga30 0.00219 -0.00470 -0.00364
Ga31 -0.02900 0.00043 0.02190
Ga32 0.03390 -0.01971 -0.01375
Zn1 0.02311 -0.01042 0.02036
Zn2 0.04214 0.00936 -0.02681
Zn3 0.00490 -0.01297 -0.00097
Zn4 -0.03888 -0.00826 0.01543
Zn5 -0.00742 0.01586 -0.01578
Zn6 0.01526 0.00450 -0.01130
Zn7 0.00080 0.00204 -0.00277
Zn8 0.03079 -0.00919 -0.00804
Zn9 0.00459 -0.01233 0.00570
Zn10 -0.01190 0.02167 -0.01893
Zn11 0.01440 0.00644 -0.01430
Zn12 0.02372 -0.00547 0.01725

strain yy +1%
stress 0.4746 1.5660 0.5127 -0.0365 0.0260 0.0357
Co1 -0.00197 0.00143 0.01745
Co2 0.00552 0.00256 -0.00913
Co3 -0.00397 -0.01324 0.00281
Co4 -0.00018 0.00202 -0.01443
Ga1 -0.00901 -0.00117 -0.02267
Ga2 0.00676 0.02469 0.02034
Ga3 -0.01395 -0.00497 -0.02107
Ga4 0.02929 0.02523 0.02043
Ga5 0.02159 0.02433 0.01741
Ga6 -0.03517 -0.02318 -0.01560
Ga7 -0.00784 0.00070 0.03947
Ga8 0.00028 -0.03133 -0.01567
Ga9 0.01833 0.03471 -0.04023
Ga10 0.02502 0.04873 0.05127
Ga11 -0.00716 -0.03297 0.04298
Ga12 -0.02600 -0.04723 -0.04993
Ga13 0.00430 -0.01664 -0.01299
Ga14 -0.03365 -0.01850 -0.01025
Ga15 -0.01487 0.00680 0.00171
Ga16 0.02992 -0.00457 -0.00642
Ga17 -0.00490 -0.01586 0.00214
Ga18 0.01034 0.01594 -0.00465
Ga19 0.01752 0.02535 0.03195
Ga20 -0.00517 -0.00321 -0.01969
Ga21 0.02717 0.02888 0.01194
Ga22 -0.00640 0.01234 0.02169
Ga23 -0.02938 -0.01811 -0.01775
Ga24 -0.00144 -0.01061 0.03002
Ga25 0.02119 0.03943 -0.03620
Ga26 0.01602 0.04888 0.03521
Ga27 -0.01000 -0.03465 0.03997
Ga28 -0.00471 0.00834 -0.00681
Ga29 -0.03101 -0.05152 -0.05378
Ga30 -0.00112 0.00426 0.00050
Ga31 -0.03004 -0.01597 -0.00826
Ga32 0.01303 -0.01600 -0.03698
Zn1 0.02132 -0.00169 -0.00133
Zn2 0.00167 -0.02111 0.00569
Zn3 0.00902 -0.01541 0.01179
Zn4 -0.01030 0.01709 -0.01198
Zn5 -0.01412 0.00248 0.01009
Zn6 0.00163 0.01508 0.01797
Zn7 -0.00199 0.00066 -0.00184
Zn8 0.01389 -0.01117 -0.03130
Zn9 0.01292 -0.00885 0.00674
Zn10 -0.01320 0.01108 0.01466
Zn11 0.02005 0.02333 0.01977
Zn12 -0.00922 -0.00635 -0.02506

strain yy -1%
stress -0.5548 -1.7185 -0.4801 -0.0181 -0.0151 -0.0604
Co1 -0.00234 -0.00506 -0.01349
Co2 -0.01411 -0.00617 0.00353
Co3 0.00895 0.01302 0.00936
Co4 -0.00565 0.00725 0.00036
Ga1 0.02235 -0.00781 0.00356
Ga2 0.00187 -0.01154 -0.02861
Ga3 0.02146 0.00078 0.01213
Ga4 -0.03447 -0.03793 -0.01031
Ga5 -0.02516 -0.02158 -0.02182
Ga6 0.03777 0.02959 0.00741
Ga7 0.01873 -0.00206 -0.03282
Ga8 -0.00636 0.02909 0.03589
Ga9 -0.00710 -0.02625 0.03787
Ga10 -0.02005 -0.02893 -0.04075
Ga11 0.00657 0.03122 -0.03732
Ga12 0.01197 0.03997 0.04953
Ga13 -0.00476 0.01152 0.00775
Ga14 0.02180 0.00987 0.02592
Ga15 0.02351 -0.01663 -0.00444
Ga16 -0.02142 0.00195 0.02681
Ga17 0.00340 0.02687 -0.02101
Ga18 -0.01405 -0.02161 0.02549
Ga19 0.01023 -0.02746 -0.03472
Ga20 0.01455 -0.00182 0.02580
Ga21 -0.02815 -0.00690 -0.01399
Ga22 -0.01696 -0.00838 -0.01985
Ga23 0.03088 0.03016 0.01527
Ga24 0.02191 -0.00293 -0.02265
Ga25 -0.01029 -0.02678 0.03610
Ga26 -0.02091 -0.03265 -0.04394
Ga27 0.01122 0.02269 -0.03702
Ga28 0.00562 -0.00981 0.01030
Ga29 0.01604 0.03175 0.04647
Ga30 -0.00008 -0.00212 -0.00422
Ga31 0.02955 -0.00282 0.01108
Ga32 -0.02564 0.01703 0.02055
Zn1 -0.01882 0.00216 0.01419
Zn2 0.00699 0.02517 -0.01761
Zn3 -0.01770 0.01429 -0.00853
Zn4 0.00370 -0.02760 0.01891
Zn5 0.02113 -0.00613 -0.02336
Zn6 -0.01809 -0.01016 -0.02049
Zn7 0.00315 0.00025 -0.00240
Zn8 -0.01733 0.01332 0.03269
Zn9 -0.01926 0.01091 0.00043
Zn10 0.01580 -0.00671 -0.03082
Zn11 -0.03235 -0.02483 -0.00903
Zn12 0.01191 0.01380 0.02183

strain zz +1%
stress 0.4859 0.4691 1.7730 0.0172 0.0767 -0.0002
Co1 -0.00699 -0.00955 0.04275
Co2 -0.00395 0.00626 -0.03800
Co3 -0.00869 0.00533 0.03170
Co4 0.01428 -0.01113 -0.02385
Ga1 0.01261 -0.00641 -0.05043
Ga2 -0.02532 -0.00064 -0.04235
Ga3 0.01262 -0.01085 -0.00027
Ga4 -0.02260 -0.00544 -0.02572
Ga5 -0.02578 0.01417 -0.02330
Ga6 0.02951 0.01074 0.02346
Ga7 0.00454 -0.02342 -0.00898
Ga8 0.01525 0.01229 0.04685
Ga9 -0.01359 -0.00811 0.04310
Ga10 -0.03743 0.00387 -0.04740
Ga11 0.00554 0.00445 -0.04517
Ga12 0.02999 0.01862 0.05198
Ga13 -0.00305 -0.00023 0.00691
Ga14 0.01600 -0.01987 0.02194
Ga15 0.01380 -0.00906 -0.04747
Ga16 0.00838 0.01438 0.01567
Ga17 -0.00543 0.01546 -0.03063
Ga18 -0.00885 -0.00935 0.03618
Ga19 -0.00528 -0.01574 -0.04595
Ga20 0.00265 -0.01709 0.00954
Ga21 -0.02248 0.02981 -0.02197
Ga22 -0.01575 0.00673 0.00211
Ga23 0.02047 0.01175 0.02150
Ga24 0.01692 -0.03011 0.00016
Ga25 -0.00921 -0.00377 0.05202
Ga26 -0.03647 -0.00223 -0.04677
Ga27 0.01334 0.00000 -0.04801
Ga28 -0.00139 0.00089 0.00712
Ga29 0.02364 -0.00177 0.05366
Ga30 0.00255 -0.00700 -0.01664
Ga31 0.02327 -0.02182 0.01986
Ga32 -0.01173 0.02938 -0.00190
Zn1 0.00635 0.01194 0.01118
Zn2 0.01013 0.01118 -0.02289
Zn3 -0.00263 -0.01286 0.03086
Zn4 -0.00512 -0.01527 0.02087
Zn5 0.00469 -0.00769 -0.01125
Zn6 -0.01329 0.00441 -0.00124
Zn7 0.00082 0.00437 -0.00765
Zn8 -0.00419 0.02385 0.00698
Zn9 -0.00601 -0.00562 0.05056
Zn10 0.00162 -0.00200 -0.01234
Zn11 -0.01666 -0.00007 -0.02334
Zn12 0.02289 0.01721 0.03655

strain zz -1%
stress -0.5724 -0.5244 -1.8452 -0.0696 -0.0746 -0.0182
Co1 0.00250 0.00358 -0.03898
Co2 -0.00430 -0.00872 0.03114
Co3 0.01471 -0.01101 -0.02015
Co4 -0.02277 0.02369 0.01031
Ga1 0.00211 -0.00263 0.03539
Ga2 0.03559 0.01714 0.04120
Ga3 -0.00720 0.01003 -0.01333
Ga4 0.02228 -0.00240 0.04071
Ga5 0.02864 -0.00778 0.02567
Ga6 -0.03518 -0.00951 -0.03621
Ga7 0.00427 0.02657 0.02210
Ga8 -0.02231 -0.01826 -0.03407
Ga9 0.02869 0.02146 -0.05875
Ga10 0.04851 0.01773 0.06798
Ga11 -0.00978 -0.01099 0.06322
Ga12 -0.04911 -0.03099 -0.06291
Ga13 0.00343 -0.00565 -0.01428
Ga14 -0.03444 0.00919 -0.01300
Ga15 -0.00490 0.00189 0.05120
Ga16 0.00433 -0.01608 -0.00142
Ga17 0.00319 -0.00673 0.01815
Ga18 0.00666 0.00772 -0.02114
Ga19 0.03626 0.01930 0.05128
Ga20 0.00526 0.01551 -0.00714
Ga21 0.02881 -0.00622 0.02562
Ga22 -0.00718 -0.00398 0.00384
Ga23 -0.02412 -0.00414 -0.02918
Ga24 0.00127 0.02065 0.01171
Ga25 0.02548 0.02096 -0.06423
Ga26 0.03746 0.02239 0.04548
Ga27 -0.01654 -0.01535 0.06331
Ga28 0.00217 -0.00111 -0.00485
Ga29 -0.04410 -0.02146 -0.07111
Ga30 -0.00414 0.01091 0.01456
Ga31 -0.03188 0.00111 -0.02415
Ga32 0.00317 -0.03587 -0.01893
Zn1 -0.00109 -0.00962 -0.00308
Zn2 -0.00255 -0.00974 0.01698
Zn3 -0.00666 0.00957 -0.03011
Zn4 -0.00132 0.00826 -0.01983
Zn5 -0.00092 0.00233 0.00338
Zn6 -0.00086 0.00128 0.00310
Zn7 0.00012 -0.00440 0.00361
Zn8 0.00419 -0.02687 -0.01025
Zn9 -0.00176 0.00503 -0.04808
Zn10 -0.00250 0.00429 0.00207
Zn11 0.00888 0.00271 0.04003
Zn12 -0.02237 -0.01378 -0.04684

strain yz +2%
stress 0.0457 -0.0799 0.0653 1.1226 0.0229 -0.0018
Co1 -0.01268 0.03537 -0.00033
Co2 -0.00493 -0.00106 0.01790
Co3 0.01194 -0.00458 0.00916
Co4 -0.00521 0.01662 -0.03461
Ga1 0.01902 -0.04937 -0.03531
Ga2 0.04799 0.01527 -0.00203
Ga3 0.00230 -0.03340 -0.04938
Ga4 0.01734 -0.00766 -0.00279
Ga5 -0.01288 0.06946 0.03581
Ga6 0.00126 0.01022 0.02665
Ga7 -0.02548 0.05852 -0.07916
Ga8 -0.05404 -0.03723 0.01507
Ga9 0.02043 -0.05940 -0.02963
Ga10 -0.01311 0.08453 0.00749
Ga11 -0.02721 0.06193 0.03438
Ga12 0.02454 -0.07523 0.02566
Ga13 0.00551 -0.01107 -0.01922
Ga14 0.00182 -0.06057 -0.02560
Ga15 0.02082 -0.02345 -0.02274
Ga16 0.02757 -0.05715 0.04685
Ga17 0.02634 0.00617 -0.00534
Ga18 -0.01182 0.00517 -0.00097
Ga19 0.07454 0.02701 -0.00183
Ga20 0.02041 -0.04050 -0.04906
Ga21 -0.01461 0.06378 0.03200
Ga22 -0.01548 0.04413 0.03930
Ga23 -0.01613 0.01293 0.03056
Ga24 -0.00002 0.03652 -0.05517
Ga25 0.02724 -0.06070 -0.01423
Ga26 -0.03769 0.07154 -0.02283
Ga27 -0.01816 0.05793 0.01269
Ga28 0.01083 -0.01293 0.01481
Ga29 0.00305 -0.08784 0.00281
Ga30 0.00362 -0.01109 -0.00475
Ga31 0.01548 -0.07221 -0.02880
Ga32 0.00435 -0.03592 0.06676
Zn1 0.00680 -0.02875 0.02772
Zn2 0.03406 0.01422 -0.00016
Zn3 -0.02659 0.03055 -0.01626
Zn4 -0.02731 -0.01815 -0.00555
Zn5 -0.00557 0.04922 -0.03002
Zn6 -0.01702 0.04284 0.02137
Zn7 0.00440 -0.00694 0.00795
Zn8 0.00538 -0.05051 0.05504
Zn9 -0.03187 0.02024 0.00483
Zn10 -0.00771 0.04792 -0.02767
Zn11 0.00157 -0.01078 0.00179
Zn12 -0.05309 -0.02558 0.02685

strain yz -2%
stress -0.1019 -0.0426 -0.1061 -1.1757 -0.0182 -0.0155
Co1 0.00865 -0.03952 -0.01588
Co2 -0.00482 -0.00102 -0.01002
Co3 -0.00653 -0.00249 -0.01268
Co4 0.00009 -0.00199 0.03393
Ga1 -0.00382 0.04278 0.01388
Ga2 -0.04748 -0.00575 -0.00906
Ga3 0.00447 0.03796 0.04060
Ga4 -0.01976 -0.00515 0.01105
Ga5 0.01712 -0.06882 -0.03863
Ga6 -0.00416 -0.00690 -0.03284
Ga7 0.03158 -0.04718 0.08332
Ga8 0.05583 0.03702 0.00914
Ga9 -0.00934 0.06637 0.02701
Ga10 0.01792 -0.06844 -0.00004
Ga11 0.02686 -0.06395 -0.02930
Ga12 -0.03828 0.06989 -0.02464
Ga13 -0.00701 0.00807 0.01495
Ga14 -0.02109 0.05441 0.03933
Ga15 -0.01248 0.01487 0.02074
Ga16 -0.01398 0.05362 -0.02968
Ga17 -0.03060 -0.00500 -0.00835
Ga18 0.01131 0.00211 0.01452
Ga19 -0.04907 -0.03005 -0.00058
Ga20 -0.01076 0.04471 0.05232
Ga21 0.02150 -0.04814 -0.03025
Ga22 -0.00747 -0.04550 -0.03621
Ga23 0.01578 -0.00240 -0.03274
Ga24 0.01752 -0.03900 0.06245
Ga25 -0.01647 0.07277 0.01620
Ga26 0.03136 -0.05872 0.01171
Ga27 0.01965 -0.06922 -0.01247
Ga28 -0.00917 0.01033 -0.01014
Ga29 -0.01768 0.07110 -0.00688
Ga30 -0.00374 0.01143 0.00344
Ga31 -0.02482 0.05899 0.03150
Ga32 -0.01532 0.02213 -0.08531
Zn1 0.00169 0.02728 -0.01953
Zn2 -0.02754 -0.01752 -0.00644
Zn3 0.01757 -0.03208 0.02277
Zn4 0.02271 0.01761 0.00578
Zn5 0.00779 -0.05014 0.02132
Zn6 0.00315 -0.04559 -0.02244
Zn7 -0.00215 0.00819 -0.01174
Zn8 -0.00561 0.04164 -0.05184
Zn9 0.02397 -0.01877 0.00428
Zn10 0.00496 -0.04244 0.01569
Zn11 -0.01055 0.00960 0.01055
Zn12 0.05823 0.03289 -0.02879

strain xz +2%
stress -0.0919 0.0140 0.1354 -0.0005 1.1705 0.1116
Co1 0.01476 -0.01274 -0.00679
Co2 -0.01130 0.00446 -0.02110
Co3 0.01485 0.00715 -0.00964
Co4 -0.00982 -0.00152 0.00067
Ga1 -0.01492 0.01306 -0.00249
Ga2 0.02792 0.04742 -0.05720
Ga3 -0.04543 0.04041 -0.00234
Ga4 0.03464 0.00579 -0.02101
Ga5 0.03175 -0.01100 -0.07659
Ga6 -0.06327 -0.00083 0.05696
Ga7 0.04162 -0.01739 0.00041
Ga8 -0.01923 -0.04030 0.05495
Ga9 -0.04905 0.01987 -0.03542
Ga10 0.01277 -0.00618 -0.03539
Ga11 0.04732 -0.02125 0.03468
Ga12 -0.01888 0.01896 0.04248
Ga13 -0.00197 0.00375 -0.00658
Ga14 -0.03619 -0.00538 0.08680
Ga15 0.00417 0.01422 -0.01191
Ga16 -0.01798 -0.01093 -0.01784
Ga17 0.03171 0.04332 -0.00203
Ga18 -0.04139 -0.03099 0.00129
Ga19 0.03726 0.04823 -0.03054
Ga20 -0.00862 0.02081 -0.00474
Ga21 0.02158 -0.00529 -0.06982
Ga22 0.03446 -0.01407 0.00099
Ga23 -0.05135 -0.02178 0.01751
Ga24 0.04199 -0.02391 0.02523
Ga25 -0.05585 0.03789 -0.03852
Ga26 0.02279 -0.02105 -0.03900
Ga27 0.03707 -0.03941 0.03667
Ga28 0.00402 0.00656 0.00267
Ga29 -0.01827 0.00515 0.03039
Ga30 -0.01101 0.00150 -0.00417
Ga31 -0.03436 0.00865 0.06928
Ga32 -0.04362 0.01571 -0.00431
Zn1 -0.02050 0.00632 -0.01002
Zn2 0.02887 0.02415 0.00694
Zn3 0.01803 -0.02484 0.00326
Zn4 -0.01605 -0.03208 -0.01026
Zn5 0.02100 0.00065 0.01636
Zn6 0.04353 -0.01124 -0.01133
Zn7 -0.00576 0.00672 -0.00378
Zn8 -0.01525 0.00788 0.00045
Zn9 -0.00923 -0.03256 0.01569
Zn10 0.02916 -0.00423 0.01599
Zn11 0.02284 0.01702 -0.01495
Zn12 -0.00480 -0.03670 0.02809

strain xz -2%
stress -0.0340 -0.0669 -0.1647 -0.0384 -1.1675 -0.1155
Co1 -0.02066 0.00642 -0.00180
Co2 0.00891 -0.00451 0.02625
Co3 -0.01397 -0.01535 0.01010
Co4 0.00901 0.01565 -0.00193
Ga1 0.02414 -0.02075 -0.01872
Ga2 -0.01793 -0.02920 0.05359
Ga3 0.04986 -0.03920 -0.00694
Ga4 -0.03637 -0.01051 0.03246
Ga5 -0.02464 0.01734 0.07587
Ga6 0.05935 -0.00065 -0.06782
Ga7 -0.03722 0.02218 0.01475
Ga8 0.01058 0.03327 -0.03958
Ga9 0.05663 -0.00859 0.03388
Ga10 -0.00683 0.02928 0.05154
Ga11 -0.04723 0.01375 -0.03260
Ga12 0.00651 -0.03387 -0.04945
Ga13 0.00298 -0.00960 0.00197
Ga14 0.01233 -0.00416 -0.07651
Ga15 0.00243 -0.02020 0.01065
Ga16 0.03481 0.00789 0.03591
Ga17 -0.03874 -0.03092 -0.02146
Ga18 0.04498 0.02411 0.02424
Ga19 -0.00900 -0.04217 0.03385
Ga20 0.01431 -0.01949 0.00959
Ga21 -0.01279 0.02638 0.07216
Ga22 -0.05760 0.01686 0.00084
Ga23 0.05065 0.02693 -0.02151
Ga24 -0.02704 0.01625 -0.01089
Ga25 0.06769 -0.01978 0.04115
Ga26 -0.02946 0.04053 0.03395
Ga27 -0.03326 0.02221 -0.03632
Ga28 -0.00134 -0.00867 0.00078
Ga29 0.00281 -0.02925 -0.04488
Ga30 0.00926 0.00056 0.00111
Ga31 0.02321 -0.02556 -0.07085
Ga32 0.03877 -0.02299 -0.01600
Zn1 0.03113 -0.00476 0.02155
Zn2 -0.02660 -0.02106 -0.02353
Zn3 -0.02446 0.01990 0.00021
Zn4 0.01433 0.02204 0.01974
Zn5 -0.02185 -0.00513 -0.02724
Zn6 -0.05529 0.01244 0.00808
Zn7 0.00674 -0.00529 0.00063
Zn8 0.01739 -0.01184 -0.00538
Zn9 0.00447 0.03072 -0.00680
Zn10 -0.03289 0.00995 -0.02923
Zn11 -0.03173 -0.00960 0.02881
Zn12 0.00366 0.03845 -0.03424

strain xy +2%
stress -0.2289 0.0541 0.0352 -0.0273 0.1224 0.9466
Co1 0.02555 -0.00114 -0.00364
Co2 -0.01066 -0.01602 -0.00543
Co3 0.04250 0.00658 0.00932
Co4 -0.04507 -0.00653 -0.00887
Ga1 0.01216 0.01100 -0.00142
Ga2 -0.03566 -0.03205 0.02335
Ga3 -0.01103 -0.05661 0.01058
Ga4 -0.03849 0.02693 -0.01507
Ga5 0.01425 0.04718 -0.01917
Ga6 0.06963 -0.05352 0.00407
Ga7 -0.01591 -0.02480 -0.01514
Ga8 0.02459 0.04632 -0.02784
Ga9 0.00476 0.03970 0.01921
Ga10 0.01581 0.06361 0.00658
Ga11 0.01617 -0.03848 -0.01869
Ga12 -0.02735 -0.05392 0.00932
Ga13 -0.00593 0.00368 0.00633
Ga14 -0.02188 -0.05206 0.02798
Ga15 -0.00346 0.02461 0.00980
Ga16 0.00379 0.04014 0.01119
Ga17 -0.00076 -0.01270 0.02861
Ga18 -0.01399 0.01978 -0.01998
Ga19 -0.02321 -0.01357 0.02283
Ga20 -0.00511 -0.06454 0.02370
Ga21 0.00572 0.07355 -0.03591
Ga22 -0.03041 0.03612 -0.02233
Ga23 0.04315 -0.00915 -0.00377
Ga24 -0.01138 -0.03792 0.00292
Ga25 -0.00249 0.03612 0.01902
Ga26 0.00637 0.05265 -0.00946
Ga27 0.02090 -0.03302 -0.02146
Ga28 0.00582 -0.00371 0.01445
Ga29 -0.03604 -0.05347 0.00698
Ga30 0.00928 -0.00005 -0.00134
Ga31 0.01142 -0.07614 0.02865
Ga32 0.03149 0.05851 0.00946
Zn1 0.01667 0.04223 0.01465
Zn2 -0.01022 -0.00470 0.02037
Zn3 -0.00915 -0.00523 -0.01097
Zn4 -0.01081 -0.00369 -0.01365
Zn5 -0.00536 -0.04177 -0.01375
Zn6 -0.02353 0.05009 -0.02010
Zn7 -0.00168 -0.00969 0.00670
Zn8 0.02102 0.05231 0.00436
Zn9 0.00664 -0.02382 -0.02309
Zn10 -0.00959 -0.03665 -0.00671
Zn11 -0.03204 0.01488 -0.00254
Zn12 0.03354 0.01896 -0.02011

strain xy -2%
stress 0.0902 -0.1387 0.0052 -0.0408 -0.1032 -0.9939
Co1 -0.02935 -0.00618 0.00047
Co2 0.00876 0.01913 0.00762
Co3 -0.03975 -0.01426 -0.00646
Co4 0.03539 0.01195 0.00166
Ga1 0.00023 -0.01897 -0.01960
Ga2 0.04141 0.04231 -0.03396
Ga3 0.01748 0.04870 -0.01982
Ga4 0.03320 -0.03792 0.02261
Ga5 -0.01446 -0.03503 0.01496
Ga6 -0.06657 0.05479 -0.01026
Ga7 0.01536 0.02206 0.02255
Ga8 -0.02904 -0.04402 0.04771
Ga9 -0.00110 -0.02751 -0.02254
Ga10 -0.01681 -0.04538 0.00587
Ga11 -0.01047 0.03065 0.02517
Ga12 0.02445 0.04487 -0.01046
Ga13 0.00575 -0.00867 -0.01226
Ga14 0.01016 0.03979 -0.01267
Ga15 0.01104 -0.03203 -0.01273
Ga16 0.00982 -0.03571 0.00860
Ga17 -0.00290 0.02048 -0.04860
Ga18 0.01099 -0.01890 0.04225
Ga19 0.04910 0.01117 -0.02547
Ga20 0.01277 0.06303 -0.01448
Ga21 -0.00559 -0.04406 0.03213
Ga22 0.01061 -0.02755 0.02467
Ga23 -0.04026 0.01761 0.00313
Ga24 0.02359 0.02351 0.00812
Ga25 0.00842 -0.01800 -0.01824
Ga26 -0.01731 -0.03466 -0.00157
Ga27 -0.01611 0.02002 0.02479
Ga28 -0.00396 0.00149 -0.01151
Ga29 0.02775 0.03216 -0.01387
Ga30 -0.01041 0.00099 -0.00085
Ga31 -0.01700 0.04699 -0.02404
Ga32 -0.03947 -0.05764 -0.02355
Zn1 -0.01532 -0.03801 -0.00183
Zn2 0.01732 0.00464 -0.03599
Zn3 0.00249 0.00171 0.01583
Zn4 0.00404 -0.00349 0.02057
Zn5 0.01046 0.03185 0.00040
Zn6 0.01379 -0.04072 0.01553
Zn7 0.00329 0.01208 -0.00922
Zn8 -0.01877 -0.05212 -0.00642
Zn9 -0.01207 0.02438 0.03116
Zn10 0.01056 0.03753 -0.01028
Zn11 0.01950 -0.01373 0.01284
Zn12 -0.03099 -0.00935 0.01804
```

### The squeezed cell

Its vectors, as rows in Å, are:

```
 6.3760  -0.0057   0.0158
 0.5057  10.7802  -0.0875
 1.1868   3.9727  11.2430
```

It returned this stress in GPa, positive in tension:

```
-1.0564   0.0021  -0.0046
 0.0021  -1.0511   0.0037
-0.0046   0.0037  -1.0589
```

So its pressure is +1.0558 GPa from the relaxed cell's -0.0003, at a volume -1.20% from it. The largest force left on an atom is 3.7 meV/Å. Its displaced cells returned these forces in eV/Å, with the shifts in Å:

```
at rest
Co1 -0.00079 0.00230 -0.00060
Co2 -0.00314 -0.00012 -0.00122
Co3 -0.00164 0.00173 -0.00169
Co4 0.00162 -0.00235 0.00228
Ga1 0.00078 0.00120 -0.00232
Ga2 -0.00187 0.00029 0.00058
Ga3 -0.00095 0.00011 0.00061
Ga4 0.00002 -0.00074 -0.00011
Ga5 -0.00060 0.00164 -0.00009
Ga6 -0.00122 -0.00033 -0.00083
Ga7 -0.00035 -0.00072 -0.00203
Ga8 0.00220 -0.00104 0.00040
Ga9 -0.00018 0.00007 0.00095
Ga10 -0.00017 -0.00077 0.00061
Ga11 0.00115 0.00070 -0.00151
Ga12 -0.00020 -0.00085 -0.00002
Ga13 0.00032 0.00108 0.00056
Ga14 -0.00040 -0.00112 -0.00015
Ga15 -0.00146 -0.00053 -0.00202
Ga16 -0.00164 0.00038 -0.00045
Ga17 0.00112 0.00007 -0.00064
Ga18 -0.00095 0.00193 -0.00068
Ga19 0.00018 0.00179 -0.00065
Ga20 0.00011 -0.00063 0.00170
Ga21 -0.00210 0.00011 -0.00118
Ga22 -0.00045 0.00078 0.00040
Ga23 -0.00078 -0.00012 -0.00125
Ga24 0.00269 -0.00232 0.00092
Ga25 -0.00092 0.00004 0.00074
Ga26 0.00000 0.00001 -0.00013
Ga27 0.00094 0.00167 -0.00067
Ga28 0.00084 -0.00109 0.00106
Ga29 0.00077 -0.00122 0.00059
Ga30 0.00127 -0.00028 -0.00023
Ga31 0.00037 -0.00002 -0.00039
Ga32 -0.00052 -0.00039 -0.00024
Zn1 -0.00018 -0.00008 -0.00079
Zn2 0.00157 -0.00098 -0.00046
Zn3 0.00115 -0.00148 0.00148
Zn4 -0.00180 0.00031 0.00058
Zn5 0.00059 -0.00060 0.00103
Zn6 0.00037 -0.00020 -0.00060
Zn7 -0.00072 0.00025 0.00010
Zn8 0.00163 0.00027 -0.00023
Zn9 -0.00099 0.00137 0.00280
Zn10 0.00056 -0.00004 0.00216
Zn11 0.00181 0.00012 0.00227
Zn12 0.00199 -0.00024 -0.00063

Co1 moved by 0.01500 -0.00001 0.00004
Co1 -0.19004 0.00914 -0.01238
Co2 -0.00162 -0.00047 -0.00042
Co3 0.00043 0.00440 -0.00208
Co4 0.00304 -0.00245 0.00202
Ga1 0.00103 0.00150 -0.00202
Ga2 -0.00162 -0.00025 -0.00010
Ga3 -0.00064 0.00020 -0.00053
Ga4 -0.00041 -0.00088 0.00073
Ga5 0.00130 0.00500 0.00179
Ga6 0.00250 -0.00240 -0.00156
Ga7 0.04002 -0.02232 0.01516
Ga8 0.00229 -0.00032 -0.00049
Ga9 0.02759 0.01184 -0.00929
Ga10 0.00046 -0.00039 -0.00007
Ga11 0.00376 0.00234 0.00045
Ga12 0.04636 0.02350 0.02042
Ga13 0.01158 -0.01361 -0.01837
Ga14 -0.00007 -0.00144 -0.00040
Ga15 -0.00081 -0.00014 -0.00194
Ga16 -0.00132 0.00056 0.00007
Ga17 0.00116 0.00067 -0.00003
Ga18 -0.00067 0.00189 -0.00091
Ga19 0.00045 0.00218 -0.00114
Ga20 0.00077 -0.00063 0.00213
Ga21 0.00002 0.00534 0.00319
Ga22 0.00007 0.00043 0.00004
Ga23 -0.00085 -0.00067 -0.00128
Ga24 0.00250 -0.00272 0.00063
Ga25 -0.00014 0.00090 0.00076
Ga26 0.00346 0.00148 -0.00158
Ga27 0.00127 0.00223 -0.00022
Ga28 0.01190 -0.01506 0.01765
Ga29 0.00245 -0.00175 0.00175
Ga30 0.00028 -0.00106 0.00004
Ga31 0.00060 0.00042 -0.00061
Ga32 -0.00082 0.00000 0.00081
Zn1 -0.00051 -0.00037 -0.00107
Zn2 0.00135 -0.00163 -0.00113
Zn3 0.00231 -0.00032 0.00297
Zn4 -0.00131 0.00033 0.00035
Zn5 -0.00031 0.00292 -0.00290
Zn6 0.02499 -0.01125 -0.01411
Zn7 -0.00082 0.00023 0.00045
Zn8 0.00209 -0.00019 -0.00024
Zn9 -0.00111 0.00106 0.00227
Zn10 0.00171 0.00036 -0.00020
Zn11 0.00224 0.00054 0.00155
Zn12 0.00309 0.00087 -0.00020

Co1 moved by -0.01500 0.00001 -0.00004
Co1 0.18791 -0.00592 0.01106
Co2 -0.00469 0.00017 -0.00192
Co3 -0.00374 -0.00091 -0.00131
Co4 0.00022 -0.00219 0.00263
Ga1 0.00052 0.00089 -0.00263
Ga2 -0.00212 0.00084 0.00122
Ga3 -0.00127 0.00002 0.00174
Ga4 0.00045 -0.00060 -0.00095
Ga5 -0.00250 -0.00166 -0.00203
Ga6 -0.00497 0.00175 -0.00017
Ga7 -0.04284 0.02226 -0.02043
Ga8 0.00211 -0.00176 0.00132
Ga9 -0.02957 -0.01268 0.01176
Ga10 -0.00080 -0.00113 0.00129
Ga11 -0.00148 -0.00099 -0.00341
Ga12 -0.04395 -0.02336 -0.01943
Ga13 -0.01080 0.01586 0.01958
Ga14 -0.00074 -0.00081 0.00010
Ga15 -0.00211 -0.00093 -0.00212
Ga16 -0.00195 0.00022 -0.00098
Ga17 0.00108 -0.00054 -0.00126
Ga18 -0.00117 0.00198 -0.00047
Ga19 -0.00008 0.00140 -0.00014
Ga20 -0.00055 -0.00061 0.00127
Ga21 -0.00411 -0.00504 -0.00548
Ga22 -0.00094 0.00115 0.00077
Ga23 -0.00070 0.00042 -0.00121
Ga24 0.00282 -0.00194 0.00121
Ga25 -0.00176 -0.00079 0.00075
Ga26 -0.00343 -0.00140 0.00140
Ga27 0.00060 0.00110 -0.00113
Ga28 -0.01024 0.01275 -0.01542
Ga29 -0.00089 -0.00074 -0.00055
Ga30 0.00225 0.00054 -0.00049
Ga31 0.00013 -0.00046 -0.00019
Ga32 -0.00020 -0.00078 -0.00130
Zn1 0.00014 0.00020 -0.00050
Zn2 0.00177 -0.00033 0.00018
Zn3 -0.00001 -0.00263 0.00013
Zn4 -0.00230 0.00027 0.00083
Zn5 0.00138 -0.00417 0.00497
Zn6 -0.02287 0.01002 0.01205
Zn7 -0.00061 0.00026 -0.00023
Zn8 0.00117 0.00072 -0.00021
Zn9 -0.00088 0.00168 0.00330
Zn10 -0.00060 -0.00051 0.00447
Zn11 0.00140 -0.00028 0.00299
Zn12 0.00091 -0.00135 -0.00105

Co1 moved by 0.00070 0.01498 -0.00012
Co1 -0.00231 -0.19892 -0.00930
Co2 -0.00300 0.00225 -0.00389
Co3 0.00080 0.00954 -0.00208
Co4 0.00194 -0.00158 0.00541
Ga1 0.00123 0.00127 -0.00204
Ga2 -0.00129 0.00084 0.00127
Ga3 -0.00169 0.00041 0.00113
Ga4 -0.00038 -0.00148 0.00021
Ga5 -0.00228 0.00563 -0.00045
Ga6 -0.00098 -0.00007 -0.00121
Ga7 -0.01366 0.00900 -0.00811
Ga8 0.00135 0.00065 0.00011
Ga9 0.01267 0.00833 -0.00297
Ga10 -0.00048 -0.00225 -0.00016
Ga11 0.00400 0.00188 -0.00085
Ga12 0.02385 0.01627 0.00956
Ga13 -0.01447 0.03511 0.03769
Ga14 -0.00052 -0.00154 0.00090
Ga15 -0.00155 -0.00010 -0.00244
Ga16 -0.00122 0.00163 -0.00068
Ga17 0.00093 0.00030 -0.00040
Ga18 -0.00114 0.00214 -0.00112
Ga19 0.00028 0.00173 -0.00034
Ga20 0.00046 -0.00066 0.00148
Ga21 0.00159 0.03940 0.01502
Ga22 -0.00147 0.00101 -0.00052
Ga23 -0.00090 0.00068 -0.00107
Ga24 0.00296 -0.00172 0.00383
Ga25 0.00142 0.00252 -0.00109
Ga26 0.00244 0.00220 0.00016
Ga27 0.00082 0.00108 0.00015
Ga28 -0.01482 0.03174 -0.03639
Ga29 0.00266 -0.00070 0.00356
Ga30 0.00069 -0.00225 -0.00130
Ga31 0.00094 0.00128 0.00004
Ga32 -0.00070 0.00057 -0.00110
Zn1 -0.00049 -0.00090 -0.00137
Zn2 0.00161 -0.00074 -0.00067
Zn3 0.00248 -0.00113 0.00292
Zn4 -0.00190 0.00186 0.00025
Zn5 0.00484 0.02677 -0.01106
Zn6 -0.00861 0.00394 0.00111
Zn7 -0.00105 -0.00046 0.00116
Zn8 0.00178 0.00016 -0.00070
Zn9 -0.00088 0.00095 0.00258
Zn10 -0.00018 0.00094 0.00113
Zn11 0.00215 0.00071 0.00131
Zn12 0.00206 0.00172 0.00032

Co1 moved by -0.00070 -0.01498 0.00012
Co1 0.00047 0.20411 0.00677
Co2 -0.00323 -0.00245 0.00157
Co3 -0.00407 -0.00605 -0.00131
Co4 0.00125 -0.00311 -0.00070
Ga1 0.00033 0.00110 -0.00262
Ga2 -0.00246 -0.00025 -0.00011
Ga3 -0.00021 -0.00021 0.00011
Ga4 0.00042 0.00001 -0.00045
Ga5 0.00109 -0.00227 0.00019
Ga6 -0.00144 -0.00059 -0.00043
Ga7 0.01257 -0.01033 0.00388
Ga8 0.00307 -0.00271 0.00071
Ga9 -0.01359 -0.00846 0.00507
Ga10 0.00016 0.00070 0.00144
Ga11 -0.00173 -0.00046 -0.00213
Ga12 -0.02323 -0.01758 -0.00925
Ga13 0.01446 -0.03192 -0.03504
Ga14 -0.00027 -0.00071 -0.00122
Ga15 -0.00137 -0.00097 -0.00160
Ga16 -0.00206 -0.00085 -0.00024
Ga17 0.00132 -0.00018 -0.00090
Ga18 -0.00073 0.00173 -0.00022
Ga19 0.00010 0.00185 -0.00093
Ga20 -0.00024 -0.00057 0.00192
Ga21 -0.00608 -0.04193 -0.01861
Ga22 0.00056 0.00060 0.00127
Ga23 -0.00064 -0.00088 -0.00143
Ga24 0.00240 -0.00304 -0.00206
Ga25 -0.00327 -0.00238 0.00263
Ga26 -0.00242 -0.00217 -0.00041
Ga27 0.00105 0.00228 -0.00147
Ga28 0.01715 -0.03496 0.04004
Ga29 -0.00114 -0.00187 -0.00238
Ga30 0.00184 0.00170 0.00088
Ga31 -0.00020 -0.00131 -0.00083
Ga32 -0.00034 -0.00135 0.00062
Zn1 0.00012 0.00073 -0.00020
Zn2 0.00153 -0.00123 -0.00026
Zn3 -0.00019 -0.00177 0.00006
Zn4 -0.00172 -0.00121 0.00091
Zn5 -0.00334 -0.02610 0.01211
Zn6 0.00949 -0.00435 -0.00238
Zn7 -0.00037 0.00096 -0.00091
Zn8 0.00147 0.00037 0.00024
Zn9 -0.00111 0.00179 0.00299
Zn10 0.00126 -0.00107 0.00314
Zn11 0.00146 -0.00047 0.00322
Zn12 0.00190 -0.00221 -0.00164

Co1 moved by 0.00149 0.00497 0.01407
Co1 -0.02742 -0.07303 -0.19574
Co2 -0.00187 -0.00306 0.00385
Co3 -0.00073 0.00459 -0.00267
Co4 0.00104 0.00193 0.00944
Ga1 0.00046 0.00103 -0.00187
Ga2 -0.00196 0.00129 -0.00088
Ga3 -0.00017 0.00036 0.00021
Ga4 0.00043 -0.00060 0.00008
Ga5 -0.00172 0.00266 0.00031
Ga6 0.00173 -0.00122 0.00200
Ga7 0.01417 -0.00691 0.00630
Ga8 0.00230 -0.00096 0.00103
Ga9 0.00340 0.00290 0.00555
Ga10 0.00099 -0.00022 0.00102
Ga11 -0.00192 -0.00025 -0.00111
Ga12 0.02160 0.01215 0.01426
Ga13 -0.02106 0.04309 0.06159
Ga14 -0.00082 -0.00187 -0.00074
Ga15 -0.00087 -0.00039 -0.00227
Ga16 -0.00040 0.00217 -0.00022
Ga17 0.00102 0.00048 -0.00085
Ga18 -0.00164 0.00161 0.00007
Ga19 0.00021 0.00234 -0.00104
Ga20 0.00131 -0.00008 0.00137
Ga21 0.00154 0.02946 0.01269
Ga22 -0.00115 0.00141 0.00081
Ga23 -0.00073 -0.00061 -0.00104
Ga24 0.00276 -0.00291 0.00233
Ga25 0.00016 0.00109 0.00038
Ga26 0.00474 0.00288 0.00091
Ga27 -0.00017 0.00047 0.00084
Ga28 0.01268 -0.02092 0.03721
Ga29 0.00104 -0.00167 0.00141
Ga30 0.00043 0.00046 0.00023
Ga31 0.00011 -0.00055 0.00009
Ga32 -0.00172 0.00045 -0.00159
Zn1 -0.00029 -0.00049 -0.00165
Zn2 0.00192 -0.00059 -0.00013
Zn3 -0.00074 -0.00137 0.03023
Zn4 -0.00119 0.00014 0.00164
Zn5 -0.00157 -0.00212 0.00293
Zn6 -0.01012 0.00302 0.00444
Zn7 -0.00040 -0.00074 0.00130
Zn8 0.00119 -0.00033 -0.00009
Zn9 -0.00088 0.00126 0.00273
Zn10 0.00062 0.00033 0.00202
Zn11 0.00182 -0.00024 0.00100
Zn12 0.00188 0.00355 0.00162

Co1 moved by -0.00149 -0.00497 -0.01407
Co1 0.02612 0.07679 0.19258
Co2 -0.00436 0.00275 -0.00623
Co3 -0.00256 -0.00113 -0.00073
Co4 0.00214 -0.00646 -0.00466
Ga1 0.00110 0.00132 -0.00280
Ga2 -0.00178 -0.00071 0.00200
Ga3 -0.00174 -0.00015 0.00101
Ga4 -0.00038 -0.00089 -0.00030
Ga5 0.00053 0.00061 -0.00053
Ga6 -0.00424 0.00058 -0.00371
Ga7 -0.01505 0.00566 -0.01029
Ga8 0.00210 -0.00112 -0.00020
Ga9 -0.00364 -0.00269 -0.00366
Ga10 -0.00132 -0.00132 0.00023
Ga11 0.00424 0.00165 -0.00188
Ga12 -0.02134 -0.01348 -0.01421
Ga13 0.02011 -0.03795 -0.05691
Ga14 0.00001 -0.00038 0.00045
Ga15 -0.00200 -0.00064 -0.00177
Ga16 -0.00286 -0.00138 -0.00069
Ga17 0.00121 -0.00041 -0.00045
Ga18 -0.00022 0.00229 -0.00142
Ga19 0.00020 0.00126 -0.00022
Ga20 -0.00108 -0.00117 0.00202
Ga21 -0.00588 -0.03086 -0.01548
Ga22 0.00026 0.00016 -0.00001
Ga23 -0.00083 0.00041 -0.00145
Ga24 0.00259 -0.00177 -0.00050
Ga25 -0.00204 -0.00101 0.00114
Ga26 -0.00468 -0.00282 -0.00109
Ga27 0.00204 0.00288 -0.00216
Ga28 -0.01059 0.01783 -0.03411
Ga29 0.00051 -0.00079 -0.00021
Ga30 0.00210 -0.00098 -0.00068
Ga31 0.00062 0.00052 -0.00090
Ga32 0.00069 -0.00121 0.00113
Zn1 -0.00007 0.00033 0.00007
Zn2 0.00119 -0.00137 -0.00083
Zn3 0.00303 -0.00156 -0.02971
Zn4 -0.00242 0.00048 -0.00047
Zn5 0.00273 0.00084 -0.00082
Zn6 0.01121 -0.00357 -0.00574
Zn7 -0.00102 0.00121 -0.00107
Zn8 0.00206 0.00086 -0.00037
Zn9 -0.00110 0.00147 0.00285
Zn10 0.00049 -0.00044 0.00230
Zn11 0.00182 0.00049 0.00347
Zn12 0.00208 -0.00411 -0.00298

Co2 moved by 0.01500 -0.00001 0.00004
Co1 0.00076 0.00237 0.00052
Co2 -0.18218 0.00306 -0.01103
Co3 0.00083 0.00190 -0.00076
Co4 0.00531 -0.00085 0.00265
Ga1 0.00335 0.00171 0.00200
Ga2 -0.00182 0.00144 -0.00014
Ga3 0.03527 -0.01443 -0.01440
Ga4 0.00468 -0.00337 0.00178
Ga5 -0.00045 0.00128 -0.00065
Ga6 -0.00113 -0.00002 0.00009
Ga7 -0.00010 -0.00154 -0.00216
Ga8 0.00215 -0.00193 -0.00066
Ga9 0.00221 0.00143 0.00301
Ga10 0.03449 0.02124 0.01840
Ga11 0.02631 0.01208 -0.01426
Ga12 0.00056 -0.00063 -0.00070
Ga13 -0.00047 0.00072 0.00037
Ga14 0.00031 0.00030 0.00180
Ga15 -0.00156 -0.00111 -0.00258
Ga16 -0.00042 0.00339 -0.00272
Ga17 0.00255 0.00102 -0.00023
Ga18 -0.00088 0.00179 -0.00041
Ga19 0.00027 0.00339 0.00053
Ga20 0.00075 -0.00076 0.00097
Ga21 -0.00166 0.00044 -0.00176
Ga22 0.00017 0.00048 0.00112
Ga23 0.00024 0.00100 -0.00115
Ga24 0.00274 -0.00208 0.00144
Ga25 -0.00054 0.00044 0.00113
Ga26 0.00154 -0.00042 0.00029
Ga27 0.00241 0.00249 -0.00056
Ga28 0.01232 -0.01369 0.01585
Ga29 0.00357 0.00110 -0.00083
Ga30 0.01086 -0.01381 -0.01766
Ga31 0.00181 0.00793 0.00488
Ga32 -0.00084 -0.00073 -0.00032
Zn1 0.00009 0.00108 -0.00311
Zn2 0.00179 -0.00121 -0.00039
Zn3 0.00138 -0.00142 0.00171
Zn4 -0.00243 -0.00011 -0.00013
Zn5 0.00038 -0.00076 0.00089
Zn6 0.00032 -0.00009 -0.00127
Zn7 -0.00102 0.00017 0.00058
Zn8 0.03152 -0.01530 0.00999
Zn9 -0.00019 0.00171 0.00334
Zn10 0.00084 0.00011 0.00270
Zn11 0.00160 0.00001 0.00247
Zn12 0.00231 0.00015 -0.00059

Co2 moved by -0.01500 0.00001 -0.00004
Co1 -0.00232 0.00228 -0.00181
Co2 0.17712 -0.00261 0.00899
Co3 -0.00414 0.00152 -0.00270
Co4 -0.00208 -0.00384 0.00191
Ga1 -0.00187 0.00067 -0.00675
Ga2 -0.00193 -0.00084 0.00127
Ga3 -0.03933 0.01571 0.01678
Ga4 -0.00464 0.00183 -0.00191
Ga5 -0.00075 0.00202 0.00044
Ga6 -0.00130 -0.00064 -0.00176
Ga7 -0.00059 0.00009 -0.00190
Ga8 0.00223 -0.00015 0.00151
Ga9 -0.00255 -0.00124 -0.00117
Ga10 -0.03680 -0.02434 -0.01808
Ga11 -0.02244 -0.00979 0.01058
Ga12 -0.00097 -0.00108 0.00065
Ga13 0.00108 0.00140 0.00075
Ga14 -0.00112 -0.00256 -0.00206
Ga15 -0.00135 0.00004 -0.00145
Ga16 -0.00285 -0.00251 0.00184
Ga17 -0.00035 -0.00084 -0.00104
Ga18 -0.00102 0.00209 -0.00094
Ga19 0.00007 0.00021 -0.00182
Ga20 -0.00055 -0.00050 0.00243
Ga21 -0.00254 -0.00021 -0.00060
Ga22 -0.00107 0.00108 -0.00031
Ga23 -0.00180 -0.00127 -0.00136
Ga24 0.00263 -0.00254 0.00042
Ga25 -0.00130 -0.00035 0.00036
Ga26 -0.00156 0.00049 -0.00054
Ga27 -0.00051 0.00083 -0.00079
Ga28 -0.01064 0.01163 -0.01386
Ga29 -0.00205 -0.00360 0.00191
Ga30 -0.00822 0.01295 0.01689
Ga31 -0.00125 -0.00808 -0.00569
Ga32 -0.00018 -0.00004 -0.00013
Zn1 -0.00042 -0.00112 0.00150
Zn2 0.00136 -0.00074 -0.00055
Zn3 0.00094 -0.00154 0.00125
Zn4 -0.00115 0.00072 0.00133
Zn5 0.00080 -0.00044 0.00115
Zn6 0.00042 -0.00032 0.00008
Zn7 -0.00041 0.00033 -0.00037
Zn8 -0.02677 0.01483 -0.00975
Zn9 -0.00179 0.00104 0.00227
Zn10 0.00028 -0.00018 0.00162
Zn11 0.00200 0.00024 0.00207
Zn12 0.00168 -0.00062 -0.00068

Co2 moved by 0.00070 0.01498 -0.00012
Co1 -0.00107 0.00464 -0.00456
Co2 -0.00883 -0.20145 -0.00379
Co3 -0.00101 0.00285 0.00042
Co4 0.00367 0.00686 0.00213
Ga1 0.00122 0.00270 -0.00218
Ga2 -0.00193 0.00217 -0.00040
Ga3 -0.01103 0.00692 0.00274
Ga4 0.00038 -0.00041 -0.00048
Ga5 -0.00077 0.00108 0.00085
Ga6 -0.00211 -0.00163 -0.00076
Ga7 -0.00035 -0.00070 -0.00231
Ga8 0.00277 -0.00048 0.00160
Ga9 0.00228 0.00127 0.00203
Ga10 0.02096 0.01629 0.00944
Ga11 0.01311 0.00877 -0.00739
Ga12 -0.00087 -0.00227 -0.00071
Ga13 -0.00023 -0.00135 -0.00069
Ga14 -0.00225 0.00257 0.00069
Ga15 -0.00125 -0.00135 -0.00259
Ga16 -0.00412 0.00190 -0.00191
Ga17 0.00134 0.00055 -0.00077
Ga18 -0.00203 0.00127 -0.00136
Ga19 0.00106 0.00557 0.00121
Ga20 0.00007 -0.00076 0.00153
Ga21 -0.00172 0.00124 -0.00023
Ga22 0.00001 0.00077 0.00039
Ga23 -0.00004 0.00081 -0.00202
Ga24 0.00209 -0.00157 -0.00078
Ga25 -0.00126 -0.00095 0.00116
Ga26 0.00159 -0.00069 0.00265
Ga27 0.00327 0.00422 -0.00262
Ga28 -0.01187 0.02702 -0.02993
Ga29 0.00313 0.00123 0.00003
Ga30 -0.01003 0.02411 0.02606
Ga31 0.00650 0.05270 0.01621
Ga32 -0.00028 -0.00040 0.00192
Zn1 0.00251 0.02879 -0.01148
Zn2 0.00116 0.00079 -0.00171
Zn3 0.00169 -0.00082 0.00203
Zn4 -0.00181 0.00078 0.00035
Zn5 0.00037 -0.00112 0.00077
Zn6 -0.00008 -0.00001 -0.00019
Zn7 -0.00112 -0.00072 0.00086
Zn8 -0.00714 0.00566 -0.00342
Zn9 -0.00114 0.00188 0.00274
Zn10 0.00088 0.00086 0.00256
Zn11 0.00162 0.00077 0.00214
Zn12 0.00269 -0.00038 -0.00023

Co2 moved by -0.00070 -0.01498 0.00012
Co1 -0.00057 -0.00007 0.00320
Co2 0.00253 0.20037 0.00193
Co3 -0.00223 0.00064 -0.00393
Co4 -0.00046 -0.01156 0.00243
Ga1 0.00035 -0.00032 -0.00250
Ga2 -0.00186 -0.00161 0.00157
Ga3 0.00904 -0.00670 -0.00147
Ga4 -0.00035 -0.00108 0.00024
Ga5 -0.00045 0.00221 -0.00102
Ga6 -0.00031 0.00096 -0.00091
Ga7 -0.00033 -0.00074 -0.00176
Ga8 0.00162 -0.00160 -0.00076
Ga9 -0.00261 -0.00113 -0.00016
Ga10 -0.02238 -0.01835 -0.00865
Ga11 -0.01032 -0.00714 0.00419
Ga12 0.00044 0.00060 0.00063
Ga13 0.00085 0.00350 0.00176
Ga14 0.00142 -0.00487 -0.00093
Ga15 -0.00166 0.00028 -0.00142
Ga16 0.00088 -0.00106 0.00107
Ga17 0.00088 -0.00040 -0.00053
Ga18 0.00012 0.00264 0.00002
Ga19 -0.00066 -0.00195 -0.00243
Ga20 0.00017 -0.00056 0.00191
Ga21 -0.00248 -0.00103 -0.00210
Ga22 -0.00091 0.00078 0.00043
Ga23 -0.00148 -0.00104 -0.00046
Ga24 0.00329 -0.00307 0.00261
Ga25 -0.00058 0.00100 0.00031
Ga26 -0.00156 0.00082 -0.00291
Ga27 -0.00140 -0.00097 0.00124
Ga28 0.01305 -0.02848 0.03090
Ga29 -0.00162 -0.00368 0.00112
Ga30 0.01315 -0.02557 -0.02761
Ga31 -0.00522 -0.04933 -0.01574
Ga32 -0.00075 -0.00022 -0.00234
Zn1 -0.00302 -0.03110 0.01088
Zn2 0.00199 -0.00278 0.00079
Zn3 0.00062 -0.00213 0.00095
Zn4 -0.00179 -0.00016 0.00082
Zn5 0.00082 -0.00007 0.00130
Zn6 0.00081 -0.00038 -0.00102
Zn7 -0.00030 0.00120 -0.00068
Zn8 0.01059 -0.00515 0.00305
Zn9 -0.00084 0.00086 0.00286
Zn10 0.00023 -0.00094 0.00177
Zn11 0.00198 -0.00054 0.00240
Zn12 0.00130 -0.00010 -0.00106

Co2 moved by 0.00149 0.00497 0.01407
Co1 -0.00009 0.00058 0.00404
Co2 -0.02896 -0.07026 -0.17345
Co3 -0.00151 0.00560 0.00474
Co4 0.00251 0.00040 0.00129
Ga1 0.00135 0.00072 0.03568
Ga2 -0.00190 0.00048 0.00104
Ga3 -0.01461 0.00492 0.00933
Ga4 0.00227 -0.00145 0.00276
Ga5 -0.00121 0.00126 -0.00042
Ga6 -0.00072 -0.00072 -0.00051
Ga7 -0.00129 -0.00119 -0.00281
Ga8 0.00152 0.00047 -0.00268
Ga9 -0.00281 -0.00075 0.00105
Ga10 0.01962 0.01218 0.01513
Ga11 0.00346 0.00124 0.00372
Ga12 0.00054 0.00010 0.00029
Ga13 -0.00028 0.00152 0.00130
Ga14 -0.00138 -0.00021 0.00089
Ga15 -0.00150 -0.00081 -0.00185
Ga16 -0.00185 0.00106 -0.00027
Ga17 0.00095 0.00014 0.00058
Ga18 -0.00194 0.00103 -0.00163
Ga19 0.00098 0.00698 0.00240
Ga20 -0.00050 0.00024 0.00228
Ga21 -0.00232 -0.00096 -0.00075
Ga22 0.00097 0.00127 -0.00014
Ga23 -0.00076 -0.00107 -0.00250
Ga24 0.00112 -0.00157 -0.00126
Ga25 -0.00218 -0.00159 0.00211
Ga26 0.00010 -0.00052 0.00044
Ga27 0.00271 0.00301 -0.00153
Ga28 0.01145 -0.01805 0.03525
Ga29 0.00594 0.00188 0.00053
Ga30 -0.01281 0.02570 0.04136
Ga31 0.00591 0.03499 0.01235
Ga32 -0.00009 -0.00127 0.00119
Zn1 -0.00158 -0.00110 -0.00127
Zn2 0.00181 -0.00156 0.00036
Zn3 0.00113 -0.00147 0.00177
Zn4 -0.00141 0.00115 0.00061
Zn5 0.00085 -0.00061 0.00004
Zn6 0.00073 -0.00011 -0.00105
Zn7 -0.00040 -0.00075 0.00122
Zn8 0.01088 -0.00364 0.00101
Zn9 -0.00029 0.00215 0.00329
Zn10 0.00144 0.00089 0.00221
Zn11 0.00196 0.00004 0.00250
Zn12 0.00221 -0.00035 -0.00064

Co2 moved by -0.00149 -0.00497 -0.01407
Co1 -0.00156 0.00411 -0.00534
Co2 0.02278 0.06996 0.17174
Co3 -0.00172 -0.00228 -0.00831
Co4 0.00073 -0.00506 0.00327
Ga1 0.00048 0.00149 -0.03747
Ga2 -0.00186 0.00011 0.00012
Ga3 0.01236 -0.00457 -0.00798
Ga4 -0.00217 -0.00010 -0.00294
Ga5 0.00000 0.00202 0.00020
Ga6 -0.00172 0.00005 -0.00116
Ga7 0.00060 -0.00023 -0.00124
Ga8 0.00287 -0.00252 0.00353
Ga9 0.00246 0.00090 0.00081
Ga10 -0.02074 -0.01422 -0.01410
Ga11 -0.00128 0.00011 -0.00673
Ga12 -0.00095 -0.00180 -0.00035
Ga13 0.00091 0.00059 -0.00020
Ga14 0.00056 -0.00203 -0.00117
Ga15 -0.00142 -0.00025 -0.00217
Ga16 -0.00142 -0.00025 -0.00061
Ga17 0.00125 0.00004 -0.00187
Ga18 0.00003 0.00290 0.00026
Ga19 -0.00059 -0.00326 -0.00358
Ga20 0.00072 -0.00151 0.00113
Ga21 -0.00188 0.00118 -0.00160
Ga22 -0.00187 0.00030 0.00096
Ga23 -0.00079 0.00082 0.00008
Ga24 0.00422 -0.00308 0.00309
Ga25 0.00033 0.00167 -0.00064
Ga26 -0.00011 0.00056 -0.00071
Ga27 -0.00081 0.00032 0.00016
Ga28 -0.01027 0.01680 -0.03440
Ga29 -0.00447 -0.00436 0.00053
Ga30 0.01658 -0.02824 -0.04414
Ga31 -0.00498 -0.03353 -0.01285
Ga32 -0.00093 0.00054 -0.00165
Zn1 0.00123 0.00107 -0.00035
Zn2 0.00134 -0.00041 -0.00129
Zn3 0.00119 -0.00147 0.00121
Zn4 -0.00217 -0.00054 0.00061
Zn5 0.00033 -0.00059 0.00203
Zn6 0.00000 -0.00028 -0.00016
Zn7 -0.00104 0.00127 -0.00104
Zn8 -0.00761 0.00412 -0.00153
Zn9 -0.00171 0.00058 0.00232
Zn10 -0.00033 -0.00099 0.00211
Zn11 0.00165 0.00019 0.00205
Zn12 0.00175 -0.00014 -0.00064

Co3 moved by 0.01500 -0.00001 0.00004
Co1 0.00129 0.00464 -0.00068
Co2 -0.00065 0.00041 -0.00150
Co3 -0.18023 0.00238 -0.01426
Co4 0.00303 -0.00303 0.00290
Ga1 0.00159 0.00116 -0.00198
Ga2 -0.00184 0.00090 0.00039
Ga3 -0.00027 -0.00012 0.00150
Ga4 0.00078 -0.00035 -0.00086
Ga5 -0.00057 0.00720 0.00412
Ga6 -0.00067 -0.00079 -0.00065
Ga7 -0.00072 -0.00023 -0.00209
Ga8 0.00315 0.00082 0.00163
Ga9 0.00083 0.00095 0.00075
Ga10 0.00311 0.00138 -0.00064
Ga11 0.00153 0.00113 -0.00121
Ga12 0.00107 -0.00159 0.00033
Ga13 -0.00028 0.00035 0.00059
Ga14 0.00001 -0.00063 -0.00035
Ga15 -0.00094 -0.00043 -0.00203
Ga16 -0.00200 0.00049 -0.00045
Ga17 0.00099 -0.00020 -0.00100
Ga18 -0.00040 0.00144 -0.00096
Ga19 0.00006 0.00135 -0.00118
Ga20 0.00029 -0.00062 0.00121
Ga21 -0.00084 0.00373 0.00014
Ga22 0.02941 -0.01353 -0.01320
Ga23 0.00360 -0.00211 -0.00003
Ga24 0.04082 -0.02716 0.01577
Ga25 0.02400 0.01181 -0.01148
Ga26 0.00046 0.00046 -0.00074
Ga27 0.00355 0.00342 0.00115
Ga28 0.00049 -0.00161 0.00134
Ga29 0.04382 0.02319 0.02199
Ga30 0.01019 -0.01173 -0.01586
Ga31 0.00055 -0.00030 -0.00096
Ga32 -0.00003 -0.00058 -0.00025
Zn1 0.00001 0.00027 -0.00029
Zn2 0.00155 -0.00069 -0.00038
Zn3 0.00103 -0.00155 0.00114
Zn4 -0.00140 0.00008 0.00109
Zn5 0.00159 0.00181 -0.00107
Zn6 0.00070 -0.00079 -0.00050
Zn7 0.00684 -0.00840 0.01035
Zn8 0.00178 0.00064 0.00101
Zn9 -0.00123 0.00333 0.00744
Zn10 0.00012 0.00306 -0.00159
Zn11 0.00167 0.00011 0.00257
Zn12 0.00214 -0.00005 -0.00122

Co3 moved by -0.01500 0.00001 -0.00004
Co1 -0.00287 -0.00003 -0.00054
Co2 -0.00562 -0.00058 -0.00088
Co3 0.17627 -0.00027 0.01079
Co4 0.00019 -0.00168 0.00171
Ga1 -0.00004 0.00124 -0.00268
Ga2 -0.00190 -0.00033 0.00079
Ga3 -0.00163 0.00035 -0.00029
Ga4 -0.00070 -0.00112 0.00064
Ga5 -0.00050 -0.00378 -0.00428
Ga6 -0.00177 0.00012 -0.00101
Ga7 -0.00003 -0.00124 -0.00197
Ga8 0.00125 -0.00288 -0.00080
Ga9 -0.00124 -0.00079 0.00118
Ga10 -0.00344 -0.00287 0.00194
Ga11 0.00076 0.00026 -0.00181
Ga12 -0.00142 -0.00016 -0.00036
Ga13 0.00092 0.00183 0.00054
Ga14 -0.00082 -0.00160 0.00004
Ga15 -0.00198 -0.00064 -0.00201
Ga16 -0.00129 0.00027 -0.00043
Ga17 0.00123 0.00037 -0.00031
Ga18 -0.00150 0.00241 -0.00039
Ga19 0.00032 0.00223 -0.00017
Ga20 -0.00008 -0.00062 0.00220
Ga21 -0.00339 -0.00347 -0.00255
Ga22 -0.02864 0.01413 0.01306
Ga23 -0.00515 0.00190 -0.00256
Ga24 -0.03758 0.02402 -0.01501
Ga25 -0.02736 -0.01266 0.01359
Ga26 -0.00046 -0.00043 0.00048
Ga27 -0.00170 -0.00013 -0.00244
Ga28 0.00119 -0.00058 0.00078
Ga29 -0.03982 -0.02386 -0.01981
Ga30 -0.00756 0.01123 0.01548
Ga31 0.00019 0.00025 0.00019
Ga32 -0.00100 -0.00021 -0.00022
Zn1 -0.00036 -0.00043 -0.00127
Zn2 0.00158 -0.00128 -0.00055
Zn3 0.00128 -0.00142 0.00180
Zn4 -0.00216 0.00053 0.00005
Zn5 -0.00043 -0.00309 0.00309
Zn6 0.00006 0.00039 -0.00070
Zn7 -0.00830 0.00878 -0.01002
Zn8 0.00149 -0.00010 -0.00150
Zn9 -0.00067 -0.00058 -0.00168
Zn10 0.00091 -0.00318 0.00592
Zn11 0.00192 0.00013 0.00198
Zn12 0.00185 -0.00045 -0.00002

Co3 moved by 0.00070 0.01498 -0.00012
Co1 0.00198 0.01008 -0.00056
Co2 -0.00288 0.00103 0.00255
Co3 -0.00877 -0.19231 -0.01380
Co4 0.00121 0.00056 -0.00134
Ga1 0.00048 0.00185 -0.00266
Ga2 -0.00191 0.00024 0.00072
Ga3 -0.00053 0.00024 0.00040
Ga4 0.00041 0.00006 -0.00106
Ga5 0.00305 0.05149 0.01187
Ga6 -0.00093 0.00045 -0.00116
Ga7 -0.00040 -0.00101 0.00046
Ga8 0.00277 0.00200 0.00313
Ga9 0.00234 0.00271 -0.00100
Ga10 0.00209 0.00163 0.00049
Ga11 0.00086 0.00028 -0.00056
Ga12 0.00125 -0.00092 0.00335
Ga13 -0.00052 -0.00020 -0.00067
Ga14 -0.00028 0.00009 0.00026
Ga15 -0.00118 -0.00014 -0.00145
Ga16 -0.00207 -0.00043 -0.00096
Ga17 0.00112 0.00031 -0.00108
Ga18 -0.00094 0.00331 -0.00039
Ga19 0.00053 0.00195 -0.00009
Ga20 -0.00018 -0.00032 0.00220
Ga21 -0.00397 0.00279 -0.00154
Ga22 -0.01082 0.00721 0.00140
Ga23 -0.00004 0.00022 -0.00185
Ga24 -0.01235 0.01027 -0.00417
Ga25 0.01123 0.00778 -0.00390
Ga26 -0.00019 -0.00079 -0.00108
Ga27 0.00346 0.00275 -0.00023
Ga28 0.00007 -0.00243 0.00233
Ga29 0.02456 0.01676 0.01063
Ga30 -0.00988 0.02610 0.02752
Ga31 0.00027 -0.00055 0.00032
Ga32 -0.00050 -0.00051 -0.00053
Zn1 0.00010 0.00109 -0.00121
Zn2 0.00154 -0.00104 -0.00042
Zn3 0.00099 -0.00199 0.00135
Zn4 -0.00177 0.00052 0.00000
Zn5 0.00036 0.00027 0.00003
Zn6 -0.00058 0.00062 -0.00159
Zn7 -0.00962 0.01899 -0.02140
Zn8 0.00142 0.00066 -0.00099
Zn9 0.00051 0.00151 0.00470
Zn10 0.00458 0.02582 -0.00974
Zn11 0.00157 -0.00012 0.00245
Zn12 0.00152 0.00111 -0.00075

Co3 moved by -0.00070 -0.01498 0.00012
Co1 -0.00354 -0.00549 -0.00067
Co2 -0.00346 -0.00124 -0.00487
Co3 0.00538 0.19730 0.01017
Co4 0.00205 -0.00522 0.00596
Ga1 0.00109 0.00054 -0.00199
Ga2 -0.00183 0.00034 0.00045
Ga3 -0.00139 0.00000 0.00080
Ga4 -0.00038 -0.00154 0.00084
Ga5 -0.00466 -0.05185 -0.01325
Ga6 -0.00149 -0.00108 -0.00050
Ga7 -0.00031 -0.00059 -0.00457
Ga8 0.00158 -0.00405 -0.00238
Ga9 -0.00270 -0.00251 0.00297
Ga10 -0.00241 -0.00316 0.00077
Ga11 0.00144 0.00114 -0.00244
Ga12 -0.00167 -0.00090 -0.00339
Ga13 0.00115 0.00235 0.00183
Ga14 -0.00053 -0.00232 -0.00058
Ga15 -0.00174 -0.00094 -0.00260
Ga16 -0.00122 0.00118 0.00005
Ga17 0.00112 -0.00017 -0.00020
Ga18 -0.00097 0.00061 -0.00099
Ga19 -0.00016 0.00163 -0.00125
Ga20 0.00041 -0.00095 0.00121
Ga21 -0.00025 -0.00249 -0.00089
Ga22 0.01012 -0.00572 -0.00069
Ga23 -0.00149 -0.00045 -0.00062
Ga24 0.01724 -0.01477 0.00582
Ga25 -0.01368 -0.00799 0.00558
Ga26 0.00021 0.00081 0.00085
Ga27 -0.00160 0.00059 -0.00109
Ga28 0.00161 0.00027 -0.00019
Ga29 -0.02192 -0.01875 -0.00904
Ga30 0.01201 -0.02606 -0.02690
Ga31 0.00049 0.00051 -0.00109
Ga32 -0.00055 -0.00026 0.00005
Zn1 -0.00045 -0.00125 -0.00037
Zn2 0.00160 -0.00096 -0.00053
Zn3 0.00131 -0.00099 0.00159
Zn4 -0.00182 0.00010 0.00118
Zn5 0.00079 -0.00152 0.00198
Zn6 0.00129 -0.00097 0.00034
Zn7 0.00859 -0.01904 0.02253
Zn8 0.00184 -0.00012 0.00053
Zn9 -0.00250 0.00126 0.00099
Zn10 -0.00310 -0.02406 0.01304
Zn11 0.00203 0.00036 0.00208
Zn12 0.00249 -0.00158 -0.00050

Co3 moved by 0.00149 0.00497 0.01407
Co1 -0.00007 0.00471 -0.00141
Co2 -0.00196 0.00243 0.00577
Co3 -0.03008 -0.07544 -0.19057
Co4 0.00214 -0.00483 0.00766
Ga1 0.00145 0.00217 -0.00174
Ga2 -0.00154 0.00064 0.00039
Ga3 0.00016 0.00055 0.00018
Ga4 0.00026 -0.00129 -0.00148
Ga5 0.00313 0.03290 0.01090
Ga6 -0.00075 -0.00088 -0.00046
Ga7 -0.00024 -0.00179 -0.00061
Ga8 0.00227 0.00387 0.00445
Ga9 0.00134 0.00131 0.00061
Ga10 0.00431 0.00214 0.00129
Ga11 -0.00009 -0.00052 -0.00012
Ga12 0.00005 -0.00138 0.00110
Ga13 -0.00027 0.00176 0.00115
Ga14 -0.00079 -0.00173 0.00018
Ga15 -0.00189 -0.00072 -0.00111
Ga16 -0.00176 0.00018 -0.00141
Ga17 0.00158 0.00089 0.00037
Ga18 0.00006 0.00180 0.00066
Ga19 -0.00010 0.00262 -0.00266
Ga20 0.00038 -0.00068 0.00142
Ga21 -0.00325 0.00061 -0.00065
Ga22 -0.01097 0.00416 0.00802
Ga23 0.00229 -0.00094 0.00200
Ga24 0.01612 -0.00817 0.00804
Ga25 0.00226 0.00126 0.00583
Ga26 0.00097 0.00076 0.00002
Ga27 -0.00159 0.00050 -0.00004
Ga28 0.00079 -0.00238 0.00231
Ga29 0.02385 0.01242 0.01605
Ga30 -0.01797 0.03579 0.05515
Ga31 0.00015 -0.00060 -0.00084
Ga32 -0.00097 -0.00048 -0.00037
Zn1 0.00026 0.00127 -0.00029
Zn2 0.00127 -0.00097 -0.00045
Zn3 0.00096 -0.00164 0.00164
Zn4 -0.00261 0.00067 0.00121
Zn5 0.00138 -0.00048 0.00114
Zn6 -0.00045 0.00029 -0.00037
Zn7 0.00764 -0.01334 0.02347
Zn8 0.00124 0.00127 -0.00058
Zn9 -0.00086 0.00232 0.03744
Zn10 -0.00157 -0.00136 0.00447
Zn11 0.00165 0.00062 0.00257
Zn12 0.00182 -0.00028 -0.00033

Co3 moved by -0.00149 -0.00497 -0.01407
Co1 -0.00153 -0.00015 0.00018
Co2 -0.00437 -0.00251 -0.00809
Co3 0.02700 0.07818 0.18572
Co4 0.00111 0.00014 -0.00308
Ga1 0.00014 0.00024 -0.00294
Ga2 -0.00217 -0.00006 0.00082
Ga3 -0.00208 -0.00034 0.00102
Ga4 -0.00019 -0.00017 0.00122
Ga5 -0.00444 -0.03112 -0.01129
Ga6 -0.00169 0.00025 -0.00119
Ga7 -0.00047 0.00030 -0.00345
Ga8 0.00211 -0.00601 -0.00372
Ga9 -0.00174 -0.00116 0.00132
Ga10 -0.00459 -0.00366 0.00004
Ga11 0.00239 0.00192 -0.00288
Ga12 -0.00043 -0.00032 -0.00114
Ga13 0.00090 0.00042 -0.00002
Ga14 -0.00003 -0.00049 -0.00052
Ga15 -0.00102 -0.00038 -0.00294
Ga16 -0.00154 0.00058 0.00050
Ga17 0.00062 -0.00073 -0.00169
Ga18 -0.00197 0.00206 -0.00202
Ga19 0.00047 0.00095 0.00130
Ga20 -0.00017 -0.00058 0.00200
Ga21 -0.00094 -0.00039 -0.00174
Ga22 0.01048 -0.00278 -0.00740
Ga23 -0.00390 0.00075 -0.00453
Ga24 -0.01086 0.00368 -0.00615
Ga25 -0.00402 -0.00113 -0.00440
Ga26 -0.00097 -0.00073 -0.00027
Ga27 0.00348 0.00284 -0.00128
Ga28 0.00090 0.00018 -0.00017
Ga29 -0.02150 -0.01438 -0.01479
Ga30 0.01907 -0.03383 -0.05191
Ga31 0.00061 0.00057 0.00010
Ga32 -0.00007 -0.00031 -0.00010
Zn1 -0.00061 -0.00141 -0.00127
Zn2 0.00187 -0.00105 -0.00051
Zn3 0.00134 -0.00133 0.00131
Zn4 -0.00096 -0.00008 -0.00006
Zn5 -0.00022 -0.00076 0.00091
Zn6 0.00119 -0.00069 -0.00083
Zn7 -0.00873 0.01315 -0.02248
Zn8 0.00204 -0.00070 0.00015
Zn9 -0.00132 0.00041 -0.03468
Zn10 0.00267 0.00122 -0.00011
Zn11 0.00195 -0.00038 0.00197
Zn12 0.00219 -0.00022 -0.00092

Co4 moved by 0.01500 -0.00001 0.00004
Co1 0.00060 0.00255 -0.00147
Co2 0.00057 0.00176 -0.00134
Co3 -0.00021 0.00125 -0.00112
Co4 -0.17157 0.00193 -0.00710
Ga1 0.00047 0.00058 -0.00276
Ga2 -0.00063 0.00249 0.00169
Ga3 -0.00128 -0.00004 -0.00024
Ga4 0.00042 -0.00086 0.00012
Ga5 -0.00040 0.00177 -0.00033
Ga6 -0.00076 0.00003 -0.00157
Ga7 -0.00035 -0.00045 -0.00105
Ga8 0.00260 -0.00014 0.00004
Ga9 0.00037 0.00037 0.00140
Ga10 0.00123 -0.00096 0.00138
Ga11 0.00294 0.00082 -0.00161
Ga12 0.00221 0.00076 -0.00248
Ga13 0.00960 -0.01278 -0.01809
Ga14 -0.00069 0.00237 0.00318
Ga15 0.00046 0.00058 0.00503
Ga16 0.00051 0.00493 -0.00542
Ga17 0.00276 -0.00061 -0.00076
Ga18 -0.00089 0.00097 -0.00086
Ga19 -0.00005 0.00360 -0.00214
Ga20 0.02756 -0.01231 -0.01164
Ga21 -0.00186 -0.00050 -0.00175
Ga22 -0.00001 0.00092 -0.00002
Ga23 -0.00120 -0.00015 -0.00062
Ga24 0.00277 -0.00290 0.00114
Ga25 0.00110 0.00163 0.00288
Ga26 0.03829 0.01870 0.02519
Ga27 0.01958 0.01341 -0.01233
Ga28 0.00023 -0.00138 0.00162
Ga29 0.00172 -0.00098 -0.00009
Ga30 0.00035 -0.00106 -0.00045
Ga31 0.00187 0.00437 0.00122
Ga32 0.04294 -0.02345 0.01307
Zn1 0.00088 0.00174 -0.00296
Zn2 0.00168 -0.00037 0.00012
Zn3 0.00180 -0.00109 0.00187
Zn4 -0.00221 0.00057 0.00091
Zn5 0.00081 -0.00030 0.00174
Zn6 0.00056 -0.00046 -0.00016
Zn7 0.00469 -0.00695 0.00906
Zn8 0.00178 0.00066 -0.00033
Zn9 -0.00044 0.00136 0.00302
Zn10 0.00034 -0.00023 0.00194
Zn11 0.00617 -0.00193 0.00361
Zn12 0.00269 -0.00021 -0.00155

Co4 moved by -0.01500 0.00001 -0.00004
Co1 -0.00221 0.00199 0.00017
Co2 -0.00682 -0.00200 -0.00111
Co3 -0.00305 0.00224 -0.00231
Co4 0.17547 -0.00544 0.01217
Ga1 0.00110 0.00183 -0.00186
Ga2 -0.00313 -0.00191 -0.00055
Ga3 -0.00063 0.00024 0.00145
Ga4 -0.00036 -0.00062 -0.00035
Ga5 -0.00079 0.00152 0.00015
Ga6 -0.00169 -0.00072 -0.00010
Ga7 -0.00038 -0.00098 -0.00299
Ga8 0.00177 -0.00192 0.00076
Ga9 -0.00073 -0.00023 0.00051
Ga10 -0.00160 -0.00052 -0.00016
Ga11 -0.00059 0.00052 -0.00144
Ga12 -0.00264 -0.00250 0.00237
Ga13 -0.00903 0.01482 0.01905
Ga14 -0.00020 -0.00479 -0.00352
Ga15 -0.00351 -0.00163 -0.00915
Ga16 -0.00362 -0.00404 0.00448
Ga17 -0.00051 0.00077 -0.00051
Ga18 -0.00096 0.00286 -0.00046
Ga19 0.00040 0.00000 0.00082
Ga20 -0.02894 0.01204 0.01589
Ga21 -0.00233 0.00074 -0.00063
Ga22 -0.00088 0.00065 0.00083
Ga23 -0.00033 -0.00010 -0.00186
Ga24 0.00262 -0.00173 0.00068
Ga25 -0.00291 -0.00150 -0.00144
Ga26 -0.04065 -0.02013 -0.02679
Ga27 -0.01665 -0.00933 0.01045
Ga28 0.00145 -0.00078 0.00049
Ga29 -0.00019 -0.00148 0.00126
Ga30 0.00218 0.00049 -0.00003
Ga31 -0.00114 -0.00454 -0.00195
Ga32 -0.04162 0.02138 -0.01260
Zn1 -0.00124 -0.00182 0.00142
Zn2 0.00141 -0.00156 -0.00102
Zn3 0.00050 -0.00187 0.00109
Zn4 -0.00139 0.00007 0.00026
Zn5 0.00035 -0.00092 0.00031
Zn6 0.00017 0.00004 -0.00104
Zn7 -0.00615 0.00754 -0.00895
Zn8 0.00150 -0.00009 -0.00012
Zn9 -0.00154 0.00139 0.00258
Zn10 0.00077 0.00016 0.00236
Zn11 -0.00254 0.00216 0.00103
Zn12 0.00127 -0.00028 0.00034

Co4 moved by 0.00070 0.01498 -0.00012
Co1 -0.00084 0.00309 0.00343
Co2 -0.00149 0.00911 -0.00170
Co3 -0.00225 0.00462 -0.00536
Co4 -0.00273 -0.19411 -0.01317
Ga1 0.00071 0.00036 -0.00206
Ga2 -0.00140 0.00406 0.00345
Ga3 -0.00061 -0.00001 -0.00059
Ga4 0.00017 -0.00053 -0.00017
Ga5 -0.00050 0.00267 0.00013
Ga6 -0.00048 0.00088 -0.00227
Ga7 -0.00072 -0.00024 -0.00348
Ga8 0.00260 -0.00109 0.00128
Ga9 -0.00039 -0.00053 0.00103
Ga10 0.00147 -0.00136 0.00405
Ga11 0.00328 0.00105 -0.00395
Ga12 0.00206 0.00099 -0.00107
Ga13 -0.01084 0.02675 0.02865
Ga14 0.00194 0.04699 0.01086
Ga15 -0.00070 0.00154 -0.00003
Ga16 0.00374 0.03858 -0.01284
Ga17 0.00149 0.00208 -0.00079
Ga18 -0.00120 0.00213 -0.00094
Ga19 -0.00062 0.00330 -0.00145
Ga20 -0.00952 0.00583 0.00306
Ga21 -0.00199 0.00002 -0.00058
Ga22 -0.00126 0.00130 0.00096
Ga23 -0.00106 -0.00092 -0.00108
Ga24 0.00264 -0.00227 0.00069
Ga25 0.00154 0.00116 0.00173
Ga26 0.02097 0.01411 0.01177
Ga27 0.01091 0.00926 -0.00528
Ga28 0.00044 -0.00280 0.00239
Ga29 0.00045 -0.00232 -0.00019
Ga30 0.00059 -0.00202 -0.00101
Ga31 -0.00324 0.00380 0.00071
Ga32 -0.01154 0.00783 -0.00381
Zn1 -0.00059 0.00096 -0.00197
Zn2 0.00141 -0.00040 -0.00097
Zn3 0.00094 -0.00112 0.00111
Zn4 -0.00216 0.00002 -0.00009
Zn5 0.00075 0.00040 0.00094
Zn6 0.00056 -0.00025 -0.00060
Zn7 -0.00825 0.01561 -0.01879
Zn8 0.00177 -0.00013 0.00123
Zn9 -0.00109 0.00174 0.00338
Zn10 0.00010 -0.00054 0.00198
Zn11 0.00262 0.00055 0.00198
Zn12 0.00232 -0.00013 -0.00059

Co4 moved by -0.00070 -0.01498 0.00012
Co1 -0.00070 0.00151 -0.00478
Co2 -0.00483 -0.00935 -0.00075
Co3 -0.00105 -0.00118 0.00189
Co4 0.00629 0.18891 0.01783
Ga1 0.00087 0.00204 -0.00254
Ga2 -0.00232 -0.00348 -0.00219
Ga3 -0.00128 0.00014 0.00187
Ga4 -0.00013 -0.00100 -0.00007
Ga5 -0.00070 0.00059 -0.00030
Ga6 -0.00193 -0.00154 0.00061
Ga7 0.00001 -0.00121 -0.00058
Ga8 0.00177 -0.00098 -0.00050
Ga9 0.00004 0.00063 0.00086
Ga10 -0.00177 -0.00006 -0.00282
Ga11 -0.00099 0.00026 0.00090
Ga12 -0.00249 -0.00268 0.00100
Ga13 0.01184 -0.02511 -0.02845
Ga14 -0.00247 -0.04587 -0.01017
Ga15 -0.00222 -0.00266 -0.00410
Ga16 -0.00754 -0.04067 0.01310
Ga17 0.00077 -0.00197 -0.00047
Ga18 -0.00068 0.00173 -0.00042
Ga19 0.00094 0.00024 0.00016
Ga20 0.00958 -0.00704 0.00041
Ga21 -0.00222 0.00021 -0.00177
Ga22 0.00037 0.00028 -0.00017
Ga23 -0.00048 0.00068 -0.00139
Ga24 0.00276 -0.00235 0.00113
Ga25 -0.00336 -0.00106 -0.00026
Ga26 -0.02167 -0.01432 -0.01239
Ga27 -0.00848 -0.00559 0.00370
Ga28 0.00123 0.00062 -0.00032
Ga29 0.00107 -0.00011 0.00134
Ga30 0.00193 0.00150 0.00052
Ga31 0.00400 -0.00393 -0.00143
Ga32 0.01068 -0.00861 0.00341
Zn1 0.00023 -0.00108 0.00043
Zn2 0.00170 -0.00155 0.00003
Zn3 0.00137 -0.00184 0.00184
Zn4 -0.00145 0.00064 0.00128
Zn5 0.00041 -0.00162 0.00112
Zn6 0.00018 -0.00017 -0.00059
Zn7 0.00646 -0.01456 0.01822
Zn8 0.00150 0.00078 -0.00165
Zn9 -0.00089 0.00101 0.00221
Zn10 0.00102 0.00048 0.00236
Zn11 0.00098 -0.00030 0.00254
Zn12 0.00167 -0.00036 -0.00064

Co4 moved by 0.00149 0.00497 0.01407
Co1 -0.00096 0.00543 0.00664
Co2 -0.00193 0.00295 -0.00236
Co3 -0.00120 -0.00074 0.00367
Co4 -0.02310 -0.08077 -0.18021
Ga1 0.00074 0.00086 -0.00152
Ga2 -0.00222 0.00569 0.00407
Ga3 -0.00167 0.00108 0.00125
Ga4 0.00057 -0.00150 0.00064
Ga5 -0.00081 0.00100 0.00012
Ga6 -0.00099 -0.00195 -0.00428
Ga7 -0.00192 -0.00027 -0.00432
Ga8 0.00229 -0.00086 0.00033
Ga9 -0.00108 -0.00102 0.00232
Ga10 -0.00025 -0.00131 0.00161
Ga11 0.00264 0.00178 -0.00263
Ga12 0.00439 0.00123 -0.00157
Ga13 -0.01823 0.03526 0.05478
Ga14 0.00261 0.02873 0.00941
Ga15 0.00056 0.00100 0.04202
Ga16 -0.00345 0.00073 0.00344
Ga17 0.00172 -0.00017 0.00108
Ga18 -0.00001 0.00218 0.00081
Ga19 -0.00047 0.00222 -0.00020
Ga20 -0.01096 0.00233 0.00851
Ga21 -0.00265 -0.00049 -0.00222
Ga22 0.00003 0.00096 0.00013
Ga23 -0.00040 0.00031 -0.00134
Ga24 0.00177 -0.00258 0.00093
Ga25 -0.00352 -0.00096 0.00032
Ga26 0.02400 0.01228 0.01875
Ga27 0.00280 0.00227 0.00466
Ga28 0.00101 -0.00245 0.00227
Ga29 0.00158 -0.00052 0.00072
Ga30 0.00070 -0.00024 0.00053
Ga31 -0.00096 0.00117 0.00051
Ga32 0.01365 -0.00466 0.00487
Zn1 0.00067 0.00010 -0.00050
Zn2 0.00121 -0.00058 -0.00020
Zn3 0.00169 -0.00094 0.00207
Zn4 -0.00217 0.00002 -0.00001
Zn5 0.00120 0.00073 0.00084
Zn6 0.00121 0.00014 -0.00114
Zn7 0.00503 -0.00970 0.01809
Zn8 0.00220 -0.00064 0.00045
Zn9 -0.00102 0.00130 0.00309
Zn10 0.00092 -0.00006 0.00077
Zn11 0.00338 -0.00064 0.00506
Zn12 0.00138 0.00131 -0.00228

Co4 moved by -0.00149 -0.00497 -0.01407
Co1 -0.00055 -0.00102 -0.00807
Co2 -0.00436 -0.00316 -0.00009
Co3 -0.00212 0.00424 -0.00709
Co4 0.02608 0.07705 0.18599
Ga1 0.00083 0.00155 -0.00309
Ga2 -0.00153 -0.00498 -0.00281
Ga3 -0.00025 -0.00087 -0.00002
Ga4 -0.00051 -0.00001 -0.00087
Ga5 -0.00038 0.00226 -0.00027
Ga6 -0.00143 0.00126 0.00266
Ga7 0.00117 -0.00120 0.00023
Ga8 0.00207 -0.00123 0.00044
Ga9 0.00074 0.00116 -0.00044
Ga10 -0.00011 -0.00022 -0.00038
Ga11 -0.00033 -0.00044 -0.00042
Ga12 -0.00489 -0.00297 0.00142
Ga13 0.02034 -0.03548 -0.05732
Ga14 -0.00337 -0.02975 -0.00956
Ga15 -0.00313 -0.00199 -0.04271
Ga16 0.00021 0.00025 -0.00444
Ga17 0.00053 0.00030 -0.00234
Ga18 -0.00183 0.00167 -0.00208
Ga19 0.00082 0.00138 -0.00111
Ga20 0.01088 -0.00342 -0.00495
Ga21 -0.00154 0.00071 -0.00013
Ga22 -0.00091 0.00062 0.00067
Ga23 -0.00115 -0.00054 -0.00115
Ga24 0.00361 -0.00203 0.00090
Ga25 0.00168 0.00106 0.00112
Ga26 -0.02498 -0.01277 -0.01937
Ga27 -0.00103 0.00101 -0.00597
Ga28 0.00066 0.00031 -0.00020
Ga29 -0.00005 -0.00192 0.00045
Ga30 0.00183 -0.00034 -0.00101
Ga31 0.00168 -0.00121 -0.00125
Ga32 -0.01466 0.00377 -0.00544
Zn1 -0.00103 -0.00024 -0.00106
Zn2 0.00189 -0.00135 -0.00072
Zn3 0.00059 -0.00205 0.00090
Zn4 -0.00143 0.00066 0.00119
Zn5 -0.00005 -0.00196 0.00120
Zn6 -0.00049 -0.00055 -0.00006
Zn7 -0.00673 0.01068 -0.01853
Zn8 0.00107 0.00121 -0.00091
Zn9 -0.00096 0.00147 0.00251
Zn10 0.00020 0.00000 0.00357
Zn11 0.00029 0.00085 -0.00048
Zn12 0.00261 -0.00180 0.00108

Ga1 moved by 0.01500 -0.00001 0.00004
Co1 -0.00054 0.00274 -0.00113
Co2 -0.00044 0.00019 -0.00103
Co3 -0.00082 0.00140 -0.00096
Co4 0.00131 -0.00242 0.00229
Ga1 -0.03821 0.00726 0.00890
Ga2 -0.00195 0.00083 0.00026
Ga3 0.01067 -0.00324 0.00448
Ga4 0.01143 0.00323 0.00040
Ga5 -0.00051 0.00215 -0.00022
Ga6 -0.00110 -0.00060 -0.00156
Ga7 -0.00012 -0.00068 -0.00207
Ga8 -0.00004 -0.00350 0.00777
Ga9 -0.00007 0.00024 0.00100
Ga10 0.00073 0.00055 0.00397
Ga11 0.00155 0.00093 -0.00272
Ga12 -0.00052 -0.00095 0.00020
Ga13 0.00022 0.00109 0.00067
Ga14 -0.00028 -0.00159 -0.00009
Ga15 -0.00152 -0.00017 -0.00150
Ga16 -0.00188 0.00084 -0.00096
Ga17 0.00330 -0.00351 -0.00114
Ga18 -0.00035 0.00190 -0.00090
Ga19 0.00140 0.00175 0.00020
Ga20 -0.00006 -0.00129 0.00169
Ga21 -0.00212 0.00014 -0.00114
Ga22 -0.00037 0.00106 0.00070
Ga23 -0.00063 -0.00433 -0.00395
Ga24 0.00239 -0.00282 -0.00025
Ga25 -0.00052 0.00052 0.00069
Ga26 0.00004 0.00003 0.00011
Ga27 0.00080 0.00159 -0.00043
Ga28 0.00132 -0.00179 0.00188
Ga29 0.00071 -0.00135 0.00046
Ga30 0.00111 0.00028 -0.00089
Ga31 -0.00432 -0.00198 -0.00071
Ga32 -0.00051 -0.00043 -0.00007
Zn1 -0.00189 0.00447 0.00170
Zn2 -0.00053 -0.00052 -0.00063
Zn3 0.00103 -0.00168 0.00120
Zn4 0.00308 0.00553 -0.01084
Zn5 0.00050 -0.00115 0.00184
Zn6 0.00043 -0.00020 -0.00074
Zn7 -0.00072 0.00034 0.00028
Zn8 0.01443 -0.00738 -0.01513
Zn9 -0.00071 0.00244 0.00439
Zn10 0.00040 -0.00036 0.00243
Zn11 0.00182 0.00034 0.00217
Zn12 0.00208 0.00011 -0.00063

Ga1 moved by -0.01500 0.00001 -0.00004
Co1 -0.00105 0.00187 -0.00009
Co2 -0.00569 -0.00043 -0.00137
Co3 -0.00245 0.00208 -0.00243
Co4 0.00194 -0.00228 0.00227
Ga1 0.03858 -0.00438 -0.01364
Ga2 -0.00179 -0.00031 0.00090
Ga3 -0.01278 0.00361 -0.00352
Ga4 -0.01070 -0.00481 -0.00048
Ga5 -0.00072 0.00111 -0.00003
Ga6 -0.00132 -0.00005 -0.00009
Ga7 -0.00058 -0.00077 -0.00198
Ga8 0.00435 0.00134 -0.00677
Ga9 -0.00028 -0.00011 0.00091
Ga10 -0.00106 -0.00207 -0.00273
Ga11 0.00074 0.00046 -0.00027
Ga12 0.00012 -0.00073 -0.00024
Ga13 0.00041 0.00106 0.00044
Ga14 -0.00051 -0.00067 -0.00022
Ga15 -0.00140 -0.00090 -0.00254
Ga16 -0.00141 -0.00006 0.00005
Ga17 -0.00101 0.00371 -0.00014
Ga18 -0.00155 0.00199 -0.00045
Ga19 -0.00108 0.00185 -0.00149
Ga20 0.00027 0.00004 0.00172
Ga21 -0.00208 0.00008 -0.00121
Ga22 -0.00051 0.00052 0.00011
Ga23 -0.00081 0.00409 0.00151
Ga24 0.00297 -0.00182 0.00208
Ga25 -0.00133 -0.00044 0.00079
Ga26 -0.00004 0.00000 -0.00036
Ga27 0.00108 0.00175 -0.00090
Ga28 0.00035 -0.00041 0.00025
Ga29 0.00082 -0.00109 0.00072
Ga30 0.00140 -0.00083 0.00043
Ga31 0.00505 0.00181 0.00000
Ga32 -0.00050 -0.00036 -0.00039
Zn1 0.00163 -0.00453 -0.00322
Zn2 0.00368 -0.00140 -0.00029
Zn3 0.00128 -0.00127 0.00176
Zn4 -0.00671 -0.00505 0.01237
Zn5 0.00068 -0.00006 0.00024
Zn6 0.00030 -0.00021 -0.00046
Zn7 -0.00072 0.00017 -0.00007
Zn8 -0.01075 0.00755 0.01397
Zn9 -0.00125 0.00032 0.00124
Zn10 0.00073 0.00029 0.00190
Zn11 0.00178 -0.00009 0.00237
Zn12 0.00191 -0.00057 -0.00063

Ga1 moved by 0.00070 0.01498 -0.00012
Co1 -0.00048 0.00239 -0.00084
Co2 -0.00251 0.00138 -0.00246
Co3 -0.00165 0.00238 -0.00087
Co4 0.00099 -0.00315 0.00225
Ga1 0.00469 -0.03331 -0.00402
Ga2 0.00091 0.00153 0.00037
Ga3 -0.00455 -0.00185 -0.00097
Ga4 -0.00171 -0.00226 0.00125
Ga5 -0.00076 0.00163 -0.00070
Ga6 -0.00018 0.00090 -0.00151
Ga7 -0.00016 -0.00065 -0.00184
Ga8 -0.00161 0.00040 -0.00574
Ga9 0.00012 -0.00005 0.00069
Ga10 0.00068 -0.00082 0.00181
Ga11 0.00126 0.00076 -0.00305
Ga12 -0.00028 -0.00099 0.00027
Ga13 0.00044 0.00145 0.00061
Ga14 -0.00025 -0.00080 -0.00003
Ga15 -0.00133 -0.00007 -0.00122
Ga16 -0.00110 0.00084 -0.00025
Ga17 0.00082 0.00062 -0.00033
Ga18 0.00020 0.00220 0.00030
Ga19 0.00539 0.00592 -0.00105
Ga20 -0.00014 -0.00028 0.00209
Ga21 -0.00215 0.00030 -0.00132
Ga22 -0.00121 0.00056 0.00092
Ga23 -0.00495 0.00269 0.00858
Ga24 0.00280 -0.00212 0.00075
Ga25 -0.00073 0.00043 0.00039
Ga26 0.00078 0.00014 -0.00053
Ga27 0.00014 0.00115 -0.00098
Ga28 0.00056 -0.00097 0.00039
Ga29 0.00073 -0.00131 0.00031
Ga30 0.00095 0.00018 0.00048
Ga31 0.00185 0.01150 -0.01129
Ga32 -0.00082 -0.00051 0.00036
Zn1 0.00298 0.01264 0.00683
Zn2 0.00105 0.00142 -0.00001
Zn3 0.00061 -0.00332 0.00145
Zn4 0.00304 -0.00082 -0.00632
Zn5 0.00074 -0.00052 0.00158
Zn6 0.00016 -0.00003 -0.00039
Zn7 -0.00053 0.00025 -0.00030
Zn8 -0.00836 0.00031 0.00673
Zn9 0.00011 0.00109 0.00384
Zn10 0.00031 -0.00001 0.00178
Zn11 0.00088 -0.00003 0.00237
Zn12 0.00228 -0.00115 -0.00039

Ga1 moved by -0.00070 -0.01498 0.00012
Co1 -0.00111 0.00222 -0.00037
Co2 -0.00373 -0.00160 0.00011
Co3 -0.00164 0.00108 -0.00252
Co4 0.00226 -0.00153 0.00229
Ga1 -0.00309 0.03535 -0.00054
Ga2 -0.00469 -0.00094 0.00080
Ga3 0.00271 0.00201 0.00222
Ga4 0.00168 0.00076 -0.00147
Ga5 -0.00046 0.00164 0.00050
Ga6 -0.00225 -0.00158 -0.00013
Ga7 -0.00052 -0.00080 -0.00222
Ga8 0.00604 -0.00238 0.00664
Ga9 -0.00047 0.00019 0.00122
Ga10 -0.00099 -0.00068 -0.00055
Ga11 0.00101 0.00063 0.00006
Ga12 -0.00012 -0.00070 -0.00031
Ga13 0.00020 0.00070 0.00052
Ga14 -0.00055 -0.00146 -0.00030
Ga15 -0.00159 -0.00099 -0.00284
Ga16 -0.00217 -0.00005 -0.00066
Ga17 0.00144 -0.00048 -0.00097
Ga18 -0.00210 0.00165 -0.00165
Ga19 -0.00487 -0.00199 -0.00018
Ga20 0.00037 -0.00101 0.00130
Ga21 -0.00205 -0.00007 -0.00105
Ga22 0.00031 0.00102 -0.00010
Ga23 0.00327 -0.00288 -0.01068
Ga24 0.00256 -0.00251 0.00107
Ga25 -0.00112 -0.00034 0.00110
Ga26 -0.00078 -0.00011 0.00029
Ga27 0.00174 0.00218 -0.00033
Ga28 0.00113 -0.00123 0.00175
Ga29 0.00080 -0.00114 0.00086
Ga30 0.00157 -0.00071 -0.00093
Ga31 -0.00111 -0.01109 0.01004
Ga32 -0.00023 -0.00029 -0.00084
Zn1 -0.00349 -0.01335 -0.00890
Zn2 0.00211 -0.00352 -0.00090
Zn3 0.00169 0.00036 0.00151
Zn4 -0.00667 0.00157 0.00759
Zn5 0.00045 -0.00069 0.00048
Zn6 0.00056 -0.00038 -0.00080
Zn7 -0.00090 0.00026 0.00051
Zn8 0.01162 0.00035 -0.00720
Zn9 -0.00207 0.00165 0.00175
Zn10 0.00081 -0.00006 0.00254
Zn11 0.00273 0.00029 0.00216
Zn12 0.00171 0.00066 -0.00086

Ga1 moved by 0.00149 0.00497 0.01407
Co1 -0.00038 0.00263 -0.00038
Co2 0.00112 0.00076 0.03302
Co3 -0.00126 0.00159 -0.00068
Co4 0.00095 -0.00237 0.00301
Ga1 0.01001 -0.01258 -0.11251
Ga2 -0.00218 -0.00064 0.00071
Ga3 0.00618 -0.00312 0.00124
Ga4 0.00328 0.00114 0.00070
Ga5 -0.00120 0.00132 -0.00203
Ga6 -0.00074 0.00070 -0.00034
Ga7 0.00027 -0.00154 -0.00143
Ga8 0.00898 -0.01143 0.01332
Ga9 0.00017 0.00030 0.00170
Ga10 0.00392 0.00082 0.00399
Ga11 -0.00108 -0.00029 0.00111
Ga12 -0.00074 -0.00105 0.00002
Ga13 0.00041 0.00128 0.00037
Ga14 0.00022 -0.00134 0.00027
Ga15 -0.00157 -0.00077 -0.00145
Ga16 -0.00256 0.00022 -0.00088
Ga17 0.00004 0.00117 0.00034
Ga18 -0.00010 0.00106 -0.00033
Ga19 0.00367 0.00555 -0.00120
Ga20 0.00008 -0.00036 0.00192
Ga21 -0.00213 0.00134 -0.00114
Ga22 -0.00045 0.00095 -0.00014
Ga23 -0.00770 0.01288 0.01491
Ga24 0.00289 -0.00262 -0.00076
Ga25 -0.00103 0.00024 0.00105
Ga26 0.00046 -0.00034 0.00032
Ga27 0.00036 0.00108 -0.00081
Ga28 0.00180 -0.00340 0.00339
Ga29 0.00016 -0.00139 0.00020
Ga30 -0.00041 0.00190 0.00267
Ga31 -0.00102 -0.00826 -0.00046
Ga32 -0.00093 0.00032 -0.00001
Zn1 0.00402 0.01627 0.00591
Zn2 0.00126 -0.00150 -0.00053
Zn3 0.00058 -0.00196 0.00184
Zn4 -0.01290 -0.00642 0.01455
Zn5 0.00070 -0.00083 0.00060
Zn6 0.00031 -0.00010 -0.00065
Zn7 -0.00064 0.00013 0.00009
Zn8 -0.01806 0.00754 0.00937
Zn9 0.00104 0.00248 0.00499
Zn10 0.00062 -0.00019 0.00230
Zn11 0.00126 -0.00058 0.00240
Zn12 0.00230 -0.00061 -0.00059

Ga1 moved by -0.00149 -0.00497 -0.01407
Co1 -0.00121 0.00198 -0.00081
Co2 -0.00778 -0.00078 -0.03847
Co3 -0.00205 0.00186 -0.00271
Co4 0.00228 -0.00232 0.00154
Ga1 -0.00792 0.01535 0.11018
Ga2 -0.00155 0.00123 0.00045
Ga3 -0.00819 0.00339 0.00000
Ga4 -0.00319 -0.00264 -0.00096
Ga5 -0.00001 0.00192 0.00179
Ga6 -0.00171 -0.00132 -0.00132
Ga7 -0.00096 0.00010 -0.00261
Ga8 -0.00443 0.00905 -0.01215
Ga9 -0.00052 -0.00017 0.00020
Ga10 -0.00431 -0.00237 -0.00281
Ga11 0.00341 0.00171 -0.00413
Ga12 0.00034 -0.00065 -0.00006
Ga13 0.00021 0.00087 0.00075
Ga14 -0.00102 -0.00092 -0.00058
Ga15 -0.00134 -0.00029 -0.00257
Ga16 -0.00074 0.00054 -0.00002
Ga17 0.00222 -0.00101 -0.00162
Ga18 -0.00182 0.00280 -0.00103
Ga19 -0.00326 -0.00185 -0.00015
Ga20 0.00014 -0.00091 0.00148
Ga21 -0.00208 -0.00111 -0.00120
Ga22 -0.00046 0.00064 0.00096
Ga23 0.00578 -0.01246 -0.01654
Ga24 0.00243 -0.00200 0.00256
Ga25 -0.00082 -0.00016 0.00044
Ga26 -0.00046 0.00037 -0.00058
Ga27 0.00152 0.00228 -0.00053
Ga28 -0.00016 0.00127 -0.00135
Ga29 0.00139 -0.00105 0.00097
Ga30 0.00295 -0.00247 -0.00322
Ga31 0.00177 0.00824 -0.00026
Ga32 -0.00010 -0.00110 -0.00047
Zn1 -0.00457 -0.01715 -0.00780
Zn2 0.00188 -0.00046 -0.00041
Zn3 0.00172 -0.00101 0.00112
Zn4 0.00900 0.00678 -0.01308
Zn5 0.00048 -0.00039 0.00148
Zn6 0.00042 -0.00031 -0.00055
Zn7 -0.00080 0.00036 0.00012
Zn8 0.02194 -0.00720 -0.01013
Zn9 -0.00299 0.00027 0.00061
Zn10 0.00051 0.00013 0.00203
Zn11 0.00233 0.00081 0.00215
Zn12 0.00170 0.00011 -0.00066

Ga2 moved by 0.01500 -0.00001 0.00004
Co1 -0.00054 0.00286 -0.00092
Co2 -0.00307 -0.00016 -0.00124
Co3 -0.00161 0.00168 -0.00136
Co4 0.00287 -0.00197 0.00163
Ga1 0.00070 0.00401 -0.00363
Ga2 -0.09660 -0.01966 -0.01339
Ga3 -0.00101 0.00028 0.00055
Ga4 0.00474 -0.01187 0.00082
Ga5 -0.00110 0.00185 -0.00039
Ga6 0.01706 0.01067 -0.02304
Ga7 -0.00001 -0.00073 -0.00315
Ga8 0.00677 -0.00053 0.00109
Ga9 -0.00029 -0.00004 0.00077
Ga10 0.00071 -0.00042 0.00070
Ga11 0.00119 0.00027 -0.00092
Ga12 0.00009 -0.00064 0.00005
Ga13 0.00053 0.00075 0.00063
Ga14 0.00471 0.00193 0.02203
Ga15 0.00156 0.01028 0.00068
Ga16 -0.00148 0.00107 -0.00067
Ga17 0.00134 0.00120 -0.00036
Ga18 -0.00180 0.00194 -0.00117
Ga19 0.00013 0.00109 -0.00058
Ga20 0.00279 -0.00255 -0.00012
Ga21 -0.00249 0.00053 -0.00107
Ga22 -0.00031 0.00042 0.00052
Ga23 -0.00059 -0.00019 -0.00097
Ga24 0.00284 -0.00207 0.00057
Ga25 -0.00068 -0.00022 0.00129
Ga26 0.00011 0.00021 -0.00009
Ga27 0.00131 0.00175 -0.00184
Ga28 0.00085 -0.00104 0.00071
Ga29 0.00072 -0.00167 0.00023
Ga30 0.00099 -0.00002 -0.00040
Ga31 0.00035 0.00011 -0.00001
Ga32 -0.00118 -0.00036 -0.00023
Zn1 0.00262 0.00069 -0.00637
Zn2 0.05231 -0.00849 0.00333
Zn3 0.00076 -0.00384 0.00621
Zn4 -0.00182 0.01621 0.01194
Zn5 0.00119 0.00031 0.00181
Zn6 -0.00072 -0.00083 -0.00019
Zn7 -0.00078 -0.00021 -0.00040
Zn8 0.00220 -0.00119 0.00132
Zn9 -0.00083 0.00184 0.00331
Zn10 0.00138 -0.00021 0.00200
Zn11 0.00188 -0.00322 0.00132
Zn12 0.00222 0.00015 -0.00100

Ga2 moved by -0.01500 0.00001 -0.00004
Co1 -0.00104 0.00172 -0.00026
Co2 -0.00318 -0.00008 -0.00121
Co3 -0.00167 0.00176 -0.00205
Co4 0.00036 -0.00277 0.00289
Ga1 0.00084 -0.00157 -0.00101
Ga2 0.09032 0.02124 0.01389
Ga3 -0.00091 -0.00008 0.00066
Ga4 -0.00465 0.01059 -0.00106
Ga5 -0.00010 0.00143 0.00023
Ga6 -0.02014 -0.01194 0.02241
Ga7 -0.00068 -0.00073 -0.00096
Ga8 -0.00234 -0.00151 -0.00025
Ga9 -0.00008 0.00019 0.00113
Ga10 -0.00107 -0.00112 0.00056
Ga11 0.00112 0.00115 -0.00210
Ga12 -0.00049 -0.00107 -0.00010
Ga13 0.00010 0.00140 0.00049
Ga14 -0.00545 -0.00427 -0.02275
Ga15 -0.00439 -0.01143 -0.00476
Ga16 -0.00180 -0.00032 -0.00024
Ga17 0.00088 -0.00104 -0.00094
Ga18 -0.00011 0.00193 -0.00017
Ga19 0.00024 0.00250 -0.00073
Ga20 -0.00258 0.00123 0.00345
Ga21 -0.00170 -0.00029 -0.00130
Ga22 -0.00057 0.00115 0.00029
Ga23 -0.00096 -0.00002 -0.00152
Ga24 0.00254 -0.00256 0.00126
Ga25 -0.00116 0.00031 0.00020
Ga26 -0.00010 -0.00019 -0.00018
Ga27 0.00054 0.00159 0.00054
Ga28 0.00084 -0.00113 0.00141
Ga29 0.00082 -0.00078 0.00095
Ga30 0.00153 -0.00054 -0.00005
Ga31 0.00040 -0.00015 -0.00076
Ga32 0.00014 -0.00043 -0.00024
Zn1 -0.00280 -0.00076 0.00447
Zn2 -0.04621 0.00594 -0.00400
Zn3 0.00154 0.00082 -0.00317
Zn4 -0.00199 -0.01542 -0.01066
Zn5 -0.00003 -0.00153 0.00026
Zn6 0.00144 0.00044 -0.00102
Zn7 -0.00065 0.00071 0.00063
Zn8 0.00107 0.00174 -0.00181
Zn9 -0.00115 0.00093 0.00229
Zn10 -0.00026 0.00014 0.00232
Zn11 0.00174 0.00344 0.00323
Zn12 0.00178 -0.00061 -0.00025

Ga2 moved by 0.00070 0.01498 -0.00012
Co1 -0.00132 0.00290 0.00031
Co2 -0.00199 0.00173 -0.00182
Co3 -0.00103 0.00165 -0.00135
Co4 0.00384 0.00137 0.00636
Ga1 0.00136 0.00252 -0.00386
Ga2 -0.02623 -0.07481 -0.02432
Ga3 -0.00144 0.00102 0.00053
Ga4 -0.01198 0.01926 -0.00243
Ga5 -0.00074 0.00211 -0.00009
Ga6 0.01136 0.00214 -0.01317
Ga7 -0.00030 -0.00109 -0.00348
Ga8 0.00355 -0.00062 0.00214
Ga9 -0.00022 0.00001 0.00103
Ga10 -0.00060 -0.00094 0.00019
Ga11 0.00119 0.00108 -0.00144
Ga12 0.00012 -0.00121 -0.00023
Ga13 0.00042 0.00096 0.00048
Ga14 0.00354 -0.00187 0.00976
Ga15 0.00379 0.01434 0.00230
Ga16 -0.00169 -0.00010 -0.00002
Ga17 0.00167 -0.00058 -0.00188
Ga18 -0.00174 0.00227 0.00023
Ga19 -0.00015 0.00409 -0.00087
Ga20 -0.00210 0.00017 0.00215
Ga21 -0.00232 -0.00005 -0.00087
Ga22 -0.00017 0.00086 0.00058
Ga23 -0.00052 -0.00054 -0.00163
Ga24 0.00247 -0.00262 0.00110
Ga25 -0.00078 0.00029 0.00072
Ga26 -0.00035 0.00023 0.00012
Ga27 0.00173 0.00216 -0.00058
Ga28 0.00058 -0.00128 0.00104
Ga29 0.00104 -0.00088 0.00033
Ga30 0.00093 -0.00029 -0.00002
Ga31 0.00032 0.00032 -0.00047
Ga32 -0.00011 0.00008 0.00048
Zn1 0.00093 -0.00046 -0.00140
Zn2 -0.00459 -0.00581 -0.00065
Zn3 0.00022 -0.00053 -0.00466
Zn4 0.01511 0.02857 0.02803
Zn5 0.00049 -0.00060 0.00175
Zn6 -0.00010 -0.00036 -0.00004
Zn7 -0.00086 0.00036 -0.00011
Zn8 0.00078 0.00074 -0.00176
Zn9 -0.00106 0.00092 0.00273
Zn10 0.00119 0.00010 0.00194
Zn11 0.00267 0.00128 0.00381
Zn12 0.00307 0.00111 -0.00096

Ga2 moved by -0.00070 -0.01498 0.00012
Co1 -0.00026 0.00170 -0.00152
Co2 -0.00429 -0.00194 -0.00066
Co3 -0.00225 0.00180 -0.00205
Co4 -0.00064 -0.00603 -0.00182
Ga1 0.00022 -0.00014 -0.00077
Ga2 0.02319 0.07380 0.02403
Ga3 -0.00047 -0.00077 0.00067
Ga4 0.01139 -0.01976 0.00223
Ga5 -0.00046 0.00116 -0.00009
Ga6 -0.01401 -0.00266 0.01171
Ga7 -0.00040 -0.00034 -0.00056
Ga8 0.00089 -0.00148 -0.00134
Ga9 -0.00015 0.00013 0.00087
Ga10 0.00026 -0.00059 0.00104
Ga11 0.00110 0.00031 -0.00157
Ga12 -0.00052 -0.00049 0.00018
Ga13 0.00021 0.00119 0.00064
Ga14 -0.00427 -0.00018 -0.00993
Ga15 -0.00714 -0.01638 -0.00661
Ga16 -0.00158 0.00090 -0.00088
Ga17 0.00056 0.00075 0.00057
Ga18 -0.00018 0.00156 -0.00158
Ga19 0.00047 -0.00049 -0.00043
Ga20 0.00230 -0.00139 0.00128
Ga21 -0.00187 0.00027 -0.00149
Ga22 -0.00071 0.00071 0.00023
Ga23 -0.00102 0.00032 -0.00086
Ga24 0.00290 -0.00200 0.00073
Ga25 -0.00107 -0.00021 0.00076
Ga26 0.00035 -0.00021 -0.00038
Ga27 0.00014 0.00119 -0.00075
Ga28 0.00110 -0.00090 0.00108
Ga29 0.00050 -0.00157 0.00084
Ga30 0.00161 -0.00026 -0.00044
Ga31 0.00042 -0.00037 -0.00033
Ga32 -0.00091 -0.00091 -0.00099
Zn1 -0.00132 0.00029 -0.00014
Zn2 0.00746 0.00395 -0.00032
Zn3 0.00214 -0.00243 0.00776
Zn4 -0.01800 -0.02680 -0.02558
Zn5 0.00067 -0.00060 0.00031
Zn6 0.00084 -0.00004 -0.00116
Zn7 -0.00058 0.00013 0.00031
Zn8 0.00247 -0.00021 0.00128
Zn9 -0.00092 0.00185 0.00286
Zn10 -0.00008 -0.00017 0.00240
Zn11 0.00098 -0.00105 0.00073
Zn12 0.00093 -0.00164 -0.00027

Ga2 moved by 0.00149 0.00497 0.01407
Co1 -0.00156 0.00320 -0.00191
Co2 -0.00342 -0.00040 -0.00058
Co3 -0.00163 0.00183 -0.00180
Co4 0.00350 0.00154 0.00597
Ga1 0.00066 0.00167 -0.00271
Ga2 -0.03014 -0.04937 -0.09005
Ga3 -0.00138 -0.00009 0.00071
Ga4 -0.00475 0.00620 -0.00292
Ga5 -0.00064 0.00200 0.00026
Ga6 -0.01544 -0.00784 0.00586
Ga7 -0.00086 -0.00088 0.00115
Ga8 0.00375 0.00020 0.00100
Ga9 -0.00090 -0.00032 0.00183
Ga10 -0.00012 -0.00096 0.00246
Ga11 0.00183 0.00036 -0.00127
Ga12 -0.00020 -0.00086 0.00025
Ga13 0.00055 0.00087 0.00091
Ga14 0.01869 0.00619 0.03994
Ga15 0.00204 0.00861 -0.00136
Ga16 -0.00184 -0.00067 -0.00004
Ga17 0.00089 0.00014 -0.00072
Ga18 -0.00046 0.00250 -0.00057
Ga19 0.00024 0.00202 -0.00052
Ga20 -0.00201 0.00075 0.00340
Ga21 -0.00186 0.00036 -0.00144
Ga22 -0.00041 0.00094 0.00045
Ga23 -0.00052 -0.00079 -0.00105
Ga24 0.00271 -0.00238 0.00079
Ga25 -0.00045 0.00055 0.00084
Ga26 -0.00009 -0.00026 0.00022
Ga27 0.00097 0.00258 0.00093
Ga28 0.00076 -0.00115 0.00111
Ga29 0.00047 -0.00160 0.00095
Ga30 0.00189 -0.00061 -0.00060
Ga31 0.00075 0.00038 -0.00006
Ga32 -0.00026 0.00000 0.00041
Zn1 -0.00476 -0.00151 0.00390
Zn2 0.00772 -0.00377 -0.00383
Zn3 0.00383 -0.00515 0.00651
Zn4 0.01437 0.03535 0.02414
Zn5 0.00109 -0.00024 0.00316
Zn6 0.00146 0.00055 -0.00148
Zn7 -0.00111 0.00055 -0.00060
Zn8 0.00300 -0.00095 0.00057
Zn9 -0.00078 0.00161 0.00291
Zn10 0.00004 0.00017 0.00196
Zn11 0.00221 -0.00139 0.00169
Zn12 0.00217 0.00008 -0.00073

Ga2 moved by -0.00149 -0.00497 -0.01407
Co1 -0.00002 0.00138 0.00076
Co2 -0.00285 0.00017 -0.00188
Co3 -0.00167 0.00162 -0.00160
Co4 -0.00029 -0.00624 -0.00146
Ga1 0.00090 0.00069 -0.00193
Ga2 0.02721 0.04906 0.09293
Ga3 -0.00053 0.00031 0.00051
Ga4 0.00481 -0.00774 0.00264
Ga5 -0.00057 0.00129 -0.00042
Ga6 0.01279 0.00703 -0.00765
Ga7 0.00019 -0.00055 -0.00517
Ga8 0.00067 -0.00228 -0.00022
Ga9 0.00054 0.00045 0.00006
Ga10 -0.00020 -0.00053 -0.00126
Ga11 0.00046 0.00104 -0.00174
Ga12 -0.00023 -0.00083 -0.00030
Ga13 0.00009 0.00127 0.00021
Ga14 -0.02098 -0.00874 -0.04271
Ga15 -0.00506 -0.00995 -0.00255
Ga16 -0.00144 0.00144 -0.00085
Ga17 0.00136 0.00001 -0.00058
Ga18 -0.00143 0.00137 -0.00079
Ga19 0.00013 0.00156 -0.00078
Ga20 0.00222 -0.00200 0.00000
Ga21 -0.00234 -0.00012 -0.00092
Ga22 -0.00049 0.00066 0.00039
Ga23 -0.00103 0.00056 -0.00145
Ga24 0.00268 -0.00224 0.00105
Ga25 -0.00138 -0.00046 0.00064
Ga26 0.00010 0.00027 -0.00048
Ga27 0.00092 0.00073 -0.00230
Ga28 0.00092 -0.00102 0.00100
Ga29 0.00107 -0.00085 0.00021
Ga30 0.00064 0.00005 0.00015
Ga31 0.00000 -0.00042 -0.00073
Ga32 -0.00076 -0.00080 -0.00089
Zn1 0.00464 0.00145 -0.00565
Zn2 -0.00486 0.00178 0.00278
Zn3 -0.00137 0.00197 -0.00336
Zn4 -0.01721 -0.03296 -0.02207
Zn5 0.00008 -0.00097 -0.00109
Zn6 -0.00074 -0.00096 0.00028
Zn7 -0.00031 -0.00004 0.00084
Zn8 0.00026 0.00151 -0.00102
Zn9 -0.00120 0.00116 0.00269
Zn10 0.00108 -0.00024 0.00237
Zn11 0.00138 0.00166 0.00287
Zn12 0.00182 -0.00055 -0.00053

Ga3 moved by 0.01500 -0.00001 0.00004
Co1 -0.00049 0.00155 0.00046
Co2 0.03531 -0.01261 -0.01604
Co3 -0.00096 0.00214 -0.00072
Co4 0.00128 -0.00202 0.00144
Ga1 0.01265 -0.00302 0.00573
Ga2 -0.00192 -0.00020 0.00030
Ga3 -0.10676 0.02880 0.02137
Ga4 0.00329 0.00476 -0.01252
Ga5 -0.00034 0.00167 0.00067
Ga6 -0.00084 0.00009 -0.00118
Ga7 -0.00082 -0.00039 -0.00209
Ga8 0.00141 -0.00190 0.00264
Ga9 -0.00034 0.00021 0.00063
Ga10 -0.00725 -0.00481 -0.00246
Ga11 0.01956 -0.00018 0.01065
Ga12 0.00034 -0.00103 -0.00021
Ga13 0.00001 0.00056 0.00067
Ga14 0.00033 -0.00060 0.00037
Ga15 -0.00151 -0.00074 -0.00200
Ga16 0.00834 -0.02362 -0.00078
Ga17 0.00067 -0.00243 -0.00633
Ga18 -0.00034 0.00193 -0.00038
Ga19 0.00137 -0.00060 -0.00118
Ga20 0.00075 -0.00052 0.00155
Ga21 -0.00209 -0.00046 -0.00131
Ga22 -0.00030 0.00025 0.00049
Ga23 0.00005 0.00077 -0.00052
Ga24 0.00297 -0.00201 0.00099
Ga25 -0.00091 0.00002 0.00049
Ga26 -0.00079 0.00116 -0.00171
Ga27 0.00106 0.00240 -0.00107
Ga28 0.00186 0.00072 -0.00655
Ga29 0.00144 -0.00044 0.00061
Ga30 0.00233 -0.00256 -0.00235
Ga31 0.01446 0.00976 0.00000
Ga32 -0.00067 0.00082 -0.00026
Zn1 0.00006 -0.00324 -0.00050
Zn2 0.00154 -0.00079 -0.00065
Zn3 0.00116 -0.00168 0.00132
Zn4 -0.00177 -0.00081 0.00152
Zn5 0.00103 -0.00045 0.00087
Zn6 0.00030 -0.00025 -0.00087
Zn7 -0.00069 0.00069 0.00018
Zn8 0.01213 0.00789 0.00222
Zn9 -0.00120 0.00113 0.00314
Zn10 0.00064 -0.00005 0.00184
Zn11 0.00153 0.00037 0.00212
Zn12 0.00214 -0.00028 -0.00060

Ga3 moved by -0.01500 0.00001 -0.00004
Co1 -0.00110 0.00304 -0.00167
Co2 -0.03928 0.01124 0.01215
Co3 -0.00233 0.00132 -0.00268
Co4 0.00193 -0.00271 0.00312
Ga1 -0.01079 0.00523 -0.01004
Ga2 -0.00182 0.00078 0.00085
Ga3 0.10307 -0.02784 -0.01841
Ga4 -0.00327 -0.00636 0.01255
Ga5 -0.00088 0.00162 -0.00087
Ga6 -0.00160 -0.00075 -0.00049
Ga7 0.00011 -0.00105 -0.00196
Ga8 0.00295 -0.00018 -0.00183
Ga9 -0.00003 -0.00007 0.00127
Ga10 0.00687 0.00345 0.00384
Ga11 -0.01800 0.00171 -0.01444
Ga12 -0.00074 -0.00067 0.00016
Ga13 0.00063 0.00159 0.00044
Ga14 -0.00111 -0.00164 -0.00068
Ga15 -0.00141 -0.00032 -0.00203
Ga16 -0.01162 0.02491 -0.00008
Ga17 0.00163 0.00252 0.00490
Ga18 -0.00155 0.00193 -0.00097
Ga19 -0.00103 0.00420 -0.00010
Ga20 -0.00053 -0.00073 0.00186
Ga21 -0.00211 0.00067 -0.00105
Ga22 -0.00059 0.00131 0.00033
Ga23 -0.00160 -0.00100 -0.00197
Ga24 0.00241 -0.00261 0.00086
Ga25 -0.00094 0.00006 0.00099
Ga26 0.00075 -0.00113 0.00145
Ga27 0.00082 0.00095 -0.00029
Ga28 -0.00021 -0.00287 0.00862
Ga29 0.00009 -0.00201 0.00058
Ga30 0.00024 0.00195 0.00184
Ga31 -0.01323 -0.00932 -0.00082
Ga32 -0.00037 -0.00158 -0.00021
Zn1 -0.00042 0.00307 -0.00107
Zn2 0.00160 -0.00117 -0.00028
Zn3 0.00115 -0.00128 0.00164
Zn4 -0.00185 0.00142 -0.00036
Zn5 0.00016 -0.00075 0.00118
Zn6 0.00043 -0.00015 -0.00033
Zn7 -0.00073 -0.00018 0.00003
Zn8 -0.00933 -0.00785 -0.00273
Zn9 -0.00078 0.00160 0.00247
Zn10 0.00049 -0.00002 0.00247
Zn11 0.00208 -0.00012 0.00242
Zn12 0.00186 -0.00019 -0.00066

Ga3 moved by 0.00070 0.01498 -0.00012
Co1 -0.00068 0.00257 -0.00040
Co2 -0.01627 0.00689 0.00199
Co3 -0.00186 0.00188 -0.00120
Co4 0.00144 -0.00235 0.00329
Ga1 -0.00212 -0.00073 -0.00444
Ga2 -0.00169 0.00112 0.00003
Ga3 0.02306 -0.09041 -0.01759
Ga4 0.00399 0.00396 -0.01350
Ga5 -0.00020 0.00176 -0.00033
Ga6 -0.00072 0.00052 -0.00084
Ga7 -0.00023 -0.00106 -0.00207
Ga8 0.00128 -0.00059 0.00177
Ga9 -0.00031 0.00054 0.00100
Ga10 -0.00030 0.02151 0.02213
Ga11 -0.00281 -0.00366 -0.00497
Ga12 -0.00030 -0.00107 0.00014
Ga13 0.00057 0.00136 0.00021
Ga14 0.00053 0.00164 -0.00004
Ga15 -0.00167 -0.00105 -0.00218
Ga16 -0.02272 0.04137 -0.00500
Ga17 0.00043 0.00069 0.01444
Ga18 -0.00111 0.00227 -0.00040
Ga19 0.00122 0.00217 -0.00052
Ga20 -0.00014 0.00055 0.00178
Ga21 -0.00224 0.00025 -0.00090
Ga22 -0.00113 0.00083 0.00045
Ga23 -0.00065 -0.00038 -0.00136
Ga24 0.00314 -0.00217 0.00080
Ga25 -0.00139 0.00075 0.00077
Ga26 -0.00078 -0.00073 -0.00022
Ga27 0.00100 0.00131 -0.00041
Ga28 0.00053 -0.00315 -0.00075
Ga29 -0.00003 -0.00155 -0.00019
Ga30 0.00123 0.00041 0.00072
Ga31 0.00747 0.00332 -0.00038
Ga32 0.00067 0.00228 -0.00124
Zn1 -0.00214 0.00290 -0.00091
Zn2 0.00202 -0.00116 -0.00036
Zn3 0.00109 -0.00145 0.00160
Zn4 -0.00161 0.00037 0.00009
Zn5 0.00087 -0.00054 0.00025
Zn6 0.00035 -0.00002 -0.00011
Zn7 -0.00054 0.00045 -0.00017
Zn8 0.00955 0.00778 0.00186
Zn9 -0.00081 0.00097 0.00325
Zn10 0.00044 0.00035 0.00276
Zn11 0.00195 0.00007 0.00226
Zn12 0.00164 -0.00078 -0.00111

Ga3 moved by -0.00070 -0.01498 0.00012
Co1 -0.00091 0.00204 -0.00081
Co2 0.01007 -0.00704 -0.00447
Co3 -0.00143 0.00157 -0.00219
Co4 0.00175 -0.00228 0.00124
Ga1 0.00367 0.00320 -0.00021
Ga2 -0.00205 -0.00059 0.00114
Ga3 -0.02329 0.08948 0.01920
Ga4 -0.00408 -0.00539 0.01356
Ga5 -0.00101 0.00152 0.00013
Ga6 -0.00171 -0.00118 -0.00083
Ga7 -0.00048 -0.00039 -0.00199
Ga8 0.00311 -0.00150 -0.00096
Ga9 -0.00005 -0.00040 0.00090
Ga10 0.00005 -0.02385 -0.02192
Ga11 0.00516 0.00503 0.00200
Ga12 -0.00010 -0.00063 -0.00019
Ga13 0.00006 0.00079 0.00090
Ga14 -0.00133 -0.00398 -0.00025
Ga15 -0.00126 -0.00002 -0.00185
Ga16 0.01815 -0.03862 0.00402
Ga17 0.00177 -0.00048 -0.01540
Ga18 -0.00079 0.00157 -0.00098
Ga19 -0.00090 0.00142 -0.00075
Ga20 0.00039 -0.00179 0.00163
Ga21 -0.00197 -0.00003 -0.00146
Ga22 0.00024 0.00074 0.00036
Ga23 -0.00092 0.00015 -0.00112
Ga24 0.00224 -0.00246 0.00103
Ga25 -0.00046 -0.00068 0.00072
Ga26 0.00078 0.00077 -0.00003
Ga27 0.00087 0.00207 -0.00094
Ga28 0.00112 0.00096 0.00290
Ga29 0.00158 -0.00090 0.00138
Ga30 0.00130 -0.00095 -0.00119
Ga31 -0.00657 -0.00335 -0.00038
Ga32 -0.00172 -0.00301 0.00076
Zn1 0.00179 -0.00309 -0.00065
Zn2 0.00111 -0.00080 -0.00056
Zn3 0.00121 -0.00151 0.00137
Zn4 -0.00199 0.00025 0.00109
Zn5 0.00031 -0.00066 0.00180
Zn6 0.00039 -0.00038 -0.00108
Zn7 -0.00089 0.00006 0.00038
Zn8 -0.00675 -0.00747 -0.00237
Zn9 -0.00117 0.00178 0.00235
Zn10 0.00068 -0.00043 0.00158
Zn11 0.00165 0.00017 0.00229
Zn12 0.00236 0.00029 -0.00014

Ga3 moved by 0.00149 0.00497 0.01407
Co1 -0.00179 0.00286 -0.00093
Co2 -0.01884 0.00391 0.00791
Co3 -0.00082 0.00159 -0.00186
Co4 0.00074 -0.00345 0.00366
Ga1 0.00459 -0.00149 -0.00156
Ga2 -0.00187 0.00047 0.00050
Ga3 0.01711 -0.04569 -0.07579
Ga4 -0.00815 -0.01138 0.01320
Ga5 -0.00036 0.00163 -0.00038
Ga6 -0.00126 -0.00054 -0.00075
Ga7 -0.00022 -0.00076 -0.00193
Ga8 0.00279 -0.00090 0.00037
Ga9 0.00087 -0.00018 0.00214
Ga10 -0.00022 0.02760 0.02002
Ga11 0.01257 -0.00308 0.00919
Ga12 -0.00047 -0.00129 -0.00027
Ga13 0.00069 0.00082 0.00050
Ga14 0.00042 -0.00004 -0.00021
Ga15 -0.00152 -0.00087 -0.00199
Ga16 -0.01075 0.01219 -0.00788
Ga17 -0.00111 0.01173 0.02187
Ga18 -0.00091 0.00266 -0.00018
Ga19 0.00074 0.00218 0.00034
Ga20 0.00018 -0.00002 0.00176
Ga21 -0.00220 0.00011 -0.00109
Ga22 -0.00057 0.00045 -0.00012
Ga23 0.00086 0.00087 0.00021
Ga24 0.00290 -0.00240 0.00025
Ga25 -0.00097 0.00041 0.00091
Ga26 -0.00046 -0.00012 -0.00019
Ga27 0.00047 0.00160 -0.00030
Ga28 -0.00249 -0.00440 0.00744
Ga29 -0.00038 -0.00083 -0.00004
Ga30 0.00160 0.00124 0.00148
Ga31 0.00110 0.00117 -0.00302
Ga32 -0.00034 0.00063 -0.00089
Zn1 -0.00107 0.00097 -0.00110
Zn2 0.00165 -0.00092 -0.00062
Zn3 0.00104 -0.00136 0.00155
Zn4 -0.00133 -0.00062 0.00224
Zn5 -0.00001 -0.00081 0.00126
Zn6 0.00022 0.00030 -0.00004
Zn7 -0.00040 0.00037 0.00011
Zn8 0.00393 0.00439 -0.00191
Zn9 -0.00002 0.00158 0.00207
Zn10 0.00048 0.00043 0.00277
Zn11 0.00178 -0.00052 0.00218
Zn12 0.00181 -0.00047 -0.00088

Ga3 moved by -0.00149 -0.00497 -0.01407
Co1 0.00021 0.00175 -0.00029
Co2 0.01304 -0.00421 -0.01040
Co3 -0.00248 0.00188 -0.00149
Co4 0.00250 -0.00126 0.00089
Ga1 -0.00297 0.00385 -0.00311
Ga2 -0.00188 0.00011 0.00066
Ga3 -0.01851 0.04689 0.07651
Ga4 0.00778 0.00948 -0.01305
Ga5 -0.00085 0.00165 0.00020
Ga6 -0.00118 -0.00011 -0.00092
Ga7 -0.00049 -0.00068 -0.00214
Ga8 0.00160 -0.00117 0.00044
Ga9 -0.00121 0.00033 -0.00029
Ga10 0.00004 -0.03052 -0.01960
Ga11 -0.01076 0.00468 -0.01241
Ga12 0.00006 -0.00041 0.00023
Ga13 -0.00006 0.00132 0.00063
Ga14 -0.00122 -0.00222 -0.00009
Ga15 -0.00140 -0.00019 -0.00204
Ga16 0.00746 -0.01153 0.00683
Ga17 0.00309 -0.01075 -0.02189
Ga18 -0.00099 0.00119 -0.00119
Ga19 -0.00040 0.00141 -0.00162
Ga20 0.00004 -0.00123 0.00165
Ga21 -0.00200 0.00011 -0.00126
Ga22 -0.00034 0.00112 0.00092
Ga23 -0.00240 -0.00109 -0.00267
Ga24 0.00249 -0.00223 0.00159
Ga25 -0.00088 -0.00033 0.00058
Ga26 0.00046 0.00016 -0.00007
Ga27 0.00140 0.00176 -0.00105
Ga28 0.00424 0.00235 -0.00548
Ga29 0.00194 -0.00166 0.00118
Ga30 0.00092 -0.00181 -0.00196
Ga31 -0.00042 -0.00124 0.00226
Ga32 -0.00069 -0.00142 0.00042
Zn1 0.00070 -0.00113 -0.00046
Zn2 0.00149 -0.00104 -0.00031
Zn3 0.00127 -0.00160 0.00141
Zn4 -0.00228 0.00123 -0.00105
Zn5 0.00120 -0.00039 0.00078
Zn6 0.00050 -0.00070 -0.00116
Zn7 -0.00103 0.00013 0.00011
Zn8 -0.00071 -0.00389 0.00158
Zn9 -0.00195 0.00117 0.00355
Zn10 0.00065 -0.00051 0.00157
Zn11 0.00182 0.00076 0.00236
Zn12 0.00218 -0.00002 -0.00036

Ga4 moved by 0.01500 -0.00001 0.00004
Co1 -0.00122 0.00193 0.00000
Co2 0.00153 0.00003 0.00056
Co3 -0.00091 0.00209 -0.00167
Co4 0.00200 -0.00222 0.00276
Ga1 0.01149 -0.00093 0.00062
Ga2 0.00281 -0.01180 -0.00080
Ga3 0.00232 0.00392 -0.00962
Ga4 -0.07715 -0.01366 0.00180
Ga5 -0.00028 0.00168 -0.00233
Ga6 -0.00140 0.00129 -0.00055
Ga7 -0.00025 -0.00108 -0.00175
Ga8 0.02141 0.01285 -0.02413
Ga9 -0.00016 -0.00004 0.00122
Ga10 0.00012 -0.00126 -0.00030
Ga11 0.00148 0.00053 -0.00167
Ga12 0.00018 -0.00100 -0.00058
Ga13 0.00037 0.00112 0.00023
Ga14 -0.00080 -0.00038 -0.00106
Ga15 -0.00152 -0.00184 -0.00253
Ga16 -0.00137 0.00048 -0.00002
Ga17 0.00103 0.01495 0.00159
Ga18 -0.00073 0.00274 0.00038
Ga19 0.00120 0.00206 -0.00078
Ga20 0.00014 -0.00059 0.00149
Ga21 -0.00235 0.00015 -0.00106
Ga22 -0.00003 0.00093 0.00171
Ga23 0.00240 0.00160 0.00060
Ga24 0.00303 -0.00196 0.00150
Ga25 -0.00091 0.00014 0.00092
Ga26 0.00014 -0.00006 -0.00015
Ga27 0.00089 0.00161 -0.00075
Ga28 0.00100 -0.00135 0.00100
Ga29 0.00084 -0.00064 0.00115
Ga30 0.00100 -0.00021 -0.00098
Ga31 0.00000 0.00003 0.00008
Ga32 -0.00046 -0.00024 -0.00029
Zn1 0.00041 -0.00115 -0.00112
Zn2 0.00254 0.00055 -0.00040
Zn3 0.00127 -0.00083 0.00157
Zn4 0.02198 -0.00677 0.01996
Zn5 -0.00066 -0.00100 0.00104
Zn6 0.00073 0.00001 -0.00074
Zn7 -0.00087 0.00027 -0.00008
Zn8 0.00547 0.00211 0.01287
Zn9 -0.00160 -0.00267 -0.00283
Zn10 0.00079 0.00025 0.00204
Zn11 0.00209 -0.00082 0.00195
Zn12 0.00203 -0.00083 -0.00082

Ga4 moved by -0.01500 0.00001 -0.00004
Co1 -0.00036 0.00267 -0.00121
Co2 -0.00780 -0.00028 -0.00310
Co3 -0.00239 0.00137 -0.00174
Co4 0.00122 -0.00249 0.00178
Ga1 -0.01062 0.00344 -0.00549
Ga2 -0.00659 0.01210 0.00196
Ga3 -0.00422 -0.00361 0.01062
Ga4 0.07753 0.01340 -0.00334
Ga5 -0.00093 0.00159 0.00213
Ga6 -0.00099 -0.00191 -0.00112
Ga7 -0.00045 -0.00037 -0.00229
Ga8 -0.01768 -0.01557 0.02604
Ga9 -0.00019 0.00016 0.00068
Ga10 -0.00045 -0.00026 0.00151
Ga11 0.00082 0.00086 -0.00133
Ga12 -0.00058 -0.00069 0.00053
Ga13 0.00026 0.00103 0.00089
Ga14 -0.00001 -0.00186 0.00076
Ga15 -0.00139 0.00077 -0.00150
Ga16 -0.00192 0.00027 -0.00087
Ga17 0.00099 -0.01471 -0.00291
Ga18 -0.00116 0.00114 -0.00172
Ga19 -0.00082 0.00147 -0.00056
Ga20 0.00007 -0.00067 0.00191
Ga21 -0.00186 0.00006 -0.00131
Ga22 -0.00090 0.00062 -0.00085
Ga23 -0.00402 -0.00181 -0.00308
Ga24 0.00235 -0.00265 0.00038
Ga25 -0.00095 -0.00008 0.00057
Ga26 -0.00014 0.00010 -0.00011
Ga27 0.00098 0.00173 -0.00060
Ga28 0.00067 -0.00083 0.00113
Ga29 0.00069 -0.00179 0.00003
Ga30 0.00152 -0.00033 0.00052
Ga31 0.00074 -0.00006 -0.00087
Ga32 -0.00057 -0.00054 -0.00018
Zn1 -0.00077 0.00098 -0.00048
Zn2 0.00066 -0.00255 -0.00053
Zn3 0.00105 -0.00214 0.00139
Zn4 -0.02450 0.00696 -0.01775
Zn5 0.00187 -0.00019 0.00098
Zn6 0.00001 -0.00042 -0.00044
Zn7 -0.00056 0.00023 0.00029
Zn8 -0.00212 -0.00165 -0.01361
Zn9 -0.00029 0.00538 0.00840
Zn10 0.00035 -0.00031 0.00229
Zn11 0.00150 0.00108 0.00259
Zn12 0.00195 0.00037 -0.00041

Ga4 moved by 0.00070 0.01498 -0.00012
Co1 -0.00096 0.00155 -0.00014
Co2 -0.00551 0.00036 -0.00176
Co3 -0.00122 0.00253 -0.00258
Co4 0.00152 -0.00208 0.00142
Ga1 0.00532 -0.00057 0.00002
Ga2 -0.01254 0.01932 0.00207
Ga3 0.00498 0.00468 -0.01341
Ga4 -0.01789 -0.08012 0.01231
Ga5 -0.00079 0.00145 -0.00116
Ga6 0.00030 0.00281 -0.00155
Ga7 -0.00009 -0.00136 -0.00160
Ga8 0.01660 0.00380 -0.01327
Ga9 -0.00036 0.00022 0.00109
Ga10 0.00023 -0.00089 0.00136
Ga11 0.00026 0.00058 -0.00150
Ga12 -0.00015 -0.00058 -0.00042
Ga13 0.00052 0.00135 0.00052
Ga14 -0.00077 -0.00044 0.00211
Ga15 -0.00144 0.00023 -0.00300
Ga16 -0.00065 0.00255 -0.00109
Ga17 0.01599 0.04167 0.00111
Ga18 -0.00067 0.00150 -0.00043
Ga19 -0.00398 0.00479 -0.00283
Ga20 0.00015 -0.00135 0.00110
Ga21 -0.00173 0.00024 -0.00145
Ga22 0.00039 0.00087 0.00112
Ga23 0.00054 0.00002 -0.00078
Ga24 0.00281 -0.00242 0.00128
Ga25 -0.00086 -0.00025 0.00059
Ga26 0.00015 -0.00021 -0.00002
Ga27 0.00052 0.00200 -0.00063
Ga28 0.00113 -0.00075 0.00050
Ga29 0.00049 -0.00107 0.00064
Ga30 0.00122 -0.00022 -0.00046
Ga31 -0.00049 0.00017 -0.00115
Ga32 -0.00024 -0.00058 -0.00037
Zn1 0.00047 0.00072 -0.00044
Zn2 0.00419 0.00147 -0.00028
Zn3 0.00147 -0.00142 0.00152
Zn4 -0.01041 -0.00291 -0.00605
Zn5 -0.00022 -0.00077 0.00171
Zn6 0.00056 -0.00013 -0.00098
Zn7 -0.00073 0.00018 0.00036
Zn8 0.00437 -0.00030 0.00859
Zn9 -0.00560 0.00359 0.01495
Zn10 0.00051 -0.00003 0.00192
Zn11 0.00143 0.00150 0.00243
Zn12 0.00119 -0.00168 -0.00137

Ga4 moved by -0.00070 -0.01498 0.00012
Co1 -0.00062 0.00306 -0.00105
Co2 -0.00073 -0.00057 -0.00068
Co3 -0.00208 0.00094 -0.00079
Co4 0.00172 -0.00256 0.00312
Ga1 -0.00373 0.00301 -0.00463
Ga2 0.00946 -0.01970 -0.00088
Ga3 -0.00671 -0.00449 0.01428
Ga4 0.01664 0.07656 -0.01305
Ga5 -0.00040 0.00184 0.00097
Ga6 -0.00270 -0.00350 -0.00009
Ga7 -0.00062 -0.00008 -0.00245
Ga8 -0.01243 -0.00571 0.01433
Ga9 0.00001 -0.00009 0.00080
Ga10 -0.00058 -0.00064 -0.00012
Ga11 0.00204 0.00082 -0.00151
Ga12 -0.00025 -0.00112 0.00038
Ga13 0.00011 0.00080 0.00060
Ga14 -0.00004 -0.00180 -0.00245
Ga15 -0.00144 -0.00131 -0.00102
Ga16 -0.00265 -0.00171 0.00012
Ga17 -0.01287 -0.03913 -0.00212
Ga18 -0.00122 0.00234 -0.00093
Ga19 0.00433 -0.00124 0.00148
Ga20 0.00007 0.00011 0.00231
Ga21 -0.00248 -0.00001 -0.00091
Ga22 -0.00129 0.00069 -0.00031
Ga23 -0.00212 -0.00025 -0.00170
Ga24 0.00255 -0.00220 0.00057
Ga25 -0.00099 0.00033 0.00089
Ga26 -0.00015 0.00025 -0.00025
Ga27 0.00137 0.00134 -0.00070
Ga28 0.00054 -0.00142 0.00161
Ga29 0.00105 -0.00137 0.00054
Ga30 0.00130 -0.00034 0.00000
Ga31 0.00123 -0.00018 0.00037
Ga32 -0.00081 -0.00021 -0.00010
Zn1 -0.00084 -0.00089 -0.00113
Zn2 -0.00109 -0.00346 -0.00068
Zn3 0.00083 -0.00155 0.00145
Zn4 0.00676 0.00366 0.00719
Zn5 0.00140 -0.00043 0.00034
Zn6 0.00016 -0.00027 -0.00020
Zn7 -0.00070 0.00032 -0.00015
Zn8 -0.00108 0.00100 -0.00904
Zn9 0.00350 -0.00076 -0.00897
Zn10 0.00062 -0.00003 0.00240
Zn11 0.00214 -0.00123 0.00210
Zn12 0.00279 0.00116 0.00009

Ga4 moved by 0.00149 0.00497 0.01407
Co1 -0.00010 0.00230 -0.00039
Co2 -0.00180 -0.00034 0.00155
Co3 -0.00215 0.00116 -0.00294
Co4 0.00183 -0.00229 0.00279
Ga1 0.00361 0.00170 -0.00093
Ga2 -0.00425 0.00353 -0.00108
Ga3 -0.01041 -0.00988 0.01367
Ga4 -0.00912 -0.01713 -0.08745
Ga5 -0.00134 0.00044 0.00353
Ga6 -0.00076 0.00011 -0.00026
Ga7 0.00014 -0.00082 -0.00194
Ga8 -0.01482 -0.01070 0.00875
Ga9 0.00035 -0.00003 0.00072
Ga10 -0.00071 -0.00049 0.00301
Ga11 0.00097 -0.00006 0.00056
Ga12 -0.00036 -0.00066 0.00001
Ga13 0.00054 0.00102 0.00029
Ga14 -0.00110 0.00029 0.00154
Ga15 -0.00182 -0.00068 -0.00209
Ga16 -0.00182 0.00038 0.00005
Ga17 0.00758 0.01665 -0.00357
Ga18 -0.00086 0.00150 -0.00051
Ga19 -0.00266 0.00404 -0.00239
Ga20 0.00024 -0.00081 0.00150
Ga21 -0.00169 0.00013 -0.00138
Ga22 -0.00018 0.00043 0.00221
Ga23 0.00141 0.00083 -0.00137
Ga24 0.00350 -0.00188 0.00160
Ga25 -0.00118 -0.00037 0.00165
Ga26 -0.00034 0.00020 -0.00013
Ga27 0.00068 0.00221 -0.00088
Ga28 0.00021 -0.00066 0.00064
Ga29 0.00063 -0.00122 0.00100
Ga30 0.00099 -0.00060 -0.00137
Ga31 0.00050 0.00018 -0.00017
Ga32 -0.00031 -0.00067 -0.00026
Zn1 0.00034 0.00026 -0.00028
Zn2 0.00160 -0.00047 -0.00045
Zn3 0.00106 -0.00171 0.00155
Zn4 0.01515 -0.00532 0.00939
Zn5 0.00196 0.00019 0.00011
Zn6 0.00025 -0.00044 -0.00064
Zn7 -0.00068 0.00020 0.00025
Zn8 0.01707 0.00796 0.02961
Zn9 -0.00603 0.01252 0.02056
Zn10 0.00070 -0.00006 0.00213
Zn11 0.00150 0.00029 0.00237
Zn12 0.00170 -0.00122 -0.00054

Ga4 moved by -0.00149 -0.00497 -0.01407
Co1 -0.00150 0.00231 -0.00081
Co2 -0.00445 0.00012 -0.00403
Co3 -0.00115 0.00231 -0.00040
Co4 0.00139 -0.00237 0.00177
Ga1 -0.00205 0.00072 -0.00366
Ga2 0.00049 -0.00291 0.00234
Ga3 0.00887 0.01052 -0.01277
Ga4 0.00994 0.01500 0.08859
Ga5 0.00016 0.00286 -0.00367
Ga6 -0.00167 -0.00077 -0.00140
Ga7 -0.00085 -0.00063 -0.00211
Ga8 0.01895 0.00844 -0.00803
Ga9 -0.00070 0.00016 0.00117
Ga10 0.00042 -0.00105 -0.00182
Ga11 0.00133 0.00150 -0.00361
Ga12 -0.00005 -0.00105 -0.00005
Ga13 0.00009 0.00113 0.00082
Ga14 0.00031 -0.00255 -0.00184
Ga15 -0.00109 -0.00039 -0.00194
Ga16 -0.00146 0.00039 -0.00096
Ga17 -0.00530 -0.01629 0.00209
Ga18 -0.00103 0.00237 -0.00084
Ga19 0.00305 -0.00048 0.00109
Ga20 -0.00003 -0.00044 0.00190
Ga21 -0.00250 0.00010 -0.00097
Ga22 -0.00074 0.00113 -0.00138
Ga23 -0.00294 -0.00104 -0.00116
Ga24 0.00190 -0.00274 0.00023
Ga25 -0.00065 0.00046 -0.00016
Ga26 0.00034 -0.00016 -0.00014
Ga27 0.00119 0.00113 -0.00044
Ga28 0.00146 -0.00152 0.00148
Ga29 0.00089 -0.00122 0.00016
Ga30 0.00156 0.00005 0.00091
Ga31 0.00024 -0.00022 -0.00059
Ga32 -0.00072 -0.00011 -0.00022
Zn1 -0.00072 -0.00044 -0.00130
Zn2 0.00154 -0.00148 -0.00048
Zn3 0.00125 -0.00125 0.00142
Zn4 -0.01830 0.00572 -0.00811
Zn5 -0.00078 -0.00140 0.00195
Zn6 0.00049 0.00005 -0.00056
Zn7 -0.00076 0.00031 -0.00004
Zn8 -0.01488 -0.00793 -0.03207
Zn9 0.00366 -0.00902 -0.01403
Zn10 0.00042 -0.00002 0.00219
Zn11 0.00211 -0.00005 0.00218
Zn12 0.00229 0.00075 -0.00071

Ga5 moved by 0.01500 -0.00001 0.00004
Co1 0.00112 0.00050 -0.00137
Co2 -0.00299 -0.00029 -0.00184
Co3 -0.00178 0.00545 0.00093
Co4 0.00181 -0.00226 0.00201
Ga1 0.00089 0.00105 -0.00293
Ga2 -0.00236 0.00018 0.00064
Ga3 -0.00068 0.00050 0.00070
Ga4 0.00033 -0.00096 -0.00085
Ga5 -0.07429 0.02075 0.00726
Ga6 -0.00213 -0.00053 -0.00153
Ga7 0.01127 -0.02883 -0.00262
Ga8 0.00623 0.00262 0.01879
Ga9 0.00011 0.00052 0.00035
Ga10 0.00000 -0.00125 0.00029
Ga11 0.00097 0.00108 -0.00099
Ga12 0.00040 0.00699 -0.00369
Ga13 0.00053 0.00064 0.00079
Ga14 -0.00017 -0.00079 -0.00007
Ga15 -0.00133 -0.00044 -0.00193
Ga16 -0.00123 0.00015 -0.00067
Ga17 0.00102 0.00039 -0.00081
Ga18 -0.00070 0.00180 -0.00089
Ga19 0.00024 0.00202 -0.00072
Ga20 0.00031 -0.00072 0.00144
Ga21 -0.00230 -0.00055 -0.00094
Ga22 0.02172 0.01249 -0.00297
Ga23 -0.00141 -0.00150 -0.00033
Ga24 0.00374 -0.00325 0.00029
Ga25 0.02319 -0.01799 -0.02139
Ga26 -0.00025 0.00022 -0.00016
Ga27 0.00091 0.00174 0.00025
Ga28 0.00130 -0.00072 0.00095
Ga29 0.00145 -0.00035 0.00069
Ga30 0.00087 0.00027 0.00067
Ga31 0.00031 -0.00025 -0.00036
Ga32 -0.00082 -0.00042 -0.00016
Zn1 -0.00018 -0.00005 -0.00074
Zn2 0.00154 -0.00202 -0.00157
Zn3 0.00079 -0.00090 0.00214
Zn4 0.00102 0.00052 -0.00051
Zn5 0.00947 -0.00006 0.00200
Zn6 0.00115 0.00091 -0.00058
Zn7 -0.00072 0.00049 0.00553
Zn8 0.00143 0.00001 -0.00059
Zn9 -0.00514 0.00175 0.00138
Zn10 0.00099 0.00124 0.00210
Zn11 0.00154 0.00018 0.00249
Zn12 0.00182 -0.00032 -0.00050

Ga5 moved by -0.01500 0.00001 -0.00004
Co1 -0.00268 0.00408 0.00016
Co2 -0.00330 0.00005 -0.00063
Co3 -0.00171 -0.00227 -0.00441
Co4 0.00143 -0.00244 0.00257
Ga1 0.00068 0.00137 -0.00174
Ga2 -0.00136 0.00040 0.00052
Ga3 -0.00122 -0.00028 0.00051
Ga4 -0.00031 -0.00053 0.00064
Ga5 0.07397 -0.01722 -0.00801
Ga6 -0.00031 -0.00010 -0.00010
Ga7 -0.01205 0.02657 -0.00147
Ga8 -0.00175 -0.00475 -0.01830
Ga9 -0.00047 -0.00039 0.00156
Ga10 -0.00034 -0.00028 0.00094
Ga11 0.00132 0.00033 -0.00203
Ga12 -0.00072 -0.00895 0.00377
Ga13 0.00009 0.00151 0.00035
Ga14 -0.00065 -0.00145 -0.00023
Ga15 -0.00158 -0.00064 -0.00210
Ga16 -0.00205 0.00061 -0.00024
Ga17 0.00121 -0.00025 -0.00048
Ga18 -0.00120 0.00210 -0.00046
Ga19 0.00011 0.00155 -0.00058
Ga20 -0.00010 -0.00052 0.00196
Ga21 -0.00192 0.00077 -0.00142
Ga22 -0.02183 -0.01022 0.00368
Ga23 -0.00013 0.00127 -0.00216
Ga24 0.00162 -0.00141 0.00154
Ga25 -0.02587 0.01896 0.02389
Ga26 0.00024 -0.00019 -0.00011
Ga27 0.00096 0.00161 -0.00161
Ga28 0.00038 -0.00145 0.00117
Ga29 0.00008 -0.00211 0.00048
Ga30 0.00167 -0.00084 -0.00114
Ga31 0.00043 0.00021 -0.00042
Ga32 -0.00021 -0.00037 -0.00031
Zn1 -0.00018 -0.00011 -0.00083
Zn2 0.00159 0.00004 0.00064
Zn3 0.00151 -0.00208 0.00081
Zn4 -0.00468 0.00011 0.00162
Zn5 -0.00887 -0.00135 -0.00001
Zn6 -0.00042 -0.00134 -0.00063
Zn7 -0.00075 0.00000 -0.00530
Zn8 0.00183 0.00053 0.00013
Zn9 0.00315 0.00089 0.00431
Zn10 0.00015 -0.00133 0.00222
Zn11 0.00207 0.00007 0.00204
Zn12 0.00217 -0.00017 -0.00076

Ga5 moved by 0.00070 0.01498 -0.00012
Co1 0.00259 0.00596 -0.00124
Co2 -0.00350 -0.00068 -0.00143
Co3 0.00406 0.05522 0.01437
Co4 0.00176 -0.00131 0.00120
Ga1 0.00130 0.00117 -0.00271
Ga2 -0.00169 0.00074 0.00078
Ga3 -0.00092 0.00026 0.00056
Ga4 0.00010 -0.00095 -0.00138
Ga5 0.01374 -0.15168 -0.02328
Ga6 -0.00052 0.00080 0.00157
Ga7 -0.03351 0.04571 -0.00029
Ga8 0.00391 -0.00139 0.00792
Ga9 -0.00020 -0.00063 0.00171
Ga10 -0.00044 -0.00087 0.00082
Ga11 0.00131 0.00106 -0.00143
Ga12 0.01201 0.01204 -0.01130
Ga13 -0.00070 0.00080 0.00075
Ga14 0.00009 -0.00017 0.00002
Ga15 -0.00163 -0.00026 -0.00050
Ga16 -0.00135 0.00000 -0.00063
Ga17 0.00111 -0.00080 0.00025
Ga18 0.00004 0.00311 -0.00018
Ga19 0.00037 0.00167 -0.00046
Ga20 -0.00040 -0.00032 0.00127
Ga21 -0.00302 0.00032 -0.00128
Ga22 0.01585 0.00534 -0.00191
Ga23 -0.00107 -0.00012 -0.00062
Ga24 -0.00047 0.00281 -0.00006
Ga25 -0.02300 0.00384 0.01577
Ga26 -0.00028 0.00061 -0.00131
Ga27 0.00217 0.00279 -0.00117
Ga28 0.00127 -0.00147 0.00138
Ga29 0.00389 0.00122 0.00140
Ga30 -0.00055 0.00224 0.00265
Ga31 -0.00007 0.00007 -0.00067
Ga32 0.00018 -0.00074 -0.00062
Zn1 -0.00034 -0.00037 -0.00090
Zn2 0.00126 -0.00125 -0.00046
Zn3 0.00143 -0.00161 0.00066
Zn4 -0.00175 0.00040 0.00113
Zn5 0.00106 0.00140 0.00147
Zn6 0.00084 0.00090 -0.00052
Zn7 0.00168 -0.00023 0.00661
Zn8 0.00113 0.00037 -0.00036
Zn9 -0.00321 0.01154 -0.01082
Zn10 0.00167 0.00234 0.00141
Zn11 0.00168 0.00036 0.00237
Zn12 0.00213 -0.00025 -0.00051

Ga5 moved by -0.00070 -0.01498 0.00012
Co1 -0.00422 -0.00144 0.00004
Co2 -0.00279 0.00045 -0.00104
Co3 -0.00686 -0.04802 -0.01639
Co4 0.00148 -0.00337 0.00333
Ga1 0.00025 0.00124 -0.00195
Ga2 -0.00206 -0.00017 0.00039
Ga3 -0.00098 -0.00002 0.00066
Ga4 -0.00007 -0.00053 0.00120
Ga5 -0.01696 0.15370 0.02130
Ga6 -0.00192 -0.00142 -0.00324
Ga7 0.03465 -0.04959 -0.00389
Ga8 0.00062 -0.00056 -0.00681
Ga9 -0.00013 0.00072 0.00019
Ga10 0.00010 -0.00067 0.00040
Ga11 0.00099 0.00034 -0.00158
Ga12 -0.01288 -0.01432 0.01181
Ga13 0.00135 0.00136 0.00036
Ga14 -0.00090 -0.00208 -0.00031
Ga15 -0.00128 -0.00085 -0.00355
Ga16 -0.00193 0.00077 -0.00026
Ga17 0.00112 0.00095 -0.00156
Ga18 -0.00193 0.00077 -0.00116
Ga19 0.00001 0.00190 -0.00084
Ga20 0.00062 -0.00094 0.00214
Ga21 -0.00120 -0.00010 -0.00109
Ga22 -0.01631 -0.00377 0.00267
Ga23 -0.00048 -0.00011 -0.00187
Ga24 0.00577 -0.00737 0.00188
Ga25 0.02082 -0.00385 -0.01404
Ga26 0.00027 -0.00058 0.00107
Ga27 -0.00029 0.00054 -0.00017
Ga28 0.00040 -0.00067 0.00072
Ga29 -0.00226 -0.00359 -0.00019
Ga30 0.00305 -0.00272 -0.00304
Ga31 0.00081 -0.00011 -0.00010
Ga32 -0.00122 -0.00003 0.00015
Zn1 -0.00002 0.00021 -0.00067
Zn2 0.00188 -0.00074 -0.00049
Zn3 0.00086 -0.00137 0.00230
Zn4 -0.00183 0.00022 0.00005
Zn5 0.00010 -0.00261 0.00057
Zn6 -0.00012 -0.00135 -0.00067
Zn7 -0.00310 0.00066 -0.00636
Zn8 0.00212 0.00016 -0.00009
Zn9 0.00120 -0.00834 0.01583
Zn10 -0.00052 -0.00236 0.00289
Zn11 0.00192 -0.00012 0.00216
Zn12 0.00186 -0.00024 -0.00075

Ga5 moved by 0.00149 0.00497 0.01407
Co1 0.00228 0.00301 -0.00051
Co2 -0.00376 0.00058 -0.00192
Co3 0.00417 0.03158 0.01027
Co4 0.00147 -0.00178 0.00205
Ga1 0.00088 0.00060 -0.00419
Ga2 -0.00214 0.00045 0.00101
Ga3 -0.00020 -0.00006 0.00032
Ga4 -0.00202 -0.00170 0.00353
Ga5 0.00652 -0.07030 -0.07836
Ga6 -0.00189 0.00265 0.00117
Ga7 -0.01221 0.01655 -0.00563
Ga8 0.02008 0.00713 0.03877
Ga9 -0.00021 0.00044 0.00126
Ga10 -0.00023 -0.00071 0.00072
Ga11 0.00110 0.00021 -0.00119
Ga12 -0.00209 -0.00463 0.00126
Ga13 0.00017 0.00107 0.00053
Ga14 0.00003 -0.00027 -0.00092
Ga15 -0.00164 -0.00033 -0.00085
Ga16 -0.00153 0.00009 -0.00003
Ga17 0.00093 0.00072 -0.00044
Ga18 -0.00052 0.00272 -0.00053
Ga19 0.00116 0.00170 -0.00080
Ga20 -0.00004 -0.00039 0.00185
Ga21 -0.00192 -0.00016 -0.00131
Ga22 0.00618 0.00258 -0.00433
Ga23 -0.00042 -0.00058 -0.00063
Ga24 0.00075 -0.00105 0.00012
Ga25 -0.03092 0.01244 0.01507
Ga26 0.00000 -0.00082 0.00186
Ga27 0.00076 0.00273 -0.00109
Ga28 0.00074 -0.00159 0.00122
Ga29 0.00284 0.00125 0.00170
Ga30 -0.00036 0.00228 0.00276
Ga31 0.00039 -0.00067 0.00034
Ga32 -0.00040 -0.00042 -0.00047
Zn1 -0.00050 0.00021 -0.00154
Zn2 0.00136 -0.00229 -0.00191
Zn3 0.00193 -0.00157 0.00133
Zn4 -0.00241 0.00079 0.00161
Zn5 0.00214 0.00107 -0.00097
Zn6 0.00079 0.00067 -0.00062
Zn7 0.00570 0.00168 0.01240
Zn8 0.00072 0.00009 0.00006
Zn9 -0.00258 -0.00679 0.00376
Zn10 0.00093 0.00118 0.00173
Zn11 0.00195 0.00009 0.00204
Zn12 0.00201 -0.00045 -0.00051

Ga5 moved by -0.00149 -0.00497 -0.01407
Co1 -0.00389 0.00161 -0.00069
Co2 -0.00253 -0.00082 -0.00054
Co3 -0.00734 -0.02669 -0.01353
Co4 0.00179 -0.00291 0.00252
Ga1 0.00069 0.00179 -0.00044
Ga2 -0.00160 0.00012 0.00014
Ga3 -0.00171 0.00029 0.00089
Ga4 0.00208 0.00022 -0.00377
Ga5 -0.00594 0.07173 0.07992
Ga6 -0.00055 -0.00327 -0.00283
Ga7 0.01155 -0.01794 0.00182
Ga8 -0.01705 -0.00949 -0.04049
Ga9 -0.00017 -0.00029 0.00065
Ga10 -0.00011 -0.00083 0.00051
Ga11 0.00121 0.00120 -0.00182
Ga12 0.00176 0.00300 -0.00146
Ga13 0.00046 0.00109 0.00059
Ga14 -0.00085 -0.00198 0.00060
Ga15 -0.00127 -0.00076 -0.00320
Ga16 -0.00176 0.00068 -0.00087
Ga17 0.00130 -0.00058 -0.00086
Ga18 -0.00138 0.00115 -0.00083
Ga19 -0.00079 0.00186 -0.00051
Ga20 0.00027 -0.00086 0.00155
Ga21 -0.00228 0.00039 -0.00106
Ga22 -0.00718 -0.00110 0.00504
Ga23 -0.00112 0.00035 -0.00187
Ga24 0.00462 -0.00360 0.00171
Ga25 0.02824 -0.01203 -0.01344
Ga26 0.00000 0.00085 -0.00211
Ga27 0.00108 0.00062 -0.00024
Ga28 0.00093 -0.00058 0.00090
Ga29 -0.00127 -0.00365 -0.00052
Ga30 0.00288 -0.00277 -0.00320
Ga31 0.00036 0.00064 -0.00112
Ga32 -0.00064 -0.00037 -0.00002
Zn1 0.00013 -0.00037 -0.00004
Zn2 0.00178 0.00032 0.00096
Zn3 0.00038 -0.00140 0.00161
Zn4 -0.00119 -0.00017 -0.00043
Zn5 -0.00100 -0.00228 0.00303
Zn6 -0.00006 -0.00107 -0.00058
Zn7 -0.00684 -0.00106 -0.01160
Zn8 0.00253 0.00045 -0.00053
Zn9 0.00063 0.00964 0.00186
Zn10 0.00020 -0.00124 0.00257
Zn11 0.00165 0.00014 0.00248
Zn12 0.00198 -0.00003 -0.00075

Ga6 moved by 0.01500 -0.00001 0.00004
Co1 0.00295 0.00237 0.00220
Co2 -0.00306 -0.00101 -0.00039
Co3 -0.00109 0.00199 -0.00134
Co4 0.00209 -0.00164 0.00222
Ga1 0.00089 0.00223 -0.00218
Ga2 0.01707 0.01222 -0.02105
Ga3 -0.00057 0.00058 0.00035
Ga4 -0.00020 0.00076 -0.00014
Ga5 -0.00151 0.00238 -0.00097
Ga6 -0.07667 -0.00440 -0.01594
Ga7 0.00831 0.00211 0.01977
Ga8 0.00697 -0.01694 -0.00104
Ga9 0.00113 0.00067 0.00107
Ga10 -0.00041 -0.00090 0.00012
Ga11 0.00120 0.00081 -0.00158
Ga12 0.00001 -0.00120 -0.00078
Ga13 0.00026 0.00103 0.00006
Ga14 0.00056 -0.00057 -0.00198
Ga15 -0.00106 -0.00624 -0.00867
Ga16 -0.00117 0.00034 -0.00068
Ga17 0.00154 0.00131 -0.00028
Ga18 -0.00236 0.01657 -0.00034
Ga19 0.00013 0.00139 -0.00125
Ga20 0.00059 -0.00076 0.00292
Ga21 -0.00247 0.00031 -0.00070
Ga22 -0.00034 0.00070 0.00029
Ga23 -0.00032 -0.00068 -0.00152
Ga24 0.00235 -0.00219 0.00087
Ga25 -0.00100 -0.00022 0.00079
Ga26 0.00015 0.00066 0.00029
Ga27 0.00066 0.00170 -0.00057
Ga28 0.00071 -0.00106 0.00119
Ga29 0.00089 -0.00114 0.00108
Ga30 0.00132 -0.00032 -0.00057
Ga31 0.00009 0.00007 -0.00012
Ga32 -0.00052 -0.00032 0.00077
Zn1 -0.00140 -0.00053 -0.00073
Zn2 0.03038 -0.00969 0.02190
Zn3 0.00609 -0.00266 0.00218
Zn4 -0.00085 0.00148 0.00085
Zn5 0.00133 -0.00175 0.00091
Zn6 -0.00011 0.00163 -0.00443
Zn7 -0.00080 0.00037 0.00010
Zn8 0.00197 -0.00003 0.00011
Zn9 -0.00117 0.00042 0.00226
Zn10 0.00063 -0.00025 0.00206
Zn11 0.00458 0.00115 0.00353
Zn12 0.00226 -0.00075 -0.00063

Ga6 moved by -0.01500 0.00001 -0.00004
Co1 -0.00451 0.00222 -0.00334
Co2 -0.00323 0.00078 -0.00207
Co3 -0.00219 0.00147 -0.00204
Co4 0.00117 -0.00304 0.00236
Ga1 0.00068 0.00018 -0.00247
Ga2 -0.02013 -0.01104 0.02115
Ga3 -0.00133 -0.00036 0.00085
Ga4 0.00021 -0.00226 -0.00009
Ga5 0.00031 0.00089 0.00078
Ga6 0.07445 0.00240 0.01578
Ga7 -0.00911 -0.00342 -0.02331
Ga8 -0.00250 0.01515 0.00186
Ga9 -0.00150 -0.00054 0.00082
Ga10 0.00006 -0.00062 0.00112
Ga11 0.00109 0.00059 -0.00144
Ga12 -0.00042 -0.00049 0.00075
Ga13 0.00037 0.00112 0.00106
Ga14 -0.00138 -0.00167 0.00169
Ga15 -0.00197 0.00515 0.00460
Ga16 -0.00212 0.00042 -0.00022
Ga17 0.00069 -0.00116 -0.00102
Ga18 0.00065 -0.01280 -0.00100
Ga19 0.00024 0.00216 -0.00009
Ga20 -0.00036 -0.00047 0.00045
Ga21 -0.00174 -0.00012 -0.00164
Ga22 -0.00055 0.00087 0.00053
Ga23 -0.00122 0.00044 -0.00097
Ga24 0.00302 -0.00244 0.00098
Ga25 -0.00083 0.00030 0.00070
Ga26 -0.00014 -0.00064 -0.00055
Ga27 0.00121 0.00164 -0.00077
Ga28 0.00098 -0.00111 0.00092
Ga29 0.00064 -0.00130 0.00009
Ga30 0.00121 -0.00023 0.00011
Ga31 0.00066 -0.00011 -0.00064
Ga32 -0.00050 -0.00048 -0.00126
Zn1 0.00103 0.00037 -0.00082
Zn2 -0.02849 0.00824 -0.02408
Zn3 -0.00354 -0.00038 0.00090
Zn4 -0.00281 -0.00083 0.00032
Zn5 -0.00013 0.00058 0.00118
Zn6 0.00083 -0.00208 0.00332
Zn7 -0.00063 0.00013 0.00011
Zn8 0.00129 0.00057 -0.00059
Zn9 -0.00080 0.00232 0.00333
Zn10 0.00050 0.00021 0.00225
Zn11 -0.00089 -0.00094 0.00101
Zn12 0.00171 0.00031 -0.00060

Ga6 moved by 0.00070 0.01498 -0.00012
Co1 -0.00268 0.00265 -0.00137
Co2 -0.00284 -0.00148 -0.00117
Co3 -0.00207 0.00251 -0.00251
Co4 0.00204 -0.00113 0.00012
Ga1 0.00052 0.00251 -0.00166
Ga2 0.01059 0.00263 -0.01035
Ga3 -0.00050 0.00097 0.00002
Ga4 0.00159 0.00243 -0.00092
Ga5 -0.00085 0.00279 0.00263
Ga6 -0.00735 -0.08111 0.00299
Ga7 0.00403 -0.00263 0.01006
Ga8 -0.01275 0.02611 0.00175
Ga9 -0.00002 0.00001 0.00062
Ga10 -0.00018 -0.00040 0.00037
Ga11 0.00109 0.00108 -0.00127
Ga12 0.00052 -0.00080 0.00029
Ga13 0.00060 0.00081 0.00082
Ga14 -0.00032 -0.00155 -0.00096
Ga15 -0.00849 0.00195 0.01025
Ga16 -0.00176 0.00050 -0.00056
Ga17 0.00058 -0.00005 -0.00101
Ga18 0.01324 0.04221 -0.00211
Ga19 -0.00063 0.00034 -0.00224
Ga20 0.00124 -0.00077 0.00205
Ga21 -0.00297 -0.00004 -0.00177
Ga22 -0.00060 0.00046 -0.00028
Ga23 -0.00140 0.00144 -0.00142
Ga24 0.00243 -0.00221 0.00120
Ga25 -0.00127 0.00052 0.00095
Ga26 -0.00074 -0.00004 0.00036
Ga27 0.00100 0.00131 -0.00104
Ga28 0.00089 -0.00074 0.00104
Ga29 0.00058 -0.00100 0.00042
Ga30 0.00136 0.00001 -0.00042
Ga31 0.00025 -0.00015 -0.00053
Ga32 -0.00051 -0.00079 0.00026
Zn1 -0.00102 -0.00022 -0.00039
Zn2 -0.00744 -0.00586 -0.00634
Zn3 0.00462 -0.00322 0.00194
Zn4 0.00151 0.00227 0.00121
Zn5 0.00083 -0.00030 0.00101
Zn6 0.00321 0.00264 -0.00796
Zn7 -0.00064 0.00034 0.00024
Zn8 0.00181 -0.00031 0.00003
Zn9 -0.00129 0.00162 0.00242
Zn10 0.00088 0.00213 0.00127
Zn11 0.00360 0.00079 0.00347
Zn12 -0.00068 0.00179 -0.00152

Ga6 moved by -0.00070 -0.01498 0.00012
Co1 0.00109 0.00194 0.00015
Co2 -0.00345 0.00124 -0.00130
Co3 -0.00122 0.00092 -0.00088
Co4 0.00122 -0.00356 0.00440
Ga1 0.00105 -0.00011 -0.00297
Ga2 -0.01416 -0.00223 0.01134
Ga3 -0.00139 -0.00073 0.00118
Ga4 -0.00159 -0.00388 0.00068
Ga5 -0.00034 0.00047 -0.00280
Ga6 0.00643 0.08232 -0.00413
Ga7 -0.00480 0.00098 -0.01421
Ga8 0.01627 -0.02688 -0.00097
Ga9 -0.00033 0.00012 0.00127
Ga10 -0.00016 -0.00112 0.00087
Ga11 0.00120 0.00031 -0.00173
Ga12 -0.00091 -0.00089 -0.00034
Ga13 0.00003 0.00134 0.00030
Ga14 -0.00052 -0.00072 0.00067
Ga15 0.00572 -0.00312 -0.01471
Ga16 -0.00154 0.00028 -0.00033
Ga17 0.00165 0.00022 -0.00029
Ga18 -0.01610 -0.04084 0.00053
Ga19 0.00100 0.00327 0.00096
Ga20 -0.00102 -0.00047 0.00135
Ga21 -0.00123 0.00024 -0.00059
Ga22 -0.00030 0.00111 0.00108
Ga23 -0.00011 -0.00170 -0.00107
Ga24 0.00295 -0.00241 0.00064
Ga25 -0.00059 -0.00043 0.00054
Ga26 0.00072 0.00007 -0.00062
Ga27 0.00088 0.00203 -0.00029
Ga28 0.00079 -0.00144 0.00108
Ga29 0.00096 -0.00145 0.00076
Ga30 0.00117 -0.00056 -0.00004
Ga31 0.00050 0.00011 -0.00025
Ga32 -0.00050 -0.00001 -0.00073
Zn1 0.00067 0.00006 -0.00117
Zn2 0.01061 0.00374 0.00546
Zn3 -0.00233 0.00027 0.00099
Zn4 -0.00506 -0.00164 -0.00001
Zn5 0.00035 -0.00091 0.00104
Zn6 -0.00260 -0.00306 0.00702
Zn7 -0.00078 0.00016 -0.00002
Zn8 0.00146 0.00086 -0.00049
Zn9 -0.00071 0.00113 0.00317
Zn10 0.00027 -0.00225 0.00310
Zn11 0.00002 -0.00053 0.00109
Zn12 0.00471 -0.00227 0.00028

Ga6 moved by 0.00149 0.00497 0.01407
Co1 -0.00179 0.00211 0.00243
Co2 -0.00216 -0.00062 -0.00092
Co3 -0.00157 0.00169 -0.00148
Co4 0.00112 -0.00323 -0.00142
Ga1 0.00001 0.00112 -0.00131
Ga2 -0.01751 -0.00845 0.00806
Ga3 -0.00110 0.00044 0.00051
Ga4 0.00080 -0.00026 0.00041
Ga5 -0.00146 0.00441 0.00200
Ga6 -0.02521 -0.02434 -0.09124
Ga7 0.02514 0.00779 0.04353
Ga8 -0.00107 0.00491 -0.00164
Ga9 -0.00003 -0.00036 0.00280
Ga10 -0.00036 -0.00083 0.00097
Ga11 0.00176 0.00105 -0.00137
Ga12 -0.00045 -0.00059 0.00182
Ga13 0.00071 0.00054 0.00040
Ga14 -0.00119 -0.00247 0.00339
Ga15 -0.00758 0.00968 0.01358
Ga16 -0.00138 0.00051 -0.00012
Ga17 0.00069 -0.00015 -0.00118
Ga18 0.00486 0.01963 -0.00644
Ga19 0.00039 0.00107 -0.00053
Ga20 0.00082 -0.00092 0.00383
Ga21 -0.00186 0.00040 -0.00107
Ga22 -0.00026 0.00094 0.00032
Ga23 -0.00153 -0.00016 -0.00145
Ga24 0.00269 -0.00233 0.00088
Ga25 -0.00122 0.00083 0.00090
Ga26 -0.00017 0.00019 0.00087
Ga27 0.00066 0.00099 0.00036
Ga28 0.00065 -0.00052 0.00062
Ga29 0.00067 -0.00122 0.00061
Ga30 0.00135 -0.00048 -0.00035
Ga31 0.00013 0.00025 -0.00097
Ga32 -0.00056 -0.00014 0.00073
Zn1 0.00074 0.00044 -0.00133
Zn2 0.02160 -0.00847 0.01041
Zn3 0.00459 -0.00217 0.00123
Zn4 -0.00125 0.00073 0.00058
Zn5 0.00022 -0.00046 0.00162
Zn6 -0.00435 -0.00492 0.00404
Zn7 -0.00068 0.00032 0.00045
Zn8 0.00197 -0.00021 -0.00022
Zn9 -0.00134 0.00093 0.00273
Zn10 0.00049 -0.00021 0.00256
Zn11 0.00381 0.00083 0.00239
Zn12 0.00025 0.00173 -0.00202

Ga6 moved by -0.00149 -0.00497 -0.01407
Co1 0.00016 0.00249 -0.00362
Co2 -0.00411 0.00037 -0.00155
Co3 -0.00170 0.00175 -0.00192
Co4 0.00214 -0.00146 0.00588
Ga1 0.00155 0.00130 -0.00334
Ga2 0.01400 0.00921 -0.00679
Ga3 -0.00081 -0.00022 0.00070
Ga4 -0.00076 -0.00122 -0.00063
Ga5 0.00021 -0.00109 -0.00219
Ga6 0.02138 0.02384 0.08761
Ga7 -0.02419 -0.00869 -0.04491
Ga8 0.00549 -0.00705 0.00234
Ga9 -0.00031 0.00047 -0.00088
Ga10 0.00003 -0.00068 0.00027
Ga11 0.00053 0.00034 -0.00163
Ga12 0.00000 -0.00109 -0.00185
Ga13 -0.00009 0.00161 0.00071
Ga14 0.00034 0.00022 -0.00375
Ga15 0.00504 -0.01142 -0.01840
Ga16 -0.00189 0.00027 -0.00077
Ga17 0.00155 0.00031 -0.00011
Ga18 -0.00682 -0.01592 0.00529
Ga19 -0.00003 0.00249 -0.00079
Ga20 -0.00057 -0.00032 -0.00044
Ga21 -0.00234 -0.00018 -0.00130
Ga22 -0.00061 0.00062 0.00050
Ga23 -0.00002 -0.00008 -0.00104
Ga24 0.00269 -0.00229 0.00095
Ga25 -0.00063 -0.00075 0.00057
Ga26 0.00020 -0.00017 -0.00112
Ga27 0.00120 0.00233 -0.00170
Ga28 0.00103 -0.00165 0.00149
Ga29 0.00086 -0.00123 0.00057
Ga30 0.00119 -0.00007 -0.00012
Ga31 0.00061 -0.00030 0.00019
Ga32 -0.00051 -0.00064 -0.00116
Zn1 -0.00111 -0.00059 -0.00026
Zn2 -0.01901 0.00675 -0.01148
Zn3 -0.00230 -0.00080 0.00170
Zn4 -0.00235 -0.00012 0.00059
Zn5 0.00096 -0.00073 0.00045
Zn6 0.00493 0.00433 -0.00513
Zn7 -0.00074 0.00016 -0.00025
Zn8 0.00130 0.00076 -0.00026
Zn9 -0.00064 0.00182 0.00285
Zn10 0.00063 0.00015 0.00178
Zn11 -0.00022 -0.00060 0.00217
Zn12 0.00375 -0.00222 0.00076

Ga7 moved by 0.01500 -0.00001 0.00004
Co1 0.04175 -0.01336 0.01660
Co2 -0.00290 -0.00016 -0.00225
Co3 -0.00199 0.00169 -0.00153
Co4 0.00165 -0.00273 0.00076
Ga1 0.00101 0.00138 -0.00175
Ga2 -0.00155 0.00031 0.00000
Ga3 -0.00143 0.00026 0.00075
Ga4 0.00011 -0.00048 0.00032
Ga5 0.01105 -0.03268 -0.00174
Ga6 0.00753 0.00387 0.02293
Ga7 -0.11539 0.04401 -0.02689
Ga8 0.00275 -0.00181 0.00206
Ga9 -0.00716 -0.00052 0.00061
Ga10 -0.00034 -0.00066 0.00070
Ga11 0.00293 0.00054 -0.00130
Ga12 0.01529 0.00025 -0.00723
Ga13 0.00116 0.00346 0.00957
Ga14 -0.00094 -0.00197 -0.00084
Ga15 -0.00185 -0.00077 -0.00237
Ga16 -0.00144 0.00018 -0.00016
Ga17 0.00072 -0.00012 -0.00069
Ga18 -0.00014 0.00362 0.00043
Ga19 -0.00036 0.00113 -0.00073
Ga20 0.00047 -0.00020 0.00199
Ga21 -0.00242 -0.00405 -0.00178
Ga22 -0.00007 0.00191 0.00039
Ga23 -0.00060 -0.00037 -0.00125
Ga24 0.00385 -0.00200 0.00080
Ga25 -0.00138 0.00081 0.00186
Ga26 0.00078 -0.00062 -0.00096
Ga27 0.00097 0.00146 -0.00086
Ga28 0.00097 -0.00409 0.00416
Ga29 0.00117 -0.00007 0.00134
Ga30 0.00163 -0.00042 -0.00027
Ga31 0.00023 0.00035 -0.00046
Ga32 -0.00084 -0.00088 -0.00018
Zn1 -0.00009 -0.00013 -0.00107
Zn2 0.00062 -0.00081 -0.00135
Zn3 0.01185 -0.01240 -0.01482
Zn4 -0.00061 0.00076 -0.00016
Zn5 0.02003 0.01237 -0.00037
Zn6 0.00717 0.00123 -0.00083
Zn7 -0.00098 0.00009 -0.00025
Zn8 0.00234 0.00037 -0.00006
Zn9 -0.00115 0.00108 0.00259
Zn10 0.00149 -0.00004 0.00164
Zn11 0.00220 0.00043 0.00283
Zn12 0.00188 -0.00021 -0.00017

Ga7 moved by -0.01500 0.00001 -0.00004
Co1 -0.04113 0.01659 -0.01645
Co2 -0.00340 -0.00009 -0.00020
Co3 -0.00130 0.00174 -0.00187
Co4 0.00161 -0.00197 0.00380
Ga1 0.00055 0.00103 -0.00290
Ga2 -0.00222 0.00026 0.00118
Ga3 -0.00048 -0.00003 0.00047
Ga4 -0.00008 -0.00101 -0.00053
Ga5 -0.01227 0.03673 0.00157
Ga6 -0.00989 -0.00461 -0.02499
Ga7 0.11195 -0.04486 0.02202
Ga8 0.00166 -0.00025 -0.00125
Ga9 0.00688 0.00084 0.00114
Ga10 -0.00001 -0.00087 0.00053
Ga11 -0.00063 0.00086 -0.00170
Ga12 -0.01626 -0.00191 0.00769
Ga13 -0.00056 -0.00132 -0.00838
Ga14 0.00013 -0.00028 0.00053
Ga15 -0.00106 -0.00031 -0.00167
Ga16 -0.00185 0.00058 -0.00074
Ga17 0.00152 0.00026 -0.00060
Ga18 -0.00175 0.00022 -0.00178
Ga19 0.00074 0.00245 -0.00058
Ga20 -0.00024 -0.00105 0.00142
Ga21 -0.00179 0.00428 -0.00060
Ga22 -0.00085 -0.00034 0.00042
Ga23 -0.00095 0.00013 -0.00126
Ga24 0.00154 -0.00263 0.00104
Ga25 -0.00048 -0.00071 -0.00037
Ga26 -0.00079 0.00065 0.00070
Ga27 0.00090 0.00188 -0.00048
Ga28 0.00073 0.00188 -0.00200
Ga29 0.00037 -0.00238 -0.00015
Ga30 0.00090 -0.00013 -0.00020
Ga31 0.00052 -0.00038 -0.00032
Ga32 -0.00018 0.00009 -0.00030
Zn1 -0.00027 -0.00003 -0.00050
Zn2 0.00250 -0.00115 0.00038
Zn3 -0.00914 0.00905 0.01720
Zn4 -0.00299 -0.00014 0.00134
Zn5 -0.01805 -0.01296 0.00237
Zn6 -0.00665 -0.00189 -0.00036
Zn7 -0.00045 0.00039 0.00046
Zn8 0.00092 0.00016 -0.00039
Zn9 -0.00084 0.00166 0.00299
Zn10 -0.00036 0.00000 0.00269
Zn11 0.00142 -0.00018 0.00172
Zn12 0.00209 -0.00027 -0.00108

Ga7 moved by 0.00070 0.01498 -0.00012
Co1 -0.02106 0.01234 -0.00795
Co2 -0.00395 -0.00006 -0.00172
Co3 -0.00118 0.00152 -0.00277
Co4 0.00187 -0.00188 0.00252
Ga1 0.00084 0.00128 -0.00321
Ga2 -0.00185 -0.00008 0.00047
Ga3 -0.00065 -0.00023 0.00066
Ga4 -0.00033 -0.00135 0.00007
Ga5 -0.02864 0.05022 0.00393
Ga6 0.00179 -0.00198 0.00916
Ga7 0.03951 -0.10271 0.00871
Ga8 0.00036 -0.00084 -0.00163
Ga9 0.00221 0.02997 -0.02334
Ga10 -0.00034 -0.00028 0.00047
Ga11 0.00095 0.00005 -0.00042
Ga12 -0.00317 -0.00702 0.00216
Ga13 0.00005 -0.00127 0.00122
Ga14 -0.00062 -0.00105 -0.00008
Ga15 -0.00167 -0.00034 -0.00197
Ga16 -0.00147 0.00024 -0.00035
Ga17 0.00106 0.00049 -0.00065
Ga18 0.00054 0.00377 0.00007
Ga19 0.00021 0.00163 -0.00047
Ga20 0.00068 -0.00048 0.00207
Ga21 -0.00389 0.00486 -0.00108
Ga22 0.00069 0.00391 0.00079
Ga23 -0.00037 0.00021 -0.00140
Ga24 0.00270 -0.00115 0.00060
Ga25 -0.00015 -0.00012 -0.00026
Ga26 0.00016 0.00008 -0.00029
Ga27 0.00092 0.00118 -0.00048
Ga28 0.00031 0.00003 -0.00040
Ga29 0.00076 -0.00120 0.00098
Ga30 0.00174 0.00023 0.00021
Ga31 0.00040 -0.00079 -0.00025
Ga32 -0.00100 -0.00013 -0.00019
Zn1 -0.00001 0.00029 -0.00063
Zn2 0.00110 -0.00030 -0.00136
Zn3 -0.00575 -0.00075 0.00848
Zn4 -0.00213 0.00080 -0.00108
Zn5 0.01150 0.00281 0.00041
Zn6 0.00421 0.00330 0.00060
Zn7 -0.00062 0.00088 0.00039
Zn8 0.00137 0.00030 -0.00010
Zn9 -0.00086 0.00121 0.00345
Zn10 0.00050 0.00185 0.00226
Zn11 0.00203 0.00035 0.00274
Zn12 0.00123 0.00019 -0.00035

Ga7 moved by -0.00070 -0.01498 0.00012
Co1 0.01980 -0.00766 0.00687
Co2 -0.00235 -0.00017 -0.00075
Co3 -0.00216 0.00204 -0.00061
Co4 0.00136 -0.00281 0.00204
Ga1 0.00072 0.00114 -0.00145
Ga2 -0.00190 0.00065 0.00068
Ga3 -0.00126 0.00045 0.00056
Ga4 0.00037 -0.00013 -0.00029
Ga5 0.02558 -0.04447 -0.00394
Ga6 -0.00415 0.00153 -0.01069
Ga7 -0.03878 0.09980 -0.01421
Ga8 0.00408 -0.00127 0.00248
Ga9 -0.00265 -0.03114 0.02654
Ga10 -0.00001 -0.00126 0.00076
Ga11 0.00135 0.00133 -0.00260
Ga12 0.00283 0.00540 -0.00226
Ga13 0.00055 0.00343 -0.00017
Ga14 -0.00018 -0.00119 -0.00021
Ga15 -0.00125 -0.00074 -0.00207
Ga16 -0.00181 0.00053 -0.00055
Ga17 0.00117 -0.00036 -0.00065
Ga18 -0.00243 0.00009 -0.00145
Ga19 0.00017 0.00193 -0.00085
Ga20 -0.00045 -0.00076 0.00134
Ga21 -0.00030 -0.00471 -0.00130
Ga22 -0.00161 -0.00232 0.00001
Ga23 -0.00119 -0.00045 -0.00110
Ga24 0.00271 -0.00348 0.00124
Ga25 -0.00167 0.00022 0.00175
Ga26 -0.00015 -0.00005 0.00002
Ga27 0.00095 0.00215 -0.00087
Ga28 0.00137 -0.00220 0.00253
Ga29 0.00075 -0.00122 0.00022
Ga30 0.00080 -0.00079 -0.00068
Ga31 0.00035 0.00075 -0.00053
Ga32 -0.00004 -0.00065 -0.00029
Zn1 -0.00035 -0.00045 -0.00094
Zn2 0.00201 -0.00167 0.00044
Zn3 0.00811 -0.00210 -0.00558
Zn4 -0.00148 -0.00020 0.00224
Zn5 -0.01008 -0.00401 0.00164
Zn6 -0.00371 -0.00380 -0.00183
Zn7 -0.00082 -0.00039 -0.00018
Zn8 0.00188 0.00024 -0.00037
Zn9 -0.00112 0.00153 0.00214
Zn10 0.00063 -0.00199 0.00203
Zn11 0.00158 -0.00011 0.00180
Zn12 0.00275 -0.00069 -0.00091

Ga7 moved by 0.00149 0.00497 0.01407
Co1 0.01262 -0.00207 0.00703
Co2 -0.00351 -0.00036 -0.00217
Co3 -0.00157 0.00402 -0.00145
Co4 0.00263 -0.00364 0.00038
Ga1 0.00078 0.00143 -0.00204
Ga2 -0.00287 -0.00112 0.00422
Ga3 -0.00095 -0.00003 0.00076
Ga4 0.00016 -0.00053 -0.00010
Ga5 -0.00916 0.01609 -0.00333
Ga6 0.01987 0.00994 0.04150
Ga7 -0.01911 -0.01884 -0.07715
Ga8 0.00377 -0.00370 0.00110
Ga9 -0.00321 -0.01410 0.00449
Ga10 -0.00005 -0.00039 0.00085
Ga11 0.00136 0.00051 -0.00124
Ga12 -0.00567 -0.00165 0.00539
Ga13 0.00488 0.00475 0.01176
Ga14 -0.00080 -0.00147 0.00060
Ga15 -0.00199 -0.00095 -0.00352
Ga16 -0.00165 0.00052 -0.00016
Ga17 0.00102 0.00036 -0.00074
Ga18 0.00058 0.00279 -0.00018
Ga19 -0.00022 0.00143 -0.00076
Ga20 0.00072 -0.00063 0.00147
Ga21 -0.00288 0.00076 -0.00175
Ga22 0.00010 0.00081 0.00031
Ga23 -0.00035 -0.00013 -0.00131
Ga24 0.00250 -0.00236 0.00076
Ga25 -0.00023 -0.00055 0.00060
Ga26 -0.00091 0.00041 0.00148
Ga27 0.00078 0.00184 -0.00079
Ga28 0.00119 -0.00226 0.00296
Ga29 0.00075 -0.00230 0.00101
Ga30 0.00143 -0.00027 -0.00020
Ga31 0.00027 -0.00073 -0.00038
Ga32 -0.00073 -0.00056 -0.00006
Zn1 -0.00023 0.00013 -0.00043
Zn2 -0.00029 0.00023 -0.00182
Zn3 -0.01204 0.00507 0.00879
Zn4 -0.00207 -0.00053 0.00052
Zn5 0.00638 0.00141 -0.00178
Zn6 0.00413 0.00208 -0.00267
Zn7 -0.00075 0.00064 0.00022
Zn8 0.00150 0.00054 -0.00035
Zn9 -0.00090 0.00147 0.00323
Zn10 0.00065 0.00089 0.00217
Zn11 0.00264 0.00047 0.00314
Zn12 0.00145 0.00058 -0.00035

Ga7 moved by -0.00149 -0.00497 -0.01407
Co1 -0.01414 0.00650 -0.00841
Co2 -0.00279 0.00012 -0.00031
Co3 -0.00172 -0.00056 -0.00194
Co4 0.00063 -0.00104 0.00422
Ga1 0.00078 0.00099 -0.00262
Ga2 -0.00086 0.00170 -0.00308
Ga3 -0.00095 0.00024 0.00046
Ga4 -0.00013 -0.00094 -0.00013
Ga5 0.00794 -0.01290 0.00288
Ga6 -0.02394 -0.01120 -0.04588
Ga7 0.01951 0.01853 0.07628
Ga8 0.00068 0.00158 -0.00025
Ga9 0.00283 0.01420 -0.00280
Ga10 -0.00029 -0.00113 0.00037
Ga11 0.00093 0.00086 -0.00176
Ga12 0.00509 -0.00008 -0.00547
Ga13 -0.00404 -0.00246 -0.01015
Ga14 -0.00003 -0.00079 -0.00090
Ga15 -0.00094 -0.00012 -0.00055
Ga16 -0.00162 0.00026 -0.00074
Ga17 0.00121 -0.00023 -0.00056
Ga18 -0.00247 0.00107 -0.00119
Ga19 0.00059 0.00214 -0.00056
Ga20 -0.00048 -0.00062 0.00194
Ga21 -0.00133 -0.00053 -0.00061
Ga22 -0.00099 0.00077 0.00050
Ga23 -0.00120 -0.00009 -0.00120
Ga24 0.00287 -0.00228 0.00108
Ga25 -0.00162 0.00064 0.00089
Ga26 0.00092 -0.00038 -0.00169
Ga27 0.00108 0.00149 -0.00056
Ga28 0.00050 0.00009 -0.00084
Ga29 0.00079 -0.00016 0.00017
Ga30 0.00111 -0.00028 -0.00026
Ga31 0.00047 0.00068 -0.00040
Ga32 -0.00032 -0.00023 -0.00042
Zn1 -0.00012 -0.00028 -0.00115
Zn2 0.00341 -0.00220 0.00087
Zn3 0.01486 -0.00822 -0.00601
Zn4 -0.00154 0.00115 0.00067
Zn5 -0.00527 -0.00267 0.00376
Zn6 -0.00343 -0.00251 0.00148
Zn7 -0.00067 -0.00014 0.00000
Zn8 0.00175 0.00001 -0.00010
Zn9 -0.00108 0.00126 0.00236
Zn10 0.00047 -0.00096 0.00215
Zn11 0.00098 -0.00021 0.00140
Zn12 0.00254 -0.00108 -0.00091

Ga8 moved by 0.01500 -0.00001 0.00004
Co1 -0.00072 0.00144 -0.00021
Co2 -0.00319 0.00047 -0.00217
Co3 -0.00069 0.00229 -0.00190
Co4 0.00203 -0.00194 0.00222
Ga1 -0.00139 -0.00245 0.00631
Ga2 0.00266 0.00139 0.00132
Ga3 -0.00171 -0.00077 0.00164
Ga4 0.01984 0.01295 -0.02540
Ga5 0.00332 0.00329 0.01893
Ga6 0.00347 -0.01521 0.00039
Ga7 0.00018 -0.00260 0.00024
Ga8 -0.08579 -0.01912 -0.00992
Ga9 -0.00036 -0.00018 0.00151
Ga10 0.00021 -0.00069 0.00087
Ga11 0.00117 0.00054 -0.00150
Ga12 0.00056 -0.00033 -0.00021
Ga13 0.00015 0.00090 0.00031
Ga14 -0.00073 -0.00082 -0.00061
Ga15 -0.00094 -0.00037 -0.00150
Ga16 -0.00160 0.00010 0.00031
Ga17 0.00038 0.00050 -0.00167
Ga18 -0.00040 0.00296 -0.00047
Ga19 0.00105 0.00255 -0.00093
Ga20 0.00036 -0.00058 0.00203
Ga21 -0.00196 0.00036 -0.00093
Ga22 0.00287 -0.00076 -0.00144
Ga23 -0.00069 -0.00336 -0.00298
Ga24 0.00236 -0.00264 0.00050
Ga25 -0.00031 0.00013 -0.00017
Ga26 0.00034 -0.00080 -0.00017
Ga27 0.00111 0.00160 -0.00016
Ga28 0.00093 -0.00090 0.00081
Ga29 0.00065 -0.00098 0.00031
Ga30 0.00141 -0.00079 -0.00011
Ga31 0.00019 0.00031 0.00006
Ga32 -0.00061 -0.00061 -0.00066
Zn1 0.00066 0.00095 -0.00023
Zn2 0.00282 0.01502 0.01102
Zn3 0.00126 0.00057 0.00097
Zn4 0.03766 -0.00516 0.00264
Zn5 0.00538 0.00062 -0.00655
Zn6 0.00051 0.00024 -0.00067
Zn7 -0.00081 0.00014 -0.00024
Zn8 0.00158 0.00008 -0.00131
Zn9 0.00188 0.01179 0.00563
Zn10 0.00048 0.00058 0.00209
Zn11 0.00219 -0.00026 0.00257
Zn12 0.00224 -0.00047 -0.00059

Ga8 moved by -0.01500 0.00001 -0.00004
Co1 -0.00090 0.00316 -0.00101
Co2 -0.00311 -0.00068 -0.00031
Co3 -0.00259 0.00119 -0.00148
Co4 0.00121 -0.00274 0.00235
Ga1 0.00302 0.00490 -0.01112
Ga2 -0.00645 -0.00086 -0.00020
Ga3 -0.00018 0.00097 -0.00040
Ga4 -0.01924 -0.01381 0.02412
Ga5 -0.00465 0.00003 -0.01880
Ga6 -0.00599 0.01429 -0.00202
Ga7 -0.00091 0.00115 -0.00427
Ga8 0.09232 0.01625 0.01143
Ga9 -0.00001 0.00030 0.00040
Ga10 -0.00054 -0.00084 0.00036
Ga11 0.00113 0.00084 -0.00151
Ga12 -0.00093 -0.00135 0.00014
Ga13 0.00048 0.00126 0.00081
Ga14 -0.00010 -0.00140 0.00028
Ga15 -0.00199 -0.00073 -0.00254
Ga16 -0.00168 0.00065 -0.00121
Ga17 0.00188 -0.00034 0.00036
Ga18 -0.00149 0.00090 -0.00088
Ga19 -0.00068 0.00102 -0.00039
Ga20 -0.00016 -0.00066 0.00139
Ga21 -0.00223 -0.00014 -0.00144
Ga22 -0.00376 0.00241 0.00233
Ga23 -0.00088 0.00318 0.00051
Ga24 0.00302 -0.00199 0.00135
Ga25 -0.00152 -0.00006 0.00164
Ga26 -0.00035 0.00083 -0.00010
Ga27 0.00077 0.00174 -0.00118
Ga28 0.00075 -0.00128 0.00131
Ga29 0.00087 -0.00146 0.00087
Ga30 0.00112 0.00024 -0.00034
Ga31 0.00056 -0.00036 -0.00083
Ga32 -0.00041 -0.00018 0.00018
Zn1 -0.00101 -0.00109 -0.00136
Zn2 0.00051 -0.01720 -0.01211
Zn3 0.00106 -0.00356 0.00199
Zn4 -0.04372 0.00626 -0.00168
Zn5 -0.00442 -0.00195 0.00905
Zn6 0.00023 -0.00064 -0.00053
Zn7 -0.00063 0.00036 0.00044
Zn8 0.00167 0.00047 0.00086
Zn9 -0.00390 -0.00891 0.00001
Zn10 0.00063 -0.00064 0.00224
Zn11 0.00141 0.00048 0.00196
Zn12 0.00174 0.00000 -0.00066

Ga8 moved by 0.00070 0.01498 -0.00012
Co1 -0.00006 0.00388 -0.00115
Co2 -0.00402 0.00051 0.00023
Co3 0.00025 0.00469 0.00229
Co4 0.00253 -0.00242 0.00241
Ga1 -0.00179 0.00246 -0.01327
Ga2 -0.00120 0.00076 0.00174
Ga3 -0.00187 0.00055 0.00073
Ga4 0.01549 0.00390 -0.01464
Ga5 0.00304 0.00105 0.00906
Ga6 -0.01657 0.02552 -0.00234
Ga7 -0.00111 -0.00055 -0.00473
Ga8 -0.02007 -0.08163 -0.01475
Ga9 -0.00015 0.00052 0.00100
Ga10 -0.00003 -0.00099 0.00058
Ga11 0.00103 0.00053 -0.00138
Ga12 -0.00082 -0.00112 -0.00077
Ga13 0.00005 0.00116 0.00068
Ga14 -0.00052 -0.00065 0.00030
Ga15 -0.00178 -0.00109 -0.00238
Ga16 -0.00125 0.00087 -0.00004
Ga17 0.00111 0.00175 -0.00051
Ga18 -0.00139 0.00113 -0.00164
Ga19 0.00053 0.00245 -0.00099
Ga20 0.00043 -0.00082 0.00120
Ga21 -0.00225 -0.00006 -0.00116
Ga22 -0.00201 0.00135 0.00092
Ga23 0.00115 0.00165 0.00100
Ga24 0.00286 -0.00169 0.00184
Ga25 0.00013 0.00041 0.00066
Ga26 0.00035 0.00060 -0.00005
Ga27 0.00108 0.00194 -0.00050
Ga28 0.00059 -0.00109 0.00089
Ga29 0.00047 -0.00081 0.00080
Ga30 0.00144 -0.00054 -0.00060
Ga31 0.00079 -0.00043 -0.00014
Ga32 -0.00047 -0.00040 0.00018
Zn1 -0.00001 -0.00004 0.00008
Zn2 0.01798 0.02599 0.02498
Zn3 0.00208 -0.00022 0.00070
Zn4 -0.00724 -0.00363 0.00118
Zn5 0.00229 -0.00156 -0.00044
Zn6 0.00011 0.00005 -0.00059
Zn7 -0.00091 0.00030 -0.00010
Zn8 0.00184 0.00022 -0.00172
Zn9 0.00363 0.01544 0.00702
Zn10 0.00053 -0.00091 0.00218
Zn11 0.00178 -0.00057 0.00215
Zn12 0.00193 0.00155 -0.00088

Ga8 moved by -0.00070 -0.01498 0.00012
Co1 -0.00154 0.00068 -0.00003
Co2 -0.00226 -0.00075 -0.00269
Co3 -0.00350 -0.00125 -0.00568
Co4 0.00071 -0.00226 0.00214
Ga1 0.00331 -0.00012 0.00845
Ga2 -0.00259 -0.00015 -0.00057
Ga3 -0.00004 -0.00033 0.00050
Ga4 -0.01520 -0.00552 0.01414
Ga5 -0.00434 0.00205 -0.00937
Ga6 0.01498 -0.02755 0.00063
Ga7 0.00041 -0.00087 0.00070
Ga8 0.02351 0.08150 0.01716
Ga9 -0.00021 -0.00038 0.00089
Ga10 -0.00031 -0.00054 0.00065
Ga11 0.00126 0.00087 -0.00163
Ga12 0.00041 -0.00057 0.00073
Ga13 0.00058 0.00100 0.00044
Ga14 -0.00029 -0.00157 -0.00063
Ga15 -0.00114 -0.00002 -0.00166
Ga16 -0.00203 -0.00010 -0.00087
Ga17 0.00116 -0.00156 -0.00081
Ga18 -0.00052 0.00272 0.00028
Ga19 -0.00020 0.00120 -0.00034
Ga20 -0.00022 -0.00042 0.00221
Ga21 -0.00195 0.00029 -0.00119
Ga22 0.00115 0.00018 -0.00013
Ga23 -0.00265 -0.00190 -0.00347
Ga24 0.00250 -0.00291 0.00001
Ga25 -0.00198 -0.00034 0.00082
Ga26 -0.00036 -0.00056 -0.00022
Ga27 0.00080 0.00140 -0.00084
Ga28 0.00108 -0.00108 0.00123
Ga29 0.00106 -0.00163 0.00038
Ga30 0.00109 -0.00001 0.00014
Ga31 -0.00005 0.00038 -0.00063
Ga32 -0.00055 -0.00039 -0.00065
Zn1 -0.00035 -0.00011 -0.00165
Zn2 -0.01558 -0.02906 -0.02716
Zn3 0.00023 -0.00272 0.00227
Zn4 0.00382 0.00415 0.00003
Zn5 -0.00107 0.00039 0.00246
Zn6 0.00063 -0.00048 -0.00060
Zn7 -0.00052 0.00020 0.00032
Zn8 0.00142 0.00031 0.00125
Zn9 -0.00520 -0.01180 -0.00118
Zn10 0.00059 0.00083 0.00214
Zn11 0.00182 0.00080 0.00237
Zn12 0.00208 -0.00203 -0.00037

Ga8 moved by 0.00149 0.00497 0.01407
Co1 -0.00140 0.00252 0.00004
Co2 -0.00445 0.00128 -0.00426
Co3 0.00020 0.00532 0.00269
Co4 0.00163 -0.00148 0.00199
Ga1 0.00643 -0.00454 0.00879
Ga2 -0.00065 0.00214 0.00102
Ga3 0.00081 0.00136 0.00007
Ga4 -0.01678 -0.00973 0.00816
Ga5 0.01902 0.00814 0.04143
Ga6 -0.00742 0.00860 -0.00351
Ga7 0.00099 -0.00284 -0.00153
Ga8 -0.02259 -0.04447 -0.09805
Ga9 0.00053 -0.00059 0.00129
Ga10 0.00009 -0.00030 0.00087
Ga11 0.00074 0.00017 -0.00074
Ga12 0.00021 -0.00126 0.00134
Ga13 0.00056 0.00046 0.00006
Ga14 -0.00047 -0.00090 0.00063
Ga15 -0.00136 -0.00037 -0.00221
Ga16 -0.00214 0.00065 -0.00055
Ga17 0.00148 0.00074 -0.00126
Ga18 -0.00141 0.00198 -0.00077
Ga19 0.00056 0.00186 -0.00067
Ga20 0.00057 -0.00075 0.00128
Ga21 -0.00201 0.00047 -0.00081
Ga22 -0.00168 0.00235 0.00249
Ga23 0.00067 -0.00226 -0.00195
Ga24 0.00302 -0.00234 0.00130
Ga25 -0.00099 0.00156 0.00268
Ga26 -0.00028 -0.00049 0.00029
Ga27 0.00139 0.00199 -0.00068
Ga28 0.00063 -0.00133 0.00125
Ga29 0.00064 -0.00136 0.00075
Ga30 0.00136 -0.00038 0.00001
Ga31 0.00015 -0.00043 -0.00046
Ga32 -0.00073 -0.00045 -0.00037
Zn1 0.00041 0.00048 0.00115
Zn2 0.01796 0.03150 0.02249
Zn3 0.00082 -0.00083 0.00159
Zn4 0.00384 -0.00205 -0.00310
Zn5 -0.00700 -0.00322 0.00742
Zn6 0.00005 -0.00052 -0.00035
Zn7 -0.00114 0.00072 -0.00076
Zn8 0.00078 0.00053 0.00316
Zn9 0.00241 0.01010 0.00337
Zn10 0.00038 -0.00105 0.00244
Zn11 0.00193 -0.00072 0.00256
Zn12 0.00224 -0.00028 -0.00057

Ga8 moved by -0.00149 -0.00497 -0.01407
Co1 -0.00020 0.00208 -0.00124
Co2 -0.00184 -0.00151 0.00174
Co3 -0.00348 -0.00187 -0.00606
Co4 0.00162 -0.00319 0.00256
Ga1 -0.00512 0.00729 -0.01382
Ga2 -0.00313 -0.00157 0.00017
Ga3 -0.00267 -0.00114 0.00117
Ga4 0.01705 0.00843 -0.00828
Ga5 -0.01885 -0.00462 -0.03911
Ga6 0.00497 -0.00920 0.00192
Ga7 -0.00170 0.00136 -0.00254
Ga8 0.02645 0.04324 0.09733
Ga9 -0.00089 0.00072 0.00061
Ga10 -0.00041 -0.00123 0.00036
Ga11 0.00155 0.00123 -0.00226
Ga12 -0.00062 -0.00049 -0.00137
Ga13 0.00008 0.00169 0.00105
Ga14 -0.00032 -0.00135 -0.00095
Ga15 -0.00155 -0.00072 -0.00184
Ga16 -0.00114 0.00012 -0.00035
Ga17 0.00076 -0.00060 -0.00005
Ga18 -0.00050 0.00187 -0.00059
Ga19 -0.00020 0.00171 -0.00064
Ga20 -0.00035 -0.00053 0.00211
Ga21 -0.00219 -0.00025 -0.00155
Ga22 0.00081 -0.00077 -0.00167
Ga23 -0.00220 0.00198 -0.00056
Ga24 0.00234 -0.00228 0.00053
Ga25 -0.00088 -0.00143 -0.00116
Ga26 0.00028 0.00053 -0.00052
Ga27 0.00047 0.00133 -0.00065
Ga28 0.00105 -0.00084 0.00087
Ga29 0.00087 -0.00107 0.00043
Ga30 0.00115 -0.00015 -0.00046
Ga31 0.00058 0.00037 -0.00031
Ga32 -0.00031 -0.00034 -0.00010
Zn1 -0.00077 -0.00063 -0.00275
Zn2 -0.01561 -0.03517 -0.02431
Zn3 0.00151 -0.00211 0.00136
Zn4 -0.00721 0.00269 0.00438
Zn5 0.00788 0.00186 -0.00518
Zn6 0.00069 0.00012 -0.00084
Zn7 -0.00029 -0.00024 0.00094
Zn8 0.00245 0.00000 -0.00364
Zn9 -0.00427 -0.00707 0.00212
Zn10 0.00073 0.00098 0.00188
Zn11 0.00167 0.00096 0.00198
Zn12 0.00175 -0.00020 -0.00069

Ga9 moved by 0.01500 -0.00001 0.00004
Co1 0.02863 0.01466 -0.00431
Co2 -0.00076 0.00218 -0.00509
Co3 -0.00060 0.00421 -0.00103
Co4 0.00217 -0.00261 0.00134
Ga1 0.00089 0.00149 -0.00207
Ga2 -0.00197 0.00025 -0.00016
Ga3 -0.00111 -0.00001 0.00177
Ga4 0.00003 -0.00092 0.00051
Ga5 -0.00031 0.00159 -0.00013
Ga6 0.00010 -0.00024 -0.00084
Ga7 -0.00739 0.00183 -0.00535
Ga8 0.00201 -0.00100 0.00116
Ga9 -0.09301 -0.01357 0.03841
Ga10 -0.00054 -0.00101 0.00078
Ga11 0.00624 0.00539 -0.02880
Ga12 0.00463 -0.00183 -0.00018
Ga13 0.00094 0.00629 0.00320
Ga14 -0.00045 -0.00097 0.00016
Ga15 -0.00111 -0.00035 -0.00205
Ga16 -0.00165 0.00030 -0.00023
Ga17 0.00115 0.00027 -0.00030
Ga18 -0.00035 0.00272 0.00005
Ga19 0.00046 0.00173 -0.00030
Ga20 0.00026 -0.00119 0.00143
Ga21 0.01806 -0.01905 -0.02510
Ga22 -0.00036 0.00080 0.00011
Ga23 -0.00081 -0.00039 -0.00122
Ga24 0.00263 -0.00159 0.00131
Ga25 -0.00119 -0.00028 0.00121
Ga26 0.00020 -0.00077 -0.00052
Ga27 0.00121 0.00171 -0.00081
Ga28 0.01100 -0.00217 0.00672
Ga29 0.00138 -0.00152 0.00162
Ga30 0.00149 -0.00006 -0.00085
Ga31 0.00040 0.00110 -0.00051
Ga32 -0.00053 -0.00053 -0.00042
Zn1 -0.00032 -0.00039 -0.00086
Zn2 0.00149 -0.00097 -0.00019
Zn3 0.00088 -0.00105 -0.00076
Zn4 -0.00148 0.00029 0.00090
Zn5 0.00077 0.00074 0.00007
Zn6 0.01911 -0.00033 0.01161
Zn7 -0.00080 0.00005 0.00030
Zn8 0.00261 -0.00013 0.00039
Zn9 -0.00118 0.00090 0.00266
Zn10 0.00244 0.00396 0.00529
Zn11 0.00206 0.00040 0.00198
Zn12 0.00267 0.00008 -0.00089

Ga9 moved by -0.01500 0.00001 -0.00004
Co1 -0.02850 -0.00889 0.00253
Co2 -0.00554 -0.00242 0.00266
Co3 -0.00267 -0.00074 -0.00234
Co4 0.00108 -0.00211 0.00321
Ga1 0.00067 0.00091 -0.00258
Ga2 -0.00177 0.00033 0.00132
Ga3 -0.00079 0.00022 -0.00056
Ga4 0.00001 -0.00056 -0.00073
Ga5 -0.00089 0.00168 -0.00006
Ga6 -0.00253 -0.00042 -0.00080
Ga7 0.00663 -0.00346 0.00144
Ga8 0.00237 -0.00108 -0.00036
Ga9 0.09045 0.01318 -0.03428
Ga10 0.00019 -0.00052 0.00045
Ga11 -0.00355 -0.00396 0.02569
Ga12 -0.00499 0.00026 0.00014
Ga13 -0.00031 -0.00405 -0.00207
Ga14 -0.00036 -0.00127 -0.00047
Ga15 -0.00180 -0.00072 -0.00199
Ga16 -0.00163 0.00047 -0.00068
Ga17 0.00109 -0.00012 -0.00099
Ga18 -0.00154 0.00115 -0.00142
Ga19 -0.00009 0.00186 -0.00100
Ga20 -0.00004 -0.00006 0.00198
Ga21 -0.02159 0.01858 0.02178
Ga22 -0.00052 0.00075 0.00070
Ga23 -0.00075 0.00016 -0.00127
Ga24 0.00275 -0.00303 0.00049
Ga25 -0.00067 0.00037 0.00027
Ga26 -0.00021 0.00081 0.00027
Ga27 0.00066 0.00163 -0.00052
Ga28 -0.00903 -0.00009 -0.00434
Ga29 0.00017 -0.00090 -0.00044
Ga30 0.00105 -0.00050 0.00039
Ga31 0.00033 -0.00112 -0.00025
Ga32 -0.00050 -0.00025 -0.00006
Zn1 -0.00004 0.00023 -0.00072
Zn2 0.00165 -0.00099 -0.00073
Zn3 0.00144 -0.00190 0.00370
Zn4 -0.00213 0.00033 0.00027
Zn5 0.00042 -0.00193 0.00198
Zn6 -0.01933 0.00007 -0.01374
Zn7 -0.00063 0.00044 -0.00008
Zn8 0.00065 0.00066 -0.00085
Zn9 -0.00081 0.00185 0.00292
Zn10 -0.00127 -0.00411 -0.00105
Zn11 0.00155 -0.00015 0.00256
Zn12 0.00131 -0.00057 -0.00035

Ga9 moved by 0.00070 0.01498 -0.00012
Co1 0.01325 0.01079 -0.00199
Co2 -0.00172 0.00111 -0.00282
Co3 -0.00074 0.00441 -0.00136
Co4 0.00195 -0.00294 0.00124
Ga1 0.00096 0.00108 -0.00204
Ga2 -0.00199 0.00023 0.00016
Ga3 -0.00082 0.00056 0.00019
Ga4 -0.00008 -0.00060 -0.00023
Ga5 -0.00012 0.00095 0.00048
Ga6 -0.00055 -0.00041 -0.00132
Ga7 -0.00123 0.03065 -0.02868
Ga8 0.00194 -0.00059 -0.00039
Ga9 -0.01873 -0.06916 0.03195
Ga10 -0.00100 0.00020 -0.00058
Ga11 0.00645 0.00182 -0.02193
Ga12 0.00006 0.00199 0.00148
Ga13 0.00347 0.00658 0.00504
Ga14 -0.00017 -0.00059 -0.00076
Ga15 -0.00098 -0.00049 -0.00190
Ga16 -0.00204 0.00029 0.00092
Ga17 0.00123 0.00038 -0.00009
Ga18 -0.00104 0.00236 0.00033
Ga19 -0.00004 0.00204 -0.00015
Ga20 -0.00015 -0.00031 0.00194
Ga21 -0.01519 0.00214 0.00847
Ga22 0.00032 0.00034 0.00016
Ga23 -0.00086 0.00019 -0.00108
Ga24 0.00301 -0.00258 0.00043
Ga25 -0.00120 0.00039 0.00088
Ga26 -0.00016 0.00019 0.00065
Ga27 0.00086 0.00246 -0.00078
Ga28 0.00154 -0.00373 0.00096
Ga29 -0.00003 0.00256 -0.00133
Ga30 0.00240 0.00034 -0.00065
Ga31 0.00025 0.00102 0.00062
Ga32 -0.00041 -0.00102 0.00021
Zn1 -0.00027 0.00012 -0.00099
Zn2 0.00175 -0.00089 -0.00039
Zn3 0.00105 -0.00091 0.00034
Zn4 -0.00154 0.00071 0.00034
Zn5 0.00062 -0.00003 0.00093
Zn6 -0.00186 -0.00185 -0.00362
Zn7 -0.00074 0.00030 0.00013
Zn8 0.00178 -0.00010 -0.00036
Zn9 -0.00103 0.00103 0.00253
Zn10 0.00767 0.00888 0.01126
Zn11 0.00167 -0.00007 0.00215
Zn12 0.00247 0.00016 -0.00034

Ga9 moved by -0.00070 -0.01498 0.00012
Co1 -0.01409 -0.00599 0.00059
Co2 -0.00459 -0.00134 0.00037
Co3 -0.00258 -0.00100 -0.00205
Co4 0.00130 -0.00171 0.00331
Ga1 0.00060 0.00131 -0.00262
Ga2 -0.00175 0.00035 0.00100
Ga3 -0.00108 -0.00035 0.00101
Ga4 0.00012 -0.00089 0.00001
Ga5 -0.00107 0.00236 -0.00069
Ga6 -0.00188 -0.00025 -0.00034
Ga7 0.00059 -0.03076 0.02334
Ga8 0.00245 -0.00150 0.00121
Ga9 0.01744 0.06795 -0.02779
Ga10 0.00067 -0.00176 0.00183
Ga11 -0.00405 -0.00011 0.01860
Ga12 -0.00051 -0.00359 -0.00153
Ga13 -0.00277 -0.00429 -0.00376
Ga14 -0.00064 -0.00165 0.00045
Ga15 -0.00193 -0.00057 -0.00215
Ga16 -0.00124 0.00049 -0.00182
Ga17 0.00101 -0.00023 -0.00121
Ga18 -0.00086 0.00152 -0.00169
Ga19 0.00042 0.00155 -0.00115
Ga20 0.00039 -0.00093 0.00148
Ga21 0.01115 -0.00179 -0.01093
Ga22 -0.00122 0.00124 0.00067
Ga23 -0.00069 -0.00042 -0.00142
Ga24 0.00238 -0.00205 0.00140
Ga25 -0.00063 -0.00031 0.00060
Ga26 0.00019 -0.00017 -0.00090
Ga27 0.00101 0.00088 -0.00056
Ga28 0.00009 0.00155 0.00111
Ga29 0.00167 -0.00528 0.00253
Ga30 0.00011 -0.00090 0.00020
Ga31 0.00048 -0.00105 -0.00139
Ga32 -0.00063 0.00023 -0.00069
Zn1 -0.00009 -0.00028 -0.00057
Zn2 0.00138 -0.00107 -0.00053
Zn3 0.00125 -0.00205 0.00262
Zn4 -0.00206 -0.00009 0.00082
Zn5 0.00056 -0.00116 0.00112
Zn6 0.00272 0.00135 0.00249
Zn7 -0.00069 0.00020 0.00007
Zn8 0.00148 0.00061 -0.00008
Zn9 -0.00095 0.00171 0.00307
Zn10 -0.00688 -0.00944 -0.00753
Zn11 0.00194 0.00032 0.00239
Zn12 0.00151 -0.00065 -0.00090

Ga9 moved by 0.00149 0.00497 0.01407
Co1 -0.00392 0.00272 0.00554
Co2 -0.00049 0.00142 -0.00249
Co3 -0.00146 0.00099 -0.00121
Co4 0.00219 -0.00248 0.00317
Ga1 0.00089 0.00094 -0.00138
Ga2 -0.00209 0.00035 0.00126
Ga3 -0.00121 0.00031 0.00180
Ga4 0.00024 -0.00058 -0.00039
Ga5 -0.00100 0.00214 0.00020
Ga6 -0.00079 -0.00064 0.00092
Ga7 -0.00154 -0.01366 0.00108
Ga8 0.00262 -0.00086 0.00048
Ga9 0.02163 0.00270 -0.12956
Ga10 -0.00016 -0.00145 -0.00015
Ga11 -0.02292 -0.01598 0.07516
Ga12 0.00108 -0.00129 0.00005
Ga13 0.00202 0.00570 0.00145
Ga14 0.00000 -0.00079 -0.00023
Ga15 -0.00124 -0.00059 -0.00144
Ga16 -0.00155 0.00034 0.00150
Ga17 0.00077 0.00006 -0.00025
Ga18 -0.00068 0.00239 0.00180
Ga19 0.00070 0.00179 -0.00030
Ga20 -0.00043 -0.00059 0.00204
Ga21 -0.02463 0.01182 0.01210
Ga22 -0.00082 0.00057 0.00070
Ga23 -0.00091 -0.00010 -0.00117
Ga24 0.00395 -0.00339 0.00110
Ga25 -0.00064 0.00017 0.00095
Ga26 -0.00053 0.00138 -0.00012
Ga27 0.00114 0.00200 -0.00088
Ga28 0.00387 -0.00346 0.00063
Ga29 0.00051 0.00146 -0.00081
Ga30 0.00055 -0.00136 -0.00093
Ga31 0.00097 0.00008 -0.00068
Ga32 -0.00005 -0.00018 -0.00039
Zn1 -0.00022 -0.00030 -0.00088
Zn2 0.00157 -0.00117 0.00008
Zn3 -0.00076 -0.00171 0.00297
Zn4 -0.00215 0.00020 0.00038
Zn5 0.00081 -0.00068 0.00145
Zn6 0.01414 -0.00259 0.00830
Zn7 -0.00083 0.00022 -0.00030
Zn8 0.00200 0.00123 -0.00084
Zn9 -0.00072 0.00104 0.00277
Zn10 0.00679 0.01182 0.01260
Zn11 0.00206 -0.00003 0.00267
Zn12 0.00122 0.00002 0.00121

Ga9 moved by -0.00149 -0.00497 -0.01407
Co1 0.00207 0.00170 -0.00667
Co2 -0.00578 -0.00165 0.00006
Co3 -0.00183 0.00250 -0.00219
Co4 0.00106 -0.00217 0.00138
Ga1 0.00067 0.00145 -0.00328
Ga2 -0.00166 0.00022 -0.00009
Ga3 -0.00067 -0.00012 -0.00057
Ga4 -0.00020 -0.00090 0.00018
Ga5 -0.00023 0.00113 -0.00038
Ga6 -0.00167 -0.00001 -0.00262
Ga7 0.00084 0.01224 -0.00497
Ga8 0.00178 -0.00123 0.00033
Ga9 -0.02020 -0.00027 0.12897
Ga10 -0.00018 -0.00007 0.00138
Ga11 0.02388 0.01621 -0.07497
Ga12 -0.00148 -0.00042 -0.00011
Ga13 -0.00138 -0.00345 -0.00029
Ga14 -0.00081 -0.00145 -0.00008
Ga15 -0.00167 -0.00046 -0.00260
Ga16 -0.00173 0.00046 -0.00236
Ga17 0.00147 0.00008 -0.00102
Ga18 -0.00125 0.00147 -0.00321
Ga19 -0.00035 0.00180 -0.00101
Ga20 0.00066 -0.00064 0.00138
Ga21 0.02121 -0.01193 -0.01471
Ga22 -0.00007 0.00098 0.00010
Ga23 -0.00064 -0.00012 -0.00132
Ga24 0.00140 -0.00123 0.00072
Ga25 -0.00121 -0.00010 0.00053
Ga26 0.00055 -0.00136 -0.00015
Ga27 0.00072 0.00135 -0.00046
Ga28 -0.00214 0.00123 0.00149
Ga29 0.00103 -0.00391 0.00202
Ga30 0.00200 0.00084 0.00046
Ga31 -0.00023 -0.00013 -0.00007
Ga32 -0.00099 -0.00061 -0.00009
Zn1 -0.00014 0.00014 -0.00069
Zn2 0.00157 -0.00079 -0.00101
Zn3 0.00309 -0.00123 -0.00003
Zn4 -0.00146 0.00042 0.00080
Zn5 0.00036 -0.00051 0.00060
Zn6 -0.01403 0.00235 -0.00974
Zn7 -0.00060 0.00027 0.00051
Zn8 0.00126 -0.00070 0.00040
Zn9 -0.00127 0.00171 0.00282
Zn10 -0.00606 -0.01281 -0.00884
Zn11 0.00154 0.00027 0.00188
Zn12 0.00279 -0.00053 -0.00252

Ga10 moved by 0.01500 -0.00001 0.00004
Co1 -0.00017 0.00195 0.00069
Co2 0.03352 0.02088 0.00994
Co3 0.00161 0.00385 0.00193
Co4 0.00304 -0.00080 0.00150
Ga1 0.00168 0.00202 0.00169
Ga2 -0.00098 -0.00018 0.00069
Ga3 -0.00798 0.00021 0.00110
Ga4 0.00031 -0.00035 -0.00088
Ga5 -0.00043 0.00136 -0.00007
Ga6 -0.00145 -0.00033 -0.00102
Ga7 -0.00052 -0.00088 -0.00183
Ga8 0.00257 -0.00091 0.00059
Ga9 -0.00055 -0.00075 0.00128
Ga10 -0.10322 -0.02933 -0.05522
Ga11 0.00526 0.00074 -0.00064
Ga12 0.00047 -0.00086 0.00009
Ga13 -0.00022 0.00053 0.00048
Ga14 0.00015 0.00977 -0.00632
Ga15 -0.00129 0.00006 -0.00189
Ga16 -0.00140 0.00117 -0.00033
Ga17 0.00162 -0.00042 -0.00130
Ga18 -0.00070 0.00196 -0.00099
Ga19 -0.00033 0.00167 -0.00031
Ga20 -0.00042 -0.00226 0.00198
Ga21 -0.00202 0.00003 -0.00131
Ga22 0.00040 -0.00001 -0.00066
Ga23 -0.00048 -0.00048 -0.00147
Ga24 0.00343 -0.00208 -0.00027
Ga25 -0.00068 -0.00022 0.00014
Ga26 -0.00017 -0.00042 -0.00090
Ga27 0.00130 0.00062 -0.00054
Ga28 0.00062 0.00586 -0.00183
Ga29 0.01317 0.00372 0.04134
Ga30 0.01940 -0.00248 -0.00639
Ga31 0.00095 0.00263 0.00031
Ga32 0.00006 -0.00009 -0.00007
Zn1 0.01438 -0.01433 0.02063
Zn2 0.00082 -0.00056 -0.00127
Zn3 0.00132 -0.00143 0.00093
Zn4 -0.00169 0.00072 0.00071
Zn5 0.00038 -0.00110 0.00091
Zn6 0.00060 -0.00042 -0.00054
Zn7 -0.00058 0.00097 0.00096
Zn8 0.01571 -0.00280 -0.00705
Zn9 -0.00124 0.00158 0.00254
Zn10 0.00034 0.00123 0.00140
Zn11 0.00169 0.00011 0.00251
Zn12 0.00174 -0.00019 -0.00125

Ga10 moved by -0.01500 0.00001 -0.00004
Co1 -0.00142 0.00263 -0.00189
Co2 -0.03781 -0.01937 -0.01140
Co3 -0.00492 -0.00041 -0.00536
Co4 0.00019 -0.00392 0.00305
Ga1 -0.00011 0.00036 -0.00632
Ga2 -0.00276 0.00077 0.00045
Ga3 0.00614 -0.00018 -0.00003
Ga4 -0.00026 -0.00113 0.00064
Ga5 -0.00077 0.00192 -0.00011
Ga6 -0.00098 -0.00033 -0.00066
Ga7 -0.00020 -0.00056 -0.00223
Ga8 0.00182 -0.00117 0.00023
Ga9 0.00018 0.00089 0.00061
Ga10 0.10025 0.02680 0.05507
Ga11 -0.00296 0.00070 -0.00238
Ga12 -0.00087 -0.00083 -0.00014
Ga13 0.00084 0.00161 0.00063
Ga14 -0.00095 -0.01218 0.00615
Ga15 -0.00163 -0.00114 -0.00213
Ga16 -0.00188 -0.00041 -0.00056
Ga17 0.00063 0.00057 0.00001
Ga18 -0.00120 0.00191 -0.00037
Ga19 0.00070 0.00191 -0.00099
Ga20 0.00064 0.00099 0.00145
Ga21 -0.00219 0.00017 -0.00104
Ga22 -0.00129 0.00158 0.00146
Ga23 -0.00107 0.00025 -0.00102
Ga24 0.00194 -0.00255 0.00211
Ga25 -0.00117 0.00029 0.00134
Ga26 0.00015 0.00047 0.00063
Ga27 0.00058 0.00275 -0.00080
Ga28 0.00101 -0.00797 0.00394
Ga29 -0.01131 -0.00620 -0.04074
Ga30 -0.01628 0.00185 0.00562
Ga31 -0.00019 -0.00264 -0.00108
Ga32 -0.00107 -0.00069 -0.00040
Zn1 -0.01437 0.01370 -0.02144
Zn2 0.00233 -0.00139 0.00033
Zn3 0.00099 -0.00152 0.00203
Zn4 -0.00190 -0.00010 0.00046
Zn5 0.00079 -0.00011 0.00113
Zn6 0.00014 0.00002 -0.00065
Zn7 -0.00084 -0.00048 -0.00074
Zn8 -0.01312 0.00344 0.00714
Zn9 -0.00074 0.00117 0.00305
Zn10 0.00078 -0.00130 0.00291
Zn11 0.00191 0.00013 0.00203
Zn12 0.00225 -0.00030 -0.00001

Ga10 moved by 0.00070 0.01498 -0.00012
Co1 -0.00038 0.00081 0.00052
Co2 0.02174 0.01728 0.00530
Co3 0.00063 0.00414 0.00052
Co4 0.00143 -0.00298 0.00193
Ga1 0.00209 0.00111 -0.00055
Ga2 -0.00147 0.00008 0.00037
Ga3 -0.00549 0.02342 0.02427
Ga4 -0.00046 -0.00083 0.00021
Ga5 -0.00107 0.00155 0.00004
Ga6 -0.00136 0.00004 -0.00104
Ga7 -0.00026 -0.00024 -0.00181
Ga8 0.00228 -0.00125 0.00098
Ga9 -0.00044 0.00102 -0.00009
Ga10 -0.03313 -0.06881 -0.02174
Ga11 0.00127 0.00330 -0.00298
Ga12 0.00005 -0.00006 0.00044
Ga13 0.00070 0.00169 0.00095
Ga14 0.00826 0.01103 -0.01084
Ga15 -0.00139 -0.00061 -0.00180
Ga16 -0.00137 -0.00040 -0.00086
Ga17 0.00086 0.00032 -0.00052
Ga18 -0.00054 0.00223 -0.00035
Ga19 0.00092 0.00182 -0.00137
Ga20 0.00033 -0.00104 0.00198
Ga21 -0.00177 0.00070 -0.00277
Ga22 0.00035 0.00047 0.00081
Ga23 -0.00057 -0.00044 -0.00126
Ga24 0.00208 -0.00247 0.00162
Ga25 -0.00185 0.00010 0.00244
Ga26 -0.00085 0.00157 -0.00048
Ga27 0.00015 0.00743 0.00055
Ga28 0.00466 0.00890 -0.00550
Ga29 0.00605 -0.00474 0.01361
Ga30 0.00179 -0.00458 0.00013
Ga31 0.00062 0.00185 0.00045
Ga32 0.00006 -0.00049 -0.00127
Zn1 -0.01108 0.00109 -0.01082
Zn2 0.00180 -0.00079 -0.00042
Zn3 0.00092 -0.00169 0.00139
Zn4 -0.00164 0.00020 0.00026
Zn5 0.00069 0.00001 0.00141
Zn6 -0.00013 -0.00027 -0.00078
Zn7 0.00046 0.00113 0.00091
Zn8 0.00200 -0.00388 0.00087
Zn9 -0.00102 0.00121 0.00273
Zn10 0.00071 0.00039 0.00113
Zn11 0.00169 0.00021 0.00241
Zn12 0.00164 0.00044 -0.00095

Ga10 moved by -0.00070 -0.01498 0.00012
Co1 -0.00119 0.00380 -0.00173
Co2 -0.02681 -0.01707 -0.00732
Co3 -0.00393 -0.00068 -0.00390
Co4 0.00176 -0.00179 0.00266
Ga1 -0.00054 0.00128 -0.00407
Ga2 -0.00226 0.00050 0.00080
Ga3 0.00345 -0.02236 -0.02201
Ga4 0.00051 -0.00066 -0.00045
Ga5 -0.00013 0.00173 -0.00024
Ga6 -0.00108 -0.00069 -0.00063
Ga7 -0.00044 -0.00120 -0.00225
Ga8 0.00211 -0.00083 -0.00017
Ga9 0.00008 -0.00089 0.00198
Ga10 0.03158 0.06629 0.02052
Ga11 0.00102 -0.00182 -0.00004
Ga12 -0.00046 -0.00164 -0.00048
Ga13 -0.00007 0.00048 0.00018
Ga14 -0.00957 -0.01381 0.01111
Ga15 -0.00153 -0.00044 -0.00227
Ga16 -0.00192 0.00120 -0.00004
Ga17 0.00138 -0.00019 -0.00079
Ga18 -0.00137 0.00164 -0.00102
Ga19 -0.00055 0.00177 0.00008
Ga20 -0.00008 -0.00021 0.00144
Ga21 -0.00243 -0.00049 0.00041
Ga22 -0.00124 0.00107 -0.00002
Ga23 -0.00098 0.00021 -0.00123
Ga24 0.00329 -0.00216 0.00023
Ga25 0.00001 -0.00001 -0.00100
Ga26 0.00087 -0.00155 0.00021
Ga27 0.00180 -0.00453 -0.00185
Ga28 -0.00285 -0.01075 0.00736
Ga29 -0.00425 0.00254 -0.01193
Ga30 0.00065 0.00402 -0.00054
Ga31 0.00017 -0.00188 -0.00120
Ga32 -0.00111 -0.00025 0.00078
Zn1 0.01087 -0.00115 0.00939
Zn2 0.00134 -0.00118 -0.00051
Zn3 0.00139 -0.00126 0.00157
Zn4 -0.00196 0.00042 0.00091
Zn5 0.00048 -0.00122 0.00064
Zn6 0.00086 -0.00013 -0.00041
Zn7 -0.00190 -0.00065 -0.00070
Zn8 0.00134 0.00435 -0.00136
Zn9 -0.00096 0.00153 0.00286
Zn10 0.00041 -0.00045 0.00319
Zn11 0.00192 0.00003 0.00213
Zn12 0.00235 -0.00093 -0.00031

Ga10 moved by 0.00149 0.00497 0.01407
Co1 -0.00126 0.00106 0.00059
Co2 0.02552 0.01532 0.01185
Co3 -0.00183 0.00263 0.00009
Co4 0.00241 0.00079 0.00188
Ga1 0.00446 0.00224 0.00135
Ga2 -0.00160 -0.00022 0.00252
Ga3 -0.00610 0.02942 0.02151
Ga4 -0.00097 0.00002 0.00220
Ga5 -0.00104 0.00181 0.00002
Ga6 -0.00175 -0.00041 -0.00045
Ga7 -0.00025 -0.00071 -0.00166
Ga8 0.00249 -0.00114 0.00086
Ga9 -0.00014 -0.00084 0.00025
Ga10 -0.07021 -0.04470 -0.14215
Ga11 0.00129 0.00295 -0.00250
Ga12 0.00019 -0.00037 0.00031
Ga13 0.00030 0.00079 0.00002
Ga14 -0.00229 -0.00786 0.00298
Ga15 -0.00132 -0.00028 -0.00161
Ga16 -0.00174 -0.00054 -0.00035
Ga17 0.00083 -0.00111 -0.00081
Ga18 -0.00082 0.00235 -0.00011
Ga19 0.00066 0.00157 -0.00083
Ga20 -0.00025 -0.00079 0.00179
Ga21 -0.00175 0.00004 -0.00025
Ga22 -0.00003 -0.00029 0.00005
Ga23 -0.00006 -0.00011 -0.00093
Ga24 0.00176 -0.00241 0.00282
Ga25 -0.00194 0.00142 0.00104
Ga26 -0.00097 0.00016 -0.00071
Ga27 0.00148 0.00191 -0.00090
Ga28 0.00110 -0.00126 -0.00190
Ga29 0.04065 0.00825 0.08347
Ga30 -0.00082 -0.00017 -0.00221
Ga31 0.00066 0.00183 0.00093
Ga32 0.00037 -0.00050 -0.00050
Zn1 0.01487 -0.01275 0.01092
Zn2 0.00087 -0.00049 -0.00073
Zn3 0.00130 -0.00110 0.00108
Zn4 -0.00162 0.00021 0.00019
Zn5 0.00053 -0.00071 0.00103
Zn6 0.00013 -0.00017 -0.00069
Zn7 0.00004 0.00077 -0.00027
Zn8 -0.00485 0.00136 0.00416
Zn9 -0.00118 0.00128 0.00255
Zn10 -0.00049 0.00078 0.00073
Zn11 0.00186 -0.00009 0.00279
Zn12 0.00151 0.00007 -0.00041

Ga10 moved by -0.00149 -0.00497 -0.01407
Co1 -0.00035 0.00354 -0.00181
Co2 -0.03081 -0.01504 -0.01430
Co3 -0.00146 0.00080 -0.00354
Co4 0.00083 -0.00547 0.00268
Ga1 -0.00285 0.00018 -0.00595
Ga2 -0.00213 0.00078 -0.00134
Ga3 0.00400 -0.02779 -0.01947
Ga4 0.00101 -0.00150 -0.00237
Ga5 -0.00014 0.00148 -0.00021
Ga6 -0.00068 -0.00024 -0.00123
Ga7 -0.00045 -0.00073 -0.00240
Ga8 0.00189 -0.00094 -0.00004
Ga9 -0.00021 0.00095 0.00164
Ga10 0.07142 0.04196 0.14743
Ga11 0.00101 -0.00151 -0.00055
Ga12 -0.00059 -0.00133 -0.00035
Ga13 0.00034 0.00137 0.00109
Ga14 0.00148 0.00563 -0.00342
Ga15 -0.00159 -0.00080 -0.00240
Ga16 -0.00154 0.00130 -0.00057
Ga17 0.00141 0.00121 -0.00049
Ga18 -0.00108 0.00152 -0.00125
Ga19 -0.00030 0.00202 -0.00046
Ga20 0.00045 -0.00044 0.00159
Ga21 -0.00245 0.00019 -0.00211
Ga22 -0.00087 0.00182 0.00070
Ga23 -0.00148 -0.00014 -0.00157
Ga24 0.00365 -0.00221 -0.00100
Ga25 0.00008 -0.00133 0.00044
Ga26 0.00095 -0.00014 0.00044
Ga27 0.00041 0.00144 -0.00041
Ga28 0.00052 -0.00099 0.00403
Ga29 -0.04164 -0.01095 -0.08714
Ga30 0.00330 -0.00037 0.00179
Ga31 0.00009 -0.00184 -0.00170
Ga32 -0.00139 -0.00031 0.00003
Zn1 -0.01485 0.01222 -0.01235
Zn2 0.00227 -0.00147 -0.00017
Zn3 0.00101 -0.00186 0.00187
Zn4 -0.00198 0.00042 0.00097
Zn5 0.00063 -0.00049 0.00103
Zn6 0.00060 -0.00024 -0.00049
Zn7 -0.00146 -0.00028 0.00049
Zn8 0.00794 -0.00087 -0.00463
Zn9 -0.00080 0.00147 0.00303
Zn10 0.00160 -0.00084 0.00358
Zn11 0.00174 0.00033 0.00176
Zn12 0.00247 -0.00055 -0.00086

Ga11 moved by 0.01500 -0.00001 0.00004
Co1 0.00185 0.00501 -0.00513
Co2 0.02037 0.00988 -0.00462
Co3 -0.00126 0.00143 -0.00293
Co4 0.00338 -0.00028 0.00294
Ga1 0.00118 0.00129 -0.00478
Ga2 -0.00184 0.00034 0.00129
Ga3 0.01819 -0.00472 0.01317
Ga4 0.00035 -0.00166 -0.00002
Ga5 -0.00077 0.00180 -0.00020
Ga6 -0.00117 -0.00038 -0.00017
Ga7 0.00143 -0.00100 -0.00189
Ga8 0.00221 -0.00116 0.00002
Ga9 0.00452 0.00480 -0.02592
Ga10 0.00393 -0.00089 0.00035
Ga11 -0.08561 -0.00936 0.03703
Ga12 -0.00092 -0.00126 0.00059
Ga13 0.00060 0.00163 -0.00029
Ga14 -0.00020 -0.00101 -0.00036
Ga15 -0.00140 -0.00036 -0.00208
Ga16 -0.00213 0.01033 0.00492
Ga17 0.00158 0.00054 -0.00219
Ga18 -0.00105 0.00210 -0.00074
Ga19 0.00055 0.00265 -0.00114
Ga20 0.00032 -0.00049 0.00139
Ga21 -0.00209 0.00141 -0.00117
Ga22 -0.00040 0.00041 0.00053
Ga23 -0.00117 -0.00069 -0.00167
Ga24 0.00272 -0.00239 0.00070
Ga25 -0.00072 0.00004 0.00067
Ga26 0.00090 -0.00014 0.00087
Ga27 0.00103 0.00121 -0.00015
Ga28 0.01173 -0.00245 0.00622
Ga29 0.00080 -0.00231 -0.00030
Ga30 0.00173 0.00662 0.00279
Ga31 0.02095 -0.02184 -0.02522
Ga32 -0.00091 0.00027 -0.00010
Zn1 0.00006 0.00127 -0.00143
Zn2 0.00178 -0.00115 -0.00027
Zn3 0.00110 -0.00125 0.00171
Zn4 -0.00187 0.00060 0.00035
Zn5 0.00063 -0.00073 0.00100
Zn6 0.00051 -0.00074 0.00064
Zn7 -0.00074 0.00011 0.00026
Zn8 -0.00402 0.00108 -0.00187
Zn9 -0.00046 0.00133 0.00242
Zn10 0.00045 0.00028 0.00293
Zn11 0.00181 -0.00006 0.00209
Zn12 0.00205 -0.00013 -0.00025

Ga11 moved by -0.01500 0.00001 -0.00004
Co1 -0.00343 -0.00040 0.00391
Co2 -0.02833 -0.01121 0.00289
Co3 -0.00204 0.00206 -0.00044
Co4 -0.00015 -0.00438 0.00161
Ga1 0.00036 0.00112 0.00013
Ga2 -0.00191 0.00024 -0.00013
Ga3 -0.01936 0.00484 -0.01118
Ga4 -0.00030 0.00016 -0.00022
Ga5 -0.00043 0.00148 0.00001
Ga6 -0.00127 -0.00028 -0.00150
Ga7 -0.00213 -0.00043 -0.00217
Ga8 0.00217 -0.00092 0.00079
Ga9 -0.00527 -0.00471 0.02789
Ga10 -0.00429 -0.00073 0.00087
Ga11 0.09019 0.01100 -0.04231
Ga12 0.00053 -0.00044 -0.00064
Ga13 0.00003 0.00052 0.00141
Ga14 -0.00060 -0.00123 0.00006
Ga15 -0.00151 -0.00072 -0.00196
Ga16 -0.00118 -0.00948 -0.00576
Ga17 0.00068 -0.00036 0.00092
Ga18 -0.00084 0.00177 -0.00061
Ga19 -0.00019 0.00093 -0.00018
Ga20 -0.00010 -0.00075 0.00202
Ga21 -0.00210 -0.00120 -0.00120
Ga22 -0.00049 0.00116 0.00028
Ga23 -0.00038 0.00046 -0.00082
Ga24 0.00265 -0.00224 0.00114
Ga25 -0.00113 0.00004 0.00081
Ga26 -0.00090 0.00016 -0.00112
Ga27 0.00086 0.00212 -0.00119
Ga28 -0.01033 0.00036 -0.00434
Ga29 0.00075 -0.00013 0.00146
Ga30 0.00084 -0.00726 -0.00325
Ga31 -0.02082 0.02255 0.02541
Ga32 -0.00014 -0.00107 -0.00035
Zn1 -0.00044 -0.00144 -0.00014
Zn2 0.00136 -0.00081 -0.00065
Zn3 0.00120 -0.00171 0.00126
Zn4 -0.00174 0.00002 0.00082
Zn5 0.00054 -0.00048 0.00105
Zn6 0.00021 0.00034 -0.00184
Zn7 -0.00069 0.00038 -0.00005
Zn8 0.00726 -0.00035 0.00126
Zn9 -0.00152 0.00142 0.00318
Zn10 0.00068 -0.00036 0.00140
Zn11 0.00179 0.00031 0.00246
Zn12 0.00194 -0.00035 -0.00100

Ga11 moved by 0.00070 0.01498 -0.00012
Co1 0.00099 0.00350 -0.00239
Co2 0.00873 0.00777 -0.00455
Co3 -0.00120 0.00124 -0.00295
Co4 0.00187 -0.00179 0.00335
Ga1 0.00105 0.00126 -0.00357
Ga2 -0.00232 0.00070 0.00015
Ga3 -0.00117 -0.00435 -0.00145
Ga4 -0.00012 -0.00091 -0.00089
Ga5 -0.00024 0.00198 -0.00079
Ga6 -0.00111 0.00004 -0.00057
Ga7 -0.00043 -0.00137 -0.00197
Ga8 0.00205 -0.00122 -0.00011
Ga9 0.00494 0.00087 -0.01873
Ga10 0.00005 0.00178 0.00207
Ga11 -0.01318 -0.06832 0.02369
Ga12 -0.00096 0.00015 -0.00121
Ga13 0.00123 0.00180 0.00007
Ga14 0.00007 -0.00095 0.00018
Ga15 -0.00152 -0.00018 -0.00184
Ga16 0.00598 0.01313 0.00994
Ga17 0.00139 -0.00015 -0.00110
Ga18 -0.00071 0.00170 -0.00037
Ga19 0.00028 0.00236 -0.00018
Ga20 0.00037 -0.00027 0.00230
Ga21 -0.00187 0.00126 -0.00049
Ga22 -0.00044 0.00134 0.00062
Ga23 -0.00080 -0.00034 -0.00156
Ga24 0.00271 -0.00281 0.00139
Ga25 -0.00086 0.00081 0.00076
Ga26 -0.00042 0.00236 -0.00265
Ga27 0.00061 0.00238 -0.00076
Ga28 0.00139 -0.00390 0.00071
Ga29 0.00034 -0.00114 0.00171
Ga30 0.00546 0.00875 0.00584
Ga31 -0.01616 0.00430 0.01204
Ga32 0.00005 -0.00030 -0.00076
Zn1 -0.00002 0.00101 -0.00109
Zn2 0.00194 -0.00076 -0.00059
Zn3 0.00112 -0.00135 0.00148
Zn4 -0.00163 0.00011 0.00031
Zn5 0.00036 -0.00061 0.00075
Zn6 0.00058 -0.00021 -0.00098
Zn7 -0.00060 0.00036 -0.00012
Zn8 -0.00081 0.02798 -0.02378
Zn9 -0.00065 0.00150 0.00267
Zn10 0.00022 0.00033 0.00345
Zn11 0.00188 0.00049 0.00258
Zn12 0.00158 -0.00034 -0.00060

Ga11 moved by -0.00070 -0.01498 0.00012
Co1 -0.00256 0.00110 0.00118
Co2 -0.01561 -0.00814 0.00230
Co3 -0.00211 0.00220 -0.00044
Co4 0.00140 -0.00282 0.00123
Ga1 0.00052 0.00114 -0.00108
Ga2 -0.00143 -0.00011 0.00100
Ga3 -0.00084 0.00467 0.00261
Ga4 0.00017 -0.00058 0.00068
Ga5 -0.00096 0.00130 0.00060
Ga6 -0.00133 -0.00070 -0.00110
Ga7 -0.00027 -0.00005 -0.00210
Ga8 0.00234 -0.00086 0.00092
Ga9 -0.00540 -0.00107 0.02092
Ga10 -0.00036 -0.00338 -0.00084
Ga11 0.01629 0.07115 -0.02899
Ga12 0.00055 -0.00183 0.00115
Ga13 -0.00059 0.00037 0.00104
Ga14 -0.00087 -0.00135 -0.00048
Ga15 -0.00140 -0.00090 -0.00221
Ga16 -0.00886 -0.01188 -0.01028
Ga17 0.00087 0.00030 -0.00017
Ga18 -0.00119 0.00216 -0.00098
Ga19 0.00008 0.00123 -0.00112
Ga20 -0.00014 -0.00098 0.00108
Ga21 -0.00232 -0.00105 -0.00187
Ga22 -0.00046 0.00023 0.00020
Ga23 -0.00075 0.00011 -0.00093
Ga24 0.00267 -0.00182 0.00045
Ga25 -0.00098 -0.00073 0.00073
Ga26 0.00039 -0.00217 0.00236
Ga27 0.00124 0.00098 -0.00058
Ga28 0.00034 0.00174 0.00145
Ga29 0.00118 -0.00129 -0.00054
Ga30 -0.00310 -0.00962 -0.00653
Ga31 0.01660 -0.00447 -0.01261
Ga32 -0.00112 -0.00047 0.00030
Zn1 -0.00037 -0.00119 -0.00047
Zn2 0.00120 -0.00120 -0.00033
Zn3 0.00119 -0.00161 0.00149
Zn4 -0.00198 0.00051 0.00086
Zn5 0.00081 -0.00060 0.00130
Zn6 0.00015 -0.00019 -0.00021
Zn7 -0.00083 0.00013 0.00035
Zn8 0.00411 -0.02871 0.02459
Zn9 -0.00133 0.00124 0.00292
Zn10 0.00090 -0.00040 0.00086
Zn11 0.00173 -0.00024 0.00197
Zn12 0.00241 -0.00014 -0.00066

Ga11 moved by 0.00149 0.00497 0.01407
Co1 0.00182 0.00344 -0.00157
Co2 -0.00867 -0.00136 0.00545
Co3 -0.00118 0.00240 -0.00118
Co4 0.00176 -0.00430 0.00239
Ga1 -0.00027 -0.00017 0.00030
Ga2 -0.00147 0.00047 0.00066
Ga3 0.01260 -0.00562 0.01199
Ga4 -0.00015 -0.00085 0.00175
Ga5 0.00000 0.00182 -0.00008
Ga6 -0.00124 0.00001 -0.00063
Ga7 -0.00004 0.00006 -0.00213
Ga8 0.00215 -0.00099 0.00092
Ga9 -0.02325 -0.01583 0.07460
Ga10 0.00106 -0.00134 0.00051
Ga11 0.02584 -0.00257 -0.13500
Ga12 0.00011 -0.00189 -0.00064
Ga13 -0.00004 0.00041 -0.00052
Ga14 -0.00092 -0.00032 0.00024
Ga15 -0.00132 0.00012 -0.00142
Ga16 0.00389 0.01666 0.01294
Ga17 0.00089 -0.00045 -0.00155
Ga18 -0.00123 0.00212 -0.00034
Ga19 -0.00028 0.00223 0.00091
Ga20 -0.00016 -0.00068 0.00240
Ga21 -0.00118 0.00008 -0.00140
Ga22 -0.00050 0.00098 0.00080
Ga23 -0.00089 -0.00070 -0.00082
Ga24 0.00282 -0.00217 0.00091
Ga25 -0.00102 0.00027 0.00066
Ga26 -0.00017 0.00223 -0.00169
Ga27 0.00122 0.00176 -0.00074
Ga28 0.00341 -0.00316 0.00044
Ga29 0.00046 0.00030 0.00060
Ga30 0.00328 0.00682 0.00120
Ga31 -0.02404 0.01528 0.01542
Ga32 0.00111 -0.00120 -0.00028
Zn1 -0.00028 0.00000 -0.00021
Zn2 0.00146 -0.00101 -0.00070
Zn3 0.00115 -0.00143 0.00191
Zn4 -0.00158 0.00010 0.00089
Zn5 0.00049 -0.00066 0.00095
Zn6 0.00040 -0.00038 0.00059
Zn7 -0.00086 0.00007 -0.00047
Zn8 0.00135 -0.01224 0.00364
Zn9 -0.00083 0.00149 0.00257
Zn10 0.00045 -0.00001 0.00389
Zn11 0.00183 0.00047 0.00251
Zn12 0.00203 -0.00029 -0.00063

Ga11 moved by -0.00149 -0.00497 -0.01407
Co1 -0.00344 0.00116 0.00035
Co2 0.00259 0.00128 -0.00802
Co3 -0.00212 0.00101 -0.00222
Co4 0.00148 -0.00042 0.00216
Ga1 0.00181 0.00254 -0.00494
Ga2 -0.00228 0.00012 0.00049
Ga3 -0.01395 0.00568 -0.01051
Ga4 0.00022 -0.00064 -0.00194
Ga5 -0.00119 0.00146 -0.00010
Ga6 -0.00120 -0.00067 -0.00103
Ga7 -0.00067 -0.00149 -0.00195
Ga8 0.00224 -0.00109 -0.00011
Ga9 0.02424 0.01715 -0.07588
Ga10 -0.00140 -0.00019 0.00071
Ga11 -0.02511 0.00173 0.13430
Ga12 -0.00050 0.00018 0.00058
Ga13 0.00065 0.00173 0.00164
Ga14 0.00012 -0.00190 -0.00055
Ga15 -0.00159 -0.00119 -0.00261
Ga16 -0.00673 -0.01504 -0.01329
Ga17 0.00138 0.00061 0.00029
Ga18 -0.00067 0.00176 -0.00100
Ga19 0.00063 0.00138 -0.00213
Ga20 0.00037 -0.00056 0.00101
Ga21 -0.00300 0.00014 -0.00099
Ga22 -0.00040 0.00058 0.00000
Ga23 -0.00067 0.00048 -0.00166
Ga24 0.00256 -0.00245 0.00092
Ga25 -0.00082 -0.00019 0.00083
Ga26 0.00017 -0.00218 0.00141
Ga27 0.00066 0.00159 -0.00060
Ga28 -0.00177 0.00103 0.00168
Ga29 0.00107 -0.00274 0.00060
Ga30 -0.00080 -0.00756 -0.00170
Ga31 0.02392 -0.01490 -0.01587
Ga32 -0.00212 0.00042 -0.00018
Zn1 -0.00007 -0.00017 -0.00137
Zn2 0.00168 -0.00096 -0.00022
Zn3 0.00116 -0.00152 0.00105
Zn4 -0.00203 0.00052 0.00029
Zn5 0.00068 -0.00056 0.00110
Zn6 0.00031 0.00000 -0.00181
Zn7 -0.00058 0.00044 0.00068
Zn8 0.00190 0.01275 -0.00426
Zn9 -0.00115 0.00124 0.00304
Zn10 0.00068 -0.00011 0.00039
Zn11 0.00178 -0.00023 0.00203
Zn12 0.00197 -0.00020 -0.00061

Ga12 moved by 0.01500 -0.00001 0.00004
Co1 0.04297 0.02288 0.00940
Co2 -0.00238 -0.00079 -0.00028
Co3 -0.00040 0.00315 -0.00206
Co4 0.00405 -0.00014 0.00622
Ga1 0.00047 0.00113 -0.00284
Ga2 -0.00158 0.00060 0.00045
Ga3 -0.00042 -0.00002 0.00032
Ga4 0.00040 -0.00071 -0.00032
Ga5 -0.00004 0.01408 -0.00663
Ga6 -0.00100 0.00037 -0.00133
Ga7 0.01573 -0.00454 -0.00834
Ga8 0.00293 -0.00169 0.00102
Ga9 0.00464 0.00007 0.00179
Ga10 0.00049 -0.00055 0.00088
Ga11 0.00044 -0.00002 -0.00085
Ga12 -0.11117 -0.03418 -0.05630
Ga13 0.01627 -0.00216 -0.00715
Ga14 -0.00015 -0.00136 0.00007
Ga15 -0.00163 -0.00055 -0.00224
Ga16 -0.00176 0.00185 -0.00152
Ga17 0.00122 0.00046 -0.00052
Ga18 -0.00004 0.00190 -0.00062
Ga19 0.00004 0.00204 -0.00116
Ga20 0.00071 -0.00172 0.00091
Ga21 -0.00138 0.00345 -0.00072
Ga22 -0.00119 -0.00054 0.00055
Ga23 -0.00061 -0.00033 -0.00130
Ga24 0.00317 -0.00257 0.00087
Ga25 -0.00035 -0.00037 0.00098
Ga26 0.01387 0.00946 0.04260
Ga27 0.00105 0.00130 -0.00093
Ga28 0.00160 0.00683 -0.00152
Ga29 0.00042 -0.00220 0.00000
Ga30 0.00072 -0.00037 -0.00026
Ga31 0.00030 -0.00015 -0.00053
Ga32 0.00022 -0.00020 -0.00127
Zn1 -0.00040 -0.00014 -0.00054
Zn2 0.00158 -0.00047 -0.00007
Zn3 0.00231 -0.00072 0.00412
Zn4 -0.00211 0.00062 -0.00043
Zn5 0.01349 -0.01691 0.02239
Zn6 -0.00629 0.00112 0.00009
Zn7 -0.00037 0.00041 0.00101
Zn8 0.00128 -0.00015 -0.00025
Zn9 -0.00104 0.00187 0.00292
Zn10 0.00038 0.00057 0.00226
Zn11 0.00162 -0.00023 0.00189
Zn12 0.00195 -0.00037 -0.00074

Ga12 moved by -0.01500 0.00001 -0.00004
Co1 -0.04738 -0.02024 -0.01167
Co2 -0.00390 0.00057 -0.00219
Co3 -0.00289 0.00033 -0.00132
Co4 -0.00077 -0.00452 -0.00161
Ga1 0.00110 0.00127 -0.00180
Ga2 -0.00216 -0.00002 0.00070
Ga3 -0.00150 0.00024 0.00090
Ga4 -0.00036 -0.00077 0.00011
Ga5 -0.00117 -0.01060 0.00631
Ga6 -0.00144 -0.00104 -0.00033
Ga7 -0.01581 0.00303 0.00376
Ga8 0.00145 -0.00040 -0.00018
Ga9 -0.00498 -0.00006 0.00012
Ga10 -0.00084 -0.00099 0.00035
Ga11 0.00188 0.00143 -0.00216
Ga12 0.11414 0.03355 0.05744
Ga13 -0.01620 0.00444 0.00865
Ga14 -0.00065 -0.00089 -0.00038
Ga15 -0.00129 -0.00051 -0.00179
Ga16 -0.00151 -0.00108 0.00062
Ga17 0.00102 -0.00031 -0.00077
Ga18 -0.00185 0.00197 -0.00074
Ga19 0.00032 0.00154 -0.00014
Ga20 -0.00048 0.00047 0.00249
Ga21 -0.00284 -0.00326 -0.00165
Ga22 0.00029 0.00212 0.00024
Ga23 -0.00093 0.00009 -0.00119
Ga24 0.00218 -0.00206 0.00096
Ga25 -0.00151 0.00044 0.00050
Ga26 -0.01416 -0.00932 -0.04222
Ga27 0.00082 0.00204 -0.00041
Ga28 0.00011 -0.00909 0.00364
Ga29 0.00114 -0.00026 0.00120
Ga30 0.00181 -0.00018 -0.00020
Ga31 0.00045 0.00013 -0.00026
Ga32 -0.00125 -0.00059 0.00079
Zn1 0.00003 -0.00002 -0.00103
Zn2 0.00156 -0.00149 -0.00085
Zn3 -0.00002 -0.00224 -0.00115
Zn4 -0.00151 -0.00001 0.00161
Zn5 -0.01264 0.01618 -0.02106
Zn6 0.00698 -0.00132 -0.00112
Zn7 -0.00106 0.00009 -0.00079
Zn8 0.00199 0.00069 -0.00021
Zn9 -0.00093 0.00088 0.00266
Zn10 0.00075 -0.00062 0.00206
Zn11 0.00199 0.00048 0.00265
Zn12 0.00204 -0.00010 -0.00052

Ga12 moved by 0.00070 0.01498 -0.00012
Co1 0.02401 0.01899 0.00522
Co2 -0.00290 -0.00159 0.00031
Co3 -0.00228 0.00184 -0.00221
Co4 0.00340 -0.00045 0.00392
Ga1 0.00066 0.00105 -0.00249
Ga2 -0.00164 -0.00007 0.00067
Ga3 -0.00110 -0.00011 0.00022
Ga4 -0.00011 -0.00047 0.00000
Ga5 0.00772 0.01536 -0.01014
Ga6 -0.00156 -0.00024 -0.00059
Ga7 0.00149 -0.00714 -0.00109
Ga8 0.00273 -0.00136 0.00005
Ga9 -0.00096 0.00284 -0.00036
Ga10 -0.00016 0.00004 0.00086
Ga11 0.00071 0.00168 -0.00288
Ga12 -0.03832 -0.07122 -0.02795
Ga13 0.00065 -0.00294 0.00110
Ga14 -0.00076 -0.00110 0.00029
Ga15 -0.00151 -0.00051 -0.00236
Ga16 -0.00187 0.00097 -0.00142
Ga17 0.00147 0.00028 -0.00006
Ga18 -0.00118 0.00183 -0.00135
Ga19 -0.00041 0.00239 -0.00131
Ga20 0.00109 -0.00121 0.00176
Ga21 -0.00118 0.00195 -0.00026
Ga22 0.00015 0.00066 0.00104
Ga23 -0.00070 0.00040 -0.00127
Ga24 0.00352 -0.00206 -0.00047
Ga25 -0.00142 0.00316 0.00202
Ga26 0.00944 -0.00076 0.02081
Ga27 0.00000 0.00174 0.00065
Ga28 0.00546 0.00808 -0.00496
Ga29 0.00034 0.00018 0.00022
Ga30 0.00162 0.00045 0.00004
Ga31 0.00066 0.00046 -0.00182
Ga32 -0.00098 -0.00054 0.00049
Zn1 -0.00005 0.00045 -0.00049
Zn2 0.00175 -0.00116 -0.00073
Zn3 0.00228 -0.00155 0.00296
Zn4 -0.00182 0.00044 0.00054
Zn5 -0.01157 0.00171 -0.01060
Zn6 -0.00263 0.02479 0.02404
Zn7 0.00037 0.00093 0.00082
Zn8 0.00159 0.00053 -0.00026
Zn9 -0.00096 0.00113 0.00314
Zn10 0.00061 0.00022 0.00208
Zn11 0.00215 0.00013 0.00241
Zn12 0.00221 -0.00020 -0.00061

Ga12 moved by -0.00070 -0.01498 0.00012
Co1 -0.02667 -0.01464 -0.00674
Co2 -0.00341 0.00133 -0.00275
Co3 -0.00097 0.00172 -0.00119
Co4 -0.00012 -0.00422 0.00067
Ga1 0.00091 0.00135 -0.00214
Ga2 -0.00210 0.00065 0.00049
Ga3 -0.00080 0.00033 0.00099
Ga4 0.00015 -0.00103 -0.00023
Ga5 -0.00840 -0.01144 0.00938
Ga6 -0.00088 -0.00042 -0.00107
Ga7 -0.00225 0.00575 -0.00295
Ga8 0.00164 -0.00071 0.00075
Ga9 0.00066 -0.00280 0.00227
Ga10 -0.00018 -0.00156 0.00037
Ga11 0.00159 -0.00028 -0.00011
Ga12 0.03893 0.07073 0.03023
Ga13 0.00006 0.00509 -0.00004
Ga14 -0.00006 -0.00115 -0.00058
Ga15 -0.00140 -0.00056 -0.00168
Ga16 -0.00142 -0.00021 0.00051
Ga17 0.00078 -0.00014 -0.00122
Ga18 -0.00073 0.00204 0.00000
Ga19 0.00078 0.00121 0.00000
Ga20 -0.00086 -0.00003 0.00166
Ga21 -0.00309 -0.00176 -0.00213
Ga22 -0.00106 0.00091 -0.00024
Ga23 -0.00085 -0.00063 -0.00122
Ga24 0.00188 -0.00259 0.00231
Ga25 -0.00046 -0.00290 -0.00054
Ga26 -0.00962 0.00042 -0.02136
Ga27 0.00189 0.00159 -0.00197
Ga28 -0.00393 -0.01053 0.00731
Ga29 0.00117 -0.00261 0.00097
Ga30 0.00091 -0.00101 -0.00051
Ga31 0.00010 -0.00048 0.00103
Ga32 -0.00004 -0.00025 -0.00097
Zn1 -0.00031 -0.00061 -0.00108
Zn2 0.00138 -0.00080 -0.00020
Zn3 0.00004 -0.00140 -0.00001
Zn4 -0.00178 0.00017 0.00063
Zn5 0.01250 -0.00301 0.01244
Zn6 0.00344 -0.02621 -0.02643
Zn7 -0.00179 -0.00042 -0.00060
Zn8 0.00167 0.00001 -0.00020
Zn9 -0.00102 0.00160 0.00247
Zn10 0.00053 -0.00035 0.00222
Zn11 0.00146 0.00011 0.00212
Zn12 0.00178 -0.00027 -0.00064

Ga12 moved by 0.00149 0.00497 0.01407
Co1 0.02970 0.01757 0.01177
Co2 -0.00363 -0.00125 -0.00004
Co3 -0.00143 0.00502 -0.00193
Co4 0.00015 -0.00239 0.00223
Ga1 0.00092 0.00140 -0.00249
Ga2 -0.00170 0.00001 0.00094
Ga3 -0.00113 0.00019 0.00016
Ga4 -0.00051 -0.00099 0.00012
Ga5 -0.00142 -0.00358 0.00171
Ga6 -0.00205 0.00009 0.00099
Ga7 -0.00537 -0.00069 0.00312
Ga8 0.00226 -0.00188 0.00195
Ga9 -0.00021 0.00242 0.00019
Ga10 0.00000 -0.00005 0.00089
Ga11 0.00152 -0.00017 -0.00218
Ga12 -0.07658 -0.05294 -0.14643
Ga13 -0.00312 0.00144 -0.00017
Ga14 -0.00072 -0.00097 0.00021
Ga15 -0.00166 -0.00067 -0.00220
Ga16 -0.00257 0.00074 -0.00189
Ga17 0.00132 0.00010 0.00010
Ga18 -0.00132 0.00121 -0.00088
Ga19 -0.00034 0.00199 -0.00075
Ga20 0.00023 -0.00184 0.00117
Ga21 -0.00113 0.00214 -0.00009
Ga22 -0.00125 0.00071 0.00069
Ga23 -0.00047 -0.00026 -0.00122
Ga24 0.00363 -0.00196 0.00058
Ga25 -0.00012 -0.00084 0.00053
Ga26 0.04518 0.01968 0.08844
Ga27 0.00008 0.00281 -0.00058
Ga28 0.00134 -0.00121 -0.00167
Ga29 -0.00013 -0.00103 0.00019
Ga30 0.00136 -0.00037 -0.00048
Ga31 0.00046 -0.00050 0.00102
Ga32 -0.00148 -0.00063 0.00189
Zn1 -0.00022 0.00003 -0.00078
Zn2 0.00173 -0.00098 -0.00046
Zn3 0.00389 -0.00021 0.00429
Zn4 -0.00254 0.00046 0.00040
Zn5 0.01469 -0.01527 0.01303
Zn6 -0.00326 0.03012 0.02082
Zn7 0.00011 0.00085 -0.00015
Zn8 0.00157 0.00027 0.00007
Zn9 -0.00094 0.00142 0.00313
Zn10 0.00094 -0.00007 0.00191
Zn11 0.00233 0.00013 0.00246
Zn12 0.00187 -0.00005 -0.00060

Ga12 moved by -0.00149 -0.00497 -0.01407
Co1 -0.03211 -0.01330 -0.01286
Co2 -0.00265 0.00102 -0.00241
Co3 -0.00185 -0.00157 -0.00147
Co4 0.00314 -0.00226 0.00241
Ga1 0.00064 0.00099 -0.00214
Ga2 -0.00204 0.00057 0.00023
Ga3 -0.00078 0.00004 0.00105
Ga4 0.00055 -0.00049 -0.00034
Ga5 0.00019 0.00679 -0.00175
Ga6 -0.00040 -0.00078 -0.00267
Ga7 0.00481 -0.00069 -0.00713
Ga8 0.00211 -0.00018 -0.00115
Ga9 -0.00017 -0.00230 0.00174
Ga10 -0.00035 -0.00147 0.00034
Ga11 0.00078 0.00159 -0.00084
Ga12 0.07431 0.05177 0.14209
Ga13 0.00378 0.00070 0.00125
Ga14 -0.00012 -0.00129 -0.00051
Ga15 -0.00126 -0.00040 -0.00185
Ga16 -0.00068 0.00003 0.00102
Ga17 0.00090 0.00005 -0.00140
Ga18 -0.00057 0.00266 -0.00051
Ga19 0.00074 0.00160 -0.00054
Ga20 0.00002 0.00063 0.00228
Ga21 -0.00308 -0.00195 -0.00228
Ga22 0.00038 0.00084 0.00013
Ga23 -0.00107 0.00002 -0.00128
Ga24 0.00174 -0.00266 0.00126
Ga25 -0.00174 0.00092 0.00096
Ga26 -0.04243 -0.01872 -0.08376
Ga27 0.00179 0.00051 -0.00076
Ga28 0.00039 -0.00089 0.00375
Ga29 0.00168 -0.00141 0.00100
Ga30 0.00115 -0.00019 0.00002
Ga31 0.00027 0.00045 -0.00180
Ga32 0.00039 -0.00015 -0.00234
Zn1 -0.00012 -0.00020 -0.00080
Zn2 0.00140 -0.00100 -0.00047
Zn3 -0.00160 -0.00276 -0.00136
Zn4 -0.00106 0.00017 0.00075
Zn5 -0.01388 0.01447 -0.01111
Zn6 0.00414 -0.03208 -0.02291
Zn7 -0.00155 -0.00036 0.00037
Zn8 0.00169 0.00026 -0.00052
Zn9 -0.00104 0.00133 0.00245
Zn10 0.00017 0.00000 0.00243
Zn11 0.00128 0.00012 0.00209
Zn12 0.00213 -0.00043 -0.00065

Ga13 moved by 0.01500 -0.00001 0.00004
Co1 0.01029 -0.01299 -0.01851
Co2 -0.00392 -0.00063 -0.00160
Co3 -0.00224 0.00092 -0.00197
Co4 0.01099 -0.01403 -0.01463
Ga1 0.00068 0.00132 -0.00225
Ga2 -0.00166 0.00038 0.00078
Ga3 -0.00127 0.00038 0.00095
Ga4 0.00008 -0.00054 0.00005
Ga5 -0.00038 0.00061 0.00009
Ga6 -0.00128 -0.00004 -0.00051
Ga7 0.00056 -0.00096 0.00275
Ga8 0.00203 -0.00129 0.00077
Ga9 0.00047 0.00318 0.00161
Ga10 -0.00070 -0.00035 0.00051
Ga11 0.00144 0.00159 -0.00222
Ga12 0.01625 -0.00137 -0.00539
Ga13 -0.05991 0.03380 0.04628
Ga14 -0.00071 -0.00303 -0.00127
Ga15 -0.00161 -0.00110 -0.00390
Ga16 -0.00172 0.00298 -0.00551
Ga17 0.00086 -0.00022 -0.00068
Ga18 -0.00129 0.00145 -0.00075
Ga19 0.00012 0.00155 -0.00034
Ga20 0.00042 -0.00085 0.00153
Ga21 -0.00248 -0.00163 -0.00212
Ga22 -0.00072 0.00090 0.00072
Ga23 -0.00072 -0.00013 -0.00107
Ga24 0.00295 -0.00181 0.00091
Ga25 -0.00067 0.00105 -0.00065
Ga26 0.01968 0.00021 -0.00601
Ga27 0.00116 0.00563 0.00044
Ga28 0.00067 -0.00774 0.00131
Ga29 0.00045 -0.00097 0.00047
Ga30 0.00205 0.00044 -0.00037
Ga31 0.00063 -0.00114 -0.00011
Ga32 0.00142 -0.00038 0.00542
Zn1 0.00028 0.00038 -0.00030
Zn2 0.00148 -0.00136 -0.00076
Zn3 0.00137 -0.00162 0.00059
Zn4 -0.00161 -0.00001 0.00053
Zn5 0.00047 0.00109 -0.00289
Zn6 0.00067 -0.00060 -0.00041
Zn7 0.00004 -0.00566 0.00123
Zn8 0.00179 0.00053 -0.00039
Zn9 -0.00110 0.00156 0.00277
Zn10 0.00083 0.00087 0.00265
Zn11 0.00181 -0.00008 0.00265
Zn12 0.00204 -0.00031 -0.00038

Ga13 moved by -0.01500 0.00001 -0.00004
Co1 -0.01209 0.01717 0.01680
Co2 -0.00236 0.00038 -0.00085
Co3 -0.00105 0.00255 -0.00142
Co4 -0.00763 0.00973 0.01978
Ga1 0.00087 0.00107 -0.00239
Ga2 -0.00209 0.00019 0.00039
Ga3 -0.00065 -0.00016 0.00027
Ga4 -0.00003 -0.00094 -0.00028
Ga5 -0.00082 0.00269 -0.00029
Ga6 -0.00117 -0.00063 -0.00117
Ga7 -0.00118 -0.00047 -0.00680
Ga8 0.00236 -0.00079 0.00005
Ga9 -0.00078 -0.00303 0.00032
Ga10 0.00036 -0.00117 0.00073
Ga11 0.00087 -0.00019 -0.00079
Ga12 -0.01620 -0.00036 0.00504
Ga13 0.06080 -0.03165 -0.04532
Ga14 -0.00012 0.00075 0.00097
Ga15 -0.00134 0.00003 -0.00016
Ga16 -0.00152 -0.00220 0.00462
Ga17 0.00138 0.00036 -0.00060
Ga18 -0.00060 0.00242 -0.00059
Ga19 0.00025 0.00204 -0.00097
Ga20 -0.00014 -0.00043 0.00186
Ga21 -0.00169 0.00188 -0.00024
Ga22 -0.00017 0.00066 0.00009
Ga23 -0.00082 -0.00010 -0.00142
Ga24 0.00243 -0.00282 0.00092
Ga25 -0.00118 -0.00095 0.00212
Ga26 -0.02030 -0.00014 0.00610
Ga27 0.00064 -0.00231 -0.00180
Ga28 0.00096 0.00552 0.00080
Ga29 0.00108 -0.00149 0.00070
Ga30 0.00048 -0.00099 -0.00010
Ga31 0.00011 0.00109 -0.00066
Ga32 -0.00251 -0.00042 -0.00589
Zn1 -0.00064 -0.00053 -0.00127
Zn2 0.00165 -0.00060 -0.00016
Zn3 0.00095 -0.00134 0.00239
Zn4 -0.00200 0.00063 0.00064
Zn5 0.00066 -0.00231 0.00493
Zn6 0.00003 0.00021 -0.00078
Zn7 -0.00145 0.00623 -0.00101
Zn8 0.00147 0.00001 -0.00007
Zn9 -0.00087 0.00119 0.00282
Zn10 0.00030 -0.00095 0.00166
Zn11 0.00180 0.00032 0.00190
Zn12 0.00194 -0.00017 -0.00088

Ga13 moved by 0.00070 0.01498 -0.00012
Co1 -0.01447 0.03526 0.02964
Co2 -0.00351 -0.00254 0.00012
Co3 -0.00243 0.00049 -0.00048
Co4 -0.01192 0.02389 0.03139
Ga1 0.00079 0.00158 -0.00223
Ga2 -0.00219 0.00020 0.00044
Ga3 -0.00148 0.00043 0.00031
Ga4 0.00008 -0.00046 -0.00026
Ga5 -0.00104 0.00133 0.00005
Ga6 -0.00126 -0.00059 -0.00128
Ga7 0.00202 -0.00315 0.00258
Ga8 0.00201 -0.00097 -0.00025
Ga9 0.00493 0.00533 0.00341
Ga10 -0.00073 -0.00013 0.00013
Ga11 0.00172 0.00142 -0.00253
Ga12 -0.00275 -0.00470 0.00185
Ga13 0.02976 -0.08140 -0.07508
Ga14 -0.00001 0.00079 0.00102
Ga15 -0.00122 -0.00027 -0.00003
Ga16 -0.00100 0.00017 -0.00326
Ga17 0.00095 0.00010 -0.00073
Ga18 -0.00069 0.00194 -0.00098
Ga19 0.00047 0.00164 -0.00110
Ga20 -0.00154 0.00022 0.00338
Ga21 -0.00173 0.00246 -0.00071
Ga22 -0.00094 0.00116 0.00002
Ga23 -0.00075 0.00028 -0.00165
Ga24 0.00277 -0.00171 0.00079
Ga25 -0.00034 0.00091 -0.00093
Ga26 -0.00190 -0.00451 0.00194
Ga27 0.00750 0.00932 0.00323
Ga28 -0.00476 0.00828 -0.00004
Ga29 0.00045 -0.00046 0.00035
Ga30 0.00193 0.00061 -0.00006
Ga31 0.00009 -0.00027 -0.00007
Ga32 0.00116 -0.00315 0.00361
Zn1 -0.00003 0.00009 -0.00022
Zn2 0.00178 -0.00113 -0.00096
Zn3 0.00127 -0.00131 0.00314
Zn4 -0.00199 0.00038 0.00046
Zn5 0.00046 -0.00128 -0.00018
Zn6 -0.00126 0.00019 0.00042
Zn7 -0.00545 0.00701 -0.00188
Zn8 0.00184 0.00060 -0.00032
Zn9 -0.00104 0.00149 0.00277
Zn10 0.00074 0.00055 0.00276
Zn11 0.00179 0.00020 0.00198
Zn12 0.00191 -0.00027 -0.00057

Ga13 moved by -0.00070 -0.01498 0.00012
Co1 0.01371 -0.03165 -0.03284
Co2 -0.00276 0.00228 -0.00257
Co3 -0.00088 0.00300 -0.00290
Co4 0.01457 -0.02814 -0.02540
Ga1 0.00077 0.00082 -0.00241
Ga2 -0.00156 0.00039 0.00073
Ga3 -0.00042 -0.00022 0.00092
Ga4 -0.00003 -0.00103 0.00004
Ga5 -0.00018 0.00194 -0.00023
Ga6 -0.00118 -0.00008 -0.00038
Ga7 -0.00267 0.00173 -0.00658
Ga8 0.00238 -0.00110 0.00104
Ga9 -0.00541 -0.00532 -0.00163
Ga10 0.00039 -0.00141 0.00108
Ga11 0.00057 -0.00003 -0.00047
Ga12 0.00222 0.00305 -0.00187
Ga13 -0.02946 0.08405 0.07669
Ga14 -0.00082 -0.00306 -0.00130
Ga15 -0.00171 -0.00080 -0.00402
Ga16 -0.00224 0.00067 0.00226
Ga17 0.00130 0.00004 -0.00056
Ga18 -0.00121 0.00192 -0.00037
Ga19 -0.00011 0.00194 -0.00019
Ga20 0.00178 -0.00146 0.00003
Ga21 -0.00247 -0.00223 -0.00165
Ga22 0.00005 0.00041 0.00078
Ga23 -0.00080 -0.00051 -0.00084
Ga24 0.00261 -0.00291 0.00104
Ga25 -0.00151 -0.00082 0.00237
Ga26 0.00206 0.00449 -0.00223
Ga27 -0.00543 -0.00574 -0.00434
Ga28 0.00664 -0.01071 0.00218
Ga29 0.00109 -0.00198 0.00084
Ga30 0.00060 -0.00116 -0.00041
Ga31 0.00066 0.00024 -0.00072
Ga32 -0.00227 0.00235 -0.00417
Zn1 -0.00034 -0.00026 -0.00136
Zn2 0.00136 -0.00083 0.00003
Zn3 0.00104 -0.00165 -0.00018
Zn4 -0.00162 0.00024 0.00072
Zn5 0.00068 0.00001 0.00231
Zn6 0.00200 -0.00061 -0.00163
Zn7 0.00383 -0.00628 0.00207
Zn8 0.00142 -0.00006 -0.00014
Zn9 -0.00094 0.00126 0.00282
Zn10 0.00038 -0.00063 0.00156
Zn11 0.00183 0.00005 0.00256
Zn12 0.00207 -0.00022 -0.00068

Ga13 moved by 0.00149 0.00497 0.01407
Co1 -0.02152 0.04598 0.05524
Co2 -0.00352 -0.00208 0.00036
Co3 -0.00192 0.00007 -0.00031
Co4 -0.02055 0.03479 0.06032
Ga1 0.00089 0.00137 -0.00250
Ga2 -0.00189 0.00019 0.00091
Ga3 -0.00105 -0.00009 0.00058
Ga4 -0.00027 -0.00066 -0.00037
Ga5 -0.00052 0.00162 -0.00014
Ga6 -0.00170 -0.00013 -0.00113
Ga7 0.00877 -0.00124 0.00962
Ga8 0.00189 -0.00092 -0.00029
Ga9 0.00404 0.00604 0.00102
Ga10 -0.00047 -0.00016 -0.00021
Ga11 0.00058 0.00059 -0.00276
Ga12 -0.00712 -0.00128 -0.00004
Ga13 0.04844 -0.09802 -0.15484
Ga14 0.00029 0.00200 0.00187
Ga15 -0.00137 -0.00007 0.00125
Ga16 -0.00616 -0.00451 0.00537
Ga17 0.00152 0.00058 -0.00075
Ga18 -0.00107 0.00165 -0.00092
Ga19 -0.00032 0.00156 -0.00075
Ga20 -0.00283 0.00069 0.00382
Ga21 -0.00174 0.00323 0.00054
Ga22 -0.00059 0.00058 0.00039
Ga23 -0.00100 -0.00020 -0.00121
Ga24 0.00282 -0.00159 0.00082
Ga25 -0.00145 -0.00005 -0.00067
Ga26 -0.00728 -0.00102 -0.00058
Ga27 0.00657 0.01081 -0.00030
Ga28 -0.00145 0.00272 -0.00082
Ga29 0.00052 -0.00050 0.00005
Ga30 0.00140 0.00041 -0.00030
Ga31 0.00047 0.00022 0.00005
Ga32 0.00958 -0.00156 0.01138
Zn1 -0.00012 -0.00027 -0.00024
Zn2 0.00173 -0.00117 -0.00056
Zn3 0.00112 -0.00138 0.00367
Zn4 -0.00180 0.00065 0.00032
Zn5 -0.00268 -0.00458 0.00623
Zn6 -0.00191 0.00032 0.00074
Zn7 -0.00308 0.00339 -0.00170
Zn8 0.00174 0.00077 -0.00039
Zn9 -0.00107 0.00157 0.00274
Zn10 0.00059 0.00011 0.00284
Zn11 0.00159 0.00013 0.00181
Zn12 0.00191 -0.00056 -0.00017

Ga13 moved by -0.00149 -0.00497 -0.01407
Co1 0.02188 -0.04473 -0.06007
Co2 -0.00277 0.00188 -0.00281
Co3 -0.00135 0.00338 -0.00307
Co4 0.02186 -0.03676 -0.05190
Ga1 0.00068 0.00102 -0.00214
Ga2 -0.00185 0.00039 0.00024
Ga3 -0.00086 0.00031 0.00064
Ga4 0.00031 -0.00083 0.00015
Ga5 -0.00069 0.00165 -0.00005
Ga6 -0.00072 -0.00053 -0.00049
Ga7 -0.00978 -0.00026 -0.01417
Ga8 0.00250 -0.00116 0.00110
Ga9 -0.00447 -0.00605 0.00086
Ga10 0.00012 -0.00137 0.00144
Ga11 0.00174 0.00081 -0.00026
Ga12 0.00667 -0.00040 0.00008
Ga13 -0.04791 0.10070 0.15574
Ga14 -0.00111 -0.00421 -0.00216
Ga15 -0.00155 -0.00097 -0.00525
Ga16 0.00278 0.00520 -0.00618
Ga17 0.00072 -0.00042 -0.00055
Ga18 -0.00084 0.00222 -0.00044
Ga19 0.00070 0.00203 -0.00056
Ga20 0.00301 -0.00189 -0.00038
Ga21 -0.00246 -0.00305 -0.00293
Ga22 -0.00029 0.00098 0.00041
Ga23 -0.00055 -0.00003 -0.00129
Ga24 0.00254 -0.00304 0.00101
Ga25 -0.00041 0.00011 0.00217
Ga26 0.00737 0.00104 0.00022
Ga27 -0.00458 -0.00724 -0.00101
Ga28 0.00311 -0.00482 0.00294
Ga29 0.00102 -0.00194 0.00113
Ga30 0.00113 -0.00096 -0.00016
Ga31 0.00028 -0.00026 -0.00082
Ga32 -0.01032 0.00083 -0.01140
Zn1 -0.00025 0.00009 -0.00133
Zn2 0.00142 -0.00080 -0.00036
Zn3 0.00118 -0.00160 -0.00074
Zn4 -0.00181 -0.00004 0.00085
Zn5 0.00395 0.00345 -0.00430
Zn6 0.00268 -0.00076 -0.00196
Zn7 0.00167 -0.00296 0.00191
Zn8 0.00152 -0.00023 -0.00008
Zn9 -0.00091 0.00118 0.00284
Zn10 0.00054 -0.00017 0.00148
Zn11 0.00201 0.00011 0.00270
Zn12 0.00208 0.00007 -0.00108

Ga14 moved by 0.01500 -0.00001 0.00004
Co1 -0.00045 0.00216 -0.00103
Co2 -0.00242 -0.00198 -0.00167
Co3 -0.00123 0.00184 -0.00219
Co4 0.00143 -0.00001 0.00475
Ga1 0.00089 0.00136 -0.00171
Ga2 0.00319 0.00418 0.02011
Ga3 -0.00024 0.00102 0.00109
Ga4 -0.00037 -0.00111 -0.00071
Ga5 -0.00036 0.00213 0.00018
Ga6 -0.00024 -0.00028 -0.00177
Ga7 -0.00089 -0.00092 -0.00231
Ga8 0.00187 -0.00114 0.00040
Ga9 -0.00022 0.00031 0.00130
Ga10 0.00033 0.00816 -0.00461
Ga11 0.00135 0.00116 -0.00225
Ga12 0.00005 -0.00121 -0.00024
Ga13 0.00001 0.00151 0.00120
Ga14 -0.06518 0.01628 0.00327
Ga15 -0.00611 -0.00109 -0.00253
Ga16 -0.00118 0.00168 -0.00036
Ga17 0.00134 0.00015 -0.00081
Ga18 -0.00055 0.00156 -0.00046
Ga19 0.00006 0.00162 -0.00067
Ga20 0.02050 0.01071 -0.00170
Ga21 -0.00219 -0.00025 -0.00125
Ga22 -0.00039 0.00053 0.00025
Ga23 -0.00088 0.00032 -0.00104
Ga24 0.00271 -0.00236 0.00073
Ga25 -0.00101 0.00007 0.00185
Ga26 0.00026 0.00168 0.00040
Ga27 0.02334 -0.01513 -0.02269
Ga28 0.00122 -0.00081 0.00080
Ga29 0.00052 -0.00106 0.00076
Ga30 0.00143 -0.00102 0.00024
Ga31 -0.00018 -0.00030 -0.00002
Ga32 0.00080 -0.00193 -0.00085
Zn1 0.00688 -0.00047 0.00031
Zn2 0.00436 -0.00087 -0.00145
Zn3 0.00097 -0.00152 0.00095
Zn4 -0.00183 -0.00064 -0.00069
Zn5 0.00046 -0.00056 0.00121
Zn6 0.00053 -0.00003 -0.00045
Zn7 -0.00125 0.00109 0.00593
Zn8 0.01026 -0.02568 0.00043
Zn9 -0.00101 0.00131 0.00277
Zn10 0.00071 0.00002 0.00210
Zn11 0.00116 -0.00043 0.00297
Zn12 0.00150 -0.00004 -0.00055

Ga14 moved by -0.01500 0.00001 -0.00004
Co1 -0.00112 0.00244 -0.00017
Co2 -0.00385 0.00176 -0.00078
Co3 -0.00206 0.00164 -0.00122
Co4 0.00192 -0.00444 -0.00011
Ga1 0.00066 0.00106 -0.00291
Ga2 -0.00699 -0.00352 -0.01855
Ga3 -0.00167 -0.00078 0.00014
Ga4 0.00042 -0.00041 0.00045
Ga5 -0.00084 0.00116 -0.00036
Ga6 -0.00217 -0.00037 0.00008
Ga7 0.00019 -0.00053 -0.00175
Ga8 0.00250 -0.00095 0.00042
Ga9 -0.00013 -0.00017 0.00060
Ga10 -0.00076 -0.00946 0.00572
Ga11 0.00095 0.00025 -0.00077
Ga12 -0.00045 -0.00049 0.00019
Ga13 0.00060 0.00066 -0.00006
Ga14 0.06383 -0.01864 -0.00308
Ga15 0.00315 0.00014 -0.00161
Ga16 -0.00212 -0.00089 -0.00055
Ga17 0.00089 -0.00002 -0.00048
Ga18 -0.00134 0.00231 -0.00090
Ga19 0.00031 0.00198 -0.00062
Ga20 -0.02105 -0.01267 0.00520
Ga21 -0.00202 0.00046 -0.00112
Ga22 -0.00051 0.00103 0.00056
Ga23 -0.00067 -0.00055 -0.00146
Ga24 0.00266 -0.00226 0.00110
Ga25 -0.00082 0.00000 -0.00035
Ga26 -0.00025 -0.00164 -0.00065
Ga27 -0.02080 0.01774 0.02044
Ga28 0.00045 -0.00136 0.00131
Ga29 0.00101 -0.00139 0.00042
Ga30 0.00111 0.00047 -0.00072
Ga31 0.00093 0.00027 -0.00077
Ga32 -0.00179 0.00119 0.00039
Zn1 -0.00687 0.00043 -0.00186
Zn2 -0.00118 -0.00111 0.00058
Zn3 0.00134 -0.00146 0.00202
Zn4 -0.00176 0.00127 0.00186
Zn5 0.00071 -0.00065 0.00084
Zn6 0.00019 -0.00037 -0.00075
Zn7 -0.00013 -0.00060 -0.00572
Zn8 -0.00687 0.02686 -0.00090
Zn9 -0.00097 0.00144 0.00282
Zn10 0.00042 -0.00009 0.00222
Zn11 0.00243 0.00067 0.00156
Zn12 0.00250 -0.00043 -0.00071

Ga14 moved by 0.00070 0.01498 -0.00012
Co1 -0.00109 0.00188 -0.00123
Co2 -0.00167 0.00348 -0.00173
Co3 -0.00113 0.00290 -0.00284
Co4 0.00499 0.04229 0.01611
Ga1 0.00032 0.00156 -0.00259
Ga2 0.00119 -0.00062 0.00898
Ga3 -0.00038 0.00297 0.00076
Ga4 0.00075 -0.00015 0.00105
Ga5 -0.00026 0.00260 0.00046
Ga6 -0.00060 -0.00078 -0.00225
Ga7 -0.00121 -0.00062 -0.00236
Ga8 0.00247 -0.00061 0.00044
Ga9 -0.00003 0.00060 0.00112
Ga10 0.01115 0.01179 -0.01251
Ga11 0.00126 0.00094 -0.00079
Ga12 -0.00042 -0.00083 0.00015
Ga13 -0.00157 0.00309 0.00333
Ga14 0.01484 -0.15096 -0.01378
Ga15 -0.00586 0.01211 -0.01760
Ga16 -0.00036 0.00314 -0.00214
Ga17 0.00185 0.00121 -0.00021
Ga18 -0.00106 0.00118 0.00035
Ga19 0.00047 0.00203 -0.00032
Ga20 0.01624 0.00383 -0.00064
Ga21 -0.00231 0.00006 -0.00157
Ga22 -0.00074 0.00105 0.00054
Ga23 -0.00085 -0.00005 -0.00107
Ga24 0.00272 -0.00271 0.00040
Ga25 0.00021 0.00102 0.00050
Ga26 0.00257 0.00226 0.00102
Ga27 -0.01744 0.00496 0.01352
Ga28 0.00110 -0.00119 0.00144
Ga29 0.00097 -0.00091 0.00004
Ga30 0.00022 -0.00063 -0.00046
Ga31 -0.00032 0.00001 -0.00076
Ga32 -0.00350 0.00428 -0.00131
Zn1 0.00021 0.00081 -0.00045
Zn2 0.00208 -0.00070 0.00002
Zn3 0.00120 -0.00150 0.00172
Zn4 -0.00238 0.00022 0.00016
Zn5 0.00050 -0.00067 0.00132
Zn6 0.00033 -0.00004 -0.00058
Zn7 0.00204 -0.00014 0.00712
Zn8 -0.02928 0.04951 -0.00168
Zn9 -0.00122 0.00227 0.00375
Zn10 0.00043 -0.00037 0.00212
Zn11 0.00151 0.00004 0.00266
Zn12 0.00208 -0.00063 -0.00019

Ga14 moved by -0.00070 -0.01498 0.00012
Co1 -0.00050 0.00272 0.00002
Co2 -0.00457 -0.00364 -0.00073
Co3 -0.00215 0.00055 -0.00054
Co4 -0.00211 -0.05050 -0.01278
Ga1 0.00123 0.00086 -0.00203
Ga2 -0.00508 0.00102 -0.00809
Ga3 -0.00149 -0.00269 0.00047
Ga4 -0.00070 -0.00138 -0.00128
Ga5 -0.00094 0.00067 -0.00065
Ga6 -0.00183 0.00011 0.00057
Ga7 0.00051 -0.00082 -0.00170
Ga8 0.00191 -0.00148 0.00035
Ga9 -0.00032 -0.00048 0.00078
Ga10 -0.01101 -0.01282 0.01313
Ga11 0.00102 0.00051 -0.00224
Ga12 0.00002 -0.00086 -0.00019
Ga13 0.00222 -0.00100 -0.00227
Ga14 -0.01377 0.14975 0.01520
Ga15 0.00303 -0.01368 0.01425
Ga16 -0.00295 -0.00243 0.00126
Ga17 0.00039 -0.00107 -0.00110
Ga18 -0.00082 0.00268 -0.00171
Ga19 -0.00010 0.00154 -0.00098
Ga20 -0.01646 -0.00510 0.00408
Ga21 -0.00190 0.00017 -0.00079
Ga22 -0.00015 0.00052 0.00025
Ga23 -0.00070 -0.00016 -0.00142
Ga24 0.00266 -0.00191 0.00144
Ga25 -0.00207 -0.00094 0.00097
Ga26 -0.00263 -0.00228 -0.00130
Ga27 0.01954 -0.00148 -0.01502
Ga28 0.00057 -0.00100 0.00068
Ga29 0.00058 -0.00153 0.00114
Ga30 0.00229 0.00008 0.00001
Ga31 0.00108 -0.00007 -0.00002
Ga32 0.00254 -0.00511 0.00087
Zn1 -0.00058 -0.00099 -0.00112
Zn2 0.00106 -0.00127 -0.00096
Zn3 0.00111 -0.00147 0.00124
Zn4 -0.00123 0.00043 0.00103
Zn5 0.00067 -0.00054 0.00073
Zn6 0.00040 -0.00037 -0.00062
Zn7 -0.00348 0.00071 -0.00693
Zn8 0.03076 -0.04638 0.00117
Zn9 -0.00077 0.00050 0.00184
Zn10 0.00069 0.00030 0.00219
Zn11 0.00209 0.00019 0.00187
Zn12 0.00190 0.00016 -0.00109

Ga14 moved by 0.00149 0.00497 0.01407
Co1 -0.00109 0.00315 -0.00177
Co2 -0.00077 0.00158 -0.00083
Co3 -0.00163 0.00254 -0.00190
Co4 0.00588 0.02243 0.01295
Ga1 0.00070 0.00146 -0.00198
Ga2 0.02134 0.00910 0.04247
Ga3 -0.00022 0.00120 0.00056
Ga4 -0.00062 0.00161 0.00123
Ga5 -0.00039 0.00214 -0.00071
Ga6 -0.00268 -0.00113 0.00262
Ga7 -0.00132 -0.00061 -0.00138
Ga8 0.00183 -0.00044 0.00110
Ga9 0.00016 -0.00031 0.00113
Ga10 -0.00235 -0.00595 0.00336
Ga11 0.00102 0.00113 -0.00103
Ga12 -0.00004 -0.00047 0.00021
Ga13 -0.00139 0.00292 0.00326
Ga14 0.00110 -0.06314 -0.08284
Ga15 -0.00263 -0.01133 -0.00087
Ga16 -0.00095 0.00228 -0.00127
Ga17 0.00141 0.00012 -0.00008
Ga18 -0.00121 0.00258 -0.00046
Ga19 0.00031 0.00148 -0.00023
Ga20 0.00611 0.00124 -0.00278
Ga21 -0.00224 -0.00040 -0.00081
Ga22 -0.00043 0.00091 0.00048
Ga23 -0.00072 -0.00014 -0.00150
Ga24 0.00260 -0.00234 0.00090
Ga25 -0.00072 0.00108 0.00021
Ga26 0.00168 0.00277 0.00081
Ga27 -0.02575 0.01340 0.01514
Ga28 0.00061 -0.00182 0.00142
Ga29 0.00060 -0.00252 0.00231
Ga30 0.00079 -0.00031 -0.00035
Ga31 0.00046 -0.00041 -0.00065
Ga32 -0.00234 0.00085 -0.00104
Zn1 0.00026 0.00071 -0.00298
Zn2 0.00122 -0.00040 -0.00004
Zn3 0.00054 -0.00147 0.00075
Zn4 -0.00207 -0.00071 -0.00042
Zn5 0.00043 -0.00022 0.00072
Zn6 0.00059 -0.00025 -0.00069
Zn7 0.00573 0.00243 0.01298
Zn8 -0.00748 0.01401 -0.00499
Zn9 -0.00115 0.00179 0.00318
Zn10 0.00065 -0.00012 0.00218
Zn11 0.00174 -0.00019 0.00226
Zn12 0.00246 -0.00023 -0.00063

Ga14 moved by -0.00149 -0.00497 -0.01407
Co1 -0.00050 0.00145 0.00057
Co2 -0.00548 -0.00183 -0.00163
Co3 -0.00167 0.00092 -0.00150
Co4 -0.00273 -0.02832 -0.00848
Ga1 0.00086 0.00095 -0.00264
Ga2 -0.02358 -0.00817 -0.03881
Ga3 -0.00169 -0.00098 0.00066
Ga4 0.00067 -0.00313 -0.00147
Ga5 -0.00081 0.00114 0.00053
Ga6 0.00023 0.00047 -0.00427
Ga7 0.00063 -0.00083 -0.00268
Ga8 0.00255 -0.00163 -0.00028
Ga9 -0.00052 0.00045 0.00076
Ga10 0.00199 0.00440 -0.00199
Ga11 0.00130 0.00027 -0.00199
Ga12 -0.00036 -0.00122 -0.00026
Ga13 0.00203 -0.00083 -0.00215
Ga14 -0.00392 0.06259 0.08097
Ga15 -0.00031 0.01016 -0.00321
Ga16 -0.00234 -0.00153 0.00038
Ga17 0.00083 0.00002 -0.00122
Ga18 -0.00068 0.00129 -0.00090
Ga19 0.00007 0.00209 -0.00106
Ga20 -0.00578 -0.00240 0.00627
Ga21 -0.00196 0.00063 -0.00155
Ga22 -0.00047 0.00066 0.00033
Ga23 -0.00082 -0.00010 -0.00098
Ga24 0.00278 -0.00228 0.00093
Ga25 -0.00110 -0.00102 0.00127
Ga26 -0.00170 -0.00278 -0.00107
Ga27 0.02848 -0.01039 -0.01673
Ga28 0.00107 -0.00034 0.00067
Ga29 0.00094 0.00009 -0.00114
Ga30 0.00173 -0.00025 -0.00011
Ga31 0.00028 0.00037 -0.00011
Ga32 0.00130 -0.00161 0.00057
Zn1 -0.00064 -0.00089 0.00141
Zn2 0.00192 -0.00156 -0.00089
Zn3 0.00175 -0.00148 0.00220
Zn4 -0.00154 0.00134 0.00161
Zn5 0.00074 -0.00099 0.00134
Zn6 0.00014 -0.00017 -0.00049
Zn7 -0.00749 -0.00212 -0.01342
Zn8 0.01077 -0.01365 0.00433
Zn9 -0.00084 0.00097 0.00242
Zn10 0.00047 0.00006 0.00213
Zn11 0.00186 0.00043 0.00228
Zn12 0.00152 -0.00023 -0.00062

Ga15 moved by 0.01500 -0.00001 0.00004
Co1 -0.00014 0.00218 -0.00004
Co2 -0.00325 0.00009 -0.00133
Co3 -0.00112 0.00199 -0.00230
Co4 0.00374 -0.00167 0.00396
Ga1 0.00072 0.00133 -0.00249
Ga2 0.00105 0.00568 0.00216
Ga3 -0.00101 -0.00009 0.00062
Ga4 -0.00004 -0.00075 -0.00050
Ga5 -0.00047 0.00145 -0.00024
Ga6 -0.00071 -0.00746 -0.00501
Ga7 -0.00076 -0.00092 -0.00248
Ga8 0.00272 -0.00138 0.00057
Ga9 0.00017 0.00052 0.00099
Ga10 0.00000 -0.00070 0.00072
Ga11 0.00121 0.00064 -0.00135
Ga12 -0.00037 -0.00089 -0.00020
Ga13 0.00018 0.00134 0.00060
Ga14 -0.00503 -0.00545 0.00066
Ga15 -0.05297 0.00363 0.00985
Ga16 -0.00219 0.00566 0.00197
Ga17 -0.00089 0.00087 -0.00099
Ga18 0.00739 0.01126 -0.01527
Ga19 0.00145 0.00188 -0.00125
Ga20 0.01019 -0.00348 0.00581
Ga21 -0.00203 0.00007 -0.00187
Ga22 -0.00023 0.00056 0.00023
Ga23 -0.00073 -0.00009 -0.00126
Ga24 0.00289 -0.00239 0.00114
Ga25 -0.00113 0.00016 0.00096
Ga26 0.00131 0.00130 0.00212
Ga27 0.00159 0.00168 -0.00165
Ga28 0.00069 -0.00109 0.00100
Ga29 0.00051 -0.00130 0.00101
Ga30 0.00101 -0.00036 -0.00012
Ga31 0.00024 -0.00006 0.00042
Ga32 0.01204 -0.00946 -0.01914
Zn1 -0.00065 0.00081 -0.00120
Zn2 0.00375 -0.00266 -0.00081
Zn3 0.00184 0.00013 0.00389
Zn4 -0.00126 -0.00068 0.00026
Zn5 0.00048 -0.00084 0.00115
Zn6 0.00031 -0.00007 0.00067
Zn7 -0.00038 -0.00033 0.00043
Zn8 0.00152 0.00031 -0.00013
Zn9 -0.00116 0.00155 0.00263
Zn10 0.00031 -0.00012 0.00271
Zn11 0.01811 0.00125 0.00559
Zn12 0.00110 -0.00414 0.00751

Ga15 moved by -0.01500 0.00001 -0.00004
Co1 -0.00144 0.00242 -0.00119
Co2 -0.00303 -0.00033 -0.00112
Co3 -0.00216 0.00148 -0.00110
Co4 -0.00026 -0.00303 0.00072
Ga1 0.00084 0.00106 -0.00217
Ga2 -0.00489 -0.00500 -0.00099
Ga3 -0.00091 0.00031 0.00060
Ga4 0.00009 -0.00074 0.00027
Ga5 -0.00073 0.00182 0.00006
Ga6 -0.00160 0.00682 0.00342
Ga7 0.00003 -0.00052 -0.00158
Ga8 0.00167 -0.00069 0.00024
Ga9 -0.00053 -0.00039 0.00092
Ga10 -0.00034 -0.00083 0.00052
Ga11 0.00109 0.00076 -0.00167
Ga12 -0.00003 -0.00079 0.00016
Ga13 0.00046 0.00082 0.00054
Ga14 0.00424 0.00310 -0.00089
Ga15 0.04840 -0.00401 -0.01436
Ga16 -0.00103 -0.00488 -0.00287
Ga17 0.00314 -0.00068 -0.00029
Ga18 -0.00937 -0.00765 0.01447
Ga19 -0.00108 0.00165 -0.00006
Ga20 -0.01014 0.00238 -0.00266
Ga21 -0.00218 0.00013 -0.00049
Ga22 -0.00067 0.00100 0.00058
Ga23 -0.00082 -0.00013 -0.00123
Ga24 0.00248 -0.00223 0.00070
Ga25 -0.00071 -0.00010 0.00052
Ga26 -0.00132 -0.00127 -0.00237
Ga27 0.00028 0.00165 0.00032
Ga28 0.00098 -0.00109 0.00111
Ga29 0.00103 -0.00114 0.00017
Ga30 0.00153 -0.00019 -0.00035
Ga31 0.00052 0.00002 -0.00121
Ga32 -0.01269 0.00826 0.01799
Zn1 0.00029 -0.00097 -0.00037
Zn2 -0.00056 0.00074 -0.00013
Zn3 0.00047 -0.00309 -0.00089
Zn4 -0.00236 0.00131 0.00092
Zn5 0.00070 -0.00036 0.00091
Zn6 0.00043 -0.00033 -0.00186
Zn7 -0.00105 0.00082 -0.00021
Zn8 0.00175 0.00023 -0.00035
Zn9 -0.00081 0.00121 0.00297
Zn10 0.00082 0.00005 0.00163
Zn11 -0.01339 -0.00117 -0.00077
Zn12 0.00282 0.00354 -0.00857

Ga15 moved by 0.00070 0.01498 -0.00012
Co1 -0.00037 0.00271 -0.00063
Co2 -0.00371 -0.00087 -0.00120
Co3 -0.00151 0.00213 -0.00206
Co4 0.00279 -0.00022 0.00282
Ga1 0.00114 0.00163 -0.00279
Ga2 0.00932 0.01590 0.00428
Ga3 -0.00117 -0.00040 0.00044
Ga4 -0.00127 0.00009 -0.00045
Ga5 -0.00050 0.00191 0.00001
Ga6 -0.00692 0.00214 0.00984
Ga7 -0.00061 -0.00052 -0.00253
Ga8 0.00239 -0.00158 0.00078
Ga9 0.00002 0.00012 0.00085
Ga10 0.00043 -0.00088 0.00089
Ga11 0.00134 0.00105 -0.00095
Ga12 -0.00023 -0.00082 -0.00018
Ga13 -0.00025 0.00136 0.00098
Ga14 -0.00122 0.01185 -0.01639
Ga15 -0.00035 -0.04818 0.00213
Ga16 0.00230 0.00908 0.00469
Ga17 0.00001 0.00216 -0.00056
Ga18 0.00615 0.00193 -0.00853
Ga19 0.00213 0.00371 -0.00187
Ga20 -0.00167 -0.00240 0.00085
Ga21 -0.00184 0.00027 -0.00032
Ga22 -0.00066 0.00042 0.00064
Ga23 -0.00015 0.00028 -0.00145
Ga24 0.00255 -0.00215 0.00080
Ga25 -0.00071 -0.00014 0.00075
Ga26 0.00106 -0.00002 0.00073
Ga27 0.00050 0.00209 -0.00228
Ga28 0.00099 -0.00089 0.00094
Ga29 0.00065 -0.00146 0.00087
Ga30 0.00134 0.00010 -0.00013
Ga31 0.00108 -0.00045 -0.00051
Ga32 -0.01333 0.00012 0.00931
Zn1 0.00004 0.00053 -0.00084
Zn2 0.00152 -0.00022 -0.00051
Zn3 0.00247 -0.00144 0.00288
Zn4 -0.00108 -0.00078 0.00111
Zn5 0.00074 -0.00041 0.00074
Zn6 0.00000 -0.00014 -0.00020
Zn7 -0.00080 0.00022 -0.00015
Zn8 0.00158 -0.00060 0.00003
Zn9 -0.00087 0.00009 0.00226
Zn10 0.00037 0.00006 0.00301
Zn11 0.00056 -0.00120 0.00223
Zn12 -0.00425 0.00386 -0.01033

Ga15 moved by -0.00070 -0.01498 0.00012
Co1 -0.00122 0.00188 -0.00058
Co2 -0.00256 0.00067 -0.00127
Co3 -0.00178 0.00134 -0.00133
Co4 0.00051 -0.00436 0.00188
Ga1 0.00042 0.00076 -0.00187
Ga2 -0.01261 -0.01429 -0.00284
Ga3 -0.00074 0.00063 0.00077
Ga4 0.00133 -0.00159 0.00020
Ga5 -0.00071 0.00137 -0.00019
Ga6 0.00436 -0.00276 -0.01117
Ga7 -0.00012 -0.00091 -0.00154
Ga8 0.00199 -0.00047 0.00004
Ga9 -0.00038 0.00002 0.00105
Ga10 -0.00079 -0.00066 0.00038
Ga11 0.00098 0.00034 -0.00205
Ga12 -0.00017 -0.00088 0.00013
Ga13 0.00087 0.00079 0.00016
Ga14 0.00033 -0.01359 0.01547
Ga15 -0.00291 0.04550 -0.00653
Ga16 -0.00570 -0.00859 -0.00587
Ga17 0.00229 -0.00205 -0.00073
Ga18 -0.00810 0.00210 0.00730
Ga19 -0.00184 -0.00012 0.00058
Ga20 0.00194 0.00112 0.00259
Ga21 -0.00236 -0.00005 -0.00204
Ga22 -0.00024 0.00114 0.00018
Ga23 -0.00139 -0.00055 -0.00103
Ga24 0.00283 -0.00248 0.00102
Ga25 -0.00113 0.00021 0.00073
Ga26 -0.00104 0.00006 -0.00096
Ga27 0.00137 0.00124 0.00097
Ga28 0.00069 -0.00127 0.00117
Ga29 0.00089 -0.00099 0.00031
Ga30 0.00119 -0.00066 -0.00033
Ga31 -0.00033 0.00041 -0.00027
Ga32 0.01236 -0.00077 -0.00981
Zn1 -0.00038 -0.00067 -0.00076
Zn2 0.00163 -0.00176 -0.00043
Zn3 -0.00015 -0.00154 0.00008
Zn4 -0.00254 0.00139 0.00005
Zn5 0.00043 -0.00079 0.00132
Zn6 0.00074 -0.00025 -0.00098
Zn7 -0.00063 0.00027 0.00038
Zn8 0.00169 0.00114 -0.00051
Zn9 -0.00111 0.00267 0.00334
Zn10 0.00075 -0.00013 0.00133
Zn11 0.00295 0.00146 0.00229
Zn12 0.00839 -0.00435 0.00938

Ga15 moved by 0.00149 0.00497 0.01407
Co1 -0.00053 0.00201 -0.00071
Co2 -0.00387 -0.00088 -0.00083
Co3 -0.00157 0.00244 -0.00114
Co4 0.00849 0.00032 0.04191
Ga1 0.00139 0.00210 -0.00223
Ga2 0.00461 0.00995 0.00074
Ga3 -0.00102 -0.00023 0.00063
Ga4 -0.00090 -0.00137 0.00006
Ga5 -0.00048 0.00315 0.00060
Ga6 -0.00952 0.01234 0.01506
Ga7 -0.00082 -0.00062 -0.00371
Ga8 0.00280 -0.00164 0.00043
Ga9 -0.00011 0.00025 0.00146
Ga10 0.00014 -0.00058 0.00101
Ga11 0.00117 0.00100 -0.00077
Ga12 -0.00043 -0.00115 -0.00013
Ga13 -0.00163 0.00316 0.00340
Ga14 -0.00151 -0.01213 0.00115
Ga15 0.00670 -0.01303 -0.11614
Ga16 0.00353 0.01229 0.00355
Ga17 0.00033 -0.00073 -0.00078
Ga18 -0.01349 -0.00551 0.01385
Ga19 0.00110 0.00127 -0.00113
Ga20 0.00685 -0.00410 0.00274
Ga21 -0.00301 -0.00043 -0.00180
Ga22 -0.00070 0.00071 0.00050
Ga23 -0.00078 0.00058 -0.00076
Ga24 0.00306 -0.00308 0.00148
Ga25 -0.00044 0.00016 0.00146
Ga26 0.00389 0.00169 0.00236
Ga27 -0.00144 0.00038 0.00235
Ga28 0.00069 -0.00120 0.00097
Ga29 0.00037 -0.00144 0.00048
Ga30 0.00123 -0.00002 -0.00020
Ga31 0.00159 -0.00127 -0.00044
Ga32 -0.02343 0.00937 0.01069
Zn1 -0.00088 -0.00021 -0.00118
Zn2 0.00125 0.00053 0.00027
Zn3 0.00282 -0.00026 0.00413
Zn4 -0.00155 -0.00074 0.00080
Zn5 0.00064 -0.00060 0.00129
Zn6 0.00048 -0.00008 -0.00167
Zn7 0.00004 -0.00138 0.00096
Zn8 0.00124 0.00050 0.00000
Zn9 -0.00115 0.00080 0.00263
Zn10 0.00088 -0.00005 0.00164
Zn11 0.00490 -0.00057 0.00288
Zn12 0.00905 -0.01172 0.01215

Ga15 moved by -0.00149 -0.00497 -0.01407
Co1 -0.00109 0.00256 -0.00054
Co2 -0.00240 0.00064 -0.00163
Co3 -0.00173 0.00103 -0.00224
Co4 -0.00576 -0.00504 -0.04087
Ga1 0.00018 0.00031 -0.00240
Ga2 -0.00830 -0.00909 0.00033
Ga3 -0.00090 0.00045 0.00058
Ga4 0.00095 -0.00011 -0.00026
Ga5 -0.00073 0.00013 -0.00076
Ga6 0.00668 -0.01240 -0.01601
Ga7 0.00006 -0.00082 -0.00035
Ga8 0.00160 -0.00048 0.00038
Ga9 -0.00024 -0.00011 0.00044
Ga10 -0.00051 -0.00096 0.00021
Ga11 0.00116 0.00041 -0.00224
Ga12 0.00004 -0.00054 0.00009
Ga13 0.00229 -0.00104 -0.00237
Ga14 0.00071 0.00998 -0.00139
Ga15 -0.00905 0.01229 0.11513
Ga16 -0.00697 -0.01195 -0.00459
Ga17 0.00191 0.00087 -0.00051
Ga18 0.01130 0.00915 -0.01496
Ga19 -0.00073 0.00233 -0.00018
Ga20 -0.00675 0.00290 0.00069
Ga21 -0.00119 0.00064 -0.00054
Ga22 -0.00020 0.00086 0.00030
Ga23 -0.00076 -0.00080 -0.00173
Ga24 0.00231 -0.00155 0.00035
Ga25 -0.00140 -0.00008 0.00002
Ga26 -0.00397 -0.00168 -0.00266
Ga27 0.00334 0.00298 -0.00371
Ga28 0.00099 -0.00096 0.00113
Ga29 0.00117 -0.00100 0.00070
Ga30 0.00130 -0.00053 -0.00027
Ga31 -0.00085 0.00125 -0.00034
Ga32 0.02313 -0.01043 -0.01153
Zn1 0.00051 0.00004 -0.00039
Zn2 0.00191 -0.00250 -0.00120
Zn3 -0.00051 -0.00272 -0.00116
Zn4 -0.00207 0.00138 0.00038
Zn5 0.00053 -0.00060 0.00076
Zn6 0.00024 -0.00032 0.00047
Zn7 -0.00149 0.00190 -0.00078
Zn8 0.00203 0.00004 -0.00047
Zn9 -0.00083 0.00194 0.00295
Zn10 0.00023 -0.00003 0.00271
Zn11 -0.00129 0.00080 0.00159
Zn12 -0.00488 0.01085 -0.01312

Ga16 moved by 0.01500 -0.00001 0.00004
Co1 -0.00048 0.00271 0.00052
Co2 -0.00194 -0.00269 -0.00068
Co3 -0.00200 0.00132 -0.00163
Co4 0.00355 0.00308 -0.00179
Ga1 0.00055 0.00172 -0.00346
Ga2 -0.00171 0.00023 0.00037
Ga3 0.00899 -0.02111 -0.00277
Ga4 0.00030 0.00024 -0.00067
Ga5 -0.00019 0.00192 -0.00012
Ga6 -0.00075 -0.00045 -0.00057
Ga7 -0.00015 -0.00057 -0.00212
Ga8 0.00223 -0.00067 -0.00026
Ga9 -0.00019 -0.00033 0.00119
Ga10 0.00007 -0.00050 0.00039
Ga11 0.00072 0.00810 0.00152
Ga12 -0.00032 -0.00107 -0.00093
Ga13 0.00019 0.00165 -0.00438
Ga14 0.00008 0.00014 0.00008
Ga15 -0.00208 0.00353 0.00219
Ga16 -0.06017 0.01123 -0.01687
Ga17 0.00027 -0.00090 0.01143
Ga18 -0.00119 0.00238 -0.00094
Ga19 0.00460 0.00091 -0.01151
Ga20 0.00086 -0.00193 0.00125
Ga21 -0.00215 0.00043 -0.00138
Ga22 0.00027 0.00101 -0.00053
Ga23 -0.00240 -0.00067 0.00041
Ga24 0.00293 -0.00226 0.00052
Ga25 -0.00101 -0.00025 0.00079
Ga26 0.01052 -0.01268 0.01742
Ga27 0.00162 0.00153 -0.00045
Ga28 0.00074 -0.00157 0.00110
Ga29 0.00048 -0.00127 0.00072
Ga30 0.00160 0.00013 -0.00026
Ga31 0.01718 0.00054 0.00209
Ga32 0.01323 0.00629 -0.00001
Zn1 -0.00022 -0.00083 -0.00086
Zn2 0.00127 -0.00109 -0.00029
Zn3 0.00125 -0.00140 0.00165
Zn4 -0.00171 0.00043 0.00109
Zn5 0.00010 -0.00066 0.00121
Zn6 0.00043 -0.00039 -0.00039
Zn7 -0.00080 0.00092 -0.00031
Zn8 0.00164 0.00074 -0.00028
Zn9 -0.00115 0.00199 0.00310
Zn10 0.00077 -0.00008 0.00207
Zn11 0.00153 0.00032 0.00206
Zn12 0.00264 -0.00011 0.00027

Ga16 moved by -0.01500 0.00001 -0.00004
Co1 -0.00111 0.00188 -0.00174
Co2 -0.00435 0.00242 -0.00177
Co3 -0.00128 0.00214 -0.00175
Co4 -0.00058 -0.00781 0.00637
Ga1 0.00102 0.00064 -0.00118
Ga2 -0.00204 0.00035 0.00079
Ga3 -0.01099 0.02087 0.00398
Ga4 -0.00025 -0.00173 0.00046
Ga5 -0.00101 0.00137 -0.00009
Ga6 -0.00169 -0.00019 -0.00110
Ga7 -0.00056 -0.00088 -0.00193
Ga8 0.00214 -0.00143 0.00109
Ga9 -0.00017 0.00046 0.00071
Ga10 -0.00041 -0.00103 0.00083
Ga11 0.00166 -0.00687 -0.00464
Ga12 -0.00007 -0.00061 0.00090
Ga13 0.00040 0.00049 0.00549
Ga14 -0.00086 -0.00240 -0.00039
Ga15 -0.00091 -0.00462 -0.00624
Ga16 0.05843 -0.00992 0.01614
Ga17 0.00183 0.00103 -0.01267
Ga18 -0.00070 0.00148 -0.00041
Ga19 -0.00444 0.00260 0.01073
Ga20 -0.00063 0.00068 0.00215
Ga21 -0.00205 -0.00021 -0.00098
Ga22 -0.00116 0.00056 0.00135
Ga23 0.00087 0.00045 -0.00290
Ga24 0.00245 -0.00239 0.00130
Ga25 -0.00084 0.00033 0.00069
Ga26 -0.01071 0.01313 -0.01826
Ga27 0.00026 0.00179 -0.00090
Ga28 0.00094 -0.00061 0.00099
Ga29 0.00104 -0.00117 0.00046
Ga30 0.00094 -0.00067 -0.00020
Ga31 -0.01742 -0.00094 -0.00297
Ga32 -0.01392 -0.00674 -0.00047
Zn1 -0.00015 0.00066 -0.00071
Zn2 0.00188 -0.00087 -0.00063
Zn3 0.00105 -0.00155 0.00131
Zn4 -0.00189 0.00019 0.00007
Zn5 0.00107 -0.00054 0.00084
Zn6 0.00030 -0.00002 -0.00081
Zn7 -0.00064 -0.00043 0.00053
Zn8 0.00161 -0.00021 -0.00018
Zn9 -0.00084 0.00074 0.00250
Zn10 0.00035 0.00000 0.00226
Zn11 0.00208 -0.00006 0.00250
Zn12 0.00136 -0.00038 -0.00153

Ga16 moved by 0.00070 0.01498 -0.00012
Co1 -0.00062 0.00357 0.00089
Co2 -0.00014 0.00108 -0.00129
Co3 -0.00155 0.00090 -0.00164
Co4 0.00663 0.03881 -0.01284
Ga1 0.00122 0.00164 -0.00274
Ga2 -0.00116 -0.00028 -0.00044
Ga3 -0.02399 0.03928 0.00115
Ga4 0.00013 0.00139 -0.00089
Ga5 -0.00081 0.00128 -0.00026
Ga6 -0.00123 -0.00023 -0.00073
Ga7 -0.00055 -0.00085 -0.00183
Ga8 0.00191 -0.00053 0.00051
Ga9 -0.00026 -0.00006 0.00093
Ga10 0.00063 -0.00160 -0.00016
Ga11 0.01077 0.01284 0.00980
Ga12 0.00127 -0.00032 -0.00001
Ga13 0.00296 0.00069 -0.00504
Ga14 0.00092 0.00171 0.00079
Ga15 0.00383 0.00846 0.00763
Ga16 0.00520 -0.12829 0.03128
Ga17 -0.00180 0.00212 -0.01693
Ga18 -0.00212 0.00211 -0.00060
Ga19 0.00039 0.00124 -0.00245
Ga20 -0.00372 0.00460 0.00221
Ga21 -0.00217 -0.00006 -0.00083
Ga22 -0.00004 0.00084 0.00010
Ga23 -0.00090 0.00054 0.00008
Ga24 0.00269 -0.00202 0.00063
Ga25 -0.00133 0.00012 0.00062
Ga26 -0.01648 0.00214 -0.01555
Ga27 0.00258 0.00318 -0.00148
Ga28 0.00031 -0.00123 0.00152
Ga29 0.00055 -0.00038 0.00071
Ga30 0.00207 -0.00005 -0.00075
Ga31 0.00312 0.00319 0.00086
Ga32 0.00853 0.00126 -0.00038
Zn1 -0.00083 0.00021 -0.00061
Zn2 0.00116 -0.00115 -0.00051
Zn3 0.00114 -0.00154 0.00127
Zn4 -0.00215 0.00058 0.00071
Zn5 0.00055 0.00001 0.00088
Zn6 0.00043 0.00015 -0.00039
Zn7 -0.00175 0.00154 -0.00107
Zn8 0.00157 0.00153 0.00016
Zn9 -0.00155 0.00160 0.00299
Zn10 0.00069 -0.00026 0.00229
Zn11 0.00047 0.00061 0.00189
Zn12 0.00340 -0.00037 -0.00049

Ga16 moved by -0.00070 -0.01498 0.00012
Co1 -0.00097 0.00104 -0.00209
Co2 -0.00619 -0.00138 -0.00116
Co3 -0.00173 0.00255 -0.00177
Co4 -0.00276 -0.04051 0.01593
Ga1 0.00033 0.00074 -0.00191
Ga2 -0.00257 0.00082 0.00159
Ga3 0.02349 -0.04110 0.00006
Ga4 -0.00011 -0.00295 0.00070
Ga5 -0.00039 0.00199 0.00007
Ga6 -0.00120 -0.00044 -0.00094
Ga7 -0.00017 -0.00059 -0.00223
Ga8 0.00246 -0.00156 0.00030
Ga9 -0.00010 0.00019 0.00097
Ga10 -0.00097 0.00005 0.00139
Ga11 -0.00886 -0.01197 -0.01341
Ga12 -0.00166 -0.00136 -0.00003
Ga13 -0.00232 0.00143 0.00614
Ga14 -0.00169 -0.00391 -0.00110
Ga15 -0.00657 -0.00917 -0.01130
Ga16 -0.01026 0.12836 -0.03019
Ga17 0.00409 -0.00184 0.01574
Ga18 0.00023 0.00174 -0.00079
Ga19 0.00002 0.00233 0.00108
Ga20 0.00386 -0.00578 0.00120
Ga21 -0.00203 0.00028 -0.00153
Ga22 -0.00084 0.00072 0.00070
Ga23 -0.00067 -0.00080 -0.00256
Ga24 0.00269 -0.00260 0.00120
Ga25 -0.00053 -0.00005 0.00086
Ga26 0.01624 -0.00219 0.01500
Ga27 -0.00066 0.00021 0.00011
Ga28 0.00137 -0.00095 0.00058
Ga29 0.00098 -0.00206 0.00048
Ga30 0.00047 -0.00049 0.00029
Ga31 -0.00241 -0.00324 -0.00161
Ga32 -0.00935 -0.00203 -0.00009
Zn1 0.00046 -0.00037 -0.00096
Zn2 0.00198 -0.00082 -0.00041
Zn3 0.00117 -0.00141 0.00169
Zn4 -0.00147 0.00005 0.00046
Zn5 0.00062 -0.00121 0.00118
Zn6 0.00030 -0.00055 -0.00080
Zn7 0.00030 -0.00100 0.00126
Zn8 0.00167 -0.00105 -0.00061
Zn9 -0.00043 0.00114 0.00260
Zn10 0.00044 0.00019 0.00204
Zn11 0.00313 -0.00035 0.00264
Zn12 0.00060 -0.00012 -0.00077

Ga16 moved by 0.00149 0.00497 0.01407
Co1 -0.00021 0.00252 0.00023
Co2 -0.00419 -0.00123 -0.00035
Co3 -0.00165 0.00094 -0.00245
Co4 -0.00136 -0.00077 0.00585
Ga1 0.00044 0.00160 -0.00301
Ga2 -0.00183 0.00051 0.00051
Ga3 -0.00831 0.00747 -0.00523
Ga4 0.00047 -0.00054 0.00025
Ga5 -0.00084 0.00139 0.00034
Ga6 -0.00140 -0.00041 -0.00040
Ga7 -0.00013 -0.00066 -0.00174
Ga8 0.00282 -0.00048 0.00008
Ga9 0.00001 0.00127 0.00238
Ga10 0.00022 -0.00141 0.00058
Ga11 0.00916 0.01439 0.01166
Ga12 -0.00074 -0.00155 -0.00114
Ga13 -0.00357 -0.00130 0.00537
Ga14 0.00016 -0.00170 -0.00009
Ga15 0.00256 0.00780 0.00367
Ga16 -0.01907 -0.01170 -0.06539
Ga17 0.01080 -0.01042 0.02166
Ga18 -0.00160 0.00369 0.00238
Ga19 -0.01009 0.00104 0.00806
Ga20 -0.00104 0.00056 0.00076
Ga21 -0.00178 0.00017 -0.00157
Ga22 -0.00042 0.00013 0.00049
Ga23 -0.00055 0.00052 -0.00216
Ga24 0.00251 -0.00197 0.00100
Ga25 -0.00095 -0.00016 0.00067
Ga26 0.01591 -0.01241 0.01200
Ga27 0.00086 0.00179 -0.00007
Ga28 0.00037 -0.00116 0.00093
Ga29 0.00060 -0.00076 0.00030
Ga30 0.00216 0.00062 0.00002
Ga31 0.00310 0.00022 -0.00282
Ga32 0.00265 0.00071 -0.00231
Zn1 -0.00068 0.00002 -0.00070
Zn2 0.00142 -0.00102 -0.00056
Zn3 0.00123 -0.00184 0.00168
Zn4 -0.00160 0.00023 0.00090
Zn5 0.00056 -0.00051 0.00100
Zn6 0.00030 0.00002 -0.00059
Zn7 -0.00045 0.00063 0.00052
Zn8 0.00095 0.00016 -0.00019
Zn9 -0.00078 0.00232 0.00176
Zn10 0.00044 0.00011 0.00252
Zn11 0.00083 0.00041 0.00206
Zn12 0.00271 0.00075 0.00116

Ga16 moved by -0.00149 -0.00497 -0.01407
Co1 -0.00138 0.00207 -0.00147
Co2 -0.00210 0.00097 -0.00211
Co3 -0.00163 0.00252 -0.00094
Co4 0.00456 -0.00417 -0.00124
Ga1 0.00113 0.00080 -0.00163
Ga2 -0.00192 0.00005 0.00065
Ga3 0.00641 -0.00714 0.00662
Ga4 -0.00044 -0.00097 -0.00047
Ga5 -0.00037 0.00190 -0.00054
Ga6 -0.00104 -0.00027 -0.00128
Ga7 -0.00058 -0.00078 -0.00232
Ga8 0.00156 -0.00160 0.00072
Ga9 -0.00036 -0.00116 -0.00055
Ga10 -0.00056 -0.00012 0.00065
Ga11 -0.00730 -0.01383 -0.01519
Ga12 0.00032 -0.00012 0.00110
Ga13 0.00428 0.00349 -0.00432
Ga14 -0.00097 -0.00057 -0.00022
Ga15 -0.00536 -0.00850 -0.00755
Ga16 0.01635 0.01358 0.06354
Ga17 -0.00809 0.00988 -0.02195
Ga18 -0.00032 0.00020 -0.00370
Ga19 0.01003 0.00240 -0.00909
Ga20 0.00126 -0.00184 0.00262
Ga21 -0.00241 0.00004 -0.00078
Ga22 -0.00046 0.00145 0.00032
Ga23 -0.00099 -0.00074 -0.00032
Ga24 0.00287 -0.00267 0.00084
Ga25 -0.00090 0.00024 0.00082
Ga26 -0.01625 0.01282 -0.01241
Ga27 0.00101 0.00154 -0.00127
Ga28 0.00132 -0.00101 0.00119
Ga29 0.00092 -0.00168 0.00087
Ga30 0.00039 -0.00115 -0.00049
Ga31 -0.00233 -0.00027 0.00213
Ga32 -0.00370 -0.00152 0.00181
Zn1 0.00031 -0.00018 -0.00087
Zn2 0.00173 -0.00095 -0.00036
Zn3 0.00109 -0.00111 0.00128
Zn4 -0.00201 0.00040 0.00026
Zn5 0.00062 -0.00070 0.00107
Zn6 0.00042 -0.00041 -0.00060
Zn7 -0.00098 -0.00013 -0.00030
Zn8 0.00231 0.00039 -0.00027
Zn9 -0.00120 0.00044 0.00384
Zn10 0.00067 -0.00021 0.00179
Zn11 0.00277 -0.00015 0.00250
Zn12 0.00131 -0.00124 -0.00240

Ga17 moved by 0.01500 -0.00001 0.00004
Co1 -0.00074 0.00211 -0.00063
Co2 -0.00167 0.00004 -0.00158
Co3 -0.00176 0.00173 -0.00115
Co4 0.00324 -0.00207 0.00265
Ga1 0.00293 0.00075 -0.00358
Ga2 -0.00164 0.00083 0.00011
Ga3 -0.00148 -0.00047 -0.00124
Ga4 0.00013 0.01366 0.00164
Ga5 -0.00069 0.00164 -0.00028
Ga6 -0.00079 -0.00088 -0.00114
Ga7 -0.00075 -0.00076 -0.00206
Ga8 0.00143 -0.00101 0.00088
Ga9 -0.00013 0.00018 0.00053
Ga10 0.00032 -0.00106 0.00034
Ga11 0.00160 0.00094 -0.00191
Ga12 -0.00010 -0.00050 0.00008
Ga13 0.00006 0.00091 0.00107
Ga14 -0.00018 -0.00040 -0.00012
Ga15 -0.00348 -0.00160 -0.00227
Ga16 -0.00234 -0.00247 0.01071
Ga17 -0.09264 -0.01723 -0.02677
Ga18 0.00096 -0.00200 -0.00144
Ga19 0.03858 -0.00635 0.00178
Ga20 -0.00001 -0.00020 0.00161
Ga21 -0.00209 -0.00006 -0.00113
Ga22 -0.00052 0.00092 0.00090
Ga23 0.03431 -0.01147 0.02051
Ga24 0.00232 -0.00241 -0.00008
Ga25 -0.00086 0.00007 0.00075
Ga26 -0.00014 0.00005 -0.00096
Ga27 0.00130 0.00196 -0.00119
Ga28 0.00040 -0.00124 0.00132
Ga29 0.00087 -0.00107 0.00074
Ga30 0.00113 -0.00012 -0.00007
Ga31 0.00303 -0.00049 -0.00127
Ga32 0.00061 -0.00019 -0.00030
Zn1 -0.00028 -0.00045 -0.00090
Zn2 0.00148 -0.00166 -0.00073
Zn3 0.00134 -0.00115 0.00151
Zn4 -0.00209 -0.00108 0.00158
Zn5 0.00050 -0.00065 0.00106
Zn6 0.00055 -0.00025 -0.00047
Zn7 -0.00061 0.00014 0.00024
Zn8 0.00267 0.00084 0.00041
Zn9 0.00694 0.00946 -0.01362
Zn10 0.00050 -0.00038 0.00132
Zn11 0.00155 0.00237 0.00182
Zn12 0.00628 0.02108 0.01134

Ga17 moved by -0.01500 0.00001 -0.00004
Co1 -0.00083 0.00250 -0.00056
Co2 -0.00457 -0.00026 -0.00085
Co3 -0.00151 0.00172 -0.00221
Co4 -0.00003 -0.00264 0.00192
Ga1 -0.00139 0.00159 -0.00109
Ga2 -0.00210 -0.00024 0.00104
Ga3 -0.00050 0.00078 0.00258
Ga4 0.00009 -0.01518 -0.00184
Ga5 -0.00050 0.00164 0.00010
Ga6 -0.00164 0.00023 -0.00052
Ga7 0.00004 -0.00068 -0.00198
Ga8 0.00294 -0.00103 -0.00005
Ga9 -0.00021 -0.00004 0.00137
Ga10 -0.00066 -0.00049 0.00087
Ga11 0.00070 0.00046 -0.00112
Ga12 -0.00030 -0.00119 -0.00012
Ga13 0.00058 0.00123 0.00004
Ga14 -0.00063 -0.00183 -0.00018
Ga15 0.00056 0.00051 -0.00175
Ga16 -0.00077 0.00326 -0.01174
Ga17 0.09559 0.01730 0.02374
Ga18 -0.00290 0.00594 0.00010
Ga19 -0.04030 0.01051 -0.00331
Ga20 0.00022 -0.00105 0.00180
Ga21 -0.00211 0.00029 -0.00123
Ga22 -0.00040 0.00066 -0.00008
Ga23 -0.03439 0.01067 -0.02170
Ga24 0.00308 -0.00223 0.00192
Ga25 -0.00098 0.00002 0.00072
Ga26 0.00012 -0.00002 0.00068
Ga27 0.00058 0.00139 -0.00016
Ga28 0.00127 -0.00093 0.00078
Ga29 0.00067 -0.00139 0.00043
Ga30 0.00139 -0.00044 -0.00042
Ga31 -0.00233 0.00044 0.00044
Ga32 -0.00165 -0.00057 -0.00018
Zn1 -0.00009 0.00028 -0.00067
Zn2 0.00167 -0.00033 -0.00021
Zn3 0.00098 -0.00182 0.00146
Zn4 -0.00153 0.00169 -0.00038
Zn5 0.00068 -0.00055 0.00100
Zn6 0.00019 -0.00015 -0.00072
Zn7 -0.00082 0.00037 -0.00004
Zn8 0.00061 -0.00032 -0.00090
Zn9 -0.00903 -0.00698 0.01970
Zn10 0.00063 0.00029 0.00300
Zn11 0.00204 -0.00214 0.00272
Zn12 -0.00243 -0.02127 -0.01240

Ga17 moved by 0.00070 0.01498 -0.00012
Co1 -0.00020 0.00250 -0.00027
Co2 -0.00213 0.00033 -0.00144
Co3 -0.00193 0.00200 -0.00088
Co4 0.00100 -0.00026 0.00134
Ga1 -0.00271 0.00191 -0.00111
Ga2 -0.00075 -0.00041 0.00077
Ga3 -0.00339 0.00075 0.01213
Ga4 0.01444 0.03847 0.00184
Ga5 -0.00029 0.00075 0.00087
Ga6 0.00002 -0.00057 -0.00116
Ga7 -0.00057 -0.00028 -0.00185
Ga8 0.00258 0.00056 0.00052
Ga9 0.00001 0.00036 0.00079
Ga10 -0.00063 -0.00051 -0.00067
Ga11 0.00163 0.00046 -0.00205
Ga12 0.00019 -0.00064 -0.00011
Ga13 0.00001 0.00112 0.00113
Ga14 -0.00029 0.00004 -0.00052
Ga15 -0.00078 0.00153 -0.00370
Ga16 -0.00274 0.00225 -0.01159
Ga17 -0.02027 -0.08016 -0.00623
Ga18 -0.00418 0.00372 0.00122
Ga19 -0.00638 -0.00225 -0.00083
Ga20 -0.00003 -0.00083 0.00159
Ga21 -0.00274 0.00091 -0.00226
Ga22 -0.00136 0.00115 -0.00060
Ga23 -0.00828 -0.00438 -0.00403
Ga24 0.00328 -0.00192 0.00111
Ga25 -0.00061 -0.00018 0.00057
Ga26 0.00045 0.00063 0.00011
Ga27 0.00107 0.00207 -0.00085
Ga28 0.00082 -0.00141 0.00132
Ga29 0.00121 -0.00155 0.00062
Ga30 0.00052 -0.00046 -0.00067
Ga31 0.00018 0.00010 0.00038
Ga32 -0.00025 0.00074 -0.00140
Zn1 -0.00035 0.00006 -0.00111
Zn2 0.00123 -0.00020 -0.00057
Zn3 0.00040 -0.00243 0.00101
Zn4 -0.00288 0.00325 -0.00022
Zn5 0.00067 -0.00049 0.00097
Zn6 0.00049 -0.00052 -0.00018
Zn7 -0.00078 0.00015 -0.00014
Zn8 0.00202 0.00081 -0.00143
Zn9 0.00850 0.00416 -0.00901
Zn10 0.00071 -0.00015 0.00348
Zn11 0.00307 0.00162 0.00211
Zn12 0.02000 0.02721 0.02098

Ga17 moved by -0.00070 -0.01498 0.00012
Co1 -0.00139 0.00210 -0.00094
Co2 -0.00412 -0.00055 -0.00100
Co3 -0.00135 0.00147 -0.00252
Co4 0.00222 -0.00439 0.00315
Ga1 0.00430 0.00049 -0.00355
Ga2 -0.00301 0.00095 0.00041
Ga3 0.00156 -0.00054 -0.01127
Ga4 -0.01524 -0.04230 -0.00228
Ga5 -0.00092 0.00253 -0.00105
Ga6 -0.00248 -0.00013 -0.00053
Ga7 -0.00016 -0.00114 -0.00221
Ga8 0.00179 -0.00270 0.00029
Ga9 -0.00037 -0.00024 0.00111
Ga10 0.00029 -0.00102 0.00191
Ga11 0.00066 0.00094 -0.00098
Ga12 -0.00058 -0.00105 0.00006
Ga13 0.00062 0.00104 -0.00001
Ga14 -0.00049 -0.00228 0.00020
Ga15 -0.00216 -0.00248 -0.00036
Ga16 -0.00061 -0.00163 0.01059
Ga17 0.02281 0.08132 0.00436
Ga18 0.00217 0.00026 -0.00250
Ga19 0.00688 0.00567 -0.00045
Ga20 0.00026 -0.00042 0.00181
Ga21 -0.00145 -0.00069 -0.00008
Ga22 0.00046 0.00042 0.00143
Ga23 0.00658 0.00433 0.00142
Ga24 0.00210 -0.00271 0.00072
Ga25 -0.00122 0.00025 0.00092
Ga26 -0.00045 -0.00059 -0.00038
Ga27 0.00080 0.00127 -0.00049
Ga28 0.00085 -0.00076 0.00078
Ga29 0.00032 -0.00089 0.00055
Ga30 0.00200 -0.00010 0.00020
Ga31 0.00058 -0.00013 -0.00113
Ga32 -0.00077 -0.00151 0.00091
Zn1 -0.00003 -0.00023 -0.00046
Zn2 0.00190 -0.00177 -0.00036
Zn3 0.00191 -0.00053 0.00194
Zn4 -0.00074 -0.00264 0.00139
Zn5 0.00050 -0.00070 0.00109
Zn6 0.00025 0.00011 -0.00103
Zn7 -0.00065 0.00034 0.00035
Zn8 0.00122 -0.00029 0.00095
Zn9 -0.01064 -0.00131 0.01483
Zn10 0.00041 0.00007 0.00084
Zn11 0.00053 -0.00135 0.00244
Zn12 -0.01512 -0.02650 -0.02109

Ga17 moved by 0.00149 0.00497 0.01407
Co1 -0.00001 0.00257 -0.00083
Co2 -0.00230 -0.00008 -0.00011
Co3 -0.00208 0.00142 -0.00014
Co4 0.00143 -0.00177 0.00378
Ga1 -0.00069 0.00174 -0.00110
Ga2 -0.00120 -0.00106 0.00091
Ga3 -0.00697 0.01430 0.02109
Ga4 0.00704 0.01513 -0.00276
Ga5 -0.00066 0.00221 0.00014
Ga6 -0.00041 -0.00081 -0.00140
Ga7 -0.00050 -0.00058 -0.00206
Ga8 0.00131 -0.00030 -0.00008
Ga9 0.00021 0.00069 0.00102
Ga10 -0.00090 -0.00053 0.00003
Ga11 -0.00014 0.00025 -0.00239
Ga12 0.00006 -0.00022 0.00051
Ga13 0.00016 0.00099 0.00073
Ga14 -0.00050 -0.00024 0.00017
Ga15 -0.00173 0.00013 -0.00273
Ga16 0.00897 -0.01458 0.02253
Ga17 -0.03792 -0.03294 -0.08320
Ga18 -0.00324 0.00343 -0.00136
Ga19 0.00324 0.00114 -0.00408
Ga20 -0.00002 -0.00033 0.00157
Ga21 -0.00238 0.00062 -0.00157
Ga22 0.00000 0.00022 0.00210
Ga23 0.02154 -0.00829 0.01000
Ga24 0.00200 -0.00290 0.00036
Ga25 -0.00070 -0.00013 0.00103
Ga26 -0.00044 -0.00041 -0.00103
Ga27 0.00120 0.00169 -0.00098
Ga28 0.00066 -0.00131 0.00085
Ga29 0.00157 -0.00183 0.00071
Ga30 0.00057 -0.00069 -0.00073
Ga31 0.00057 0.00046 -0.00022
Ga32 -0.00104 -0.00155 0.00032
Zn1 -0.00009 0.00003 -0.00104
Zn2 0.00084 -0.00089 -0.00013
Zn3 0.00074 -0.00188 0.00110
Zn4 -0.00152 -0.00009 0.00013
Zn5 0.00104 -0.00045 0.00100
Zn6 0.00059 -0.00079 -0.00060
Zn7 -0.00092 0.00031 0.00001
Zn8 0.00230 0.00113 -0.00128
Zn9 -0.01093 -0.00676 0.01518
Zn10 -0.00001 -0.00058 0.00418
Zn11 0.00147 0.00121 0.00271
Zn12 0.01977 0.03234 0.01765

Ga17 moved by -0.00149 -0.00497 -0.01407
Co1 -0.00158 0.00205 -0.00037
Co2 -0.00395 -0.00016 -0.00236
Co3 -0.00121 0.00202 -0.00319
Co4 0.00181 -0.00293 0.00078
Ga1 0.00223 0.00067 -0.00354
Ga2 -0.00253 0.00163 0.00024
Ga3 0.00539 -0.01493 -0.02115
Ga4 -0.00706 -0.01685 0.00269
Ga5 -0.00054 0.00108 -0.00031
Ga6 -0.00201 0.00014 -0.00025
Ga7 -0.00022 -0.00086 -0.00199
Ga8 0.00309 -0.00175 0.00090
Ga9 -0.00057 -0.00055 0.00086
Ga10 0.00056 -0.00096 0.00123
Ga11 0.00240 0.00112 -0.00070
Ga12 -0.00045 -0.00150 -0.00056
Ga13 0.00047 0.00115 0.00039
Ga14 -0.00029 -0.00200 -0.00047
Ga15 -0.00120 -0.00121 -0.00131
Ga16 -0.01271 0.01603 -0.02442
Ga17 0.03920 0.03258 0.08319
Ga18 0.00133 0.00051 0.00003
Ga19 -0.00265 0.00237 0.00278
Ga20 0.00024 -0.00091 0.00184
Ga21 -0.00178 -0.00036 -0.00076
Ga22 -0.00091 0.00135 -0.00129
Ga23 -0.02260 0.00787 -0.01248
Ga24 0.00340 -0.00175 0.00149
Ga25 -0.00112 0.00021 0.00046
Ga26 0.00046 0.00042 0.00078
Ga27 0.00067 0.00165 -0.00036
Ga28 0.00103 -0.00086 0.00126
Ga29 -0.00004 -0.00061 0.00046
Ga30 0.00196 0.00015 0.00025
Ga31 0.00016 -0.00052 -0.00057
Ga32 0.00001 0.00077 -0.00078
Zn1 -0.00029 -0.00019 -0.00054
Zn2 0.00229 -0.00106 -0.00081
Zn3 0.00156 -0.00109 0.00187
Zn4 -0.00209 0.00071 0.00104
Zn5 0.00013 -0.00077 0.00104
Zn6 0.00015 0.00038 -0.00062
Zn7 -0.00052 0.00018 0.00020
Zn8 0.00092 -0.00062 0.00077
Zn9 0.00860 0.00923 -0.00936
Zn10 0.00113 0.00049 0.00012
Zn11 0.00211 -0.00095 0.00182
Zn12 -0.01497 -0.03138 -0.01833

Ga18 moved by 0.01500 -0.00001 0.00004
Co1 -0.00055 0.00206 -0.00132
Co2 -0.00307 -0.00121 -0.00191
Co3 -0.00108 0.00175 -0.00068
Co4 0.00164 -0.00260 0.00333
Ga1 0.00138 0.00234 -0.00187
Ga2 -0.00272 -0.00043 0.00143
Ga3 -0.00034 -0.00008 0.00065
Ga4 0.00024 -0.00049 -0.00014
Ga5 -0.00035 0.00261 0.00000
Ga6 -0.00279 0.01438 0.00030
Ga7 0.00045 0.00075 -0.00099
Ga8 0.00273 -0.00150 0.00003
Ga9 0.00041 -0.00005 0.00124
Ga10 0.00007 -0.00036 0.00058
Ga11 0.00104 0.00094 -0.00188
Ga12 0.00070 -0.00111 -0.00042
Ga13 -0.00003 0.00135 0.00038
Ga14 -0.00001 -0.00126 -0.00043
Ga15 0.00701 0.00619 -0.01868
Ga16 -0.00189 -0.00077 -0.00069
Ga17 0.00306 -0.00325 -0.00215
Ga18 -0.07568 -0.01603 -0.02267
Ga19 0.00369 0.02302 0.01321
Ga20 -0.00004 -0.00052 0.00262
Ga21 0.00223 0.00131 -0.00151
Ga22 -0.00066 0.00106 0.00017
Ga23 -0.00030 0.00224 -0.00239
Ga24 0.00388 -0.00189 -0.00001
Ga25 -0.00046 0.00043 0.00003
Ga26 0.00019 0.00023 -0.00013
Ga27 0.00094 0.00198 -0.00045
Ga28 0.00067 -0.00124 0.00173
Ga29 -0.00004 -0.00069 -0.00045
Ga30 0.00124 -0.00029 -0.00019
Ga31 0.00063 -0.00088 -0.00033
Ga32 -0.00038 -0.00075 -0.00055
Zn1 -0.00059 0.00003 -0.00079
Zn2 0.00132 -0.00152 0.00072
Zn3 0.00202 -0.00227 0.00052
Zn4 -0.00188 -0.00046 0.00016
Zn5 0.00032 -0.00076 0.00103
Zn6 -0.00189 -0.00230 -0.00446
Zn7 -0.00088 -0.00005 0.00008
Zn8 0.00098 0.00031 0.00001
Zn9 -0.00261 0.00048 0.00260
Zn10 0.00252 -0.00476 0.01303
Zn11 0.02602 -0.00849 0.02076
Zn12 0.03287 -0.00746 0.00047

Ga18 moved by -0.01500 0.00001 -0.00004
Co1 -0.00106 0.00251 0.00008
Co2 -0.00321 0.00097 -0.00056
Co3 -0.00218 0.00175 -0.00274
Co4 0.00157 -0.00209 0.00120
Ga1 0.00018 0.00009 -0.00277
Ga2 -0.00102 0.00103 -0.00030
Ga3 -0.00155 0.00030 0.00056
Ga4 -0.00019 -0.00102 -0.00008
Ga5 -0.00085 0.00066 -0.00018
Ga6 0.00022 -0.01504 -0.00200
Ga7 -0.00116 -0.00216 -0.00305
Ga8 0.00164 -0.00057 0.00079
Ga9 -0.00078 0.00018 0.00067
Ga10 -0.00042 -0.00117 0.00064
Ga11 0.00125 0.00046 -0.00114
Ga12 -0.00111 -0.00057 0.00038
Ga13 0.00067 0.00081 0.00075
Ga14 -0.00080 -0.00098 0.00013
Ga15 -0.00974 -0.00698 0.01407
Ga16 -0.00139 0.00156 -0.00022
Ga17 -0.00080 0.00331 0.00081
Ga18 0.07269 0.02010 0.02313
Ga19 -0.00316 -0.01971 -0.01472
Ga20 0.00030 -0.00073 0.00079
Ga21 -0.00639 -0.00109 -0.00077
Ga22 -0.00023 0.00049 0.00064
Ga23 -0.00123 -0.00251 -0.00011
Ga24 0.00150 -0.00275 0.00183
Ga25 -0.00139 -0.00037 0.00146
Ga26 -0.00020 -0.00020 -0.00012
Ga27 0.00094 0.00134 -0.00090
Ga28 0.00102 -0.00093 0.00041
Ga29 0.00160 -0.00177 0.00166
Ga30 0.00129 -0.00026 -0.00027
Ga31 0.00012 0.00083 -0.00044
Ga32 -0.00068 -0.00002 0.00006
Zn1 0.00023 -0.00018 -0.00078
Zn2 0.00183 -0.00046 -0.00166
Zn3 0.00032 -0.00061 0.00246
Zn4 -0.00173 0.00108 0.00101
Zn5 0.00086 -0.00043 0.00103
Zn6 0.00275 0.00180 0.00311
Zn7 -0.00054 0.00055 0.00014
Zn8 0.00228 0.00023 -0.00048
Zn9 0.00063 0.00226 0.00298
Zn10 -0.00154 0.00463 -0.00853
Zn11 -0.02346 0.00917 -0.01727
Zn12 -0.02710 0.00649 -0.00169

Ga18 moved by 0.00070 0.01498 -0.00012
Co1 -0.00082 0.00248 -0.00108
Co2 -0.00330 -0.00085 -0.00199
Co3 -0.00209 0.00308 -0.00221
Co4 0.00068 -0.00212 0.00260
Ga1 0.00078 0.00152 -0.00332
Ga2 -0.00191 0.00064 0.00109
Ga3 -0.00093 0.00046 0.00127
Ga4 0.00084 -0.00119 -0.00049
Ga5 -0.00075 0.00287 0.00035
Ga6 0.01388 0.04245 0.00227
Ga7 0.00139 0.00111 -0.00186
Ga8 0.00325 -0.00188 0.00062
Ga9 0.00062 0.00043 0.00122
Ga10 -0.00014 -0.00046 0.00095
Ga11 0.00130 0.00047 -0.00126
Ga12 -0.00019 -0.00095 -0.00077
Ga13 -0.00018 0.00113 0.00029
Ga14 -0.00076 -0.00186 0.00081
Ga15 0.00856 -0.00083 -0.01157
Ga16 -0.00120 0.00052 0.00125
Ga17 -0.00268 0.00178 0.00055
Ga18 -0.02247 -0.08198 -0.01560
Ga19 0.01899 0.03155 0.02637
Ga20 -0.00090 -0.00101 0.00075
Ga21 -0.00239 -0.00031 -0.00050
Ga22 -0.00027 0.00077 0.00032
Ga23 0.00038 0.00212 -0.00162
Ga24 0.00353 -0.00175 -0.00032
Ga25 -0.00126 0.00057 0.00076
Ga26 0.00037 0.00003 -0.00025
Ga27 0.00090 0.00137 -0.00069
Ga28 0.00086 -0.00099 0.00174
Ga29 0.00125 -0.00086 0.00089
Ga30 0.00120 -0.00012 0.00028
Ga31 -0.00073 -0.00102 -0.00212
Ga32 -0.00084 0.00037 -0.00013
Zn1 0.00005 -0.00005 -0.00090
Zn2 0.00083 0.00132 -0.00219
Zn3 -0.00158 -0.00101 0.00245
Zn4 -0.00229 0.00104 0.00048
Zn5 0.00039 -0.00069 0.00089
Zn6 -0.00228 0.00273 0.01392
Zn7 -0.00058 0.00010 -0.00005
Zn8 0.00165 0.00018 -0.00008
Zn9 -0.00093 0.00338 0.00103
Zn10 -0.00447 0.00329 -0.01102
Zn11 -0.00422 -0.00447 -0.00193
Zn12 -0.00153 -0.00339 -0.00122

Ga18 moved by -0.00070 -0.01498 0.00012
Co1 -0.00077 0.00209 -0.00014
Co2 -0.00300 0.00061 -0.00046
Co3 -0.00118 0.00035 -0.00114
Co4 0.00256 -0.00258 0.00195
Ga1 0.00080 0.00090 -0.00132
Ga2 -0.00185 0.00001 0.00006
Ga3 -0.00098 -0.00023 -0.00003
Ga4 -0.00076 -0.00029 0.00027
Ga5 -0.00047 0.00043 -0.00053
Ga6 -0.01539 -0.04068 -0.00382
Ga7 -0.00207 -0.00253 -0.00219
Ga8 0.00115 -0.00016 0.00017
Ga9 -0.00098 -0.00031 0.00068
Ga10 -0.00021 -0.00109 0.00029
Ga11 0.00099 0.00093 -0.00175
Ga12 -0.00020 -0.00072 0.00073
Ga13 0.00081 0.00103 0.00083
Ga14 -0.00004 -0.00038 -0.00113
Ga15 -0.01140 -0.00036 0.00746
Ga16 -0.00208 0.00027 -0.00217
Ga17 0.00506 -0.00173 -0.00192
Ga18 0.02032 0.08469 0.01487
Ga19 -0.01952 -0.02907 -0.02900
Ga20 0.00113 -0.00025 0.00265
Ga21 -0.00182 0.00052 -0.00188
Ga22 -0.00063 0.00079 0.00050
Ga23 -0.00196 -0.00237 -0.00089
Ga24 0.00184 -0.00288 0.00218
Ga25 -0.00059 -0.00050 0.00073
Ga26 -0.00038 0.00000 -0.00001
Ga27 0.00096 0.00197 -0.00065
Ga28 0.00082 -0.00118 0.00039
Ga29 0.00027 -0.00159 0.00030
Ga30 0.00134 -0.00044 -0.00074
Ga31 0.00148 0.00097 0.00136
Ga32 -0.00020 -0.00115 -0.00034
Zn1 -0.00040 -0.00011 -0.00066
Zn2 0.00231 -0.00330 0.00126
Zn3 0.00387 -0.00195 0.00050
Zn4 -0.00132 -0.00045 0.00069
Zn5 0.00080 -0.00049 0.00117
Zn6 0.00294 -0.00318 -0.01476
Zn7 -0.00085 0.00041 0.00026
Zn8 0.00162 0.00035 -0.00038
Zn9 -0.00103 -0.00069 0.00457
Zn10 0.00569 -0.00326 0.01559
Zn11 0.00790 0.00460 0.00654
Zn12 0.00541 0.00301 -0.00009

Ga18 moved by 0.00149 0.00497 0.01407
Co1 -0.00102 0.00191 0.00009
Co2 -0.00294 -0.00113 -0.00229
Co3 -0.00202 0.00250 -0.00053
Co4 0.00112 -0.00250 0.00397
Ga1 0.00063 0.00234 -0.00258
Ga2 -0.00243 0.00118 0.00068
Ga3 -0.00062 0.00047 0.00123
Ga4 0.00129 -0.00067 -0.00025
Ga5 -0.00084 0.00259 0.00006
Ga6 0.00384 0.01344 -0.00527
Ga7 0.00135 0.00070 -0.00171
Ga8 0.00277 -0.00227 0.00066
Ga9 0.00085 0.00113 0.00321
Ga10 -0.00042 -0.00030 0.00121
Ga11 0.00112 0.00093 -0.00122
Ga12 -0.00006 -0.00154 -0.00027
Ga13 0.00005 0.00084 0.00033
Ga14 -0.00028 -0.00043 0.00000
Ga15 -0.01131 -0.00659 0.01160
Ga16 -0.00177 0.00047 0.00310
Ga17 -0.00070 0.00212 -0.00161
Ga18 -0.03488 -0.04090 -0.10073
Ga19 0.01948 0.03883 0.02438
Ga20 -0.00019 -0.00121 0.00360
Ga21 -0.00296 0.00044 0.00039
Ga22 -0.00042 0.00077 0.00020
Ga23 -0.00078 0.00061 -0.00130
Ga24 0.00160 -0.00437 0.00099
Ga25 -0.00101 -0.00008 0.00041
Ga26 -0.00012 -0.00037 -0.00026
Ga27 0.00112 0.00155 -0.00024
Ga28 0.00095 -0.00119 0.00130
Ga29 -0.00033 -0.00075 0.00033
Ga30 0.00101 -0.00029 -0.00011
Ga31 -0.00111 -0.00083 -0.00176
Ga32 0.00081 -0.00127 -0.00073
Zn1 0.00042 0.00035 -0.00135
Zn2 0.00173 -0.00111 -0.00141
Zn3 0.00041 -0.00097 0.00165
Zn4 -0.00222 0.00055 0.00025
Zn5 0.00049 -0.00075 0.00105
Zn6 -0.00673 0.01781 0.03003
Zn7 -0.00084 0.00030 0.00012
Zn8 0.00141 -0.00013 -0.00034
Zn9 -0.00154 0.00209 0.00181
Zn10 0.01209 -0.01488 0.02327
Zn11 0.01999 -0.00825 0.01233
Zn12 0.00301 -0.00114 -0.00428

Ga18 moved by -0.00149 -0.00497 -0.01407
Co1 -0.00062 0.00264 -0.00132
Co2 -0.00336 0.00087 -0.00019
Co3 -0.00127 0.00098 -0.00287
Co4 0.00212 -0.00217 0.00047
Ga1 0.00095 0.00009 -0.00208
Ga2 -0.00133 -0.00064 0.00049
Ga3 -0.00129 -0.00025 0.00002
Ga4 -0.00125 -0.00080 0.00002
Ga5 -0.00038 0.00068 -0.00026
Ga6 -0.00626 -0.01399 0.00343
Ga7 -0.00200 -0.00209 -0.00230
Ga8 0.00161 0.00020 0.00015
Ga9 -0.00116 -0.00097 -0.00123
Ga10 0.00009 -0.00124 0.00002
Ga11 0.00115 0.00045 -0.00179
Ga12 -0.00033 -0.00015 0.00023
Ga13 0.00059 0.00133 0.00081
Ga14 -0.00052 -0.00183 -0.00033
Ga15 0.00875 0.00575 -0.01590
Ga16 -0.00151 0.00033 -0.00405
Ga17 0.00299 -0.00205 0.00031
Ga18 0.03436 0.04563 0.09830
Ga19 -0.02015 -0.03700 -0.02663
Ga20 0.00041 -0.00004 -0.00019
Ga21 -0.00123 -0.00023 -0.00274
Ga22 -0.00047 0.00078 0.00061
Ga23 -0.00075 -0.00082 -0.00119
Ga24 0.00377 -0.00026 0.00083
Ga25 -0.00085 0.00015 0.00108
Ga26 0.00012 0.00040 0.00002
Ga27 0.00074 0.00178 -0.00111
Ga28 0.00075 -0.00098 0.00085
Ga29 0.00185 -0.00170 0.00086
Ga30 0.00153 -0.00025 -0.00036
Ga31 0.00186 0.00074 0.00101
Ga32 -0.00189 0.00050 0.00021
Zn1 -0.00077 -0.00051 -0.00022
Zn2 0.00139 -0.00087 0.00049
Zn3 0.00192 -0.00199 0.00128
Zn4 -0.00139 0.00006 0.00092
Zn5 0.00069 -0.00044 0.00102
Zn6 0.00698 -0.01719 -0.02937
Zn7 -0.00058 0.00021 0.00009
Zn8 0.00186 0.00067 -0.00013
Zn9 -0.00043 0.00066 0.00379
Zn10 -0.01057 0.01412 -0.01817
Zn11 -0.01688 0.00869 -0.00787
Zn12 0.00077 0.00072 0.00300

Ga19 moved by 0.01500 -0.00001 0.00004
Co1 -0.00053 0.00237 -0.00066
Co2 -0.00303 0.00072 -0.00072
Co3 -0.00177 0.00207 -0.00210
Co4 0.00141 -0.00313 0.00189
Ga1 0.00204 0.00629 -0.00057
Ga2 -0.00193 -0.00001 0.00075
Ga3 0.00026 0.00109 0.00070
Ga4 0.00105 -0.00500 -0.00179
Ga5 -0.00054 0.00183 0.00088
Ga6 -0.00127 -0.00115 -0.00031
Ga7 -0.00091 -0.00067 -0.00242
Ga8 0.00306 -0.00071 0.00061
Ga9 0.00010 -0.00017 0.00157
Ga10 -0.00069 0.00000 0.00091
Ga11 0.00152 0.00077 -0.00205
Ga12 -0.00034 -0.00144 -0.00038
Ga13 0.00025 0.00136 -0.00007
Ga14 -0.00053 -0.00083 -0.00011
Ga15 -0.00022 0.00142 -0.00186
Ga16 0.00299 0.00029 -0.01184
Ga17 0.04163 -0.00871 0.00144
Ga18 0.00240 0.02135 0.01340
Ga19 -0.07832 -0.02250 -0.00665
Ga20 0.00022 -0.00051 0.00190
Ga21 -0.00191 0.00038 -0.00100
Ga22 -0.00178 0.00036 0.00179
Ga23 0.01644 0.01579 -0.02479
Ga24 0.00261 -0.00214 0.00005
Ga25 -0.00105 -0.00004 0.00060
Ga26 0.00126 0.00079 -0.00082
Ga27 0.00104 0.00099 0.00010
Ga28 0.00077 -0.00130 0.00034
Ga29 0.00111 -0.00100 0.00032
Ga30 0.00147 -0.00050 -0.00018
Ga31 0.00350 0.00400 0.01877
Ga32 -0.00051 -0.00248 0.00217
Zn1 -0.00014 0.00015 -0.00092
Zn2 0.00243 -0.00047 -0.00066
Zn3 0.00138 -0.00171 0.00145
Zn4 -0.00237 -0.00002 0.00029
Zn5 0.00094 -0.00046 0.00122
Zn6 0.00059 -0.00038 -0.00110
Zn7 -0.00059 0.00030 -0.00010
Zn8 0.00146 -0.00012 -0.00090
Zn9 -0.00211 -0.00106 0.00692
Zn10 0.00091 0.00109 0.00321
Zn11 0.00406 -0.00725 0.00117
Zn12 0.00361 0.00031 -0.00041

Ga19 moved by -0.01500 0.00001 -0.00004
Co1 -0.00106 0.00222 -0.00056
Co2 -0.00322 -0.00100 -0.00177
Co3 -0.00152 0.00138 -0.00127
Co4 0.00188 -0.00157 0.00267
Ga1 -0.00044 -0.00387 -0.00410
Ga2 -0.00182 0.00060 0.00041
Ga3 -0.00215 -0.00091 0.00044
Ga4 -0.00097 0.00346 0.00153
Ga5 -0.00066 0.00146 -0.00106
Ga6 -0.00115 0.00048 -0.00135
Ga7 0.00019 -0.00076 -0.00163
Ga8 0.00134 -0.00136 0.00020
Ga9 -0.00046 0.00031 0.00034
Ga10 0.00034 -0.00152 0.00032
Ga11 0.00078 0.00061 -0.00095
Ga12 -0.00005 -0.00025 0.00033
Ga13 0.00038 0.00078 0.00120
Ga14 -0.00028 -0.00141 -0.00019
Ga15 -0.00275 -0.00242 -0.00219
Ga16 -0.00606 0.00054 0.01043
Ga17 -0.03725 0.00824 -0.00249
Ga18 -0.00445 -0.01719 -0.01454
Ga19 0.07669 0.02710 0.00466
Ga20 -0.00002 -0.00074 0.00151
Ga21 -0.00230 -0.00017 -0.00135
Ga22 0.00087 0.00122 -0.00100
Ga23 -0.01853 -0.01676 0.02325
Ga24 0.00278 -0.00250 0.00174
Ga25 -0.00080 0.00011 0.00088
Ga26 -0.00128 -0.00077 0.00058
Ga27 0.00084 0.00237 -0.00145
Ga28 0.00090 -0.00089 0.00180
Ga29 0.00041 -0.00146 0.00086
Ga30 0.00106 -0.00005 -0.00029
Ga31 -0.00256 -0.00413 -0.01976
Ga32 -0.00052 0.00171 -0.00265
Zn1 -0.00022 -0.00031 -0.00066
Zn2 0.00071 -0.00151 -0.00028
Zn3 0.00092 -0.00123 0.00153
Zn4 -0.00127 0.00064 0.00089
Zn5 0.00022 -0.00073 0.00085
Zn6 0.00016 -0.00003 -0.00011
Zn7 -0.00083 0.00020 0.00031
Zn8 0.00180 0.00067 0.00043
Zn9 0.00011 0.00375 -0.00123
Zn10 0.00022 -0.00116 0.00112
Zn11 -0.00042 0.00760 0.00337
Zn12 0.00043 -0.00075 -0.00080

Ga19 moved by 0.00070 0.01498 -0.00012
Co1 -0.00039 0.00221 -0.00005
Co2 -0.00159 0.00363 0.00272
Co3 -0.00209 0.00194 -0.00082
Co4 0.00343 -0.00092 0.00199
Ga1 0.00075 0.00526 0.00025
Ga2 -0.00258 0.00257 0.00009
Ga3 -0.00329 0.00064 0.00109
Ga4 0.00034 0.00210 0.00112
Ga5 -0.00036 0.00153 -0.00011
Ga6 -0.00160 -0.00181 -0.00101
Ga7 -0.00104 -0.00083 -0.00231
Ga8 0.00301 -0.00046 0.00022
Ga9 -0.00024 0.00030 0.00089
Ga10 -0.00031 -0.00070 0.00039
Ga11 0.00202 0.00123 -0.00136
Ga12 0.00005 -0.00029 -0.00007
Ga13 0.00007 0.00095 0.00035
Ga14 -0.00059 -0.00086 -0.00054
Ga15 -0.00127 0.00146 -0.00325
Ga16 -0.00222 -0.00012 -0.00148
Ga17 -0.00554 -0.00380 0.00094
Ga18 0.02083 0.03277 0.02818
Ga19 -0.02805 -0.07185 -0.01850
Ga20 0.00017 0.00065 0.00108
Ga21 -0.00240 0.00007 -0.00104
Ga22 -0.00124 0.00099 0.00057
Ga23 0.01819 0.00946 -0.01919
Ga24 0.00288 -0.00235 -0.00124
Ga25 -0.00095 -0.00029 0.00092
Ga26 -0.00010 -0.00020 -0.00073
Ga27 0.00118 0.00219 -0.00068
Ga28 0.00062 -0.00109 0.00022
Ga29 0.00130 -0.00138 0.00057
Ga30 0.00135 -0.00081 -0.00022
Ga31 0.00503 0.00056 0.01038
Ga32 -0.00110 -0.00075 -0.00220
Zn1 -0.00023 -0.00020 -0.00056
Zn2 0.00135 -0.00073 -0.00101
Zn3 0.00132 -0.00151 0.00167
Zn4 -0.00265 -0.00006 0.00082
Zn5 0.00059 -0.00053 0.00101
Zn6 0.00040 -0.00110 -0.00131
Zn7 -0.00090 0.00027 -0.00008
Zn8 0.00240 0.00026 0.00039
Zn9 -0.00225 0.00349 -0.00249
Zn10 0.00045 -0.00017 0.00336
Zn11 -0.00792 0.01880 0.00081
Zn12 0.00317 -0.00054 0.00021

Ga19 moved by -0.00070 -0.01498 0.00012
Co1 -0.00120 0.00236 -0.00118
Co2 -0.00474 -0.00386 -0.00522
Co3 -0.00119 0.00154 -0.00256
Co4 -0.00018 -0.00374 0.00255
Ga1 0.00075 -0.00318 -0.00500
Ga2 -0.00118 -0.00204 0.00108
Ga3 0.00138 -0.00044 0.00012
Ga4 -0.00035 -0.00356 -0.00136
Ga5 -0.00083 0.00176 -0.00007
Ga6 -0.00084 0.00113 -0.00063
Ga7 0.00033 -0.00059 -0.00175
Ga8 0.00140 -0.00167 0.00062
Ga9 -0.00013 -0.00016 0.00100
Ga10 -0.00002 -0.00084 0.00083
Ga11 0.00027 0.00017 -0.00164
Ga12 -0.00044 -0.00140 0.00002
Ga13 0.00056 0.00120 0.00076
Ga14 -0.00022 -0.00137 0.00024
Ga15 -0.00164 -0.00253 -0.00077
Ga16 -0.00113 0.00089 0.00065
Ga17 0.00766 0.00410 -0.00228
Ga18 -0.02187 -0.02766 -0.02822
Ga19 0.02872 0.07328 0.01521
Ga20 0.00005 -0.00188 0.00231
Ga21 -0.00180 0.00013 -0.00129
Ga22 0.00035 0.00057 0.00023
Ga23 -0.02021 -0.00969 0.01723
Ga24 0.00250 -0.00228 0.00308
Ga25 -0.00090 0.00036 0.00055
Ga26 0.00012 0.00023 0.00047
Ga27 0.00069 0.00114 -0.00065
Ga28 0.00105 -0.00110 0.00189
Ga29 0.00024 -0.00108 0.00061
Ga30 0.00118 0.00026 -0.00024
Ga31 -0.00423 -0.00041 -0.01106
Ga32 0.00008 -0.00007 0.00171
Zn1 -0.00013 0.00007 -0.00101
Zn2 0.00179 -0.00119 0.00009
Zn3 0.00100 -0.00140 0.00130
Zn4 -0.00097 0.00066 0.00036
Zn5 0.00058 -0.00067 0.00106
Zn6 0.00036 0.00069 0.00010
Zn7 -0.00053 0.00023 0.00028
Zn8 0.00086 0.00026 -0.00088
Zn9 0.00031 -0.00078 0.00824
Zn10 0.00067 0.00009 0.00097
Zn11 0.01099 -0.01758 0.00374
Zn12 0.00086 0.00003 -0.00148

Ga19 moved by 0.00149 0.00497 0.01407
Co1 -0.00112 0.00256 -0.00090
Co2 -0.00152 0.00287 0.00240
Co3 -0.00226 0.00237 -0.00354
Co4 0.00082 -0.00263 0.00299
Ga1 0.00168 0.00253 -0.00173
Ga2 -0.00204 0.00081 0.00063
Ga3 -0.00214 0.00051 0.00175
Ga4 0.00011 -0.00217 -0.00085
Ga5 -0.00058 0.00181 -0.00022
Ga6 -0.00191 -0.00237 -0.00013
Ga7 -0.00070 -0.00057 -0.00230
Ga8 0.00228 -0.00110 0.00047
Ga9 0.00016 0.00058 0.00114
Ga10 0.00007 -0.00138 0.00059
Ga11 0.00103 0.00133 -0.00013
Ga12 -0.00061 -0.00131 0.00007
Ga13 0.00052 0.00061 0.00048
Ga14 -0.00050 -0.00070 0.00002
Ga15 -0.00186 -0.00085 -0.00243
Ga16 -0.01176 -0.00083 0.00825
Ga17 0.00449 -0.00227 -0.00359
Ga18 0.02002 0.04006 0.02545
Ga19 -0.02067 -0.04125 -0.09897
Ga20 -0.00041 -0.00059 0.00181
Ga21 -0.00218 0.00043 -0.00043
Ga22 0.00106 0.00158 -0.00060
Ga23 -0.01494 -0.00973 0.00463
Ga24 0.00271 -0.00180 0.00416
Ga25 -0.00141 -0.00074 0.00187
Ga26 0.00050 0.00026 0.00086
Ga27 0.00180 0.00125 -0.00059
Ga28 0.00047 -0.00060 0.00025
Ga29 0.00065 -0.00088 0.00106
Ga30 0.00132 -0.00073 0.00022
Ga31 0.01995 0.01163 0.04452
Ga32 0.00077 -0.00286 0.00124
Zn1 0.00009 -0.00089 -0.00072
Zn2 0.00115 -0.00076 -0.00053
Zn3 0.00150 -0.00093 0.00173
Zn4 -0.00126 0.00092 0.00067
Zn5 0.00015 -0.00032 0.00089
Zn6 0.00076 -0.00085 -0.00143
Zn7 -0.00094 0.00026 0.00021
Zn8 0.00178 0.00034 0.00034
Zn9 0.00174 -0.00216 0.00683
Zn10 0.00135 0.00047 0.00482
Zn11 -0.00341 0.00733 -0.00079
Zn12 0.00329 0.00072 -0.00047

Ga19 moved by -0.00149 -0.00497 -0.01407
Co1 -0.00049 0.00200 -0.00034
Co2 -0.00478 -0.00312 -0.00491
Co3 -0.00101 0.00109 0.00022
Co4 0.00245 -0.00206 0.00154
Ga1 -0.00013 -0.00022 -0.00286
Ga2 -0.00171 -0.00025 0.00054
Ga3 0.00023 -0.00030 -0.00057
Ga4 -0.00008 0.00072 0.00064
Ga5 -0.00061 0.00150 0.00003
Ga6 -0.00054 0.00169 -0.00151
Ga7 -0.00001 -0.00085 -0.00174
Ga8 0.00211 -0.00097 0.00035
Ga9 -0.00051 -0.00044 0.00076
Ga10 -0.00039 -0.00016 0.00063
Ga11 0.00130 0.00002 -0.00293
Ga12 0.00021 -0.00040 -0.00015
Ga13 0.00010 0.00153 0.00065
Ga14 -0.00030 -0.00154 -0.00034
Ga15 -0.00107 -0.00024 -0.00160
Ga16 0.00882 0.00170 -0.00937
Ga17 -0.00251 0.00241 0.00218
Ga18 -0.02098 -0.03438 -0.02591
Ga19 0.02137 0.04386 0.10014
Ga20 0.00064 -0.00067 0.00161
Ga21 -0.00205 -0.00020 -0.00193
Ga22 -0.00198 -0.00003 0.00140
Ga23 0.01331 0.00939 -0.00729
Ga24 0.00272 -0.00284 -0.00231
Ga25 -0.00043 0.00082 -0.00040
Ga26 -0.00047 -0.00019 -0.00114
Ga27 0.00007 0.00209 -0.00075
Ga28 0.00122 -0.00157 0.00190
Ga29 0.00085 -0.00157 0.00012
Ga30 0.00122 0.00018 -0.00069
Ga31 -0.02061 -0.01227 -0.04824
Ga32 -0.00183 0.00214 -0.00168
Zn1 -0.00045 0.00074 -0.00085
Zn2 0.00198 -0.00119 -0.00039
Zn3 0.00081 -0.00201 0.00123
Zn4 -0.00233 -0.00028 0.00052
Zn5 0.00102 -0.00087 0.00116
Zn6 -0.00001 0.00046 0.00025
Zn7 -0.00048 0.00024 -0.00001
Zn8 0.00148 0.00020 -0.00081
Zn9 -0.00361 0.00474 -0.00113
Zn10 -0.00023 -0.00056 -0.00045
Zn11 0.00700 -0.00712 0.00526
Zn12 0.00071 -0.00122 -0.00083

Ga20 moved by 0.01500 -0.00001 0.00004
Co1 -0.00014 0.00262 0.00047
Co2 -0.00249 -0.00022 -0.00190
Co3 -0.00145 0.00143 -0.00131
Co4 0.03076 -0.01387 -0.00899
Ga1 0.00062 0.00095 -0.00225
Ga2 0.00082 -0.00205 -0.00112
Ga3 -0.00032 -0.00019 0.00072
Ga4 0.00006 -0.00070 0.00001
Ga5 -0.00040 0.00111 -0.00009
Ga6 -0.00074 0.00078 -0.00052
Ga7 0.00000 -0.00017 -0.00161
Ga8 0.00245 -0.00072 0.00075
Ga9 -0.00003 -0.00021 0.00045
Ga10 -0.00071 -0.00054 0.00021
Ga11 0.00137 0.00095 -0.00190
Ga12 0.00039 0.00010 -0.00031
Ga13 0.00062 -0.00063 -0.00200
Ga14 0.02078 0.01462 -0.00152
Ga15 0.00884 -0.00283 0.00510
Ga16 -0.00089 -0.00345 -0.00041
Ga17 0.00101 -0.00006 -0.00072
Ga18 -0.00113 0.00093 -0.00063
Ga19 0.00031 0.00184 -0.00125
Ga20 -0.09828 0.01549 0.02234
Ga21 -0.00167 0.00056 -0.00114
Ga22 -0.00075 0.00090 0.00036
Ga23 -0.00012 0.00010 -0.00153
Ga24 0.00259 -0.00239 0.00083
Ga25 -0.00083 0.00021 0.00021
Ga26 -0.00692 -0.00286 -0.00228
Ga27 0.01363 -0.00046 0.00832
Ga28 0.00104 -0.00039 0.00141
Ga29 0.00105 -0.00166 0.00016
Ga30 0.00092 -0.00110 -0.00020
Ga31 0.00066 0.00026 0.00007
Ga32 0.01286 0.00953 0.00183
Zn1 0.00568 -0.02003 0.00100
Zn2 0.00053 -0.00395 -0.00534
Zn3 0.00131 -0.00140 0.00157
Zn4 -0.00167 0.00038 0.00100
Zn5 0.00078 -0.00048 0.00068
Zn6 0.00059 -0.00022 -0.00051
Zn7 -0.00008 0.00199 -0.00514
Zn8 0.00192 0.00080 -0.00038
Zn9 -0.00101 0.00108 0.00263
Zn10 0.00033 -0.00041 0.00280
Zn11 0.00686 0.00549 -0.01042
Zn12 0.00085 -0.00114 0.00053

Ga20 moved by -0.01500 0.00001 -0.00004
Co1 -0.00145 0.00197 -0.00170
Co2 -0.00379 -0.00005 -0.00054
Co3 -0.00183 0.00203 -0.00208
Co4 -0.02572 0.00810 0.01248
Ga1 0.00095 0.00144 -0.00239
Ga2 -0.00455 0.00264 0.00230
Ga3 -0.00159 0.00040 0.00050
Ga4 -0.00001 -0.00077 -0.00024
Ga5 -0.00080 0.00216 -0.00009
Ga6 -0.00169 -0.00144 -0.00113
Ga7 -0.00071 -0.00127 -0.00243
Ga8 0.00194 -0.00135 0.00005
Ga9 -0.00033 0.00035 0.00144
Ga10 0.00034 -0.00100 0.00102
Ga11 0.00094 0.00046 -0.00112
Ga12 -0.00080 -0.00179 0.00026
Ga13 0.00005 0.00275 0.00308
Ga14 -0.02076 -0.01614 0.00108
Ga15 -0.01149 0.00163 -0.00885
Ga16 -0.00238 0.00421 -0.00050
Ga17 0.00123 0.00022 -0.00057
Ga18 -0.00079 0.00294 -0.00074
Ga19 0.00006 0.00175 -0.00007
Ga20 0.09669 -0.01612 -0.01767
Ga21 -0.00253 -0.00034 -0.00123
Ga22 -0.00015 0.00066 0.00045
Ga23 -0.00144 -0.00032 -0.00096
Ga24 0.00279 -0.00224 0.00101
Ga25 -0.00102 -0.00013 0.00127
Ga26 0.00689 0.00307 0.00219
Ga27 -0.01235 0.00388 -0.01025
Ga28 0.00064 -0.00178 0.00069
Ga29 0.00048 -0.00080 0.00102
Ga30 0.00162 0.00054 -0.00027
Ga31 0.00010 -0.00029 -0.00084
Ga32 -0.01443 -0.01090 -0.00240
Zn1 -0.00606 0.02033 -0.00255
Zn2 0.00271 0.00191 0.00429
Zn3 0.00100 -0.00157 0.00140
Zn4 -0.00194 0.00024 0.00018
Zn5 0.00040 -0.00073 0.00137
Zn6 0.00014 -0.00018 -0.00068
Zn7 -0.00136 -0.00149 0.00533
Zn8 0.00135 -0.00026 -0.00008
Zn9 -0.00096 0.00167 0.00296
Zn10 0.00079 0.00034 0.00152
Zn11 -0.00332 -0.00538 0.01528
Zn12 0.00312 0.00065 -0.00178

Ga20 moved by 0.00070 0.01498 -0.00012
Co1 -0.00078 0.00228 0.00004
Co2 -0.00326 -0.00018 -0.00030
Co3 -0.00163 0.00203 -0.00184
Co4 -0.00900 0.00416 0.00354
Ga1 0.00010 0.00159 -0.00209
Ga2 -0.00363 0.00105 0.00184
Ga3 -0.00081 0.00126 0.00083
Ga4 0.00006 -0.00146 -0.00005
Ga5 -0.00070 0.00193 0.00005
Ga6 -0.00136 -0.00043 -0.00108
Ga7 0.00008 -0.00058 -0.00210
Ga8 0.00226 -0.00122 0.00037
Ga9 -0.00073 0.00039 0.00089
Ga10 -0.00182 -0.00109 0.00071
Ga11 0.00129 0.00106 -0.00174
Ga12 -0.00125 -0.00135 -0.00103
Ga13 0.00011 0.00184 0.00152
Ga14 0.01244 0.00355 -0.00087
Ga15 -0.00395 -0.00225 -0.00455
Ga16 -0.00289 0.00542 -0.00087
Ga17 0.00154 -0.00015 -0.00030
Ga18 -0.00086 0.00151 -0.00118
Ga19 0.00031 0.00304 -0.00110
Ga20 0.01189 -0.09337 -0.02149
Ga21 -0.00159 0.00052 -0.00151
Ga22 -0.00037 0.00071 0.00086
Ga23 -0.00063 -0.00008 -0.00175
Ga24 0.00287 -0.00240 0.00083
Ga25 -0.00110 0.00043 0.00090
Ga26 0.00049 0.02048 0.02317
Ga27 0.00017 -0.00103 -0.00176
Ga28 0.00102 -0.00068 0.00059
Ga29 0.00046 -0.00110 0.00059
Ga30 0.00140 0.00004 -0.00085
Ga31 0.00209 0.00122 -0.00002
Ga32 0.00823 0.01062 0.00187
Zn1 -0.01845 0.03523 -0.00536
Zn2 -0.00083 0.00342 0.01468
Zn3 0.00141 -0.00113 0.00187
Zn4 -0.00160 0.00002 0.00039
Zn5 0.00039 -0.00034 0.00153
Zn6 0.00041 -0.00034 -0.00083
Zn7 -0.00130 -0.00124 -0.00076
Zn8 0.00235 0.00274 -0.00095
Zn9 -0.00108 0.00127 0.00296
Zn10 0.00025 0.00002 0.00211
Zn11 0.00643 0.00297 -0.00791
Zn12 0.00154 -0.00037 0.00014

Ga20 moved by -0.00070 -0.01498 0.00012
Co1 -0.00081 0.00232 -0.00125
Co2 -0.00306 -0.00001 -0.00217
Co3 -0.00166 0.00144 -0.00156
Co4 0.01242 -0.00882 0.00095
Ga1 0.00145 0.00082 -0.00254
Ga2 -0.00013 -0.00048 -0.00067
Ga3 -0.00108 -0.00105 0.00039
Ga4 -0.00002 -0.00001 -0.00018
Ga5 -0.00052 0.00135 -0.00024
Ga6 -0.00110 -0.00024 -0.00058
Ga7 -0.00079 -0.00086 -0.00196
Ga8 0.00216 -0.00085 0.00044
Ga9 0.00037 -0.00025 0.00101
Ga10 0.00148 -0.00043 0.00053
Ga11 0.00100 0.00036 -0.00129
Ga12 0.00086 -0.00035 0.00100
Ga13 0.00051 0.00031 -0.00040
Ga14 -0.01291 -0.00575 0.00054
Ga15 0.00101 0.00124 0.00050
Ga16 -0.00037 -0.00472 -0.00001
Ga17 0.00070 0.00031 -0.00099
Ga18 -0.00103 0.00237 -0.00016
Ga19 0.00007 0.00051 -0.00021
Ga20 -0.01019 0.09101 0.02544
Ga21 -0.00261 -0.00029 -0.00085
Ga22 -0.00053 0.00085 -0.00005
Ga23 -0.00091 -0.00015 -0.00075
Ga24 0.00250 -0.00223 0.00100
Ga25 -0.00074 -0.00035 0.00058
Ga26 -0.00042 -0.02112 -0.02445
Ga27 0.00172 0.00438 0.00047
Ga28 0.00065 -0.00149 0.00152
Ga29 0.00107 -0.00135 0.00058
Ga30 0.00111 -0.00060 0.00038
Ga31 -0.00136 -0.00135 -0.00074
Ga32 -0.00984 -0.01170 -0.00240
Zn1 0.01684 -0.03352 0.00364
Zn2 0.00389 -0.00526 -0.01516
Zn3 0.00090 -0.00183 0.00110
Zn4 -0.00200 0.00059 0.00077
Zn5 0.00079 -0.00087 0.00054
Zn6 0.00032 -0.00006 -0.00037
Zn7 -0.00014 0.00172 0.00100
Zn8 0.00089 -0.00220 0.00049
Zn9 -0.00091 0.00147 0.00264
Zn10 0.00087 -0.00009 0.00221
Zn11 -0.00292 -0.00266 0.01264
Zn12 0.00245 -0.00012 -0.00139

Ga20 moved by 0.00149 0.00497 0.01407
Co1 -0.00033 0.00209 -0.00058
Co2 -0.00380 -0.00030 -0.00028
Co3 -0.00209 0.00229 -0.00212
Co4 -0.01235 0.00077 0.00923
Ga1 0.00053 0.00169 -0.00215
Ga2 -0.00390 0.00085 0.00257
Ga3 -0.00101 0.00055 0.00073
Ga4 -0.00016 -0.00154 -0.00007
Ga5 -0.00086 0.00130 0.00027
Ga6 -0.00007 0.00001 0.00103
Ga7 0.00010 -0.00030 -0.00239
Ga8 0.00254 -0.00155 0.00016
Ga9 -0.00061 0.00038 0.00116
Ga10 -0.00051 -0.00062 0.00060
Ga11 0.00092 0.00144 -0.00110
Ga12 -0.00124 -0.00088 -0.00089
Ga13 0.00012 0.00277 0.00222
Ga14 0.00223 -0.00044 -0.00395
Ga15 0.00257 -0.00231 -0.00132
Ga16 -0.00242 0.00224 -0.00165
Ga17 0.00116 -0.00012 -0.00062
Ga18 -0.00007 0.00079 0.00130
Ga19 0.00042 0.00163 -0.00056
Ga20 0.01493 -0.05300 -0.07653
Ga21 -0.00198 0.00012 -0.00112
Ga22 -0.00082 0.00098 0.00095
Ga23 -0.00067 -0.00034 -0.00142
Ga24 0.00287 -0.00211 0.00080
Ga25 0.00033 -0.00048 0.00180
Ga26 0.00043 0.02972 0.02336
Ga27 0.00948 -0.00270 0.00961
Ga28 0.00117 -0.00087 0.00113
Ga29 0.00084 -0.00133 0.00057
Ga30 0.00140 -0.00049 -0.00015
Ga31 0.00170 0.00050 -0.00014
Ga32 0.00298 0.00729 -0.00344
Zn1 -0.00599 0.00917 -0.00675
Zn2 -0.00262 0.01314 0.02227
Zn3 0.00112 -0.00098 0.00170
Zn4 -0.00175 -0.00011 0.00013
Zn5 0.00052 -0.00031 0.00173
Zn6 0.00040 -0.00070 -0.00087
Zn7 -0.00213 -0.00269 0.00481
Zn8 0.00176 0.00125 -0.00056
Zn9 -0.00108 0.00156 0.00281
Zn10 0.00032 0.00003 0.00240
Zn11 -0.00689 -0.00854 0.01622
Zn12 0.00249 0.00014 -0.00088

Ga20 moved by -0.00149 -0.00497 -0.01407
Co1 -0.00127 0.00251 -0.00062
Co2 -0.00247 0.00005 -0.00218
Co3 -0.00120 0.00118 -0.00127
Co4 0.01597 -0.00554 -0.00472
Ga1 0.00103 0.00073 -0.00249
Ga2 0.00017 -0.00027 -0.00139
Ga3 -0.00091 -0.00033 0.00048
Ga4 0.00021 0.00005 -0.00016
Ga5 -0.00034 0.00198 -0.00046
Ga6 -0.00238 -0.00068 -0.00269
Ga7 -0.00078 -0.00113 -0.00165
Ga8 0.00186 -0.00050 0.00067
Ga9 0.00025 -0.00025 0.00074
Ga10 0.00017 -0.00092 0.00064
Ga11 0.00138 -0.00002 -0.00192
Ga12 0.00085 -0.00086 0.00084
Ga13 0.00052 -0.00065 -0.00110
Ga14 -0.00317 -0.00189 0.00364
Ga15 -0.00544 0.00122 -0.00274
Ga16 -0.00087 -0.00146 0.00075
Ga17 0.00108 0.00026 -0.00066
Ga18 -0.00182 0.00307 -0.00264
Ga19 -0.00005 0.00195 -0.00075
Ga20 -0.01409 0.05272 0.07938
Ga21 -0.00222 0.00011 -0.00125
Ga22 -0.00008 0.00058 -0.00015
Ga23 -0.00086 0.00011 -0.00107
Ga24 0.00250 -0.00252 0.00102
Ga25 -0.00219 0.00059 -0.00036
Ga26 -0.00029 -0.03116 -0.02468
Ga27 -0.00800 0.00618 -0.01110
Ga28 0.00050 -0.00129 0.00098
Ga29 0.00070 -0.00113 0.00060
Ga30 0.00113 -0.00006 -0.00032
Ga31 -0.00095 -0.00055 -0.00063
Ga32 -0.00406 -0.00809 0.00312
Zn1 0.00566 -0.00949 0.00511
Zn2 0.00540 -0.01406 -0.02178
Zn3 0.00118 -0.00197 0.00130
Zn4 -0.00185 0.00072 0.00104
Zn5 0.00065 -0.00090 0.00033
Zn6 0.00033 0.00030 -0.00034
Zn7 0.00076 0.00326 -0.00470
Zn8 0.00151 -0.00072 0.00010
Zn9 -0.00090 0.00118 0.00279
Zn10 0.00080 -0.00011 0.00193
Zn11 0.01007 0.00841 -0.01129
Zn12 0.00149 -0.00062 -0.00036

Ga21 moved by 0.01500 -0.00001 0.00004
Co1 0.00120 0.00593 0.00174
Co2 -0.00269 0.00024 -0.00161
Co3 -0.00036 -0.00020 -0.00238
Co4 0.00185 -0.00224 0.00162
Ga1 0.00076 0.00114 -0.00233
Ga2 -0.00228 0.00009 0.00096
Ga3 -0.00094 -0.00003 0.00054
Ga4 -0.00022 -0.00035 0.00020
Ga5 -0.00080 0.00075 0.00043
Ga6 -0.00158 -0.00118 -0.00023
Ga7 -0.00068 -0.00251 -0.00219
Ga8 0.00233 -0.00119 0.00054
Ga9 0.01932 -0.01385 -0.02003
Ga10 -0.00009 -0.00043 0.00087
Ga11 0.00115 0.00094 -0.00063
Ga12 0.00054 0.00008 0.00061
Ga13 -0.00007 0.00145 0.00084
Ga14 -0.00049 -0.00132 -0.00023
Ga15 -0.00138 -0.00027 -0.00310
Ga16 -0.00169 0.00032 -0.00009
Ga17 0.00112 -0.00059 -0.00074
Ga18 0.00334 0.00145 -0.00189
Ga19 0.00039 0.00149 -0.00063
Ga20 0.00054 -0.00013 0.00162
Ga21 -0.07409 0.01878 -0.00642
Ga22 -0.00004 0.00221 0.00062
Ga23 -0.00104 -0.00045 -0.00196
Ga24 0.01602 -0.03362 0.00249
Ga25 -0.00017 0.00049 0.00027
Ga26 0.00010 -0.00033 -0.00066
Ga27 0.00078 0.00191 -0.00007
Ga28 0.00013 -0.00086 0.00672
Ga29 0.00013 0.00503 -0.00275
Ga30 0.00133 -0.00068 -0.00021
Ga31 0.00071 0.00027 -0.00017
Ga32 -0.00064 -0.00066 -0.00007
Zn1 0.00014 0.00012 -0.00075
Zn2 0.00139 -0.00075 -0.00046
Zn3 -0.00286 0.00071 -0.00072
Zn4 -0.00181 0.00041 0.00025
Zn5 0.00132 0.00050 0.00090
Zn6 0.01952 0.00813 -0.00077
Zn7 -0.00049 0.00049 -0.00015
Zn8 0.00161 0.00034 -0.00032
Zn9 -0.00120 0.00219 0.00357
Zn10 0.01062 0.00219 0.00446
Zn11 0.00179 0.00033 0.00239
Zn12 0.00748 0.00367 0.01990

Ga21 moved by -0.01500 0.00001 -0.00004
Co1 -0.00293 -0.00159 -0.00308
Co2 -0.00358 -0.00048 -0.00080
Co3 -0.00291 0.00366 -0.00101
Co4 0.00138 -0.00245 0.00293
Ga1 0.00080 0.00124 -0.00231
Ga2 -0.00149 0.00049 0.00022
Ga3 -0.00097 0.00025 0.00066
Ga4 0.00027 -0.00114 -0.00043
Ga5 -0.00041 0.00254 -0.00063
Ga6 -0.00085 0.00052 -0.00143
Ga7 -0.00005 0.00106 -0.00187
Ga8 0.00206 -0.00089 0.00027
Ga9 -0.02033 0.01469 0.02288
Ga10 -0.00026 -0.00109 0.00037
Ga11 0.00114 0.00047 -0.00240
Ga12 -0.00092 -0.00179 -0.00066
Ga13 0.00072 0.00067 0.00026
Ga14 -0.00032 -0.00091 -0.00008
Ga15 -0.00153 -0.00077 -0.00096
Ga16 -0.00159 0.00044 -0.00081
Ga17 0.00111 0.00071 -0.00056
Ga18 -0.00529 0.00244 0.00050
Ga19 0.00000 0.00210 -0.00067
Ga20 -0.00032 -0.00111 0.00179
Ga21 0.07059 -0.01790 0.00349
Ga22 -0.00086 -0.00068 0.00018
Ga23 -0.00051 0.00024 -0.00051
Ga24 -0.01068 0.02808 -0.00062
Ga25 -0.00167 -0.00042 0.00122
Ga26 -0.00011 0.00037 0.00040
Ga27 0.00110 0.00143 -0.00127
Ga28 0.00149 -0.00133 -0.00461
Ga29 0.00150 -0.00768 0.00402
Ga30 0.00119 0.00014 -0.00023
Ga31 0.00001 -0.00032 -0.00062
Ga32 -0.00039 -0.00011 -0.00039
Zn1 -0.00050 -0.00027 -0.00082
Zn2 0.00175 -0.00123 -0.00046
Zn3 0.00512 -0.00382 0.00379
Zn4 -0.00180 0.00022 0.00091
Zn5 -0.00013 -0.00173 0.00116
Zn6 -0.01802 -0.00793 -0.00046
Zn7 -0.00094 0.00001 0.00036
Zn8 0.00166 0.00019 -0.00015
Zn9 -0.00078 0.00054 0.00201
Zn10 -0.01022 -0.00255 -0.00021
Zn11 0.00179 -0.00009 0.00216
Zn12 -0.00335 -0.00423 -0.02149

Ga21 moved by 0.00070 0.01498 -0.00012
Co1 0.00466 0.04433 0.01741
Co2 -0.00278 0.00101 -0.00283
Co3 0.00198 0.00407 -0.00244
Co4 0.00102 -0.00242 0.00171
Ga1 0.00081 0.00137 -0.00109
Ga2 -0.00148 0.00010 0.00088
Ga3 -0.00152 0.00026 0.00062
Ga4 0.00006 -0.00060 -0.00013
Ga5 -0.00127 0.00184 -0.00038
Ga6 -0.00103 -0.00051 -0.00047
Ga7 -0.00455 0.00420 -0.00268
Ga8 0.00245 -0.00123 0.00083
Ga9 -0.01798 0.00222 0.01350
Ga10 -0.00024 -0.00014 0.00033
Ga11 0.00246 0.00179 -0.00201
Ga12 0.00321 0.00093 0.00124
Ga13 -0.00146 0.00357 0.00325
Ga14 -0.00076 -0.00117 -0.00066
Ga15 -0.00148 -0.00037 -0.00268
Ga16 -0.00132 0.00020 -0.00033
Ga17 0.00095 0.00085 -0.00041
Ga18 0.00046 0.00144 -0.00034
Ga19 0.00047 0.00173 -0.00033
Ga20 0.00058 -0.00022 0.00153
Ga21 0.01166 -0.14180 -0.02299
Ga22 -0.00013 0.00229 0.00054
Ga23 -0.00025 0.00090 0.00013
Ga24 -0.03207 0.04484 -0.00102
Ga25 -0.00062 -0.00037 0.00135
Ga26 -0.00023 0.00026 -0.00030
Ga27 0.00084 0.00200 -0.00057
Ga28 0.00343 -0.00160 0.00871
Ga29 0.00953 0.00699 -0.00851
Ga30 0.00060 -0.00069 0.00009
Ga31 0.00060 0.00087 0.00017
Ga32 -0.00145 -0.00022 -0.00023
Zn1 -0.00005 -0.00027 -0.00063
Zn2 0.00129 -0.00113 0.00006
Zn3 0.00069 0.01609 -0.01706
Zn4 -0.00107 0.00071 0.00096
Zn5 0.00154 0.00132 0.00026
Zn6 0.01288 0.00384 -0.00105
Zn7 -0.00038 0.00017 0.00036
Zn8 0.00207 0.00015 -0.00069
Zn9 -0.00071 0.00134 0.00230
Zn10 0.00184 0.00183 0.00294
Zn11 0.00155 0.00006 0.00197
Zn12 0.00523 -0.00084 0.00868

Ga21 moved by -0.00070 -0.01498 0.00012
Co1 -0.00583 -0.03687 -0.01716
Co2 -0.00349 -0.00122 0.00035
Co3 -0.00532 -0.00069 -0.00093
Co4 0.00222 -0.00227 0.00285
Ga1 0.00076 0.00099 -0.00355
Ga2 -0.00226 0.00048 0.00029
Ga3 -0.00040 -0.00005 0.00061
Ga4 -0.00001 -0.00089 -0.00010
Ga5 0.00006 0.00145 0.00019
Ga6 -0.00141 -0.00014 -0.00119
Ga7 0.00378 -0.00558 -0.00140
Ga8 0.00194 -0.00085 -0.00002
Ga9 0.01742 -0.00218 -0.01145
Ga10 -0.00012 -0.00140 0.00090
Ga11 -0.00015 -0.00039 -0.00100
Ga12 -0.00354 -0.00256 -0.00126
Ga13 0.00207 -0.00135 -0.00207
Ga14 -0.00005 -0.00108 0.00035
Ga15 -0.00144 -0.00069 -0.00135
Ga16 -0.00195 0.00057 -0.00057
Ga17 0.00130 -0.00073 -0.00090
Ga18 -0.00235 0.00243 -0.00099
Ga19 -0.00010 0.00185 -0.00096
Ga20 -0.00036 -0.00103 0.00189
Ga21 -0.01815 0.14107 0.01894
Ga22 -0.00078 -0.00077 0.00027
Ga23 -0.00131 -0.00111 -0.00262
Ga24 0.03937 -0.05189 0.00298
Ga25 -0.00120 0.00042 0.00014
Ga26 0.00023 -0.00024 0.00003
Ga27 0.00103 0.00133 -0.00077
Ga28 -0.00176 -0.00063 -0.00659
Ga29 -0.00831 -0.00981 0.01008
Ga30 0.00195 0.00014 -0.00057
Ga31 0.00014 -0.00089 -0.00093
Ga32 0.00042 -0.00056 -0.00025
Zn1 -0.00032 0.00011 -0.00094
Zn2 0.00185 -0.00083 -0.00101
Zn3 0.00169 -0.01823 0.01916
Zn4 -0.00253 -0.00010 0.00022
Zn5 -0.00035 -0.00250 0.00179
Zn6 -0.01181 -0.00425 -0.00015
Zn7 -0.00105 0.00033 -0.00015
Zn8 0.00119 0.00039 0.00023
Zn9 -0.00127 0.00139 0.00329
Zn10 -0.00076 -0.00188 0.00138
Zn11 0.00206 0.00018 0.00259
Zn12 -0.00111 0.00051 -0.00965

Ga21 moved by 0.00149 0.00497 0.01407
Co1 0.00525 0.03263 0.01364
Co2 -0.00352 0.00120 -0.00160
Co3 0.00093 0.00203 -0.00146
Co4 0.00091 -0.00179 0.00083
Ga1 0.00082 0.00111 -0.00185
Ga2 -0.00166 0.00049 0.00033
Ga3 -0.00126 0.00042 0.00060
Ga4 0.00013 -0.00093 -0.00022
Ga5 -0.00062 0.00153 -0.00026
Ga6 -0.00075 -0.00104 -0.00039
Ga7 -0.00231 0.00088 -0.00283
Ga8 0.00253 -0.00112 0.00090
Ga9 -0.02687 0.01002 0.01557
Ga10 -0.00031 -0.00201 0.00201
Ga11 0.00159 0.00174 -0.00204
Ga12 0.00143 0.00069 0.00120
Ga13 -0.00119 0.00244 0.00314
Ga14 -0.00060 -0.00152 0.00018
Ga15 -0.00211 0.00038 -0.00320
Ga16 -0.00173 0.00065 -0.00088
Ga17 0.00111 -0.00077 -0.00064
Ga18 -0.00046 0.00241 0.00071
Ga19 0.00047 0.00186 0.00015
Ga20 0.00035 -0.00075 0.00180
Ga21 -0.00666 -0.06659 -0.09595
Ga22 -0.00033 0.00178 0.00059
Ga23 -0.00144 0.00237 0.00016
Ga24 -0.00692 0.01038 -0.00303
Ga25 -0.00104 0.00035 0.00109
Ga26 0.00010 -0.00011 -0.00005
Ga27 0.00091 0.00141 -0.00022
Ga28 0.00809 0.00067 0.01545
Ga29 -0.00059 -0.00412 0.00306
Ga30 0.00123 -0.00023 -0.00016
Ga31 0.00064 0.00084 -0.00100
Ga32 -0.00118 -0.00035 0.00039
Zn1 -0.00019 -0.00007 -0.00077
Zn2 0.00174 -0.00011 -0.00071
Zn3 -0.00082 -0.01094 0.00298
Zn4 -0.00157 0.00022 0.00068
Zn5 0.00095 0.00031 0.00042
Zn6 0.00748 0.00231 -0.00300
Zn7 -0.00072 -0.00011 0.00026
Zn8 0.00162 0.00028 -0.00023
Zn9 -0.00033 0.00123 0.00293
Zn10 0.00269 0.00167 0.00051
Zn11 -0.00016 -0.00022 0.00521
Zn12 0.02439 0.00846 0.04569

Ga21 moved by -0.00149 -0.00497 -0.01407
Co1 -0.00672 -0.02635 -0.01451
Co2 -0.00274 -0.00142 -0.00081
Co3 -0.00423 0.00148 -0.00193
Co4 0.00232 -0.00291 0.00371
Ga1 0.00074 0.00125 -0.00281
Ga2 -0.00208 0.00008 0.00083
Ga3 -0.00065 -0.00020 0.00060
Ga4 -0.00008 -0.00056 -0.00001
Ga5 -0.00059 0.00175 0.00006
Ga6 -0.00169 0.00037 -0.00127
Ga7 0.00162 -0.00233 -0.00125
Ga8 0.00186 -0.00097 -0.00009
Ga9 0.02571 -0.00960 -0.01343
Ga10 -0.00002 0.00048 -0.00077
Ga11 0.00068 -0.00031 -0.00098
Ga12 -0.00181 -0.00236 -0.00123
Ga13 0.00182 -0.00025 -0.00198
Ga14 -0.00022 -0.00074 -0.00048
Ga15 -0.00081 -0.00143 -0.00087
Ga16 -0.00156 0.00011 -0.00004
Ga17 0.00112 0.00087 -0.00069
Ga18 -0.00141 0.00146 -0.00204
Ga19 -0.00007 0.00171 -0.00145
Ga20 -0.00012 -0.00048 0.00160
Ga21 0.00448 0.06475 0.09538
Ga22 -0.00056 -0.00022 0.00020
Ga23 -0.00012 -0.00257 -0.00264
Ga24 0.01220 -0.01477 0.00501
Ga25 -0.00082 -0.00027 0.00040
Ga26 -0.00010 0.00013 -0.00021
Ga27 0.00097 0.00193 -0.00111
Ga28 -0.00611 -0.00275 -0.01268
Ga29 0.00215 0.00170 -0.00198
Ga30 0.00131 -0.00031 -0.00029
Ga31 0.00009 -0.00087 0.00020
Ga32 0.00013 -0.00044 -0.00085
Zn1 -0.00016 -0.00009 -0.00080
Zn2 0.00140 -0.00186 -0.00023
Zn3 0.00315 0.00807 0.00006
Zn4 -0.00203 0.00040 0.00050
Zn5 0.00023 -0.00150 0.00162
Zn6 -0.00679 -0.00276 0.00171
Zn7 -0.00071 0.00060 -0.00003
Zn8 0.00163 0.00025 -0.00024
Zn9 -0.00165 0.00150 0.00264
Zn10 -0.00159 -0.00173 0.00382
Zn11 0.00375 0.00046 -0.00066
Zn12 -0.02191 -0.00936 -0.04997

Ga22 moved by 0.01500 -0.00001 0.00004
Co1 -0.00029 0.00127 -0.00104
Co2 -0.00252 0.00034 0.00007
Co3 0.02646 -0.00966 -0.01139
Co4 0.00205 -0.00318 0.00303
Ga1 0.00085 0.00044 -0.00206
Ga2 -0.00174 0.00055 0.00052
Ga3 -0.00081 -0.00058 0.00071
Ga4 0.00047 0.00008 -0.00014
Ga5 0.02074 0.01634 -0.00055
Ga6 -0.00111 -0.00049 -0.00060
Ga7 0.00003 0.00041 -0.00189
Ga8 0.00550 -0.00279 -0.00066
Ga9 -0.00011 0.00082 0.00028
Ga10 0.00067 -0.00001 0.00070
Ga11 0.00120 0.00071 -0.00157
Ga12 -0.00092 -0.00021 -0.00103
Ga13 0.00004 0.00060 0.00060
Ga14 -0.00035 -0.00142 -0.00004
Ga15 -0.00125 -0.00076 -0.00223
Ga16 -0.00094 0.00074 -0.00063
Ga17 0.00106 -0.00084 0.00019
Ga18 -0.00116 0.00212 -0.00070
Ga19 -0.00113 0.00107 0.00135
Ga20 -0.00019 -0.00054 0.00131
Ga21 -0.00170 0.00041 -0.00122
Ga22 -0.09564 0.02560 0.01021
Ga23 0.00004 0.00485 -0.01077
Ga24 0.01151 0.00091 0.00310
Ga25 0.01995 -0.00237 0.01508
Ga26 0.00009 -0.00025 -0.00011
Ga27 0.00109 0.00184 -0.00103
Ga28 0.00087 -0.00070 0.00124
Ga29 -0.00735 -0.00433 -0.00200
Ga30 0.00182 -0.00226 -0.00307
Ga31 0.00044 -0.00008 0.00009
Ga32 -0.00083 -0.00019 -0.00028
Zn1 -0.00014 -0.00004 -0.00110
Zn2 0.00181 -0.00102 -0.00039
Zn3 0.00077 -0.00156 0.00174
Zn4 -0.00324 -0.00350 -0.00501
Zn5 0.00768 -0.01964 0.00121
Zn6 0.00089 -0.00018 -0.00077
Zn7 -0.00030 0.00177 -0.00499
Zn8 0.00179 0.00071 0.00027
Zn9 0.00814 -0.00119 0.01016
Zn10 0.00110 -0.00333 0.00232
Zn11 0.00236 0.00012 0.00185
Zn12 0.00227 -0.00061 -0.00074

Ga22 moved by -0.01500 0.00001 -0.00004
Co1 -0.00130 0.00337 -0.00018
Co2 -0.00376 -0.00055 -0.00251
Co3 -0.03158 0.01421 0.00915
Co4 0.00119 -0.00151 0.00153
Ga1 0.00071 0.00196 -0.00259
Ga2 -0.00200 0.00003 0.00065
Ga3 -0.00110 0.00081 0.00051
Ga4 -0.00041 -0.00156 -0.00008
Ga5 -0.02280 -0.01378 0.00048
Ga6 -0.00133 -0.00018 -0.00106
Ga7 -0.00074 -0.00185 -0.00217
Ga8 -0.00112 0.00070 0.00145
Ga9 -0.00026 -0.00070 0.00163
Ga10 -0.00102 -0.00152 0.00052
Ga11 0.00111 0.00069 -0.00145
Ga12 0.00054 -0.00148 0.00099
Ga13 0.00059 0.00156 0.00052
Ga14 -0.00046 -0.00082 -0.00028
Ga15 -0.00168 -0.00031 -0.00180
Ga16 -0.00236 0.00002 -0.00027
Ga17 0.00119 0.00098 -0.00145
Ga18 -0.00073 0.00174 -0.00066
Ga19 0.00152 0.00250 -0.00266
Ga20 0.00041 -0.00071 0.00210
Ga21 -0.00252 -0.00019 -0.00115
Ga22 0.09653 -0.02419 -0.01106
Ga23 -0.00151 -0.00499 0.00803
Ga24 -0.00592 -0.00530 -0.00122
Ga25 -0.02087 0.00235 -0.01270
Ga26 -0.00009 0.00029 -0.00015
Ga27 0.00079 0.00150 -0.00032
Ga28 0.00080 -0.00147 0.00087
Ga29 0.00890 0.00168 0.00302
Ga30 0.00069 0.00174 0.00265
Ga31 0.00031 0.00004 -0.00086
Ga32 -0.00020 -0.00060 -0.00019
Zn1 -0.00023 -0.00011 -0.00047
Zn2 0.00133 -0.00095 -0.00054
Zn3 0.00154 -0.00140 0.00122
Zn4 -0.00047 0.00420 0.00633
Zn5 -0.00643 0.01793 0.00080
Zn6 -0.00015 -0.00023 -0.00043
Zn7 -0.00112 -0.00128 0.00524
Zn8 0.00147 -0.00018 -0.00075
Zn9 -0.01043 0.00410 -0.00489
Zn10 0.00002 0.00326 0.00201
Zn11 0.00124 0.00011 0.00269
Zn12 0.00171 0.00011 -0.00051

Ga22 moved by 0.00070 0.01498 -0.00012
Co1 -0.00111 0.00246 0.00000
Co2 -0.00342 -0.00008 -0.00061
Co3 -0.01409 0.00828 0.00043
Co4 0.00177 -0.00189 0.00230
Ga1 0.00105 0.00091 -0.00208
Ga2 -0.00224 0.00039 0.00073
Ga3 -0.00148 0.00014 0.00029
Ga4 0.00020 -0.00062 -0.00055
Ga5 0.01164 0.00637 -0.00073
Ga6 -0.00130 -0.00065 -0.00053
Ga7 0.00081 0.00237 -0.00320
Ga8 0.00078 -0.00044 0.00192
Ga9 -0.00014 -0.00036 0.00086
Ga10 -0.00092 -0.00100 -0.00033
Ga11 0.00078 0.00127 -0.00147
Ga12 -0.00156 -0.00089 0.00002
Ga13 0.00043 0.00142 0.00020
Ga14 -0.00065 -0.00086 -0.00008
Ga15 -0.00166 -0.00089 -0.00196
Ga16 -0.00138 0.00044 -0.00121
Ga17 0.00124 0.00039 -0.00137
Ga18 -0.00067 0.00192 -0.00071
Ga19 -0.00032 0.00200 0.00027
Ga20 0.00021 -0.00070 0.00191
Ga21 -0.00064 0.00163 -0.00080
Ga22 0.01937 -0.08387 -0.02747
Ga23 0.00219 0.00339 -0.01002
Ga24 0.00474 0.00382 0.00230
Ga25 -0.00172 -0.00328 -0.00145
Ga26 -0.00011 -0.00010 0.00018
Ga27 0.00032 0.00194 -0.00037
Ga28 0.00100 -0.00079 0.00077
Ga29 0.00207 0.02554 0.02558
Ga30 0.00052 0.00047 0.00045
Ga31 0.00061 0.00026 -0.00029
Ga32 -0.00057 -0.00050 -0.00025
Zn1 -0.00026 -0.00003 -0.00038
Zn2 0.00173 -0.00121 -0.00079
Zn3 0.00094 -0.00157 0.00165
Zn4 -0.00414 0.00352 0.01617
Zn5 -0.01495 0.02700 -0.00099
Zn6 0.00036 0.00060 -0.00058
Zn7 -0.00103 -0.00119 -0.00094
Zn8 0.00205 0.00042 -0.00048
Zn9 -0.00413 -0.00045 0.00082
Zn10 -0.00046 0.00405 0.00190
Zn11 0.00188 0.00018 0.00197
Zn12 0.00225 0.00022 -0.00112

Ga22 moved by -0.00070 -0.01498 0.00012
Co1 -0.00044 0.00209 -0.00119
Co2 -0.00286 -0.00015 -0.00183
Co3 0.01057 -0.00484 -0.00372
Co4 0.00146 -0.00281 0.00225
Ga1 0.00051 0.00147 -0.00257
Ga2 -0.00152 0.00018 0.00043
Ga3 -0.00044 0.00007 0.00092
Ga4 -0.00013 -0.00085 0.00032
Ga5 -0.01314 -0.00311 0.00057
Ga6 -0.00113 -0.00002 -0.00114
Ga7 -0.00148 -0.00384 -0.00086
Ga8 0.00361 -0.00161 -0.00113
Ga9 -0.00020 0.00047 0.00106
Ga10 0.00056 -0.00052 0.00155
Ga11 0.00152 0.00013 -0.00155
Ga12 0.00117 -0.00082 -0.00007
Ga13 0.00022 0.00073 0.00092
Ga14 -0.00015 -0.00139 -0.00022
Ga15 -0.00125 -0.00017 -0.00208
Ga16 -0.00191 0.00033 0.00030
Ga17 0.00100 -0.00025 0.00007
Ga18 -0.00122 0.00194 -0.00065
Ga19 0.00069 0.00160 -0.00158
Ga20 0.00001 -0.00055 0.00150
Ga21 -0.00356 -0.00133 -0.00157
Ga22 -0.02118 0.08602 0.02772
Ga23 -0.00365 -0.00366 0.00732
Ga24 0.00087 -0.00831 -0.00045
Ga25 -0.00021 0.00335 0.00287
Ga26 0.00011 0.00014 -0.00043
Ga27 0.00155 0.00140 -0.00097
Ga28 0.00067 -0.00138 0.00134
Ga29 -0.00061 -0.02700 -0.02326
Ga30 0.00202 -0.00103 -0.00091
Ga31 0.00013 -0.00029 -0.00048
Ga32 -0.00046 -0.00029 -0.00022
Zn1 -0.00011 -0.00013 -0.00120
Zn2 0.00140 -0.00075 -0.00013
Zn3 0.00137 -0.00140 0.00131
Zn4 0.00061 -0.00297 -0.01542
Zn5 0.01721 -0.02972 0.00307
Zn6 0.00035 -0.00100 -0.00062
Zn7 -0.00039 0.00170 0.00112
Zn8 0.00121 0.00012 0.00002
Zn9 0.00218 0.00314 0.00478
Zn10 0.00157 -0.00408 0.00239
Zn11 0.00172 0.00006 0.00256
Zn12 0.00174 -0.00068 -0.00014

Ga22 moved by 0.00149 0.00497 0.01407
Co1 -0.00121 0.00146 0.00029
Co2 -0.00250 -0.00013 -0.00153
Co3 -0.01587 0.00458 0.00664
Co4 0.00131 -0.00172 0.00193
Ga1 0.00116 0.00150 -0.00298
Ga2 -0.00188 0.00049 0.00057
Ga3 -0.00103 0.00010 -0.00002
Ga4 0.00132 -0.00001 0.00119
Ga5 0.00227 0.00248 -0.00400
Ga6 -0.00135 -0.00108 -0.00057
Ga7 0.00005 0.00077 -0.00263
Ga8 0.00021 -0.00040 0.00288
Ga9 -0.00044 -0.00024 0.00127
Ga10 -0.00135 -0.00032 -0.00005
Ga11 0.00115 0.00109 -0.00119
Ga12 -0.00057 -0.00021 -0.00004
Ga13 0.00062 0.00077 0.00053
Ga14 -0.00062 -0.00092 -0.00008
Ga15 -0.00167 -0.00044 -0.00198
Ga16 -0.00239 0.00020 -0.00045
Ga17 0.00161 -0.00085 0.00116
Ga18 -0.00110 0.00187 -0.00084
Ga19 0.00122 0.00189 -0.00136
Ga20 0.00008 -0.00021 0.00215
Ga21 -0.00138 0.00075 -0.00092
Ga22 0.00808 -0.05276 -0.07577
Ga23 -0.00684 -0.00804 0.00774
Ga24 0.00283 0.00164 -0.00163
Ga25 0.01267 -0.00416 0.01236
Ga26 -0.00013 -0.00033 -0.00022
Ga27 0.00199 0.00158 0.00081
Ga28 0.00106 -0.00095 0.00112
Ga29 0.00162 0.03216 0.02265
Ga30 0.00058 0.00173 0.00154
Ga31 0.00082 0.00011 -0.00064
Ga32 -0.00063 -0.00052 -0.00026
Zn1 -0.00020 0.00021 -0.00044
Zn2 0.00209 -0.00119 -0.00103
Zn3 0.00106 -0.00135 0.00192
Zn4 -0.00556 0.01460 0.02437
Zn5 -0.00534 0.00783 -0.00356
Zn6 0.00057 -0.00011 -0.00063
Zn7 -0.00224 -0.00247 0.00519
Zn8 0.00196 0.00029 -0.00058
Zn9 0.00337 -0.00094 0.00405
Zn10 0.00035 0.00164 0.00155
Zn11 0.00219 -0.00003 0.00209
Zn12 0.00207 -0.00034 -0.00061

Ga22 moved by -0.00149 -0.00497 -0.01407
Co1 -0.00038 0.00315 -0.00150
Co2 -0.00377 -0.00011 -0.00095
Co3 0.01219 -0.00105 -0.00995
Co4 0.00192 -0.00298 0.00263
Ga1 0.00040 0.00089 -0.00170
Ga2 -0.00188 0.00006 0.00056
Ga3 -0.00086 0.00012 0.00126
Ga4 -0.00126 -0.00148 -0.00142
Ga5 -0.00335 0.00090 0.00381
Ga6 -0.00108 0.00042 -0.00110
Ga7 -0.00075 -0.00221 -0.00143
Ga8 0.00416 -0.00168 -0.00208
Ga9 0.00009 0.00035 0.00063
Ga10 0.00099 -0.00116 0.00130
Ga11 0.00115 0.00032 -0.00184
Ga12 0.00016 -0.00149 -0.00001
Ga13 0.00001 0.00137 0.00059
Ga14 -0.00018 -0.00133 -0.00022
Ga15 -0.00125 -0.00062 -0.00206
Ga16 -0.00092 0.00058 -0.00045
Ga17 0.00062 0.00100 -0.00247
Ga18 -0.00081 0.00200 -0.00051
Ga19 -0.00085 0.00169 0.00005
Ga20 0.00015 -0.00104 0.00127
Ga21 -0.00284 -0.00052 -0.00144
Ga22 -0.00965 0.05352 0.07728
Ga23 0.00560 0.00806 -0.01048
Ga24 0.00258 -0.00624 0.00337
Ga25 -0.01398 0.00406 -0.01070
Ga26 0.00013 0.00036 -0.00004
Ga27 -0.00011 0.00174 -0.00211
Ga28 0.00061 -0.00122 0.00098
Ga29 -0.00021 -0.03308 -0.02063
Ga30 0.00193 -0.00225 -0.00200
Ga31 -0.00007 -0.00014 -0.00014
Ga32 -0.00040 -0.00027 -0.00021
Zn1 -0.00016 -0.00037 -0.00115
Zn2 0.00104 -0.00077 0.00010
Zn3 0.00125 -0.00163 0.00105
Zn4 0.00236 -0.01500 -0.02478
Zn5 0.00650 -0.00896 0.00570
Zn6 0.00016 -0.00029 -0.00057
Zn7 0.00075 0.00289 -0.00486
Zn8 0.00129 0.00024 0.00011
Zn9 -0.00543 0.00373 0.00154
Zn10 0.00079 -0.00172 0.00277
Zn11 0.00141 0.00027 0.00245
Zn12 0.00193 -0.00014 -0.00064

Ga23 moved by 0.01500 -0.00001 0.00004
Co1 -0.00086 0.00218 -0.00050
Co2 -0.00210 0.00055 -0.00154
Co3 0.00272 0.00227 0.00100
Co4 0.00118 -0.00262 0.00282
Ga1 0.00081 -0.00293 -0.00800
Ga2 -0.00168 0.00052 0.00074
Ga3 -0.00012 0.00023 0.00220
Ga4 0.00327 0.00040 0.00144
Ga5 -0.00124 0.00136 0.00046
Ga6 -0.00076 -0.00100 -0.00145
Ga7 -0.00018 -0.00032 -0.00173
Ga8 0.00228 0.00091 0.00126
Ga9 -0.00020 -0.00001 0.00084
Ga10 0.00012 -0.00057 0.00127
Ga11 0.00076 0.00069 -0.00158
Ga12 -0.00004 -0.00077 0.00025
Ga13 0.00037 0.00109 0.00031
Ga14 -0.00051 -0.00119 -0.00006
Ga15 -0.00141 0.00009 -0.00226
Ga16 -0.00328 0.00034 -0.00003
Ga17 0.03474 -0.00847 0.02180
Ga18 -0.00052 0.00309 -0.00115
Ga19 0.01795 0.02031 -0.02444
Ga20 0.00077 -0.00052 0.00169
Ga21 -0.00237 0.00064 -0.00204
Ga22 0.00031 0.00354 -0.00717
Ga23 -0.08040 -0.01815 -0.00656
Ga24 0.00793 0.00002 0.01502
Ga25 0.00036 0.00014 0.00079
Ga26 -0.00008 -0.00033 -0.00051
Ga27 0.00098 0.00167 -0.00041
Ga28 0.00084 -0.00086 0.00093
Ga29 0.00058 -0.00157 -0.00020
Ga30 0.00137 -0.00023 -0.00068
Ga31 0.00003 0.00003 -0.00276
Ga32 0.00000 -0.00041 0.00007
Zn1 -0.00012 0.00012 -0.00064
Zn2 0.00143 -0.00037 -0.00028
Zn3 0.00119 -0.00218 0.00134
Zn4 -0.00137 0.01372 0.00220
Zn5 0.00076 -0.00063 0.00082
Zn6 0.00027 -0.00001 -0.00042
Zn7 -0.00085 -0.00008 -0.00022
Zn8 0.00180 0.00075 0.00073
Zn9 0.00850 -0.00111 0.00481
Zn10 0.00117 -0.00121 0.00201
Zn11 0.00151 0.00113 0.00205
Zn12 0.00412 -0.01025 -0.00221

Ga23 moved by -0.01500 0.00001 -0.00004
Co1 -0.00072 0.00243 -0.00071
Co2 -0.00415 -0.00078 -0.00088
Co3 -0.00602 0.00119 -0.00432
Co4 0.00205 -0.00209 0.00174
Ga1 0.00062 0.00536 0.00338
Ga2 -0.00205 0.00004 0.00041
Ga3 -0.00177 0.00001 -0.00103
Ga4 -0.00315 -0.00198 -0.00167
Ga5 0.00004 0.00189 -0.00062
Ga6 -0.00166 0.00034 -0.00022
Ga7 -0.00053 -0.00113 -0.00231
Ga8 0.00210 -0.00291 -0.00043
Ga9 -0.00015 0.00015 0.00107
Ga10 -0.00047 -0.00096 -0.00005
Ga11 0.00154 0.00071 -0.00144
Ga12 -0.00036 -0.00092 -0.00030
Ga13 0.00026 0.00106 0.00082
Ga14 -0.00031 -0.00106 -0.00024
Ga15 -0.00151 -0.00114 -0.00179
Ga16 -0.00002 0.00041 -0.00085
Ga17 -0.03396 0.00927 -0.02435
Ga18 -0.00143 0.00081 -0.00021
Ga19 -0.01701 -0.01601 0.02216
Ga20 -0.00055 -0.00073 0.00171
Ga21 -0.00183 -0.00043 -0.00032
Ga22 -0.00123 -0.00206 0.00816
Ga23 0.07913 0.01659 0.00552
Ga24 -0.00265 -0.00454 -0.01287
Ga25 -0.00220 -0.00005 0.00069
Ga26 0.00008 0.00036 0.00025
Ga27 0.00090 0.00168 -0.00093
Ga28 0.00084 -0.00131 0.00118
Ga29 0.00095 -0.00087 0.00139
Ga30 0.00116 -0.00033 0.00020
Ga31 0.00073 -0.00005 0.00200
Ga32 -0.00104 -0.00037 -0.00055
Zn1 -0.00024 -0.00029 -0.00093
Zn2 0.00171 -0.00160 -0.00066
Zn3 0.00113 -0.00078 0.00163
Zn4 -0.00209 -0.01320 -0.00101
Zn5 0.00042 -0.00055 0.00122
Zn6 0.00047 -0.00040 -0.00077
Zn7 -0.00058 0.00058 0.00042
Zn8 0.00147 -0.00022 -0.00124
Zn9 -0.00993 0.00374 0.00097
Zn10 -0.00002 0.00117 0.00234
Zn11 0.00209 -0.00089 0.00249
Zn12 -0.00007 0.00987 0.00097

Ga23 moved by 0.00070 0.01498 -0.00012
Co1 -0.00134 0.00307 -0.00138
Co2 -0.00195 0.00077 -0.00268
Co3 -0.00345 0.00218 -0.00244
Co4 0.00157 -0.00316 0.00303
Ga1 -0.00338 0.00396 0.00993
Ga2 -0.00194 -0.00013 0.00003
Ga3 -0.00003 -0.00018 0.00172
Ga4 0.00188 -0.00064 0.00076
Ga5 -0.00202 0.00167 -0.00044
Ga6 -0.00174 0.00125 -0.00140
Ga7 -0.00060 -0.00035 -0.00212
Ga8 -0.00102 0.00094 -0.00213
Ga9 -0.00046 0.00038 0.00087
Ga10 -0.00053 -0.00106 0.00081
Ga11 0.00056 0.00049 -0.00201
Ga12 -0.00040 -0.00032 -0.00032
Ga13 0.00031 0.00148 0.00032
Ga14 0.00003 -0.00110 -0.00023
Ga15 -0.00144 -0.00007 -0.00145
Ga16 -0.00229 0.00107 0.00007
Ga17 -0.00845 -0.00425 -0.00568
Ga18 0.00147 0.00414 -0.00095
Ga19 0.01773 0.01146 -0.01708
Ga20 0.00036 -0.00059 0.00143
Ga21 -0.00245 0.00115 0.00108
Ga22 0.00453 0.00420 -0.01016
Ga23 -0.02155 -0.07198 0.01299
Ga24 0.00561 -0.00196 0.01095
Ga25 -0.00121 -0.00023 0.00097
Ga26 -0.00032 0.00046 -0.00066
Ga27 0.00122 0.00179 -0.00059
Ga28 0.00096 -0.00105 0.00120
Ga29 0.00152 -0.00114 0.00082
Ga30 0.00124 -0.00033 -0.00042
Ga31 0.00033 -0.00011 -0.00152
Ga32 0.00013 -0.00074 -0.00032
Zn1 -0.00029 -0.00030 -0.00094
Zn2 0.00190 -0.00139 -0.00055
Zn3 0.00100 -0.00113 0.00093
Zn4 0.01047 0.03481 0.00158
Zn5 0.00102 0.00176 -0.00082
Zn6 0.00034 -0.00048 -0.00099
Zn7 -0.00064 0.00028 -0.00020
Zn8 0.00171 0.00028 0.00075
Zn9 0.00379 -0.00065 0.00385
Zn10 0.00015 0.00036 0.00273
Zn11 0.00309 0.00151 0.00203
Zn12 -0.00542 0.01391 -0.00137

Ga23 moved by -0.00070 -0.01498 0.00012
Co1 -0.00025 0.00149 0.00015
Co2 -0.00432 -0.00102 0.00020
Co3 0.00016 0.00127 -0.00096
Co4 0.00167 -0.00155 0.00151
Ga1 0.00503 -0.00167 -0.01498
Ga2 -0.00180 0.00070 0.00113
Ga3 -0.00187 0.00040 -0.00052
Ga4 -0.00180 -0.00087 -0.00097
Ga5 0.00082 0.00159 0.00026
Ga6 -0.00067 -0.00187 -0.00026
Ga7 -0.00011 -0.00108 -0.00192
Ga8 0.00546 -0.00301 0.00295
Ga9 0.00009 -0.00024 0.00103
Ga10 0.00017 -0.00046 0.00042
Ga11 0.00174 0.00090 -0.00100
Ga12 0.00001 -0.00138 0.00028
Ga13 0.00033 0.00068 0.00080
Ga14 -0.00083 -0.00116 -0.00008
Ga15 -0.00148 -0.00097 -0.00259
Ga16 -0.00099 -0.00030 -0.00096
Ga17 0.01076 0.00430 0.00445
Ga18 -0.00334 -0.00023 -0.00041
Ga19 -0.01690 -0.00790 0.01528
Ga20 -0.00013 -0.00066 0.00197
Ga21 -0.00175 -0.00095 -0.00343
Ga22 -0.00558 -0.00260 0.01123
Ga23 0.02075 0.07364 -0.01476
Ga24 -0.00024 -0.00285 -0.00906
Ga25 -0.00063 0.00030 0.00050
Ga26 0.00032 -0.00042 0.00040
Ga27 0.00065 0.00155 -0.00074
Ga28 0.00072 -0.00112 0.00092
Ga29 0.00002 -0.00130 0.00035
Ga30 0.00129 -0.00021 -0.00005
Ga31 0.00039 0.00005 0.00077
Ga32 -0.00115 -0.00005 -0.00017
Zn1 -0.00008 0.00014 -0.00062
Zn2 0.00123 -0.00058 -0.00039
Zn3 0.00131 -0.00181 0.00203
Zn4 -0.01493 -0.03630 -0.00055
Zn5 0.00018 -0.00301 0.00294
Zn6 0.00040 0.00007 -0.00020
Zn7 -0.00079 0.00022 0.00041
Zn8 0.00156 0.00025 -0.00122
Zn9 -0.00584 0.00339 0.00172
Zn10 0.00098 -0.00043 0.00159
Zn11 0.00050 -0.00125 0.00250
Zn12 0.00894 -0.01369 0.00004

Ga23 moved by 0.00149 0.00497 0.01407
Co1 -0.00101 0.00271 -0.00071
Co2 -0.00255 -0.00052 -0.00282
Co3 -0.00071 0.00132 0.00166
Co4 0.00216 -0.00253 0.00237
Ga1 -0.00304 0.01073 0.01366
Ga2 -0.00162 -0.00020 0.00071
Ga3 0.00011 -0.00011 0.00252
Ga4 0.00263 -0.00026 -0.00010
Ga5 -0.00026 0.00219 0.00016
Ga6 -0.00162 -0.00002 -0.00119
Ga7 -0.00042 -0.00071 -0.00204
Ga8 -0.00052 0.00195 -0.00165
Ga9 -0.00025 0.00033 0.00092
Ga10 -0.00047 -0.00085 0.00109
Ga11 0.00051 0.00035 -0.00112
Ga12 -0.00031 -0.00069 -0.00006
Ga13 0.00048 0.00082 0.00062
Ga14 -0.00007 -0.00097 -0.00051
Ga15 -0.00147 -0.00052 -0.00129
Ga16 -0.00044 0.00177 -0.00175
Ga17 0.02040 -0.00538 0.00996
Ga18 -0.00120 0.00246 -0.00064
Ga19 -0.01518 -0.00938 0.00612
Ga20 -0.00002 -0.00107 0.00163
Ga21 -0.00294 0.00186 0.00050
Ga22 -0.00772 -0.00564 0.00908
Ga23 -0.02030 -0.01292 -0.07889
Ga24 0.01999 0.00674 0.03146
Ga25 -0.00105 -0.00036 0.00245
Ga26 -0.00033 -0.00004 0.00010
Ga27 0.00165 0.00168 -0.00049
Ga28 0.00093 -0.00109 0.00123
Ga29 0.00078 -0.00097 0.00257
Ga30 0.00168 -0.00071 -0.00088
Ga31 -0.00046 -0.00111 0.00284
Ga32 -0.00033 -0.00069 -0.00013
Zn1 -0.00027 -0.00056 -0.00085
Zn2 0.00145 -0.00180 -0.00071
Zn3 0.00109 -0.00131 0.00129
Zn4 0.00351 0.01389 -0.00370
Zn5 0.00037 -0.00042 0.00131
Zn6 0.00031 -0.00027 -0.00063
Zn7 -0.00112 0.00075 -0.00007
Zn8 0.00262 0.00038 0.00046
Zn9 0.00262 0.00077 0.00325
Zn10 0.00001 -0.00010 0.00310
Zn11 0.00210 0.00046 0.00249
Zn12 0.00030 0.00006 -0.00328

Ga23 moved by -0.00149 -0.00497 -0.01407
Co1 -0.00058 0.00187 -0.00051
Co2 -0.00371 0.00027 0.00028
Co3 -0.00260 0.00214 -0.00501
Co4 0.00109 -0.00218 0.00216
Ga1 0.00493 -0.00905 -0.01918
Ga2 -0.00212 0.00078 0.00044
Ga3 -0.00199 0.00033 -0.00133
Ga4 -0.00259 -0.00124 -0.00011
Ga5 -0.00093 0.00110 -0.00037
Ga6 -0.00082 -0.00063 -0.00047
Ga7 -0.00029 -0.00073 -0.00201
Ga8 0.00490 -0.00402 0.00247
Ga9 -0.00011 -0.00018 0.00096
Ga10 0.00014 -0.00068 0.00016
Ga11 0.00177 0.00103 -0.00190
Ga12 -0.00009 -0.00102 0.00001
Ga13 0.00016 0.00133 0.00050
Ga14 -0.00074 -0.00128 0.00020
Ga15 -0.00145 -0.00054 -0.00274
Ga16 -0.00286 -0.00100 0.00084
Ga17 -0.01859 0.00576 -0.01129
Ga18 -0.00072 0.00140 -0.00071
Ga19 0.01568 0.01311 -0.00726
Ga20 0.00024 -0.00019 0.00178
Ga21 -0.00130 -0.00160 -0.00286
Ga22 0.00655 0.00692 -0.00809
Ga23 0.01800 0.01299 0.07502
Ga24 -0.01345 -0.01077 -0.02769
Ga25 -0.00078 0.00040 -0.00093
Ga26 0.00035 0.00008 -0.00035
Ga27 0.00022 0.00166 -0.00083
Ga28 0.00076 -0.00110 0.00089
Ga29 0.00071 -0.00146 -0.00136
Ga30 0.00084 0.00017 0.00040
Ga31 0.00117 0.00104 -0.00365
Ga32 -0.00070 -0.00008 -0.00035
Zn1 -0.00008 0.00043 -0.00071
Zn2 0.00169 -0.00018 -0.00023
Zn3 0.00121 -0.00164 0.00166
Zn4 -0.00716 -0.01339 0.00507
Zn5 0.00081 -0.00078 0.00076
Zn6 0.00043 -0.00014 -0.00056
Zn7 -0.00031 -0.00024 0.00028
Zn8 0.00061 0.00016 -0.00091
Zn9 -0.00460 0.00196 0.00229
Zn10 0.00112 0.00003 0.00124
Zn11 0.00150 -0.00022 0.00204
Zn12 0.00371 -0.00061 0.00197

Ga24 moved by 0.01500 -0.00001 0.00004
Co1 -0.00095 0.00258 -0.00060
Co2 -0.00308 -0.00074 -0.00268
Co3 0.03867 -0.01558 0.01505
Co4 0.00169 -0.00242 0.00131
Ga1 0.00048 0.00132 -0.00210
Ga2 -0.00173 0.00007 0.00066
Ga3 -0.00068 0.00055 0.00064
Ga4 0.00038 -0.00061 0.00067
Ga5 0.00046 -0.00154 -0.00115
Ga6 -0.00156 -0.00058 -0.00071
Ga7 0.00080 -0.00079 -0.00233
Ga8 0.00186 -0.00084 0.00074
Ga9 -0.00024 0.00041 0.00221
Ga10 0.00056 -0.00141 -0.00024
Ga11 0.00119 0.00073 -0.00139
Ga12 0.00030 -0.00005 0.00065
Ga13 0.00058 0.00114 0.00065
Ga14 -0.00038 -0.00110 -0.00026
Ga15 -0.00126 -0.00068 -0.00158
Ga16 -0.00140 0.00036 -0.00066
Ga17 0.00072 0.00068 -0.00159
Ga18 0.00025 0.00271 -0.00224
Ga19 0.00009 0.00197 -0.00069
Ga20 0.00001 -0.00043 0.00184
Ga21 0.01122 -0.03586 0.00004
Ga22 0.00817 0.00218 -0.00093
Ga23 0.00454 0.00270 0.01496
Ga24 -0.10894 0.05029 -0.01381
Ga25 -0.00840 -0.00056 0.00028
Ga26 -0.00018 -0.00014 -0.00012
Ga27 0.00220 0.00172 -0.00058
Ga28 0.00038 -0.00144 0.00067
Ga29 0.01656 -0.00041 -0.00614
Ga30 0.00240 0.00105 0.00835
Ga31 -0.00013 -0.00072 -0.00082
Ga32 -0.00001 -0.00028 -0.00039
Zn1 0.00001 -0.00028 -0.00050
Zn2 0.00112 -0.00089 -0.00064
Zn3 0.00136 -0.00177 0.00116
Zn4 -0.00131 0.00102 0.00116
Zn5 0.00082 -0.00119 0.00063
Zn6 0.00091 -0.00018 -0.00014
Zn7 -0.00058 -0.00138 0.00229
Zn8 0.00135 -0.00009 -0.00032
Zn9 0.00786 -0.01095 -0.01483
Zn10 0.01995 0.01229 0.00027
Zn11 0.00165 0.00016 0.00282
Zn12 0.00225 -0.00106 0.00042

Ga24 moved by -0.01500 0.00001 -0.00004
Co1 -0.00064 0.00199 -0.00061
Co2 -0.00320 0.00050 0.00022
Co3 -0.03974 0.01754 -0.01719
Co4 0.00154 -0.00228 0.00324
Ga1 0.00107 0.00106 -0.00256
Ga2 -0.00202 0.00051 0.00050
Ga3 -0.00124 -0.00033 0.00058
Ga4 -0.00031 -0.00086 -0.00088
Ga5 -0.00166 0.00483 0.00095
Ga6 -0.00088 -0.00010 -0.00095
Ga7 -0.00151 -0.00067 -0.00173
Ga8 0.00252 -0.00123 0.00008
Ga9 -0.00012 -0.00025 -0.00029
Ga10 -0.00092 -0.00013 0.00147
Ga11 0.00112 0.00068 -0.00164
Ga12 -0.00069 -0.00164 -0.00069
Ga13 0.00005 0.00101 0.00047
Ga14 -0.00043 -0.00115 -0.00005
Ga15 -0.00167 -0.00038 -0.00246
Ga16 -0.00188 0.00040 -0.00023
Ga17 0.00149 -0.00053 0.00025
Ga18 -0.00213 0.00116 0.00087
Ga19 0.00027 0.00159 -0.00058
Ga20 0.00021 -0.00081 0.00157
Ga21 -0.01546 0.03695 -0.00244
Ga22 -0.00927 -0.00086 0.00174
Ga23 -0.00603 -0.00298 -0.01768
Ga24 0.11167 -0.05426 0.01491
Ga25 0.00663 0.00082 0.00107
Ga26 0.00018 0.00018 -0.00014
Ga27 -0.00033 0.00161 -0.00076
Ga28 0.00129 -0.00074 0.00144
Ga29 -0.01559 -0.00201 0.00781
Ga30 0.00010 -0.00162 -0.00875
Ga31 0.00087 0.00069 0.00006
Ga32 -0.00104 -0.00051 -0.00007
Zn1 -0.00038 0.00011 -0.00107
Zn2 0.00202 -0.00108 -0.00029
Zn3 0.00094 -0.00119 0.00179
Zn4 -0.00230 -0.00043 0.00001
Zn5 0.00037 -0.00001 0.00143
Zn6 -0.00019 -0.00022 -0.00105
Zn7 -0.00083 0.00185 -0.00205
Zn8 0.00191 0.00063 -0.00015
Zn9 -0.00951 0.01328 0.01985
Zn10 -0.01801 -0.01180 0.00395
Zn11 0.00195 0.00008 0.00172
Zn12 0.00176 0.00057 -0.00169

Ga24 moved by 0.00070 0.01498 -0.00012
Co1 -0.00122 0.00300 -0.00141
Co2 -0.00291 0.00062 -0.00075
Co3 -0.02522 0.01469 -0.00937
Co4 0.00104 -0.00229 0.00198
Ga1 0.00028 0.00141 -0.00266
Ga2 -0.00161 -0.00005 0.00059
Ga3 -0.00064 0.00026 0.00045
Ga4 0.00038 -0.00087 0.00038
Ga5 -0.00146 0.00660 -0.00051
Ga6 -0.00111 -0.00025 -0.00089
Ga7 0.00003 0.00041 -0.00252
Ga8 0.00185 -0.00042 0.00020
Ga9 0.00054 -0.00020 -0.00011
Ga10 0.00011 -0.00097 0.00048
Ga11 0.00108 0.00021 -0.00118
Ga12 -0.00044 -0.00052 0.00031
Ga13 0.00084 0.00166 0.00108
Ga14 -0.00045 -0.00152 -0.00005
Ga15 -0.00153 -0.00037 -0.00287
Ga16 -0.00156 0.00067 -0.00020
Ga17 0.00101 0.00049 -0.00142
Ga18 -0.00045 0.00250 -0.00319
Ga19 0.00037 0.00178 -0.00014
Ga20 0.00002 -0.00069 0.00197
Ga21 -0.03323 0.04945 -0.00208
Ga22 0.00292 0.00671 0.00211
Ga23 0.00162 0.00042 0.00822
Ga24 0.05045 -0.11077 0.01547
Ga25 0.00153 0.02889 -0.02116
Ga26 -0.00015 0.00009 -0.00023
Ga27 0.00063 0.00106 0.00021
Ga28 0.00094 -0.00014 0.00180
Ga29 -0.00162 -0.00680 0.00224
Ga30 0.00082 -0.00273 -0.00062
Ga31 0.00045 0.00027 -0.00034
Ga32 -0.00029 -0.00016 -0.00008
Zn1 -0.00017 -0.00018 -0.00107
Zn2 0.00151 -0.00088 -0.00064
Zn3 0.00133 -0.00178 0.00210
Zn4 -0.00139 0.00113 0.00059
Zn5 0.00068 -0.00008 0.00087
Zn6 0.00131 0.00171 -0.00020
Zn7 -0.00101 0.00102 -0.00064
Zn8 0.00120 0.00024 -0.00040
Zn9 -0.00889 0.00382 0.01188
Zn10 0.01025 0.00285 0.00114
Zn11 0.00170 -0.00016 0.00202
Zn12 0.00050 -0.00010 -0.00139

Ga24 moved by -0.00070 -0.01498 0.00012
Co1 -0.00043 0.00168 0.00020
Co2 -0.00337 -0.00084 -0.00168
Co3 0.02239 -0.01116 0.00614
Co4 0.00220 -0.00242 0.00257
Ga1 0.00128 0.00097 -0.00200
Ga2 -0.00213 0.00062 0.00056
Ga3 -0.00126 -0.00004 0.00077
Ga4 -0.00033 -0.00062 -0.00061
Ga5 0.00026 -0.00338 0.00031
Ga6 -0.00133 -0.00042 -0.00077
Ga7 -0.00072 -0.00188 -0.00154
Ga8 0.00253 -0.00168 0.00061
Ga9 -0.00089 0.00038 0.00201
Ga10 -0.00045 -0.00057 0.00073
Ga11 0.00122 0.00119 -0.00185
Ga12 0.00002 -0.00117 -0.00035
Ga13 -0.00020 0.00049 0.00003
Ga14 -0.00035 -0.00073 -0.00026
Ga15 -0.00138 -0.00068 -0.00117
Ga16 -0.00172 0.00009 -0.00070
Ga17 0.00121 -0.00034 0.00014
Ga18 -0.00145 0.00135 0.00181
Ga19 0.00000 0.00180 -0.00116
Ga20 0.00019 -0.00055 0.00144
Ga21 0.02710 -0.04679 -0.00035
Ga22 -0.00406 -0.00528 -0.00136
Ga23 -0.00316 -0.00051 -0.01073
Ga24 -0.04362 0.10484 -0.01454
Ga25 -0.00344 -0.03006 0.02384
Ga26 0.00016 -0.00005 -0.00003
Ga27 0.00126 0.00227 -0.00157
Ga28 0.00072 -0.00203 0.00031
Ga29 0.00325 0.00444 -0.00112
Ga30 0.00167 0.00218 0.00009
Ga31 0.00030 -0.00031 -0.00042
Ga32 -0.00074 -0.00062 -0.00039
Zn1 -0.00019 0.00002 -0.00050
Zn2 0.00164 -0.00109 -0.00030
Zn3 0.00096 -0.00117 0.00086
Zn4 -0.00223 -0.00052 0.00057
Zn5 0.00051 -0.00119 0.00116
Zn6 -0.00058 -0.00210 -0.00099
Zn7 -0.00042 -0.00052 0.00086
Zn8 0.00206 0.00029 -0.00007
Zn9 0.00703 -0.00097 -0.00641
Zn10 -0.00894 -0.00294 0.00317
Zn11 0.00190 0.00041 0.00250
Zn12 0.00353 -0.00041 0.00015

Ga24 moved by 0.00149 0.00497 0.01407
Co1 -0.00121 0.00534 -0.00042
Co2 -0.00257 -0.00154 -0.00282
Co3 0.00816 -0.00072 0.00446
Co4 0.00165 -0.00255 0.00217
Ga1 -0.00051 0.00117 -0.00392
Ga2 -0.00210 0.00035 0.00042
Ga3 -0.00076 0.00008 -0.00009
Ga4 0.00070 -0.00046 0.00064
Ga5 -0.00139 0.00215 -0.00074
Ga6 -0.00126 -0.00005 -0.00097
Ga7 -0.00024 -0.00065 -0.00226
Ga8 0.00165 0.00005 0.00048
Ga9 0.00044 -0.00047 0.00102
Ga10 -0.00114 -0.00017 0.00230
Ga11 0.00093 0.00099 -0.00153
Ga12 -0.00028 -0.00198 0.00027
Ga13 0.00051 0.00116 0.00068
Ga14 -0.00060 -0.00173 0.00004
Ga15 -0.00126 -0.00059 -0.00168
Ga16 -0.00195 0.00023 -0.00018
Ga17 0.00011 0.00048 -0.00154
Ga18 -0.00155 0.00105 -0.00106
Ga19 -0.00056 -0.00015 0.00351
Ga20 -0.00001 -0.00071 0.00173
Ga21 -0.00948 0.01095 -0.00493
Ga22 0.00346 0.00405 -0.00226
Ga23 0.01299 0.00897 0.02738
Ga24 -0.00402 -0.01884 -0.05726
Ga25 -0.00412 -0.01322 0.00422
Ga26 0.00008 0.00003 0.00019
Ga27 0.00120 0.00139 -0.00077
Ga28 0.00091 -0.00061 0.00134
Ga29 -0.00328 -0.00186 0.00497
Ga30 0.00601 0.00193 0.01068
Ga31 0.00048 0.00015 0.00059
Ga32 -0.00027 -0.00037 -0.00040
Zn1 -0.00005 -0.00003 -0.00089
Zn2 0.00194 -0.00119 -0.00081
Zn3 0.00188 -0.00125 0.00206
Zn4 -0.00133 0.00031 0.00009
Zn5 0.00095 -0.00010 0.00115
Zn6 0.00083 -0.00035 -0.00058
Zn7 -0.00057 -0.00027 0.00138
Zn8 0.00120 0.00000 -0.00034
Zn9 -0.01602 0.01026 0.01202
Zn10 0.00486 0.00130 -0.00051
Zn11 0.00231 0.00000 0.00182
Zn12 0.00329 -0.00253 0.00034

Ga24 moved by -0.00149 -0.00497 -0.01407
Co1 -0.00038 -0.00073 -0.00081
Co2 -0.00370 0.00134 0.00043
Co3 -0.01147 0.00410 -0.00802
Co4 0.00159 -0.00215 0.00238
Ga1 0.00206 0.00122 -0.00073
Ga2 -0.00165 0.00023 0.00073
Ga3 -0.00114 0.00013 0.00129
Ga4 -0.00064 -0.00102 -0.00086
Ga5 0.00018 0.00115 0.00055
Ga6 -0.00118 -0.00060 -0.00070
Ga7 -0.00046 -0.00081 -0.00180
Ga8 0.00273 -0.00216 0.00033
Ga9 -0.00080 0.00061 0.00089
Ga10 0.00080 -0.00136 -0.00103
Ga11 0.00137 0.00040 -0.00149
Ga12 -0.00012 0.00028 -0.00031
Ga13 0.00013 0.00099 0.00043
Ga14 -0.00021 -0.00052 -0.00036
Ga15 -0.00166 -0.00045 -0.00236
Ga16 -0.00132 0.00054 -0.00073
Ga17 0.00211 -0.00035 0.00022
Ga18 -0.00035 0.00281 -0.00028
Ga19 0.00095 0.00376 -0.00486
Ga20 0.00023 -0.00054 0.00168
Ga21 0.00537 -0.01094 0.00241
Ga22 -0.00440 -0.00252 0.00308
Ga23 -0.01563 -0.00985 -0.03182
Ga24 0.00987 0.01554 0.06152
Ga25 0.00226 0.01329 -0.00292
Ga26 -0.00008 0.00001 -0.00044
Ga27 0.00067 0.00194 -0.00057
Ga28 0.00078 -0.00155 0.00077
Ga29 0.00466 -0.00062 -0.00382
Ga30 -0.00328 -0.00243 -0.01072
Ga31 0.00025 -0.00020 -0.00137
Ga32 -0.00076 -0.00041 -0.00007
Zn1 -0.00031 -0.00013 -0.00069
Zn2 0.00120 -0.00078 -0.00013
Zn3 0.00043 -0.00172 0.00089
Zn4 -0.00228 0.00030 0.00108
Zn5 0.00022 -0.00111 0.00089
Zn6 -0.00009 -0.00004 -0.00062
Zn7 -0.00086 0.00079 -0.00116
Zn8 0.00204 0.00053 -0.00015
Zn9 0.01468 -0.00780 -0.00670
Zn10 -0.00384 -0.00145 0.00478
Zn11 0.00128 0.00025 0.00271
Zn12 0.00073 0.00202 -0.00158

Ga25 moved by 0.01500 -0.00001 0.00004
Co1 0.00002 0.00460 -0.00033
Co2 -0.00276 -0.00049 -0.00248
Co3 0.02483 0.01352 -0.00532
Co4 0.00363 -0.00002 -0.00152
Ga1 0.00118 0.00137 -0.00254
Ga2 -0.00163 0.00043 0.00100
Ga3 -0.00094 -0.00035 0.00072
Ga4 0.00005 -0.00068 -0.00042
Ga5 0.02437 -0.02208 -0.02650
Ga6 -0.00130 -0.00067 -0.00102
Ga7 -0.00080 0.00007 -0.00153
Ga8 0.00280 -0.00001 -0.00006
Ga9 -0.00045 -0.00020 0.00137
Ga10 0.00006 -0.00171 -0.00016
Ga11 0.00136 0.00075 -0.00165
Ga12 0.00038 -0.00134 0.00096
Ga13 0.00057 0.00164 -0.00023
Ga14 -0.00050 0.00002 -0.00034
Ga15 -0.00167 -0.00031 -0.00157
Ga16 -0.00172 -0.00001 -0.00034
Ga17 0.00118 0.00038 -0.00053
Ga18 -0.00048 0.00157 -0.00069
Ga19 0.00007 0.00178 -0.00116
Ga20 0.00021 -0.00080 0.00311
Ga21 -0.00135 0.00036 -0.00147
Ga22 0.01952 -0.00077 0.01262
Ga23 0.00051 -0.00047 -0.00140
Ga24 -0.00483 0.00032 -0.00256
Ga25 -0.09186 -0.01037 0.04298
Ga26 -0.00039 -0.00074 0.00016
Ga27 0.00550 0.00609 -0.02817
Ga28 0.00085 -0.00124 0.00130
Ga29 0.00576 -0.00202 -0.00014
Ga30 0.00220 0.00606 0.00358
Ga31 0.00011 0.00031 -0.00032
Ga32 0.00082 -0.00103 0.00020
Zn1 -0.00012 0.00025 -0.00024
Zn2 0.00155 -0.00074 -0.00034
Zn3 0.00122 -0.00185 0.00136
Zn4 -0.00134 0.00093 0.00042
Zn5 0.00170 0.00626 0.00524
Zn6 0.00041 -0.00017 -0.00055
Zn7 0.00633 -0.00102 0.00402
Zn8 0.00159 0.00001 -0.00063
Zn9 -0.00081 0.00130 0.00080
Zn10 0.00051 0.00122 0.00151
Zn11 0.00184 0.00009 0.00307
Zn12 0.00185 -0.00023 -0.00025

Ga25 moved by -0.01500 0.00001 -0.00004
Co1 -0.00160 -0.00001 -0.00087
Co2 -0.00353 0.00024 0.00001
Co3 -0.02649 -0.00894 0.00131
Co4 -0.00042 -0.00468 0.00609
Ga1 0.00038 0.00103 -0.00211
Ga2 -0.00211 0.00015 0.00016
Ga3 -0.00097 0.00058 0.00049
Ga4 0.00001 -0.00081 0.00019
Ga5 -0.02471 0.02446 0.02524
Ga6 -0.00114 0.00001 -0.00064
Ga7 0.00009 -0.00150 -0.00255
Ga8 0.00158 -0.00206 0.00090
Ga9 0.00008 0.00034 0.00052
Ga10 -0.00042 0.00018 0.00139
Ga11 0.00095 0.00065 -0.00136
Ga12 -0.00077 -0.00034 -0.00100
Ga13 0.00006 0.00052 0.00135
Ga14 -0.00032 -0.00227 0.00005
Ga15 -0.00125 -0.00076 -0.00248
Ga16 -0.00156 0.00078 -0.00057
Ga17 0.00106 -0.00023 -0.00076
Ga18 -0.00142 0.00229 -0.00067
Ga19 0.00031 0.00181 -0.00016
Ga20 0.00003 -0.00046 0.00031
Ga21 -0.00285 -0.00015 -0.00090
Ga22 -0.02132 0.00246 -0.01271
Ga23 -0.00205 0.00023 -0.00109
Ga24 0.01018 -0.00513 0.00454
Ga25 0.08781 0.01024 -0.03903
Ga26 0.00039 0.00078 -0.00043
Ga27 -0.00324 -0.00273 0.02672
Ga28 0.00083 -0.00092 0.00081
Ga29 -0.00419 -0.00031 0.00132
Ga30 0.00032 -0.00651 -0.00401
Ga31 0.00064 -0.00034 -0.00045
Ga32 -0.00186 0.00024 -0.00068
Zn1 -0.00025 -0.00041 -0.00133
Zn2 0.00158 -0.00123 -0.00060
Zn3 0.00108 -0.00111 0.00159
Zn4 -0.00227 -0.00032 0.00073
Zn5 -0.00049 -0.00758 -0.00326
Zn6 0.00033 -0.00024 -0.00065
Zn7 -0.00758 0.00145 -0.00363
Zn8 0.00168 0.00053 0.00016
Zn9 -0.00115 0.00144 0.00479
Zn10 0.00064 -0.00127 0.00280
Zn11 0.00176 0.00016 0.00147
Zn12 0.00214 -0.00025 -0.00101

Ga25 moved by 0.00070 0.01498 -0.00012
Co1 0.00007 0.00480 -0.00042
Co2 -0.00272 -0.00113 -0.00272
Co3 0.01224 0.00968 -0.00461
Co4 0.00325 -0.00122 0.00051
Ga1 0.00128 0.00157 -0.00230
Ga2 -0.00213 0.00056 0.00107
Ga3 -0.00097 0.00081 0.00076
Ga4 0.00014 -0.00104 -0.00048
Ga5 -0.01760 0.00531 0.01179
Ga6 -0.00149 0.00014 -0.00014
Ga7 0.00038 -0.00089 -0.00265
Ga8 0.00232 -0.00061 0.00181
Ga9 -0.00052 0.00042 0.00102
Ga10 -0.00041 -0.00075 0.00205
Ga11 0.00116 0.00147 -0.00155
Ga12 -0.00055 0.00206 -0.00193
Ga13 0.00134 0.00193 0.00005
Ga14 -0.00039 -0.00008 0.00061
Ga15 -0.00134 -0.00070 -0.00183
Ga16 -0.00194 0.00046 -0.00065
Ga17 0.00114 -0.00013 -0.00075
Ga18 -0.00051 0.00243 -0.00103
Ga19 0.00011 0.00146 -0.00139
Ga20 0.00029 -0.00026 0.00103
Ga21 -0.00159 -0.00028 -0.00078
Ga22 -0.00189 -0.00255 -0.00205
Ga23 -0.00061 -0.00041 -0.00158
Ga24 0.00176 0.02794 -0.02435
Ga25 -0.01639 -0.06755 0.02604
Ga26 -0.00088 0.00073 -0.00095
Ga27 0.00574 0.00177 -0.01925
Ga28 0.00094 -0.00087 0.00100
Ga29 0.00056 0.00194 0.00208
Ga30 0.00539 0.00630 0.00635
Ga31 0.00072 0.00030 -0.00071
Ga32 -0.00025 -0.00080 -0.00032
Zn1 -0.00033 0.00000 0.00064
Zn2 0.00152 -0.00100 -0.00008
Zn3 0.00119 -0.00194 0.00130
Zn4 -0.00170 0.00053 0.00087
Zn5 0.00749 0.00907 0.00975
Zn6 0.00104 -0.00014 -0.00069
Zn7 -0.00031 -0.00183 -0.00004
Zn8 0.00158 -0.00013 0.00008
Zn9 -0.00123 0.00162 0.00139
Zn10 0.00050 0.00073 0.00217
Zn11 0.00178 0.00004 0.00207
Zn12 0.00179 0.00021 -0.00120

Ga25 moved by -0.00070 -0.01498 0.00012
Co1 -0.00170 -0.00027 -0.00080
Co2 -0.00354 0.00093 0.00027
Co3 -0.01482 -0.00603 0.00102
Co4 -0.00004 -0.00347 0.00407
Ga1 0.00028 0.00083 -0.00234
Ga2 -0.00161 0.00002 0.00009
Ga3 -0.00094 -0.00058 0.00046
Ga4 -0.00008 -0.00045 0.00026
Ga5 0.01669 -0.00189 -0.01214
Ga6 -0.00095 -0.00081 -0.00152
Ga7 -0.00108 -0.00056 -0.00142
Ga8 0.00206 -0.00147 -0.00100
Ga9 0.00017 -0.00029 0.00088
Ga10 0.00009 -0.00080 -0.00081
Ga11 0.00113 -0.00007 -0.00147
Ga12 0.00020 -0.00393 0.00190
Ga13 -0.00071 0.00022 0.00108
Ga14 -0.00043 -0.00216 -0.00091
Ga15 -0.00158 -0.00037 -0.00222
Ga16 -0.00134 0.00031 -0.00024
Ga17 0.00109 0.00028 -0.00054
Ga18 -0.00138 0.00144 -0.00034
Ga19 0.00026 0.00212 0.00008
Ga20 -0.00006 -0.00100 0.00236
Ga21 -0.00258 0.00053 -0.00161
Ga22 0.00112 0.00402 0.00293
Ga23 -0.00093 0.00018 -0.00091
Ga24 0.00367 -0.03130 0.02500
Ga25 0.01352 0.06632 -0.02238
Ga26 0.00088 -0.00071 0.00071
Ga27 -0.00374 0.00185 0.01756
Ga28 0.00073 -0.00130 0.00109
Ga29 0.00094 -0.00432 -0.00090
Ga30 -0.00274 -0.00668 -0.00661
Ga31 0.00002 -0.00033 -0.00007
Ga32 -0.00078 -0.00001 -0.00014
Zn1 -0.00003 -0.00016 -0.00221
Zn2 0.00162 -0.00096 -0.00085
Zn3 0.00110 -0.00102 0.00167
Zn4 -0.00192 0.00008 0.00028
Zn5 -0.00669 -0.01076 -0.00823
Zn6 -0.00031 -0.00025 -0.00050
Zn7 -0.00115 0.00232 0.00022
Zn8 0.00168 0.00066 -0.00054
Zn9 -0.00076 0.00113 0.00421
Zn10 0.00063 -0.00079 0.00214
Zn11 0.00182 0.00020 0.00247
Zn12 0.00220 -0.00070 -0.00004

Ga25 moved by 0.00149 0.00497 0.01407
Co1 -0.00043 0.00160 -0.00029
Co2 -0.00260 -0.00007 -0.00062
Co3 -0.00695 0.00135 0.00489
Co4 0.00437 -0.00094 0.00047
Ga1 0.00094 0.00102 -0.00191
Ga2 -0.00144 0.00035 0.00083
Ga3 -0.00119 0.00034 0.00085
Ga4 0.00023 -0.00098 0.00068
Ga5 -0.02515 0.01585 0.01283
Ga6 -0.00128 0.00000 -0.00052
Ga7 0.00089 -0.00171 -0.00210
Ga8 0.00144 -0.00084 0.00282
Ga9 0.00013 0.00027 0.00113
Ga10 -0.00078 0.00080 0.00080
Ga11 0.00110 0.00097 -0.00161
Ga12 -0.00004 0.00128 -0.00122
Ga13 -0.00060 -0.00007 -0.00043
Ga14 0.00062 -0.00096 -0.00044
Ga15 -0.00123 -0.00057 -0.00122
Ga16 -0.00170 0.00027 -0.00054
Ga17 0.00115 -0.00013 -0.00033
Ga18 -0.00144 0.00211 -0.00107
Ga19 0.00001 0.00187 0.00014
Ga20 -0.00031 -0.00035 0.00268
Ga21 -0.00233 0.00059 -0.00088
Ga22 0.01347 -0.00291 0.01159
Ga23 -0.00057 0.00000 0.00021
Ga24 0.00133 -0.01334 0.00358
Ga25 0.02644 -0.00214 -0.13121
Ga26 -0.00004 -0.00112 -0.00063
Ga27 -0.02351 -0.01419 0.07696
Ga28 0.00073 -0.00115 0.00055
Ga29 0.00222 -0.00184 0.00034
Ga30 0.00395 0.00594 0.00174
Ga31 0.00092 -0.00001 -0.00044
Ga32 -0.00011 0.00033 -0.00048
Zn1 -0.00038 -0.00011 0.00108
Zn2 0.00117 -0.00103 -0.00002
Zn3 0.00118 -0.00173 0.00144
Zn4 -0.00138 0.00008 0.00164
Zn5 0.00547 0.01241 0.01073
Zn6 0.00020 -0.00019 -0.00037
Zn7 0.00084 -0.00157 0.00005
Zn8 0.00178 0.00014 -0.00036
Zn9 -0.00210 0.00038 0.00477
Zn10 0.00073 -0.00011 0.00276
Zn11 0.00188 0.00020 0.00186
Zn12 0.00239 -0.00013 -0.00073

Ga25 moved by -0.00149 -0.00497 -0.01407
Co1 -0.00116 0.00302 -0.00093
Co2 -0.00366 -0.00012 -0.00183
Co3 0.00341 0.00195 -0.00816
Co4 -0.00113 -0.00375 0.00411
Ga1 0.00063 0.00140 -0.00275
Ga2 -0.00232 0.00023 0.00032
Ga3 -0.00071 -0.00011 0.00038
Ga4 -0.00017 -0.00051 -0.00091
Ga5 0.02475 -0.01292 -0.01319
Ga6 -0.00117 -0.00064 -0.00113
Ga7 -0.00162 0.00026 -0.00197
Ga8 0.00297 -0.00126 -0.00209
Ga9 -0.00049 -0.00014 0.00077
Ga10 0.00046 -0.00235 0.00042
Ga11 0.00119 0.00042 -0.00140
Ga12 -0.00035 -0.00300 0.00120
Ga13 0.00127 0.00227 0.00155
Ga14 -0.00144 -0.00129 0.00017
Ga15 -0.00168 -0.00051 -0.00282
Ga16 -0.00158 0.00051 -0.00035
Ga17 0.00109 0.00028 -0.00097
Ga18 -0.00046 0.00176 -0.00028
Ga19 0.00035 0.00171 -0.00145
Ga20 0.00056 -0.00093 0.00075
Ga21 -0.00189 -0.00037 -0.00148
Ga22 -0.01500 0.00465 -0.01104
Ga23 -0.00098 -0.00022 -0.00275
Ga24 0.00405 0.00869 -0.00159
Ga25 -0.02654 0.00437 0.13002
Ga26 0.00004 0.00117 0.00037
Ga27 0.02400 0.01636 -0.07501
Ga28 0.00095 -0.00103 0.00158
Ga29 -0.00069 -0.00062 0.00082
Ga30 -0.00136 -0.00632 -0.00214
Ga31 -0.00019 -0.00004 -0.00033
Ga32 -0.00091 -0.00112 0.00004
Zn1 0.00002 -0.00002 -0.00261
Zn2 0.00196 -0.00094 -0.00090
Zn3 0.00113 -0.00123 0.00152
Zn4 -0.00226 0.00053 -0.00052
Zn5 -0.00468 -0.01445 -0.00914
Zn6 0.00054 -0.00021 -0.00083
Zn7 -0.00223 0.00203 0.00015
Zn8 0.00148 0.00038 -0.00012
Zn9 0.00015 0.00238 0.00081
Zn10 0.00038 0.00004 0.00156
Zn11 0.00171 0.00004 0.00268
Zn12 0.00160 -0.00036 -0.00053

Ga26 moved by 0.01500 -0.00001 0.00004
Co1 0.00262 0.00459 0.00323
Co2 -0.00158 0.00138 -0.00181
Co3 -0.00119 0.00150 -0.00062
Co4 0.04233 0.01810 0.01805
Ga1 0.00082 0.00198 -0.00211
Ga2 -0.00177 -0.00007 0.00060
Ga3 -0.00172 -0.00064 0.00047
Ga4 0.00017 -0.00060 -0.00054
Ga5 -0.00086 0.00136 0.00004
Ga6 -0.00108 -0.00107 -0.00079
Ga7 0.00043 -0.00061 -0.00312
Ga8 0.00255 -0.00071 -0.00005
Ga9 0.00003 -0.00013 0.00042
Ga10 -0.00034 -0.00162 -0.00009
Ga11 0.00206 0.00024 -0.00163
Ga12 0.01397 0.00838 0.04177
Ga13 0.02067 -0.00195 -0.00851
Ga14 -0.00015 0.00148 0.00070
Ga15 -0.00014 0.00049 0.00168
Ga16 0.00906 -0.01655 0.02185
Ga17 0.00099 0.00053 -0.00128
Ga18 -0.00075 0.00230 -0.00095
Ga19 0.00145 0.00163 -0.00022
Ga20 -0.00677 0.00011 0.00247
Ga21 -0.00200 -0.00012 -0.00100
Ga22 -0.00036 0.00067 0.00030
Ga23 -0.00086 -0.00043 -0.00149
Ga24 0.00251 -0.00246 0.00107
Ga25 -0.00132 -0.00083 0.00104
Ga26 -0.11069 -0.02712 -0.06058
Ga27 0.00515 0.00131 0.00012
Ga28 0.00108 -0.00093 0.00196
Ga29 0.00127 -0.00109 0.00089
Ga30 0.00103 -0.00091 -0.00050
Ga31 -0.00074 0.00829 -0.00435
Ga32 0.01641 -0.00405 -0.00930
Zn1 0.00006 0.00045 -0.00067
Zn2 0.00203 -0.00147 -0.00117
Zn3 0.00098 -0.00142 0.00128
Zn4 -0.00164 0.00065 0.00027
Zn5 0.00031 0.00065 0.00042
Zn6 0.00101 -0.00086 -0.00145
Zn7 -0.00059 0.00786 -0.00291
Zn8 0.00189 0.00029 -0.00017
Zn9 -0.00121 0.00113 0.00270
Zn10 0.00047 -0.00044 0.00224
Zn11 0.00206 0.00062 0.00244
Zn12 0.00234 0.00011 -0.00071

Ga26 moved by -0.01500 0.00001 -0.00004
Co1 -0.00424 -0.00003 -0.00446
Co2 -0.00470 -0.00162 -0.00065
Co3 -0.00211 0.00194 -0.00275
Co4 -0.03666 -0.02118 -0.01203
Ga1 0.00074 0.00042 -0.00253
Ga2 -0.00198 0.00065 0.00057
Ga3 -0.00017 0.00085 0.00076
Ga4 -0.00011 -0.00088 0.00031
Ga5 -0.00036 0.00190 -0.00021
Ga6 -0.00137 0.00041 -0.00088
Ga7 -0.00115 -0.00083 -0.00094
Ga8 0.00184 -0.00138 0.00086
Ga9 -0.00039 0.00025 0.00148
Ga10 -0.00002 0.00010 0.00131
Ga11 0.00026 0.00116 -0.00139
Ga12 -0.01406 -0.01018 -0.04246
Ga13 -0.01931 0.00402 0.00921
Ga14 -0.00066 -0.00371 -0.00101
Ga15 -0.00276 -0.00156 -0.00571
Ga16 -0.01214 0.01693 -0.02212
Ga17 0.00125 -0.00037 -0.00003
Ga18 -0.00114 0.00157 -0.00040
Ga19 -0.00108 0.00196 -0.00110
Ga20 0.00705 -0.00155 0.00075
Ga21 -0.00220 0.00034 -0.00136
Ga22 -0.00054 0.00089 0.00051
Ga23 -0.00069 0.00020 -0.00101
Ga24 0.00286 -0.00216 0.00076
Ga25 -0.00054 0.00090 0.00043
Ga26 0.10766 0.02630 0.05882
Ga27 -0.00329 0.00209 -0.00145
Ga28 0.00060 -0.00125 0.00013
Ga29 0.00027 -0.00135 0.00028
Ga30 0.00151 0.00035 0.00003
Ga31 0.00150 -0.00851 0.00367
Ga32 -0.01812 0.00342 0.00945
Zn1 -0.00042 -0.00063 -0.00090
Zn2 0.00111 -0.00049 0.00025
Zn3 0.00133 -0.00153 0.00168
Zn4 -0.00196 -0.00003 0.00090
Zn5 0.00086 -0.00185 0.00162
Zn6 -0.00028 0.00047 0.00026
Zn7 -0.00087 -0.00727 0.00311
Zn8 0.00138 0.00024 -0.00029
Zn9 -0.00076 0.00162 0.00289
Zn10 0.00065 0.00037 0.00208
Zn11 0.00155 -0.00038 0.00208
Zn12 0.00164 -0.00059 -0.00053

Ga26 moved by 0.00070 0.01498 -0.00012
Co1 0.00079 0.00453 0.00169
Co2 -0.00354 -0.00084 -0.00151
Co3 -0.00117 0.00092 -0.00062
Co4 0.02305 0.01192 0.00961
Ga1 0.00079 0.00137 -0.00274
Ga2 -0.00167 0.00048 0.00021
Ga3 0.00017 -0.00072 0.00062
Ga4 -0.00005 -0.00096 0.00015
Ga5 -0.00041 0.00220 -0.00122
Ga6 -0.00057 -0.00045 -0.00068
Ga7 -0.00095 -0.00061 -0.00164
Ga8 0.00140 -0.00042 -0.00029
Ga9 -0.00096 0.00029 0.00238
Ga10 -0.00060 0.00077 0.00022
Ga11 0.00105 0.00291 0.00005
Ga12 0.00952 -0.00125 0.02118
Ga13 0.00141 -0.00359 0.00066
Ga14 0.00128 0.00121 0.00191
Ga15 -0.00014 -0.00058 -0.00016
Ga16 -0.01402 0.00245 -0.01247
Ga17 0.00116 0.00069 -0.00132
Ga18 -0.00072 0.00195 -0.00112
Ga19 0.00104 0.00154 -0.00040
Ga20 -0.00325 0.02071 0.02736
Ga21 -0.00243 0.00037 -0.00137
Ga22 -0.00071 0.00067 0.00010
Ga23 -0.00111 0.00032 -0.00145
Ga24 0.00252 -0.00225 0.00092
Ga25 -0.00171 0.00075 -0.00064
Ga26 -0.03177 -0.05866 -0.03445
Ga27 0.00068 0.00443 -0.00231
Ga28 0.00172 -0.00055 0.00198
Ga29 0.00095 -0.00101 0.00117
Ga30 0.00169 0.00057 0.00036
Ga31 0.00627 0.00747 -0.00682
Ga32 -0.00009 -0.00741 0.00109
Zn1 -0.00062 -0.00003 -0.00105
Zn2 0.00125 -0.00151 -0.00080
Zn3 0.00121 -0.00155 0.00130
Zn4 -0.00162 0.00086 0.00094
Zn5 0.00056 0.00017 0.00031
Zn6 0.00085 -0.00033 -0.00046
Zn7 0.00327 0.01042 -0.00637
Zn8 0.00219 0.00068 -0.00109
Zn9 -0.00088 0.00137 0.00250
Zn10 0.00057 0.00051 0.00253
Zn11 0.00146 0.00043 0.00214
Zn12 0.00213 -0.00024 -0.00041

Ga26 moved by -0.00070 -0.01498 0.00012
Co1 -0.00242 0.00004 -0.00291
Co2 -0.00278 0.00054 -0.00092
Co3 -0.00210 0.00256 -0.00277
Co4 -0.01898 -0.01647 -0.00471
Ga1 0.00077 0.00104 -0.00191
Ga2 -0.00208 0.00010 0.00097
Ga3 -0.00207 0.00095 0.00060
Ga4 0.00010 -0.00053 -0.00037
Ga5 -0.00080 0.00105 0.00103
Ga6 -0.00187 -0.00021 -0.00098
Ga7 0.00024 -0.00082 -0.00241
Ga8 0.00299 -0.00167 0.00110
Ga9 0.00059 -0.00014 -0.00050
Ga10 0.00029 -0.00232 0.00099
Ga11 0.00128 -0.00167 -0.00306
Ga12 -0.00975 -0.00006 -0.02095
Ga13 -0.00090 0.00573 0.00053
Ga14 -0.00204 -0.00343 -0.00217
Ga15 -0.00278 -0.00049 -0.00386
Ga16 0.01099 -0.00157 0.01178
Ga17 0.00108 -0.00055 0.00003
Ga18 -0.00118 0.00191 -0.00024
Ga19 -0.00065 0.00204 -0.00090
Ga20 0.00337 -0.02126 -0.02293
Ga21 -0.00175 -0.00014 -0.00101
Ga22 -0.00018 0.00090 0.00071
Ga23 -0.00043 -0.00056 -0.00104
Ga24 0.00285 -0.00239 0.00091
Ga25 -0.00015 -0.00067 0.00212
Ga26 0.03078 0.05758 0.03219
Ga27 0.00116 -0.00103 0.00096
Ga28 -0.00005 -0.00164 0.00012
Ga29 0.00059 -0.00145 0.00001
Ga30 0.00083 -0.00111 -0.00082
Ga31 -0.00585 -0.00790 0.00641
Ga32 -0.00086 0.00659 -0.00160
Zn1 0.00025 -0.00010 -0.00050
Zn2 0.00190 -0.00046 -0.00014
Zn3 0.00109 -0.00140 0.00166
Zn4 -0.00199 -0.00025 0.00022
Zn5 0.00062 -0.00137 0.00175
Zn6 -0.00011 -0.00009 -0.00075
Zn7 -0.00448 -0.00955 0.00634
Zn8 0.00107 -0.00013 0.00061
Zn9 -0.00110 0.00138 0.00308
Zn10 0.00054 -0.00058 0.00179
Zn11 0.00215 -0.00019 0.00239
Zn12 0.00186 -0.00025 -0.00085

Ga26 moved by 0.00149 0.00497 0.01407
Co1 -0.00138 0.00356 0.00148
Co2 -0.00275 0.00239 -0.00175
Co3 -0.00203 0.00056 -0.00074
Co4 0.03695 0.01460 0.01888
Ga1 0.00101 0.00093 -0.00186
Ga2 -0.00176 0.00055 0.00072
Ga3 -0.00214 -0.00025 0.00070
Ga4 -0.00002 -0.00069 -0.00010
Ga5 -0.00059 0.00072 0.00194
Ga6 -0.00060 0.00000 0.00002
Ga7 -0.00125 -0.00077 -0.00030
Ga8 0.00192 -0.00072 0.00051
Ga9 -0.00080 0.00088 0.00117
Ga10 -0.00106 -0.00062 0.00003
Ga11 0.00213 -0.00099 -0.00180
Ga12 0.04255 0.01789 0.08359
Ga13 -0.00335 0.00151 -0.00072
Ga14 0.00066 0.00095 0.00111
Ga15 0.00122 0.00026 0.00097
Ga16 0.01199 -0.01561 0.01324
Ga17 0.00035 0.00058 -0.00184
Ga18 -0.00086 0.00187 -0.00096
Ga19 -0.00007 0.00115 0.00074
Ga20 -0.00377 0.02983 0.02696
Ga21 -0.00269 0.00005 -0.00105
Ga22 -0.00050 0.00101 0.00011
Ga23 -0.00125 -0.00048 -0.00091
Ga24 0.00262 -0.00239 0.00128
Ga25 -0.00094 -0.00060 0.00006
Ga26 -0.07459 -0.05172 -0.15471
Ga27 0.00033 0.00461 -0.00227
Ga28 0.00137 -0.00096 0.00072
Ga29 0.00114 -0.00073 0.00108
Ga30 0.00144 -0.00028 -0.00056
Ga31 -0.00076 -0.00341 0.00284
Ga32 -0.00849 -0.00182 0.00688
Zn1 -0.00032 -0.00073 -0.00093
Zn2 0.00135 -0.00248 -0.00097
Zn3 0.00128 -0.00154 0.00150
Zn4 -0.00178 0.00063 0.00096
Zn5 -0.00026 0.00043 -0.00017
Zn6 0.00052 -0.00124 -0.00111
Zn7 -0.00037 0.00016 -0.00252
Zn8 0.00249 0.00072 -0.00046
Zn9 -0.00106 0.00164 0.00243
Zn10 0.00056 -0.00006 0.00243
Zn11 0.00120 0.00058 0.00376
Zn12 0.00234 0.00003 -0.00040

Ga26 moved by -0.00149 -0.00497 -0.01407
Co1 -0.00021 0.00100 -0.00275
Co2 -0.00354 -0.00260 -0.00070
Co3 -0.00126 0.00289 -0.00266
Co4 -0.03242 -0.01876 -0.01415
Ga1 0.00056 0.00147 -0.00276
Ga2 -0.00200 0.00002 0.00045
Ga3 0.00022 0.00047 0.00051
Ga4 0.00005 -0.00079 -0.00012
Ga5 -0.00061 0.00258 -0.00211
Ga6 -0.00185 -0.00069 -0.00167
Ga7 0.00059 -0.00067 -0.00378
Ga8 0.00246 -0.00136 0.00028
Ga9 0.00042 -0.00073 0.00072
Ga10 0.00070 -0.00092 0.00119
Ga11 0.00018 0.00239 -0.00121
Ga12 -0.04569 -0.02050 -0.08855
Ga13 0.00392 0.00066 0.00189
Ga14 -0.00147 -0.00316 -0.00141
Ga15 -0.00409 -0.00130 -0.00496
Ga16 -0.01493 0.01594 -0.01396
Ga17 0.00188 -0.00043 0.00054
Ga18 -0.00103 0.00201 -0.00041
Ga19 0.00048 0.00240 -0.00202
Ga20 0.00383 -0.02955 -0.02249
Ga21 -0.00148 0.00018 -0.00133
Ga22 -0.00038 0.00054 0.00071
Ga23 -0.00030 0.00024 -0.00160
Ga24 0.00275 -0.00223 0.00056
Ga25 -0.00091 0.00067 0.00143
Ga26 0.07612 0.05116 0.15805
Ga27 0.00155 -0.00123 0.00088
Ga28 0.00030 -0.00121 0.00138
Ga29 0.00040 -0.00173 0.00011
Ga30 0.00110 -0.00027 0.00010
Ga31 0.00149 0.00341 -0.00370
Ga32 0.00722 0.00093 -0.00736
Zn1 -0.00003 0.00056 -0.00065
Zn2 0.00179 0.00049 0.00002
Zn3 0.00103 -0.00141 0.00147
Zn4 -0.00182 -0.00002 0.00020
Zn5 0.00142 -0.00163 0.00221
Zn6 0.00020 0.00081 -0.00013
Zn7 -0.00111 0.00025 0.00275
Zn8 0.00078 -0.00019 0.00000
Zn9 -0.00092 0.00112 0.00314
Zn10 0.00055 0.00000 0.00189
Zn11 0.00240 -0.00032 0.00084
Zn12 0.00165 -0.00051 -0.00085

Ga27 moved by 0.01500 -0.00001 0.00004
Co1 -0.00046 0.00217 -0.00176
Co2 -0.00169 0.00216 -0.00032
Co3 0.00100 0.00412 -0.00552
Co4 0.01912 0.00602 -0.00039
Ga1 0.00064 0.00040 -0.00263
Ga2 -0.00149 0.00107 0.00029
Ga3 -0.00084 0.00017 0.00008
Ga4 -0.00002 -0.00117 -0.00024
Ga5 -0.00062 0.00286 -0.00071
Ga6 -0.00150 -0.00026 -0.00111
Ga7 -0.00032 -0.00074 -0.00218
Ga8 0.00236 -0.00091 0.00083
Ga9 0.00009 -0.00002 0.00117
Ga10 0.00019 -0.00162 0.00144
Ga11 0.00124 0.00037 -0.00111
Ga12 -0.00008 -0.00180 -0.00061
Ga13 0.00058 0.00752 0.00417
Ga14 0.02130 -0.02048 -0.02389
Ga15 -0.00081 -0.00102 -0.00446
Ga16 -0.00097 0.00195 -0.00116
Ga17 0.00148 0.00019 -0.00044
Ga18 -0.00095 0.00191 -0.00046
Ga19 0.00029 0.00204 0.00017
Ga20 0.01340 -0.00200 0.01044
Ga21 -0.00226 0.00002 -0.00117
Ga22 -0.00030 0.00018 0.00173
Ga23 -0.00073 0.00017 -0.00060
Ga24 0.00395 -0.00268 0.00119
Ga25 0.00324 0.00430 -0.02627
Ga26 0.00422 -0.00048 -0.00107
Ga27 -0.07335 -0.00650 0.03869
Ga28 0.00053 -0.00159 0.00125
Ga29 0.00062 -0.00170 0.00124
Ga30 0.00134 0.00059 -0.00091
Ga31 0.00108 -0.00005 -0.00100
Ga32 -0.00817 -0.00120 -0.00110
Zn1 0.00170 0.00759 0.00389
Zn2 0.00218 -0.00072 -0.00100
Zn3 0.00148 -0.00147 0.00126
Zn4 -0.00183 0.00049 0.00093
Zn5 0.00042 -0.00021 0.00142
Zn6 0.00021 -0.00062 -0.00064
Zn7 0.00793 -0.00128 0.00444
Zn8 0.00142 0.00085 0.00005
Zn9 -0.00104 0.00157 0.00301
Zn10 0.00066 -0.00010 0.00197
Zn11 0.00257 0.00011 0.00183
Zn12 0.00219 -0.00021 -0.00076

Ga27 moved by -0.01500 0.00001 -0.00004
Co1 -0.00114 0.00245 0.00056
Co2 -0.00461 -0.00238 -0.00215
Co3 -0.00428 -0.00064 0.00212
Co4 -0.01706 -0.01163 0.00556
Ga1 0.00093 0.00200 -0.00200
Ga2 -0.00225 -0.00049 0.00085
Ga3 -0.00108 0.00006 0.00114
Ga4 0.00007 -0.00033 0.00001
Ga5 -0.00057 0.00040 0.00050
Ga6 -0.00094 -0.00040 -0.00055
Ga7 -0.00039 -0.00070 -0.00186
Ga8 0.00202 -0.00117 -0.00002
Ga9 -0.00045 0.00015 0.00072
Ga10 -0.00053 0.00005 -0.00021
Ga11 0.00107 0.00101 -0.00191
Ga12 -0.00031 0.00011 0.00056
Ga13 0.00007 -0.00546 -0.00306
Ga14 -0.02285 0.01895 0.02459
Ga15 -0.00213 -0.00004 0.00042
Ga16 -0.00233 -0.00120 0.00026
Ga17 0.00076 -0.00005 -0.00085
Ga18 -0.00095 0.00196 -0.00089
Ga19 0.00008 0.00155 -0.00148
Ga20 -0.01258 0.00064 -0.00645
Ga21 -0.00194 0.00020 -0.00120
Ga22 -0.00059 0.00140 -0.00092
Ga23 -0.00081 -0.00040 -0.00190
Ga24 0.00142 -0.00194 0.00064
Ga25 -0.00549 -0.00425 0.02784
Ga26 -0.00423 0.00042 0.00081
Ga27 0.07728 0.00990 -0.04211
Ga28 0.00114 -0.00058 0.00085
Ga29 0.00092 -0.00074 -0.00006
Ga30 0.00119 -0.00114 0.00046
Ga31 -0.00033 0.00001 0.00024
Ga32 0.00709 0.00063 0.00047
Zn1 -0.00206 -0.00760 -0.00534
Zn2 0.00096 -0.00124 0.00009
Zn3 0.00083 -0.00150 0.00171
Zn4 -0.00178 0.00014 0.00025
Zn5 0.00076 -0.00100 0.00065
Zn6 0.00052 0.00021 -0.00056
Zn7 -0.00964 0.00183 -0.00442
Zn8 0.00184 -0.00030 -0.00049
Zn9 -0.00094 0.00118 0.00259
Zn10 0.00046 0.00003 0.00235
Zn11 0.00103 0.00013 0.00271
Zn12 0.00179 -0.00027 -0.00050

Ga27 moved by 0.00070 0.01498 -0.00012
Co1 -0.00023 0.00163 -0.00179
Co2 -0.00222 0.00260 -0.00073
Co3 0.00026 0.00282 -0.00366
Co4 0.01359 0.00485 -0.00075
Ga1 0.00069 0.00065 -0.00279
Ga2 -0.00177 0.00081 0.00135
Ga3 -0.00021 -0.00031 0.00055
Ga4 -0.00004 -0.00043 0.00035
Ga5 -0.00055 0.00283 0.00060
Ga6 -0.00121 -0.00069 -0.00144
Ga7 -0.00055 -0.00120 -0.00166
Ga8 0.00212 -0.00076 0.00069
Ga9 -0.00013 0.00086 0.00102
Ga10 -0.00127 0.00541 -0.00111
Ga11 0.00069 0.00141 -0.00160
Ga12 -0.00057 -0.00079 0.00118
Ga13 0.00420 0.00861 0.00720
Ga14 -0.01574 0.00184 0.01161
Ga15 -0.00140 -0.00013 -0.00370
Ga16 -0.00175 0.00194 -0.00087
Ga17 0.00143 0.00046 -0.00078
Ga18 -0.00063 0.00161 -0.00071
Ga19 -0.00050 0.00236 -0.00119
Ga20 -0.00156 -0.00327 -0.00157
Ga21 -0.00187 0.00043 -0.00160
Ga22 -0.00027 0.00101 0.00026
Ga23 -0.00078 0.00002 -0.00125
Ga24 0.00280 -0.00293 0.00084
Ga25 0.00389 -0.00016 -0.01767
Ga26 -0.00018 0.00274 0.00200
Ga27 -0.01088 -0.06899 0.02344
Ga28 0.00084 -0.00121 0.00093
Ga29 -0.00016 -0.00020 -0.00079
Ga30 0.00246 0.00073 -0.00069
Ga31 0.00072 -0.00137 0.00003
Ga32 -0.00414 0.02894 -0.02544
Zn1 0.00847 0.01107 0.00999
Zn2 0.00170 -0.00075 -0.00048
Zn3 0.00137 -0.00122 0.00160
Zn4 -0.00175 0.00002 0.00092
Zn5 0.00017 -0.00032 0.00204
Zn6 0.00028 0.00017 -0.00045
Zn7 -0.00036 -0.00199 -0.00013
Zn8 0.00186 -0.00042 -0.00041
Zn9 -0.00087 0.00124 0.00317
Zn10 0.00034 0.00009 0.00190
Zn11 0.00164 0.00005 0.00249
Zn12 0.00203 -0.00007 -0.00093

Ga27 moved by -0.00070 -0.01498 0.00012
Co1 -0.00139 0.00293 0.00057
Co2 -0.00402 -0.00276 -0.00170
Co3 -0.00351 0.00064 0.00027
Co4 -0.01102 -0.00977 0.00557
Ga1 0.00086 0.00175 -0.00186
Ga2 -0.00197 -0.00023 -0.00019
Ga3 -0.00168 0.00051 0.00064
Ga4 0.00008 -0.00106 -0.00057
Ga5 -0.00065 0.00045 -0.00078
Ga6 -0.00124 0.00003 -0.00023
Ga7 -0.00015 -0.00024 -0.00240
Ga8 0.00226 -0.00132 0.00012
Ga9 -0.00023 -0.00072 0.00087
Ga10 0.00081 -0.00652 0.00233
Ga11 0.00159 -0.00001 -0.00141
Ga12 0.00016 -0.00089 -0.00122
Ga13 -0.00372 -0.00673 -0.00631
Ga14 0.01472 -0.00425 -0.01179
Ga15 -0.00151 -0.00093 -0.00034
Ga16 -0.00156 -0.00119 -0.00003
Ga17 0.00081 -0.00032 -0.00050
Ga18 -0.00126 0.00225 -0.00064
Ga19 0.00088 0.00123 -0.00013
Ga20 0.00170 0.00209 0.00495
Ga21 -0.00233 -0.00020 -0.00076
Ga22 -0.00064 0.00056 0.00056
Ga23 -0.00077 -0.00025 -0.00125
Ga24 0.00258 -0.00167 0.00097
Ga25 -0.00586 -0.00006 0.01950
Ga26 0.00022 -0.00278 -0.00227
Ga27 0.01347 0.07358 -0.02708
Ga28 0.00083 -0.00096 0.00120
Ga29 0.00169 -0.00222 0.00194
Ga30 0.00009 -0.00127 0.00022
Ga31 0.00000 0.00130 -0.00079
Ga32 0.00323 -0.03097 0.02621
Zn1 -0.00840 -0.01076 -0.01099
Zn2 0.00145 -0.00122 -0.00043
Zn3 0.00093 -0.00174 0.00137
Zn4 -0.00186 0.00060 0.00025
Zn5 0.00100 -0.00089 0.00001
Zn6 0.00045 -0.00057 -0.00075
Zn7 -0.00103 0.00249 0.00038
Zn8 0.00139 0.00097 -0.00004
Zn9 -0.00111 0.00151 0.00243
Zn10 0.00078 -0.00016 0.00241
Zn11 0.00196 0.00019 0.00205
Zn12 0.00195 -0.00042 -0.00033

Ga27 moved by 0.00149 0.00497 0.01407
Co1 -0.00015 0.00279 0.00009
Co2 -0.00261 -0.00088 -0.00120
Co3 0.00089 0.00263 -0.00235
Co4 -0.00343 -0.00277 0.00868
Ga1 0.00097 0.00064 -0.00255
Ga2 -0.00294 0.00069 0.00253
Ga3 -0.00107 0.00026 0.00087
Ga4 -0.00006 -0.00065 -0.00020
Ga5 0.00030 0.00162 -0.00026
Ga6 -0.00115 -0.00079 0.00009
Ga7 -0.00059 -0.00069 -0.00209
Ga8 0.00267 -0.00080 0.00042
Ga9 -0.00027 0.00022 0.00083
Ga10 -0.00036 0.00226 -0.00056
Ga11 0.00150 0.00080 -0.00158
Ga12 -0.00056 0.00035 0.00001
Ga13 0.00268 0.00758 0.00208
Ga14 -0.02433 0.01292 0.01483
Ga15 -0.00234 -0.00191 0.00088
Ga16 -0.00141 0.00028 0.00019
Ga17 0.00076 0.00006 -0.00088
Ga18 -0.00063 0.00180 -0.00024
Ga19 0.00069 0.00196 -0.00075
Ga20 0.00959 -0.00307 0.01138
Ga21 -0.00147 0.00027 -0.00096
Ga22 -0.00073 0.00114 0.00185
Ga23 -0.00053 0.00001 -0.00108
Ga24 0.00292 -0.00172 0.00050
Ga25 -0.02430 -0.01448 0.07505
Ga26 0.00102 -0.00068 -0.00059
Ga27 0.02823 -0.00292 -0.13255
Ga28 0.00069 -0.00131 0.00040
Ga29 0.00085 -0.00222 -0.00032
Ga30 0.00076 -0.00072 -0.00154
Ga31 -0.00007 0.00058 0.00003
Ga32 -0.00116 -0.01410 0.00373
Zn1 0.00691 0.01483 0.01123
Zn2 0.00217 -0.00118 0.00000
Zn3 0.00118 -0.00132 0.00192
Zn4 -0.00208 0.00034 0.00105
Zn5 0.00040 -0.00074 0.00266
Zn6 0.00046 -0.00014 -0.00036
Zn7 0.00165 -0.00150 -0.00042
Zn8 0.00206 -0.00108 -0.00007
Zn9 -0.00108 0.00152 0.00342
Zn10 0.00012 0.00012 0.00222
Zn11 0.00208 0.00007 0.00374
Zn12 0.00178 -0.00006 -0.00015

Ga27 moved by -0.00149 -0.00497 -0.01407
Co1 -0.00145 0.00174 -0.00131
Co2 -0.00366 0.00062 -0.00125
Co3 -0.00418 0.00084 -0.00106
Co4 0.00685 -0.00177 -0.00424
Ga1 0.00060 0.00176 -0.00209
Ga2 -0.00083 -0.00009 -0.00131
Ga3 -0.00084 -0.00002 0.00035
Ga4 0.00013 -0.00085 -0.00004
Ga5 -0.00149 0.00166 0.00005
Ga6 -0.00130 0.00013 -0.00174
Ga7 -0.00010 -0.00075 -0.00197
Ga8 0.00173 -0.00128 0.00039
Ga9 -0.00008 -0.00009 0.00106
Ga10 0.00002 -0.00380 0.00175
Ga11 0.00081 0.00061 -0.00143
Ga12 0.00014 -0.00202 -0.00004
Ga13 -0.00211 -0.00561 -0.00102
Ga14 0.02270 -0.01481 -0.01488
Ga15 -0.00061 0.00082 -0.00490
Ga16 -0.00187 0.00048 -0.00110
Ga17 0.00147 0.00008 -0.00041
Ga18 -0.00127 0.00207 -0.00110
Ga19 -0.00032 0.00163 -0.00057
Ga20 -0.00891 0.00169 -0.00777
Ga21 -0.00272 -0.00005 -0.00140
Ga22 -0.00019 0.00046 -0.00106
Ga23 -0.00101 -0.00025 -0.00143
Ga24 0.00246 -0.00291 0.00131
Ga25 0.02384 0.01573 -0.07687
Ga26 -0.00103 0.00072 0.00034
Ga27 -0.02790 0.00414 0.13389
Ga28 0.00098 -0.00085 0.00171
Ga29 0.00069 -0.00024 0.00148
Ga30 0.00174 0.00014 0.00107
Ga31 0.00083 -0.00062 -0.00081
Ga32 0.00012 0.01328 -0.00437
Zn1 -0.00679 -0.01410 -0.01228
Zn2 0.00101 -0.00078 -0.00089
Zn3 0.00113 -0.00165 0.00105
Zn4 -0.00153 0.00029 0.00012
Zn5 0.00077 -0.00050 -0.00064
Zn6 0.00027 -0.00027 -0.00084
Zn7 -0.00312 0.00203 0.00064
Zn8 0.00121 0.00161 -0.00039
Zn9 -0.00090 0.00123 0.00218
Zn10 0.00099 -0.00020 0.00210
Zn11 0.00153 0.00016 0.00084
Zn12 0.00221 -0.00043 -0.00111

Ga28 moved by 0.01500 -0.00001 0.00004
Co1 0.01032 -0.01398 0.01631
Co2 0.00831 -0.01331 0.01412
Co3 -0.00199 0.00099 -0.00145
Co4 0.00101 -0.00270 0.00267
Ga1 0.00127 0.00089 -0.00123
Ga2 -0.00187 0.00003 0.00058
Ga3 0.00011 -0.00027 -0.00296
Ga4 0.00019 -0.00047 -0.00090
Ga5 -0.00014 0.00206 -0.00039
Ga6 -0.00136 -0.00028 -0.00104
Ga7 -0.00019 -0.00126 -0.00148
Ga8 0.00228 -0.00129 0.00026
Ga9 0.00973 0.00034 0.00289
Ga10 -0.00034 0.00298 -0.00039
Ga11 0.01231 0.00071 0.00019
Ga12 0.00049 0.00378 -0.00123
Ga13 0.00020 -0.00460 0.00015
Ga14 -0.00001 -0.00088 -0.00052
Ga15 -0.00160 -0.00038 -0.00222
Ga16 -0.00174 -0.00013 -0.00075
Ga17 0.00068 0.00008 -0.00080
Ga18 -0.00112 0.00196 -0.00056
Ga19 0.00012 0.00158 -0.00097
Ga20 0.00031 -0.00045 0.00198
Ga21 -0.00275 0.00282 0.00551
Ga22 -0.00041 0.00094 0.00058
Ga23 -0.00078 0.00000 -0.00120
Ga24 0.00222 -0.00219 0.00100
Ga25 -0.00091 0.00015 0.00059
Ga26 0.00024 0.00091 0.00011
Ga27 0.00063 0.00169 -0.00080
Ga28 -0.04550 0.02720 -0.04171
Ga29 0.00096 -0.00007 0.00130
Ga30 0.00235 -0.00533 -0.00038
Ga31 0.00004 0.00346 0.00644
Ga32 -0.00074 -0.00018 -0.00024
Zn1 -0.00009 -0.00119 -0.00010
Zn2 0.00164 -0.00085 -0.00076
Zn3 0.00155 -0.00176 0.00207
Zn4 -0.00174 0.00017 0.00057
Zn5 0.00062 -0.00184 0.00185
Zn6 0.00184 -0.00094 -0.00320
Zn7 -0.00024 0.00056 0.00009
Zn8 0.00160 0.00005 -0.00016
Zn9 -0.00109 0.00150 0.00284
Zn10 0.00014 -0.00007 0.00198
Zn11 0.00162 -0.00006 0.00234
Zn12 0.00184 -0.00039 -0.00100

Ga28 moved by -0.01500 0.00001 -0.00004
Co1 -0.01181 0.01902 -0.01805
Co2 -0.01464 0.01267 -0.01599
Co3 -0.00128 0.00248 -0.00194
Co4 0.00222 -0.00199 0.00190
Ga1 0.00029 0.00149 -0.00344
Ga2 -0.00187 0.00055 0.00058
Ga3 -0.00194 0.00049 0.00413
Ga4 -0.00015 -0.00103 0.00068
Ga5 -0.00107 0.00123 0.00019
Ga6 -0.00109 -0.00038 -0.00062
Ga7 -0.00045 -0.00018 -0.00258
Ga8 0.00211 -0.00079 0.00055
Ga9 -0.01032 -0.00022 -0.00120
Ga10 0.00007 -0.00448 0.00160
Ga11 -0.00977 0.00066 -0.00299
Ga12 -0.00098 -0.00548 0.00120
Ga13 0.00049 0.00682 0.00096
Ga14 -0.00079 -0.00137 0.00022
Ga15 -0.00132 -0.00069 -0.00182
Ga16 -0.00155 0.00092 -0.00013
Ga17 0.00156 0.00008 -0.00049
Ga18 -0.00077 0.00190 -0.00080
Ga19 0.00026 0.00201 -0.00033
Ga20 -0.00009 -0.00080 0.00143
Ga21 -0.00138 -0.00258 -0.00792
Ga22 -0.00048 0.00062 0.00022
Ga23 -0.00078 -0.00024 -0.00130
Ga24 0.00314 -0.00245 0.00084
Ga25 -0.00094 -0.00006 0.00090
Ga26 -0.00025 -0.00085 -0.00036
Ga27 0.00124 0.00165 -0.00054
Ga28 0.04710 -0.02941 0.04377
Ga29 0.00059 -0.00239 -0.00013
Ga30 0.00014 0.00470 -0.00008
Ga31 0.00064 -0.00349 -0.00716
Ga32 -0.00028 -0.00059 -0.00023
Zn1 -0.00026 0.00104 -0.00147
Zn2 0.00150 -0.00112 -0.00016
Zn3 0.00076 -0.00120 0.00090
Zn4 -0.00187 0.00045 0.00059
Zn5 0.00054 0.00062 0.00021
Zn6 -0.00117 0.00052 0.00202
Zn7 -0.00119 -0.00006 0.00012
Zn8 0.00163 0.00049 -0.00031
Zn9 -0.00089 0.00124 0.00275
Zn10 0.00098 -0.00002 0.00233
Zn11 0.00199 0.00031 0.00220
Zn12 0.00214 -0.00009 -0.00026

Ga28 moved by 0.00070 0.01498 -0.00012
Co1 -0.01464 0.03610 -0.03233
Co2 -0.01492 0.02732 -0.02723
Co3 -0.00216 0.00034 -0.00252
Co4 0.00128 -0.00405 0.00145
Ga1 0.00011 0.00133 -0.00476
Ga2 -0.00183 0.00009 0.00057
Ga3 0.00098 -0.00205 -0.00266
Ga4 -0.00023 -0.00038 0.00021
Ga5 -0.00022 0.00122 -0.00053
Ga6 -0.00120 0.00002 -0.00037
Ga7 -0.00335 0.00052 -0.00341
Ga8 0.00240 -0.00107 0.00013
Ga9 -0.00075 -0.00253 -0.00039
Ga10 0.00667 0.00879 -0.00354
Ga11 0.00018 -0.00205 -0.00254
Ga12 0.00794 0.00844 -0.00432
Ga13 -0.00642 0.01077 0.00182
Ga14 -0.00011 -0.00122 -0.00095
Ga15 -0.00147 -0.00034 -0.00222
Ga16 -0.00213 0.00024 -0.00046
Ga17 0.00095 -0.00025 -0.00076
Ga18 -0.00112 0.00203 -0.00080
Ga19 -0.00001 0.00181 -0.00012
Ga20 0.00081 -0.00024 0.00173
Ga21 -0.00192 -0.00025 0.00106
Ga22 -0.00006 0.00107 0.00041
Ga23 -0.00055 -0.00009 -0.00127
Ga24 0.00233 -0.00136 0.00111
Ga25 -0.00109 0.00026 0.00062
Ga26 0.00017 0.00059 -0.00018
Ga27 0.00042 0.00157 -0.00084
Ga28 0.02711 -0.09403 0.07629
Ga29 0.00115 -0.00049 0.00104
Ga30 -0.00473 0.00684 0.00011
Ga31 0.00106 -0.00017 0.00259
Ga32 -0.00115 0.00020 -0.00038
Zn1 0.00018 0.00134 -0.00091
Zn2 0.00153 -0.00116 -0.00030
Zn3 0.00052 -0.00154 -0.00030
Zn4 -0.00173 0.00012 0.00081
Zn5 0.00115 0.00093 0.00066
Zn6 0.00202 -0.00167 -0.00320
Zn7 -0.00032 0.00093 0.00000
Zn8 0.00025 0.00094 -0.00077
Zn9 -0.00102 0.00139 0.00269
Zn10 0.00022 -0.00024 0.00223
Zn11 0.00192 0.00013 0.00253
Zn12 0.00176 -0.00017 0.00000

Ga28 moved by -0.00070 -0.01498 0.00012
Co1 0.01217 -0.03048 0.02909
Co2 0.00936 -0.02820 0.02644
Co3 -0.00110 0.00310 -0.00085
Co4 0.00195 -0.00059 0.00310
Ga1 0.00144 0.00106 0.00010
Ga2 -0.00192 0.00050 0.00058
Ga3 -0.00284 0.00230 0.00384
Ga4 0.00028 -0.00111 -0.00043
Ga5 -0.00099 0.00204 0.00035
Ga6 -0.00124 -0.00068 -0.00130
Ga7 0.00264 -0.00194 -0.00067
Ga8 0.00200 -0.00101 0.00070
Ga9 0.00048 0.00265 0.00233
Ga10 -0.00721 -0.01060 0.00498
Ga11 0.00204 0.00347 -0.00051
Ga12 -0.00812 -0.00988 0.00408
Ga13 0.00683 -0.00835 -0.00066
Ga14 -0.00070 -0.00101 0.00064
Ga15 -0.00146 -0.00073 -0.00182
Ga16 -0.00116 0.00053 -0.00046
Ga17 0.00130 0.00039 -0.00053
Ga18 -0.00077 0.00183 -0.00054
Ga19 0.00039 0.00178 -0.00116
Ga20 -0.00059 -0.00101 0.00168
Ga21 -0.00222 0.00058 -0.00329
Ga22 -0.00083 0.00050 0.00039
Ga23 -0.00100 -0.00015 -0.00122
Ga24 0.00306 -0.00328 0.00071
Ga25 -0.00077 -0.00019 0.00088
Ga26 -0.00015 -0.00055 -0.00007
Ga27 0.00146 0.00178 -0.00053
Ga28 -0.02527 0.09135 -0.07383
Ga29 0.00037 -0.00195 0.00011
Ga30 0.00743 -0.00756 -0.00058
Ga31 -0.00039 0.00003 -0.00348
Ga32 0.00010 -0.00097 -0.00008
Zn1 -0.00054 -0.00149 -0.00067
Zn2 0.00162 -0.00081 -0.00063
Zn3 0.00179 -0.00141 0.00326
Zn4 -0.00188 0.00050 0.00037
Zn5 0.00002 -0.00214 0.00139
Zn6 -0.00133 0.00126 0.00202
Zn7 -0.00111 -0.00044 0.00021
Zn8 0.00300 -0.00042 0.00032
Zn9 -0.00096 0.00136 0.00290
Zn10 0.00091 0.00017 0.00210
Zn11 0.00168 0.00011 0.00202
Zn12 0.00222 -0.00032 -0.00128

Ga28 moved by 0.00149 0.00497 0.01407
Co1 0.01080 -0.02358 0.03706
Co2 0.00797 -0.02170 0.03549
Co3 -0.00159 0.00239 -0.00116
Co4 0.00199 -0.00170 0.00279
Ga1 0.00136 0.00055 -0.00053
Ga2 -0.00218 0.00020 0.00067
Ga3 -0.00745 -0.00201 0.00698
Ga4 -0.00011 -0.00112 -0.00030
Ga5 -0.00055 0.00186 -0.00021
Ga6 -0.00110 -0.00023 -0.00113
Ga7 0.00157 -0.00185 -0.00031
Ga8 0.00203 -0.00122 0.00056
Ga9 0.00563 -0.00108 -0.00018
Ga10 -0.00057 -0.00312 -0.00150
Ga11 0.00674 -0.00082 -0.00269
Ga12 0.00005 -0.00313 -0.00196
Ga13 -0.00162 0.00263 -0.00061
Ga14 -0.00051 -0.00077 -0.00018
Ga15 -0.00152 -0.00056 -0.00214
Ga16 -0.00175 0.00074 -0.00077
Ga17 0.00129 0.00021 -0.00102
Ga18 -0.00040 0.00257 -0.00077
Ga19 -0.00060 0.00102 -0.00101
Ga20 0.00070 -0.00093 0.00193
Ga21 0.00308 0.00715 0.01089
Ga22 -0.00015 0.00062 0.00057
Ga23 -0.00082 0.00004 -0.00112
Ga24 0.00218 -0.00128 0.00107
Ga25 -0.00074 0.00007 0.00016
Ga26 0.00095 0.00112 -0.00085
Ga27 0.00093 0.00149 -0.00136
Ga28 -0.03420 0.04202 -0.10449
Ga29 0.00179 -0.00001 -0.00011
Ga30 0.00028 -0.00003 -0.00134
Ga31 0.00677 0.00732 0.01150
Ga32 -0.00102 0.00030 -0.00033
Zn1 -0.00014 -0.00133 0.00032
Zn2 0.00165 -0.00127 -0.00041
Zn3 0.00122 -0.00214 0.00251
Zn4 -0.00178 -0.00019 0.00061
Zn5 0.00032 -0.00182 0.00203
Zn6 -0.00502 -0.00135 0.00400
Zn7 -0.00063 0.00044 0.00015
Zn8 0.00291 -0.00017 0.00061
Zn9 -0.00106 0.00116 0.00279
Zn10 0.00043 -0.00018 0.00198
Zn11 0.00155 0.00009 0.00284
Zn12 0.00131 -0.00041 -0.00105

Ga28 moved by -0.00149 -0.00497 -0.01407
Co1 -0.01298 0.02973 -0.03936
Co2 -0.01357 0.01992 -0.03655
Co3 -0.00170 0.00107 -0.00226
Co4 0.00125 -0.00300 0.00181
Ga1 0.00020 0.00183 -0.00416
Ga2 -0.00156 0.00038 0.00049
Ga3 0.00543 0.00214 -0.00566
Ga4 0.00016 -0.00037 0.00007
Ga5 -0.00067 0.00143 0.00001
Ga6 -0.00135 -0.00042 -0.00053
Ga7 -0.00225 0.00041 -0.00374
Ga8 0.00236 -0.00087 0.00025
Ga9 -0.00604 0.00124 0.00212
Ga10 0.00030 0.00169 0.00268
Ga11 -0.00441 0.00218 -0.00039
Ga12 -0.00054 0.00134 0.00195
Ga13 0.00232 -0.00062 0.00171
Ga14 -0.00030 -0.00149 -0.00013
Ga15 -0.00140 -0.00050 -0.00190
Ga16 -0.00152 0.00004 -0.00014
Ga17 0.00096 -0.00006 -0.00028
Ga18 -0.00150 0.00129 -0.00059
Ga19 0.00092 0.00255 -0.00032
Ga20 -0.00047 -0.00032 0.00147
Ga21 -0.00753 -0.00711 -0.01379
Ga22 -0.00075 0.00095 0.00024
Ga23 -0.00074 -0.00027 -0.00137
Ga24 0.00322 -0.00338 0.00078
Ga25 -0.00110 0.00002 0.00131
Ga26 -0.00092 -0.00107 0.00058
Ga27 0.00094 0.00183 0.00003
Ga28 0.03583 -0.04422 0.10642
Ga29 -0.00028 -0.00245 0.00132
Ga30 0.00217 -0.00038 0.00088
Ga31 -0.00576 -0.00716 -0.01181
Ga32 -0.00003 -0.00106 -0.00015
Zn1 -0.00021 0.00117 -0.00189
Zn2 0.00149 -0.00070 -0.00052
Zn3 0.00108 -0.00079 0.00047
Zn4 -0.00184 0.00081 0.00056
Zn5 0.00085 0.00061 0.00003
Zn6 0.00587 0.00101 -0.00529
Zn7 -0.00080 0.00006 0.00007
Zn8 0.00033 0.00070 -0.00107
Zn9 -0.00091 0.00159 0.00280
Zn10 0.00068 0.00011 0.00234
Zn11 0.00206 0.00016 0.00169
Zn12 0.00270 -0.00008 -0.00018

Ga29 moved by 0.01500 -0.00001 0.00004
Co1 0.00088 0.00413 -0.00114
Co2 -0.00034 0.00218 0.00323
Co3 0.03897 0.02222 0.00998
Co4 0.00257 -0.00269 0.00316
Ga1 0.00073 0.00116 -0.00296
Ga2 -0.00193 0.00056 0.00017
Ga3 -0.00028 -0.00074 -0.00041
Ga4 0.00011 -0.00103 -0.00015
Ga5 0.00008 0.00468 0.00094
Ga6 -0.00109 -0.00052 -0.00088
Ga7 0.00003 -0.00073 -0.00209
Ga8 0.00208 -0.00133 0.00039
Ga9 0.00042 -0.00083 0.00092
Ga10 0.01190 0.00421 0.04191
Ga11 0.00118 0.00028 -0.00169
Ga12 -0.00054 -0.00126 -0.00080
Ga13 0.00000 0.00077 0.00044
Ga14 -0.00065 -0.00091 -0.00038
Ga15 -0.00172 -0.00065 -0.00238
Ga16 -0.00192 0.00018 -0.00052
Ga17 0.00122 0.00052 0.00005
Ga18 -0.00178 0.00244 -0.00193
Ga19 0.00054 0.00230 -0.00098
Ga20 0.00039 -0.00094 0.00186
Ga21 -0.00279 0.00908 -0.00576
Ga22 -0.00861 0.00266 0.00172
Ga23 -0.00096 0.00064 -0.00144
Ga24 0.01906 -0.00558 -0.00410
Ga25 0.00404 -0.00041 0.00191
Ga26 0.00050 0.00017 0.00016
Ga27 0.00079 0.00075 -0.00024
Ga28 0.00102 -0.00069 0.00200
Ga29 -0.10306 -0.02689 -0.06001
Ga30 0.01767 -0.00223 -0.00955
Ga31 0.00069 -0.00007 -0.00045
Ga32 -0.00065 -0.00057 -0.00008
Zn1 -0.00066 0.00090 -0.00143
Zn2 0.00186 -0.00118 -0.00057
Zn3 0.00122 -0.00097 0.00187
Zn4 -0.00119 0.00002 0.00003
Zn5 0.00085 0.00006 0.00134
Zn6 0.00008 -0.00169 -0.00057
Zn7 -0.00098 0.00527 -0.00202
Zn8 0.00251 0.00053 -0.00122
Zn9 0.00029 0.00212 0.00549
Zn10 0.01269 -0.01548 0.02489
Zn11 0.00225 0.00029 0.00144
Zn12 0.00251 -0.00074 -0.00016

Ga29 moved by -0.01500 0.00001 -0.00004
Co1 -0.00247 0.00047 -0.00007
Co2 -0.00592 -0.00239 -0.00565
Co3 -0.04472 -0.02063 -0.01447
Co4 0.00067 -0.00199 0.00138
Ga1 0.00083 0.00124 -0.00168
Ga2 -0.00183 0.00002 0.00100
Ga3 -0.00163 0.00095 0.00162
Ga4 -0.00005 -0.00046 -0.00007
Ga5 -0.00129 -0.00143 -0.00114
Ga6 -0.00134 -0.00014 -0.00079
Ga7 -0.00077 -0.00070 -0.00197
Ga8 0.00231 -0.00075 0.00041
Ga9 -0.00079 0.00095 0.00099
Ga10 -0.01258 -0.00570 -0.04010
Ga11 0.00113 0.00113 -0.00133
Ga12 0.00017 -0.00045 0.00077
Ga13 0.00063 0.00139 0.00069
Ga14 -0.00016 -0.00131 0.00006
Ga15 -0.00119 -0.00043 -0.00165
Ga16 -0.00136 0.00059 -0.00037
Ga17 0.00102 -0.00038 -0.00133
Ga18 -0.00014 0.00141 0.00059
Ga19 -0.00016 0.00128 -0.00033
Ga20 -0.00018 -0.00031 0.00155
Ga21 -0.00142 -0.00870 0.00329
Ga22 0.00765 -0.00088 -0.00075
Ga23 -0.00059 -0.00087 -0.00104
Ga24 -0.01308 0.00086 0.00546
Ga25 -0.00590 0.00041 -0.00042
Ga26 -0.00051 -0.00015 -0.00042
Ga27 0.00109 0.00259 -0.00109
Ga28 0.00065 -0.00147 0.00012
Ga29 0.10770 0.02562 0.06238
Ga30 -0.01575 0.00174 0.00953
Ga31 0.00006 0.00004 -0.00032
Ga32 -0.00037 -0.00021 -0.00039
Zn1 0.00031 -0.00106 -0.00013
Zn2 0.00128 -0.00079 -0.00036
Zn3 0.00109 -0.00198 0.00108
Zn4 -0.00241 0.00060 0.00113
Zn5 0.00032 -0.00125 0.00071
Zn6 0.00065 0.00130 -0.00065
Zn7 -0.00042 -0.00484 0.00225
Zn8 0.00076 0.00000 0.00075
Zn9 -0.00228 0.00064 0.00009
Zn10 -0.01184 0.01584 -0.02131
Zn11 0.00135 -0.00005 0.00310
Zn12 0.00147 0.00024 -0.00107

Ga29 moved by 0.00070 0.01498 -0.00012
Co1 -0.00121 0.00300 -0.00126
Co2 -0.00064 0.00237 0.00123
Co3 0.02307 0.01921 0.00451
Co4 0.00191 -0.00347 0.00342
Ga1 0.00065 0.00112 -0.00248
Ga2 -0.00231 0.00067 0.00008
Ga3 -0.00014 -0.00028 0.00106
Ga4 0.00060 -0.00063 -0.00023
Ga5 0.00028 0.00414 0.00160
Ga6 -0.00114 -0.00012 -0.00091
Ga7 0.00083 -0.00079 -0.00327
Ga8 0.00244 -0.00065 0.00008
Ga9 -0.00050 0.00414 0.00245
Ga10 0.00486 -0.00454 0.01264
Ga11 0.00006 0.00081 0.00019
Ga12 -0.00119 0.00059 -0.00025
Ga13 0.00056 0.00181 0.00103
Ga14 -0.00025 -0.00081 -0.00169
Ga15 -0.00155 -0.00078 -0.00218
Ga16 -0.00170 0.00122 -0.00026
Ga17 0.00129 -0.00025 -0.00116
Ga18 -0.00044 0.00229 -0.00040
Ga19 0.00043 0.00166 -0.00028
Ga20 -0.00030 -0.00050 0.00159
Ga21 0.00446 0.00886 -0.00828
Ga22 -0.00381 0.02679 0.02540
Ga23 -0.00113 0.00001 -0.00101
Ga24 0.00427 -0.00810 0.00192
Ga25 -0.00151 0.00312 -0.00086
Ga26 0.00015 0.00024 0.00032
Ga27 0.00045 0.00266 -0.00200
Ga28 0.00200 -0.00037 0.00204
Ga29 -0.02929 -0.06399 -0.02296
Ga30 0.00291 -0.00483 -0.00044
Ga31 0.00008 0.00017 -0.00034
Ga32 -0.00062 -0.00021 -0.00026
Zn1 -0.00006 0.00023 -0.00131
Zn2 0.00166 -0.00098 -0.00015
Zn3 0.00113 -0.00184 0.00164
Zn4 -0.00190 0.00003 0.00030
Zn5 0.00051 -0.00119 0.00034
Zn6 0.00042 -0.00044 -0.00039
Zn7 0.00138 0.00663 -0.00457
Zn8 0.00117 0.00023 0.00049
Zn9 0.00007 0.00141 0.00416
Zn10 -0.01183 0.00132 -0.01067
Zn11 0.00190 0.00046 0.00185
Zn12 0.00197 -0.00041 -0.00071

Ga29 moved by -0.00070 -0.01498 0.00012
Co1 -0.00034 0.00167 0.00005
Co2 -0.00562 -0.00258 -0.00366
Co3 -0.02748 -0.01606 -0.00823
Co4 0.00132 -0.00123 0.00113
Ga1 0.00091 0.00127 -0.00215
Ga2 -0.00143 -0.00008 0.00109
Ga3 -0.00177 0.00051 0.00018
Ga4 -0.00055 -0.00085 0.00000
Ga5 -0.00154 -0.00089 -0.00184
Ga6 -0.00130 -0.00054 -0.00075
Ga7 -0.00151 -0.00067 -0.00078
Ga8 0.00196 -0.00142 0.00072
Ga9 0.00009 -0.00370 -0.00056
Ga10 -0.00547 0.00275 -0.01192
Ga11 0.00224 0.00058 -0.00317
Ga12 0.00076 -0.00226 0.00022
Ga13 0.00007 0.00033 0.00008
Ga14 -0.00056 -0.00142 0.00138
Ga15 -0.00136 -0.00029 -0.00186
Ga16 -0.00158 -0.00044 -0.00065
Ga17 0.00095 0.00040 -0.00013
Ga18 -0.00146 0.00157 -0.00095
Ga19 -0.00006 0.00193 -0.00103
Ga20 0.00052 -0.00075 0.00181
Ga21 -0.00829 -0.00821 0.00548
Ga22 0.00300 -0.02621 -0.02577
Ga23 -0.00042 -0.00025 -0.00148
Ga24 0.00106 0.00353 -0.00006
Ga25 -0.00030 -0.00312 0.00236
Ga26 -0.00015 -0.00021 -0.00058
Ga27 0.00143 0.00068 0.00068
Ga28 -0.00032 -0.00178 0.00007
Ga29 0.03202 0.06267 0.02662
Ga30 -0.00028 0.00430 -0.00009
Ga31 0.00066 -0.00020 -0.00041
Ga32 -0.00041 -0.00058 -0.00021
Zn1 -0.00030 -0.00040 -0.00026
Zn2 0.00147 -0.00099 -0.00076
Zn3 0.00117 -0.00113 0.00133
Zn4 -0.00172 0.00060 0.00089
Zn5 0.00066 -0.00006 0.00170
Zn6 0.00030 0.00004 -0.00082
Zn7 -0.00291 -0.00634 0.00496
Zn8 0.00210 0.00030 -0.00096
Zn9 -0.00204 0.00133 0.00141
Zn10 0.01274 -0.00151 0.01479
Zn11 0.00170 -0.00022 0.00269
Zn12 0.00201 -0.00006 -0.00055

Ga29 moved by 0.00149 0.00497 0.01407
Co1 0.00028 0.00542 -0.00115
Co2 -0.00336 0.00046 0.00028
Co3 0.02938 0.01758 0.01188
Co4 0.00116 -0.00342 0.00317
Ga1 0.00061 0.00092 -0.00271
Ga2 -0.00235 0.00022 0.00087
Ga3 -0.00060 -0.00082 0.00035
Ga4 0.00075 -0.00070 0.00021
Ga5 -0.00014 0.00347 0.00139
Ga6 -0.00071 -0.00046 -0.00082
Ga7 0.00077 -0.00041 -0.00222
Ga8 0.00201 -0.00072 0.00041
Ga9 0.00073 -0.00058 0.00058
Ga10 0.04228 0.00942 0.08817
Ga11 -0.00004 0.00179 -0.00127
Ga12 -0.00111 -0.00073 -0.00039
Ga13 0.00026 0.00106 0.00026
Ga14 -0.00022 -0.00153 0.00122
Ga15 -0.00111 -0.00038 -0.00233
Ga16 -0.00155 0.00074 -0.00073
Ga17 0.00133 0.00002 -0.00066
Ga18 -0.00184 0.00242 -0.00098
Ga19 0.00003 0.00178 -0.00005
Ga20 -0.00041 -0.00059 0.00169
Ga21 -0.00325 -0.00488 0.00209
Ga22 -0.00455 0.03219 0.02230
Ga23 -0.00166 0.00024 0.00075
Ga24 -0.00195 -0.00254 0.00528
Ga25 -0.00140 0.00246 -0.00036
Ga26 0.00038 0.00064 0.00031
Ga27 0.00137 0.00061 -0.00158
Ga28 0.00191 -0.00042 0.00052
Ga29 -0.07617 -0.04562 -0.15018
Ga30 -0.00267 0.00009 -0.00096
Ga31 -0.00003 0.00022 -0.00031
Ga32 -0.00053 -0.00040 -0.00002
Zn1 -0.00107 0.00062 -0.00218
Zn2 0.00157 -0.00131 -0.00018
Zn3 0.00126 -0.00148 0.00170
Zn4 -0.00191 -0.00095 0.00024
Zn5 0.00063 -0.00102 0.00067
Zn6 -0.00025 -0.00006 -0.00074
Zn7 -0.00053 -0.00018 -0.00176
Zn8 0.00107 0.00025 0.00140
Zn9 0.00169 0.00288 0.00550
Zn10 0.01650 -0.01572 0.01748
Zn11 0.00148 0.00014 0.00206
Zn12 0.00195 -0.00071 0.00076

Ga29 moved by -0.00149 -0.00497 -0.01407
Co1 -0.00188 -0.00083 -0.00008
Co2 -0.00290 -0.00066 -0.00267
Co3 -0.03365 -0.01455 -0.01521
Co4 0.00208 -0.00125 0.00137
Ga1 0.00095 0.00148 -0.00193
Ga2 -0.00138 0.00036 0.00030
Ga3 -0.00128 0.00107 0.00093
Ga4 -0.00070 -0.00078 -0.00043
Ga5 -0.00106 -0.00021 -0.00160
Ga6 -0.00172 -0.00020 -0.00084
Ga7 -0.00148 -0.00102 -0.00184
Ga8 0.00240 -0.00135 0.00040
Ga9 -0.00111 0.00070 0.00131
Ga10 -0.04009 -0.01069 -0.08211
Ga11 0.00233 -0.00040 -0.00175
Ga12 0.00072 -0.00096 0.00036
Ga13 0.00036 0.00108 0.00086
Ga14 -0.00059 -0.00074 -0.00151
Ga15 -0.00180 -0.00069 -0.00169
Ga16 -0.00171 0.00002 -0.00018
Ga17 0.00091 0.00011 -0.00063
Ga18 -0.00006 0.00145 -0.00040
Ga19 0.00033 0.00180 -0.00125
Ga20 0.00062 -0.00066 0.00169
Ga21 -0.00095 0.00507 -0.00435
Ga22 0.00383 -0.03215 -0.02237
Ga23 0.00011 -0.00051 -0.00328
Ga24 0.00745 -0.00200 -0.00341
Ga25 -0.00047 -0.00240 0.00187
Ga26 -0.00039 -0.00061 -0.00058
Ga27 0.00050 0.00275 0.00024
Ga28 -0.00024 -0.00175 0.00158
Ga29 0.07631 0.04432 0.14745
Ga30 0.00524 -0.00065 0.00044
Ga31 0.00075 -0.00026 -0.00045
Ga32 -0.00050 -0.00039 -0.00045
Zn1 0.00072 -0.00078 0.00062
Zn2 0.00156 -0.00065 -0.00073
Zn3 0.00104 -0.00147 0.00124
Zn4 -0.00171 0.00159 0.00094
Zn5 0.00053 -0.00018 0.00138
Zn6 0.00101 -0.00036 -0.00043
Zn7 -0.00087 0.00072 0.00195
Zn8 0.00216 0.00029 -0.00185
Zn9 -0.00370 -0.00015 0.00005
Zn10 -0.01584 0.01615 -0.01340
Zn11 0.00211 0.00010 0.00250
Zn12 0.00203 0.00024 -0.00203

Ga30 moved by 0.01500 -0.00001 0.00004
Co1 -0.00178 0.00177 -0.00121
Co2 0.00637 -0.01193 -0.01318
Co3 0.00715 -0.00989 -0.01842
Co4 0.00071 -0.00297 0.00200
Ga1 0.00063 0.00088 -0.00400
Ga2 -0.00215 -0.00003 0.00139
Ga3 0.00011 0.00003 0.00089
Ga4 -0.00023 -0.00078 -0.00038
Ga5 -0.00099 -0.00013 -0.00114
Ga6 -0.00116 -0.00024 -0.00079
Ga7 0.00002 -0.00027 -0.00207
Ga8 0.00234 -0.00087 0.00044
Ga9 0.00004 0.00120 -0.00024
Ga10 0.01741 -0.00105 -0.00324
Ga11 0.00156 0.00497 -0.00091
Ga12 -0.00075 -0.00047 0.00001
Ga13 0.00110 0.00170 0.00039
Ga14 -0.00025 -0.00218 -0.00030
Ga15 -0.00172 -0.00045 -0.00206
Ga16 -0.00131 0.00118 0.00018
Ga17 0.00099 -0.00067 -0.00111
Ga18 -0.00098 0.00187 -0.00093
Ga19 0.00039 0.00187 -0.00064
Ga20 -0.00024 -0.00046 0.00183
Ga21 -0.00203 -0.00056 -0.00100
Ga22 0.00009 0.00002 -0.00009
Ga23 -0.00068 -0.00014 -0.00081
Ga24 0.00388 -0.00275 0.00593
Ga25 0.00005 0.00408 0.00205
Ga26 -0.00023 0.00046 -0.00008
Ga27 0.00102 0.00284 -0.00161
Ga28 0.00195 -0.00718 0.00209
Ga29 0.01773 -0.00046 -0.00586
Ga30 -0.05596 0.02633 0.03793
Ga31 -0.00008 -0.00211 -0.00121
Ga32 -0.00050 0.00012 -0.00050
Zn1 -0.00063 0.00250 -0.00627
Zn2 0.00175 -0.00108 -0.00043
Zn3 0.00098 -0.00134 0.00158
Zn4 -0.00204 -0.00005 0.00019
Zn5 0.00094 0.00015 0.00161
Zn6 0.00021 -0.00005 -0.00010
Zn7 -0.00010 -0.00587 0.00139
Zn8 0.00296 0.00010 0.00526
Zn9 -0.00086 0.00097 0.00163
Zn10 0.00048 0.00134 -0.00038
Zn11 0.00182 -0.00008 0.00254
Zn12 0.00198 -0.00032 -0.00041

Ga30 moved by -0.01500 0.00001 -0.00004
Co1 0.00019 0.00284 0.00000
Co2 -0.01269 0.01227 0.01139
Co3 -0.01061 0.01302 0.01457
Co4 0.00254 -0.00172 0.00256
Ga1 0.00091 0.00151 -0.00068
Ga2 -0.00160 0.00061 -0.00023
Ga3 -0.00197 0.00019 0.00032
Ga4 0.00029 -0.00072 0.00016
Ga5 -0.00019 0.00344 0.00095
Ga6 -0.00127 -0.00042 -0.00088
Ga7 -0.00072 -0.00118 -0.00200
Ga8 0.00205 -0.00120 0.00036
Ga9 -0.00040 -0.00105 0.00214
Ga10 -0.01826 -0.00047 0.00473
Ga11 0.00067 -0.00358 -0.00213
Ga12 0.00035 -0.00124 -0.00006
Ga13 -0.00047 0.00045 0.00073
Ga14 -0.00057 -0.00010 0.00001
Ga15 -0.00120 -0.00062 -0.00197
Ga16 -0.00198 -0.00040 -0.00109
Ga17 0.00125 0.00081 -0.00018
Ga18 -0.00093 0.00200 -0.00043
Ga19 -0.00002 0.00172 -0.00066
Ga20 0.00046 -0.00079 0.00158
Ga21 -0.00218 0.00080 -0.00138
Ga22 -0.00103 0.00158 0.00092
Ga23 -0.00089 -0.00009 -0.00170
Ga24 0.00156 -0.00187 -0.00409
Ga25 -0.00185 -0.00400 -0.00055
Ga26 0.00024 -0.00042 -0.00017
Ga27 0.00087 0.00049 0.00028
Ga28 -0.00025 0.00509 0.00002
Ga29 -0.01568 -0.00198 0.00665
Ga30 0.05865 -0.02711 -0.03853
Ga31 0.00081 0.00206 0.00044
Ga32 -0.00054 -0.00092 0.00003
Zn1 0.00032 -0.00266 0.00474
Zn2 0.00139 -0.00090 -0.00049
Zn3 0.00132 -0.00162 0.00138
Zn4 -0.00156 0.00067 0.00097
Zn5 0.00023 -0.00136 0.00044
Zn6 0.00053 -0.00036 -0.00110
Zn7 -0.00135 0.00627 -0.00118
Zn8 0.00025 0.00044 -0.00568
Zn9 -0.00110 0.00178 0.00397
Zn10 0.00061 -0.00143 0.00470
Zn11 0.00180 0.00033 0.00199
Zn12 0.00202 -0.00016 -0.00084

Ga30 moved by 0.00070 0.01498 -0.00012
Co1 -0.00166 0.00036 0.00090
Co2 -0.01636 0.02518 0.01970
Co3 -0.01233 0.02756 0.02515
Co4 0.00081 -0.00411 0.00300
Ga1 0.00133 0.00161 -0.00031
Ga2 -0.00163 0.00024 0.00026
Ga3 -0.00314 0.00090 0.00219
Ga4 0.00008 -0.00068 -0.00049
Ga5 -0.00007 0.00400 0.00158
Ga6 -0.00125 -0.00004 -0.00114
Ga7 -0.00048 -0.00018 -0.00220
Ga8 0.00169 -0.00127 0.00041
Ga9 0.00006 0.00073 -0.00053
Ga10 -0.00139 -0.00498 0.00225
Ga11 0.00819 0.00988 0.00242
Ga12 -0.00032 -0.00009 -0.00035
Ga13 0.00107 0.00197 0.00091
Ga14 -0.00114 -0.00149 -0.00001
Ga15 -0.00156 -0.00014 -0.00188
Ga16 -0.00123 0.00063 0.00039
Ga17 0.00127 -0.00015 -0.00106
Ga18 -0.00097 0.00209 -0.00077
Ga19 -0.00003 0.00127 -0.00093
Ga20 -0.00071 -0.00026 0.00144
Ga21 -0.00251 -0.00032 -0.00094
Ga22 -0.00240 0.00160 0.00239
Ga23 -0.00072 -0.00018 -0.00167
Ga24 0.00403 -0.00481 0.00417
Ga25 0.00528 0.00632 0.00438
Ga26 -0.00064 0.00089 -0.00037
Ga27 0.00181 0.00267 -0.00157
Ga28 -0.00419 0.00613 -0.00081
Ga29 -0.00043 -0.00563 0.00249
Ga30 0.02513 -0.07695 -0.06614
Ga31 0.00079 0.00210 0.00017
Ga32 -0.00003 0.00035 -0.00042
Zn1 -0.00018 -0.00063 -0.00242
Zn2 0.00146 -0.00102 -0.00046
Zn3 0.00102 -0.00145 0.00150
Zn4 -0.00162 0.00013 0.00015
Zn5 0.00076 -0.00021 0.00152
Zn6 0.00019 0.00007 -0.00067
Zn7 -0.00557 0.00772 -0.00242
Zn8 0.00403 -0.00141 0.00486
Zn9 -0.00089 0.00166 0.00409
Zn10 0.00060 -0.00020 0.00044
Zn11 0.00186 0.00034 0.00192
Zn12 0.00197 -0.00020 -0.00110

Ga30 moved by -0.00070 -0.01498 0.00012
Co1 0.00005 0.00424 -0.00210
Co2 0.00925 -0.02451 -0.02063
Co3 0.00961 -0.02461 -0.03002
Co4 0.00245 -0.00062 0.00156
Ga1 0.00023 0.00078 -0.00434
Ga2 -0.00212 0.00033 0.00092
Ga3 0.00124 -0.00067 -0.00096
Ga4 -0.00003 -0.00080 0.00027
Ga5 -0.00112 -0.00072 -0.00180
Ga6 -0.00118 -0.00062 -0.00052
Ga7 -0.00023 -0.00126 -0.00187
Ga8 0.00270 -0.00081 0.00039
Ga9 -0.00042 -0.00058 0.00239
Ga10 0.00117 0.00342 -0.00103
Ga11 -0.00567 -0.00820 -0.00521
Ga12 -0.00009 -0.00159 0.00032
Ga13 -0.00043 0.00020 0.00021
Ga14 0.00034 -0.00075 -0.00031
Ga15 -0.00136 -0.00092 -0.00216
Ga16 -0.00206 0.00013 -0.00131
Ga17 0.00097 0.00030 -0.00023
Ga18 -0.00093 0.00178 -0.00059
Ga19 0.00040 0.00232 -0.00037
Ga20 0.00095 -0.00099 0.00197
Ga21 -0.00170 0.00054 -0.00142
Ga22 0.00151 -0.00004 -0.00159
Ga23 -0.00084 -0.00005 -0.00083
Ga24 0.00141 0.00020 -0.00224
Ga25 -0.00730 -0.00641 -0.00308
Ga26 0.00064 -0.00087 0.00010
Ga27 0.00006 0.00066 0.00026
Ga28 0.00570 -0.00813 0.00288
Ga29 0.00183 0.00321 -0.00127
Ga30 -0.02247 0.07601 0.06563
Ga31 -0.00005 -0.00214 -0.00094
Ga32 -0.00100 -0.00113 -0.00005
Zn1 -0.00015 0.00053 0.00075
Zn2 0.00168 -0.00095 -0.00047
Zn3 0.00129 -0.00151 0.00147
Zn4 -0.00199 0.00048 0.00102
Zn5 0.00041 -0.00099 0.00054
Zn6 0.00054 -0.00047 -0.00053
Zn7 0.00436 -0.00751 0.00267
Zn8 -0.00082 0.00191 -0.00538
Zn9 -0.00109 0.00109 0.00149
Zn10 0.00050 0.00009 0.00393
Zn11 0.00175 -0.00010 0.00262
Zn12 0.00201 -0.00028 -0.00016

Ga30 moved by 0.00149 0.00497 0.01407
Co1 -0.00091 0.00057 0.00063
Co2 -0.02376 0.03465 0.04094
Co3 -0.01851 0.03475 0.04997
Co4 0.00106 -0.00366 0.00353
Ga1 0.00032 0.00204 0.00099
Ga2 -0.00197 0.00045 0.00011
Ga3 -0.00358 0.00139 0.00276
Ga4 -0.00068 -0.00092 -0.00127
Ga5 0.00039 0.00491 0.00233
Ga6 -0.00154 -0.00039 -0.00095
Ga7 -0.00040 -0.00009 -0.00220
Ga8 0.00215 -0.00145 0.00076
Ga9 -0.00066 -0.00001 -0.00013
Ga10 -0.00470 -0.00162 -0.00083
Ga11 0.00639 0.00984 -0.00104
Ga12 -0.00031 -0.00031 -0.00047
Ga13 0.00050 0.00159 0.00054
Ga14 -0.00018 -0.00157 -0.00020
Ga15 -0.00140 -0.00031 -0.00198
Ga16 -0.00152 0.00004 0.00031
Ga17 0.00133 -0.00048 -0.00118
Ga18 -0.00092 0.00245 -0.00077
Ga19 0.00018 0.00164 -0.00030
Ga20 -0.00017 -0.00107 0.00192
Ga21 -0.00222 0.00022 -0.00113
Ga22 -0.00372 0.00174 0.00279
Ga23 -0.00116 -0.00030 -0.00188
Ga24 0.01110 -0.00381 0.01228
Ga25 0.00476 0.00832 0.00154
Ga26 -0.00048 0.00091 -0.00071
Ga27 0.00059 0.00170 -0.00215
Ga28 -0.00084 0.00105 -0.00068
Ga29 -0.00720 -0.00237 0.00090
Ga30 0.04050 -0.08798 -0.13585
Ga31 0.00089 0.00255 0.00115
Ga32 -0.00018 0.00024 -0.00033
Zn1 -0.00370 -0.00493 0.00607
Zn2 0.00162 -0.00053 -0.00084
Zn3 0.00121 -0.00126 0.00142
Zn4 -0.00173 0.00018 0.00036
Zn5 0.00055 -0.00068 0.00152
Zn6 0.00011 -0.00031 -0.00064
Zn7 -0.00340 0.00390 -0.00223
Zn8 0.01132 0.00078 0.01288
Zn9 -0.00068 0.00160 0.00502
Zn10 -0.00183 -0.00324 0.00566
Zn11 0.00173 -0.00008 0.00220
Zn12 0.00165 -0.00015 -0.00082

Ga30 moved by -0.00149 -0.00497 -0.01407
Co1 -0.00067 0.00401 -0.00185
Co2 0.01582 -0.03251 -0.04096
Co3 0.01699 -0.03409 -0.05720
Co4 0.00216 -0.00099 0.00102
Ga1 0.00123 0.00039 -0.00561
Ga2 -0.00176 0.00013 0.00105
Ga3 0.00165 -0.00113 -0.00149
Ga4 0.00073 -0.00057 0.00103
Ga5 -0.00159 -0.00167 -0.00253
Ga6 -0.00089 -0.00027 -0.00071
Ga7 -0.00031 -0.00136 -0.00186
Ga8 0.00224 -0.00063 0.00005
Ga9 0.00030 0.00013 0.00204
Ga10 0.00445 0.00009 0.00197
Ga11 -0.00399 -0.00825 -0.00196
Ga12 -0.00008 -0.00139 0.00043
Ga13 0.00013 0.00056 0.00058
Ga14 -0.00062 -0.00067 -0.00011
Ga15 -0.00151 -0.00076 -0.00205
Ga16 -0.00178 0.00071 -0.00122
Ga17 0.00092 0.00064 -0.00011
Ga18 -0.00098 0.00140 -0.00058
Ga19 0.00019 0.00195 -0.00102
Ga20 0.00038 -0.00018 0.00150
Ga21 -0.00198 0.00000 -0.00124
Ga22 0.00288 -0.00023 -0.00202
Ga23 -0.00038 0.00007 -0.00058
Ga24 -0.00600 -0.00082 -0.01088
Ga25 -0.00673 -0.00845 -0.00010
Ga26 0.00048 -0.00088 0.00046
Ga27 0.00129 0.00165 0.00081
Ga28 0.00254 -0.00330 0.00281
Ga29 0.00871 -0.00007 0.00038
Ga30 -0.03819 0.08781 0.13639
Ga31 -0.00015 -0.00255 -0.00190
Ga32 -0.00085 -0.00102 -0.00014
Zn1 0.00320 0.00467 -0.00745
Zn2 0.00151 -0.00144 -0.00009
Zn3 0.00109 -0.00170 0.00154
Zn4 -0.00188 0.00045 0.00081
Zn5 0.00062 -0.00051 0.00054
Zn6 0.00063 -0.00010 -0.00056
Zn7 0.00196 -0.00335 0.00244
Zn8 -0.00766 -0.00013 -0.01269
Zn9 -0.00130 0.00114 0.00054
Zn10 0.00300 0.00322 -0.00139
Zn11 0.00187 0.00032 0.00233
Zn12 0.00234 -0.00034 -0.00044

Ga31 moved by 0.01500 -0.00001 0.00004
Co1 -0.00056 0.00286 -0.00111
Co2 -0.00146 0.00580 0.00240
Co3 -0.00146 0.00162 -0.00192
Co4 0.00312 -0.00604 0.00202
Ga1 -0.00389 0.00291 -0.00393
Ga2 -0.00190 0.00025 0.00100
Ga3 0.01270 0.00626 -0.00226
Ga4 -0.00035 -0.00159 0.00037
Ga5 -0.00066 0.00120 0.00009
Ga6 -0.00150 -0.00045 -0.00102
Ga7 -0.00050 -0.00069 -0.00213
Ga8 0.00201 -0.00061 0.00004
Ga9 -0.00014 -0.00005 0.00163
Ga10 0.00040 -0.00056 0.00079
Ga11 0.02233 -0.01722 -0.02351
Ga12 -0.00027 -0.00056 0.00000
Ga13 0.00058 0.00078 0.00073
Ga14 -0.00095 -0.00179 0.00024
Ga15 -0.00161 0.00019 -0.00095
Ga16 0.01614 0.00254 -0.00004
Ga17 0.00383 -0.00025 -0.00055
Ga18 -0.00068 0.00082 -0.00189
Ga19 0.00312 0.00650 0.01922
Ga20 0.00040 0.00112 0.00248
Ga21 -0.00175 0.00033 -0.00101
Ga22 -0.00038 0.00102 0.00079
Ga23 -0.00113 -0.00014 -0.00206
Ga24 0.00218 -0.00222 0.00105
Ga25 -0.00119 0.00040 0.00124
Ga26 -0.00116 0.00618 -0.00339
Ga27 0.00164 0.00201 -0.00134
Ga28 0.00056 -0.00028 0.00749
Ga29 0.00108 -0.00154 0.00025
Ga30 0.00082 0.00017 0.00022
Ga31 -0.07010 0.02320 -0.00030
Ga32 0.01251 -0.03078 -0.00041
Zn1 0.00049 0.00118 -0.00082
Zn2 0.00170 -0.00104 -0.00066
Zn3 0.00113 -0.00156 0.00134
Zn4 -0.00194 0.00022 0.00067
Zn5 0.00091 -0.00058 0.00081
Zn6 0.00043 -0.00024 -0.00065
Zn7 -0.00032 0.00043 -0.00029
Zn8 0.00236 -0.00042 -0.00066
Zn9 -0.00059 0.00104 0.00271
Zn10 0.00048 -0.00005 0.00211
Zn11 0.00154 -0.00032 0.00184
Zn12 0.00202 -0.00005 -0.00063

Ga31 moved by -0.01500 0.00001 -0.00004
Co1 -0.00104 0.00175 -0.00013
Co2 -0.00453 -0.00582 -0.00477
Co3 -0.00182 0.00185 -0.00147
Co4 0.00011 0.00136 0.00254
Ga1 0.00547 -0.00039 -0.00079
Ga2 -0.00184 0.00034 0.00016
Ga3 -0.01501 -0.00644 0.00354
Ga4 0.00040 0.00009 -0.00059
Ga5 -0.00055 0.00208 -0.00027
Ga6 -0.00093 -0.00021 -0.00064
Ga7 -0.00021 -0.00075 -0.00193
Ga8 0.00239 -0.00146 0.00076
Ga9 -0.00021 0.00018 0.00028
Ga10 -0.00074 -0.00096 0.00044
Ga11 -0.01943 0.01785 0.01958
Ga12 -0.00012 -0.00113 -0.00004
Ga13 0.00006 0.00137 0.00037
Ga14 0.00016 -0.00044 -0.00054
Ga15 -0.00133 -0.00125 -0.00307
Ga16 -0.01847 -0.00140 -0.00078
Ga17 -0.00152 0.00040 -0.00065
Ga18 -0.00120 0.00307 0.00054
Ga19 -0.00293 -0.00285 -0.02025
Ga20 -0.00016 -0.00233 0.00093
Ga21 -0.00244 -0.00011 -0.00136
Ga22 -0.00052 0.00054 0.00002
Ga23 -0.00042 -0.00010 -0.00043
Ga24 0.00319 -0.00242 0.00077
Ga25 -0.00066 -0.00033 0.00025
Ga26 0.00108 -0.00596 0.00303
Ga27 0.00023 0.00135 -0.00001
Ga28 0.00117 -0.00188 -0.00541
Ga29 0.00046 -0.00092 0.00093
Ga30 0.00171 -0.00072 -0.00068
Ga31 0.06929 -0.02386 0.00004
Ga32 -0.01334 0.03074 -0.00005
Zn1 -0.00088 -0.00133 -0.00075
Zn2 0.00143 -0.00094 -0.00027
Zn3 0.00118 -0.00140 0.00162
Zn4 -0.00167 0.00041 0.00049
Zn5 0.00026 -0.00062 0.00126
Zn6 0.00031 -0.00016 -0.00054
Zn7 -0.00112 0.00007 0.00050
Zn8 0.00091 0.00097 0.00021
Zn9 -0.00139 0.00169 0.00291
Zn10 0.00063 -0.00002 0.00221
Zn11 0.00207 0.00054 0.00268
Zn12 0.00197 -0.00045 -0.00062

Ga31 moved by 0.00070 0.01498 -0.00012
Co1 -0.00034 0.00358 -0.00169
Co2 0.00455 0.04903 0.01582
Co3 -0.00190 0.00120 -0.00211
Co4 0.00615 0.00116 0.00177
Ga1 -0.00127 0.01239 -0.01472
Ga2 -0.00175 0.00063 0.00089
Ga3 0.00909 0.00327 -0.00023
Ga4 0.00005 -0.00061 0.00005
Ga5 -0.00083 0.00171 -0.00080
Ga6 -0.00115 -0.00046 -0.00050
Ga7 0.00000 -0.00152 -0.00254
Ga8 0.00252 -0.00145 0.00008
Ga9 0.00093 0.00103 0.00064
Ga10 0.00245 0.00096 0.00166
Ga11 -0.01971 0.00536 0.01367
Ga12 -0.00033 -0.00035 -0.00070
Ga13 -0.00080 0.00086 0.00101
Ga14 -0.00072 -0.00110 -0.00054
Ga15 -0.00151 -0.00093 -0.00315
Ga16 -0.00010 0.00365 -0.00135
Ga17 0.00077 0.00019 -0.00013
Ga18 -0.00179 0.00096 -0.00113
Ga19 0.00415 0.00223 0.01196
Ga20 0.00042 0.00075 0.00182
Ga21 -0.00179 0.00098 -0.00060
Ga22 -0.00051 0.00106 0.00047
Ga23 -0.00072 -0.00020 -0.00244
Ga24 0.00196 -0.00198 0.00106
Ga25 -0.00061 0.00036 0.00064
Ga26 0.00853 0.00775 -0.00758
Ga27 0.00093 0.00037 0.00041
Ga28 0.00422 -0.00124 0.00866
Ga29 0.00073 -0.00104 0.00077
Ga30 -0.00082 0.00194 0.00190
Ga31 0.02182 -0.15936 -0.03315
Ga32 -0.03853 0.06362 0.00022
Zn1 0.00044 0.00149 -0.00192
Zn2 0.00203 -0.00024 -0.00033
Zn3 0.00090 -0.00080 0.00224
Zn4 -0.00171 -0.00045 0.00129
Zn5 0.00060 -0.00117 0.00089
Zn6 0.00002 -0.00014 -0.00072
Zn7 -0.00060 -0.00011 0.00065
Zn8 -0.00046 0.00363 -0.00064
Zn9 -0.00051 0.00120 0.00285
Zn10 0.00075 0.00006 0.00211
Zn11 0.00215 0.00165 0.00330
Zn12 0.00232 0.00006 0.00012

Ga31 moved by -0.00070 -0.01498 0.00012
Co1 -0.00125 0.00100 0.00050
Co2 -0.01152 -0.05282 -0.01981
Co3 -0.00138 0.00226 -0.00128
Co4 -0.00287 -0.00578 0.00278
Ga1 0.00286 -0.01050 0.01065
Ga2 -0.00200 -0.00005 0.00027
Ga3 -0.01127 -0.00308 0.00149
Ga4 0.00000 -0.00088 -0.00029
Ga5 -0.00037 0.00156 0.00060
Ga6 -0.00130 -0.00019 -0.00116
Ga7 -0.00071 0.00007 -0.00152
Ga8 0.00187 -0.00064 0.00072
Ga9 -0.00130 -0.00089 0.00126
Ga10 -0.00286 -0.00255 -0.00046
Ga11 0.02233 -0.00390 -0.01697
Ga12 -0.00005 -0.00134 0.00064
Ga13 0.00141 0.00129 0.00012
Ga14 -0.00009 -0.00114 0.00023
Ga15 -0.00141 -0.00012 -0.00088
Ga16 -0.00316 -0.00286 0.00045
Ga17 0.00144 -0.00005 -0.00119
Ga18 -0.00010 0.00295 -0.00021
Ga19 -0.00387 0.00117 -0.01347
Ga20 -0.00016 -0.00194 0.00158
Ga21 -0.00241 -0.00077 -0.00177
Ga22 -0.00040 0.00049 0.00034
Ga23 -0.00081 -0.00003 -0.00008
Ga24 0.00341 -0.00264 0.00077
Ga25 -0.00124 -0.00028 0.00085
Ga26 -0.00826 -0.00739 0.00698
Ga27 0.00092 0.00300 -0.00175
Ga28 -0.00254 -0.00086 -0.00658
Ga29 0.00081 -0.00139 0.00042
Ga30 0.00338 -0.00256 -0.00241
Ga31 -0.01856 0.15989 0.03425
Ga32 0.03538 -0.06119 -0.00065
Zn1 -0.00082 -0.00166 0.00036
Zn2 0.00111 -0.00171 -0.00061
Zn3 0.00140 -0.00214 0.00073
Zn4 -0.00188 0.00107 -0.00013
Zn5 0.00058 -0.00003 0.00115
Zn6 0.00072 -0.00026 -0.00049
Zn7 -0.00084 0.00059 -0.00043
Zn8 0.00376 -0.00314 0.00019
Zn9 -0.00146 0.00153 0.00274
Zn10 0.00036 -0.00012 0.00221
Zn11 0.00146 -0.00143 0.00124
Zn12 0.00167 -0.00055 -0.00139

Ga31 moved by 0.00149 0.00497 0.01407
Co1 -0.00084 0.00320 -0.00066
Co2 0.00451 0.03132 0.01177
Co3 -0.00226 0.00224 -0.00251
Co4 0.00474 -0.00057 0.00247
Ga1 -0.00066 -0.00488 -0.00323
Ga2 -0.00148 0.00032 0.00105
Ga3 0.00400 0.00168 -0.00257
Ga4 0.00044 -0.00151 0.00041
Ga5 -0.00065 0.00136 0.00051
Ga6 -0.00097 -0.00054 -0.00128
Ga7 -0.00031 -0.00084 -0.00224
Ga8 0.00270 -0.00093 0.00007
Ga9 0.00009 0.00131 0.00028
Ga10 0.00140 0.00058 0.00195
Ga11 -0.02746 0.01340 0.01529
Ga12 -0.00039 -0.00198 0.00164
Ga13 0.00022 0.00127 0.00102
Ga14 -0.00020 -0.00154 -0.00043
Ga15 -0.00073 -0.00075 -0.00237
Ga16 0.00271 0.00264 -0.00381
Ga17 0.00043 0.00084 -0.00047
Ga18 -0.00117 -0.00013 -0.00174
Ga19 0.02055 0.01226 0.04792
Ga20 0.00066 0.00029 0.00190
Ga21 -0.00175 0.00092 -0.00176
Ga22 -0.00002 0.00095 0.00015
Ga23 -0.00305 -0.00110 0.00213
Ga24 0.00199 -0.00213 0.00198
Ga25 -0.00078 -0.00013 0.00079
Ga26 -0.00111 -0.00296 0.00302
Ga27 0.00042 0.00168 -0.00003
Ga28 0.00816 0.00150 0.01393
Ga29 0.00072 -0.00115 0.00068
Ga30 -0.00024 0.00106 0.00192
Ga31 0.00032 -0.08250 -0.09088
Ga32 -0.01313 0.01979 -0.00611
Zn1 -0.00012 0.00149 -0.00104
Zn2 0.00154 -0.00083 -0.00038
Zn3 0.00084 -0.00137 0.00180
Zn4 -0.00206 0.00090 0.00063
Zn5 0.00065 -0.00083 0.00135
Zn6 0.00011 -0.00003 -0.00065
Zn7 -0.00061 -0.00025 0.00046
Zn8 0.00024 0.00102 -0.00067
Zn9 -0.00095 0.00161 0.00184
Zn10 0.00046 0.00016 0.00146
Zn11 0.00133 0.00286 0.00387
Zn12 0.00170 0.00029 0.00050

Ga31 moved by -0.00149 -0.00497 -0.01407
Co1 -0.00078 0.00140 -0.00058
Co2 -0.01101 -0.03316 -0.01437
Co3 -0.00104 0.00123 -0.00088
Co4 -0.00149 -0.00415 0.00206
Ga1 0.00219 0.00724 -0.00148
Ga2 -0.00226 0.00026 0.00012
Ga3 -0.00586 -0.00142 0.00384
Ga4 -0.00040 0.00001 -0.00063
Ga5 -0.00055 0.00192 -0.00069
Ga6 -0.00146 -0.00013 -0.00037
Ga7 -0.00039 -0.00059 -0.00182
Ga8 0.00169 -0.00114 0.00074
Ga9 -0.00041 -0.00120 0.00162
Ga10 -0.00177 -0.00213 -0.00074
Ga11 0.03069 -0.01242 -0.01861
Ga12 -0.00002 0.00029 -0.00171
Ga13 0.00040 0.00087 0.00009
Ga14 -0.00060 -0.00071 0.00013
Ga15 -0.00220 -0.00031 -0.00164
Ga16 -0.00597 -0.00190 0.00291
Ga17 0.00182 -0.00069 -0.00082
Ga18 -0.00075 0.00401 0.00040
Ga19 -0.01872 -0.00805 -0.04625
Ga20 -0.00043 -0.00153 0.00152
Ga21 -0.00244 -0.00070 -0.00058
Ga22 -0.00089 0.00059 0.00068
Ga23 0.00148 0.00084 -0.00459
Ga24 0.00340 -0.00250 -0.00015
Ga25 -0.00107 0.00020 0.00069
Ga26 0.00110 0.00299 -0.00320
Ga27 0.00147 0.00166 -0.00131
Ga28 -0.00679 -0.00379 -0.01238
Ga29 0.00082 -0.00129 0.00049
Ga30 0.00278 -0.00165 -0.00240
Ga31 -0.00141 0.08427 0.08826
Ga32 0.01207 -0.02073 0.00538
Zn1 -0.00025 -0.00167 -0.00052
Zn2 0.00160 -0.00115 -0.00055
Zn3 0.00147 -0.00157 0.00116
Zn4 -0.00155 -0.00028 0.00054
Zn5 0.00052 -0.00037 0.00071
Zn6 0.00062 -0.00038 -0.00055
Zn7 -0.00082 0.00076 -0.00026
Zn8 0.00301 -0.00047 0.00021
Zn9 -0.00104 0.00114 0.00375
Zn10 0.00067 -0.00024 0.00287
Zn11 0.00229 -0.00264 0.00066
Zn12 0.00228 -0.00077 -0.00175

Ga32 moved by 0.01500 -0.00001 0.00004
Co1 -0.00111 0.00212 -0.00180
Co2 -0.00346 0.00017 -0.00083
Co3 -0.00115 0.00174 -0.00222
Co4 0.04264 -0.01468 0.01694
Ga1 0.00078 0.00090 -0.00265
Ga2 -0.00252 0.00072 0.00076
Ga3 -0.00110 0.00130 0.00039
Ga4 0.00008 -0.00046 0.00001
Ga5 -0.00091 0.00235 -0.00019
Ga6 -0.00124 -0.00034 -0.00087
Ga7 -0.00068 -0.00118 -0.00204
Ga8 0.00209 -0.00099 0.00018
Ga9 -0.00020 0.00019 0.00142
Ga10 0.00039 -0.00021 0.00129
Ga11 0.00078 0.00131 0.00003
Ga12 0.00054 -0.00135 -0.00091
Ga13 0.00228 0.00279 0.01032
Ga14 0.00088 -0.00422 -0.00113
Ga15 0.01071 -0.01389 -0.02294
Ga16 0.01173 0.00849 -0.00143
Ga17 0.00225 0.00027 -0.00139
Ga18 -0.00079 0.00162 0.00088
Ga19 0.00019 0.00121 0.00094
Ga20 0.01402 0.00809 0.00105
Ga21 -0.00223 -0.00082 -0.00153
Ga22 -0.00077 0.00074 0.00033
Ga23 -0.00024 0.00050 -0.00133
Ga24 0.00321 -0.00211 0.00105
Ga25 0.00042 0.00024 0.00095
Ga26 0.01758 -0.00051 -0.01046
Ga27 -0.00669 -0.00182 0.00075
Ga28 0.00060 -0.00169 0.00076
Ga29 0.00063 -0.00132 0.00062
Ga30 0.00128 0.00021 -0.00005
Ga31 0.01322 -0.03799 -0.00191
Ga32 -0.11408 0.04669 -0.00822
Zn1 0.00027 -0.00066 -0.00109
Zn2 0.00221 0.00067 0.00009
Zn3 0.00141 -0.00202 0.00151
Zn4 -0.00218 0.00052 0.00049
Zn5 0.00074 -0.00097 0.00121
Zn6 0.00033 -0.00009 -0.00049
Zn7 -0.00064 -0.00107 0.00170
Zn8 0.00251 0.00067 -0.00039
Zn9 -0.00084 0.00119 0.00325
Zn10 0.00072 0.00008 0.00146
Zn11 0.00433 0.00359 0.01634
Zn12 0.00201 0.00006 -0.00084

Ga32 moved by -0.01500 0.00001 -0.00004
Co1 -0.00050 0.00247 0.00060
Co2 -0.00280 -0.00035 -0.00161
Co3 -0.00212 0.00174 -0.00116
Co4 -0.04192 0.01134 -0.01355
Ga1 0.00079 0.00149 -0.00198
Ga2 -0.00121 -0.00015 0.00039
Ga3 -0.00079 -0.00109 0.00083
Ga4 -0.00004 -0.00102 -0.00022
Ga5 -0.00030 0.00092 0.00000
Ga6 -0.00122 -0.00034 -0.00082
Ga7 -0.00003 -0.00025 -0.00200
Ga8 0.00230 -0.00108 0.00063
Ga9 -0.00016 -0.00005 0.00049
Ga10 -0.00074 -0.00134 -0.00007
Ga11 0.00156 0.00008 -0.00306
Ga12 -0.00093 -0.00033 0.00087
Ga13 -0.00164 -0.00064 -0.00932
Ga14 -0.00172 0.00198 0.00084
Ga15 -0.01402 0.01329 0.01966
Ga16 -0.01544 -0.00813 0.00056
Ga17 -0.00002 -0.00012 0.00010
Ga18 -0.00108 0.00225 -0.00220
Ga19 0.00018 0.00238 -0.00225
Ga20 -0.01328 -0.00870 0.00239
Ga21 -0.00198 0.00105 -0.00083
Ga22 -0.00013 0.00082 0.00048
Ga23 -0.00129 -0.00073 -0.00118
Ga24 0.00218 -0.00252 0.00078
Ga25 -0.00226 -0.00017 0.00053
Ga26 -0.01696 0.00048 0.00955
Ga27 0.00858 0.00500 -0.00196
Ga28 0.00107 -0.00046 0.00134
Ga29 0.00091 -0.00113 0.00056
Ga30 0.00125 -0.00077 -0.00042
Ga31 -0.01263 0.03731 0.00115
Ga32 0.11544 -0.04873 0.00858
Zn1 -0.00065 0.00047 -0.00048
Zn2 0.00092 -0.00261 -0.00101
Zn3 0.00090 -0.00093 0.00146
Zn4 -0.00143 0.00010 0.00068
Zn5 0.00045 -0.00023 0.00084
Zn6 0.00040 -0.00031 -0.00072
Zn7 -0.00081 0.00159 -0.00152
Zn8 0.00075 -0.00013 -0.00007
Zn9 -0.00114 0.00153 0.00234
Zn10 0.00040 -0.00016 0.00286
Zn11 -0.00083 -0.00332 -0.01165
Zn12 0.00197 -0.00053 -0.00043

Ga32 moved by 0.00070 0.01498 -0.00012
Co1 -0.00043 0.00324 -0.00014
Co2 -0.00347 -0.00024 -0.00211
Co3 -0.00180 0.00162 -0.00174
Co4 -0.01894 0.00624 -0.00245
Ga1 0.00075 0.00109 -0.00154
Ga2 -0.00186 0.00081 0.00083
Ga3 0.00025 0.00274 0.00066
Ga4 0.00018 -0.00092 -0.00035
Ga5 -0.00064 0.00133 0.00000
Ga6 -0.00115 -0.00071 -0.00044
Ga7 -0.00085 -0.00047 -0.00226
Ga8 0.00198 -0.00103 0.00037
Ga9 -0.00032 -0.00054 0.00143
Ga10 0.00016 -0.00089 0.00055
Ga11 0.00181 0.00077 -0.00239
Ga12 0.00003 -0.00103 -0.00031
Ga13 0.00040 -0.00163 0.00066
Ga14 -0.00190 0.00354 -0.00040
Ga15 -0.00963 -0.00038 0.00808
Ga16 0.00545 0.00213 -0.00046
Ga17 0.00137 0.00119 -0.00233
Ga18 -0.00130 0.00268 -0.00178
Ga19 -0.00195 0.00153 -0.00296
Ga20 0.01123 0.01059 0.00507
Ga21 -0.00239 0.00025 -0.00120
Ga22 -0.00026 0.00066 0.00028
Ga23 -0.00077 -0.00044 -0.00144
Ga24 0.00283 -0.00208 0.00085
Ga25 -0.00150 -0.00030 0.00173
Ga26 -0.00293 -0.00687 0.00073
Ga27 -0.00030 0.03212 -0.02636
Ga28 0.00103 -0.00053 0.00153
Ga29 0.00058 -0.00103 0.00053
Ga30 0.00179 0.00046 0.00014
Ga31 -0.02866 0.06045 0.00180
Ga32 0.04061 -0.12030 0.00702
Zn1 0.00025 0.00192 -0.00040
Zn2 0.00182 0.00047 -0.00012
Zn3 0.00122 -0.00150 0.00111
Zn4 -0.00162 0.00094 0.00045
Zn5 0.00066 -0.00060 0.00078
Zn6 0.00082 -0.00002 -0.00057
Zn7 -0.00061 0.00099 -0.00079
Zn8 0.00165 0.00162 -0.00037
Zn9 -0.00121 0.00144 0.00249
Zn10 0.00071 0.00017 0.00244
Zn11 0.00485 0.00114 0.01370
Zn12 0.00207 -0.00060 -0.00033

Ga32 moved by -0.00070 -0.01498 0.00012
Co1 -0.00116 0.00135 -0.00108
Co2 -0.00275 -0.00006 -0.00034
Co3 -0.00148 0.00184 -0.00163
Co4 0.02202 -0.01107 0.00699
Ga1 0.00082 0.00132 -0.00310
Ga2 -0.00187 -0.00021 0.00032
Ga3 -0.00214 -0.00256 0.00057
Ga4 -0.00013 -0.00056 0.00013
Ga5 -0.00056 0.00195 -0.00020
Ga6 -0.00129 0.00008 -0.00122
Ga7 0.00015 -0.00098 -0.00181
Ga8 0.00241 -0.00104 0.00045
Ga9 -0.00004 0.00069 0.00047
Ga10 -0.00049 -0.00068 0.00066
Ga11 0.00050 0.00060 -0.00063
Ga12 -0.00044 -0.00066 0.00026
Ga13 0.00028 0.00377 0.00051
Ga14 0.00108 -0.00572 0.00010
Ga15 0.00666 -0.00084 -0.01204
Ga16 -0.00883 -0.00134 -0.00045
Ga17 0.00088 -0.00105 0.00106
Ga18 -0.00058 0.00119 0.00042
Ga19 0.00227 0.00208 0.00163
Ga20 -0.01043 -0.01158 -0.00159
Ga21 -0.00182 -0.00003 -0.00118
Ga22 -0.00064 0.00090 0.00052
Ga23 -0.00077 0.00020 -0.00104
Ga24 0.00255 -0.00255 0.00098
Ga25 -0.00035 0.00039 -0.00023
Ga26 0.00278 0.00683 -0.00087
Ga27 0.00206 -0.02756 0.02378
Ga28 0.00064 -0.00163 0.00056
Ga29 0.00096 -0.00141 0.00064
Ga30 0.00074 -0.00102 -0.00060
Ga31 0.03152 -0.06375 -0.00266
Ga32 -0.04384 0.12173 -0.00656
Zn1 -0.00063 -0.00201 -0.00113
Zn2 0.00133 -0.00242 -0.00079
Zn3 0.00108 -0.00145 0.00185
Zn4 -0.00199 -0.00031 0.00073
Zn5 0.00051 -0.00061 0.00128
Zn6 -0.00009 -0.00038 -0.00062
Zn7 -0.00081 -0.00049 0.00100
Zn8 0.00159 -0.00108 -0.00009
Zn9 -0.00076 0.00129 0.00311
Zn10 0.00042 -0.00024 0.00188
Zn11 -0.00124 -0.00105 -0.00910
Zn12 0.00191 0.00012 -0.00093

Ga32 moved by 0.00149 0.00497 0.01407
Co1 0.00028 0.00172 -0.00174
Co2 -0.00338 0.00189 -0.00076
Co3 -0.00167 0.00142 -0.00179
Co4 0.01042 -0.00445 0.00735
Ga1 0.00091 0.00170 -0.00206
Ga2 -0.00192 0.00120 0.00109
Ga3 -0.00059 0.00015 0.00029
Ga4 0.00003 -0.00091 -0.00015
Ga5 -0.00057 0.00123 -0.00017
Ga6 -0.00024 -0.00005 -0.00001
Ga7 -0.00048 -0.00062 -0.00194
Ga8 0.00172 -0.00062 0.00014
Ga9 -0.00039 0.00031 0.00087
Ga10 0.00014 -0.00172 0.00072
Ga11 0.00146 0.00027 -0.00155
Ga12 -0.00104 -0.00020 0.00174
Ga13 0.00569 0.00377 0.01082
Ga14 -0.00137 -0.00086 -0.00071
Ga15 -0.02098 0.00846 0.00921
Ga16 0.00211 0.00151 -0.00255
Ga17 0.00124 -0.00062 -0.00034
Ga18 -0.00131 0.00227 -0.00137
Ga19 0.00171 -0.00027 0.00060
Ga20 0.00689 0.00568 -0.00145
Ga21 -0.00205 0.00010 -0.00062
Ga22 -0.00045 0.00073 0.00034
Ga23 -0.00043 -0.00026 -0.00121
Ga24 0.00263 -0.00207 0.00070
Ga25 -0.00058 -0.00016 0.00081
Ga26 -0.00820 -0.00053 0.00675
Ga27 -0.00087 -0.01285 0.00390
Ga28 0.00087 -0.00110 0.00115
Ga29 0.00084 -0.00120 0.00078
Ga30 0.00119 -0.00015 -0.00011
Ga31 -0.00868 0.01788 -0.00551
Ga32 -0.00409 -0.03108 -0.06840
Zn1 0.00035 0.00041 -0.00067
Zn2 0.00219 -0.00043 -0.00043
Zn3 0.00109 -0.00259 0.00028
Zn4 -0.00167 0.00054 0.00009
Zn5 0.00054 -0.00068 0.00099
Zn6 0.00099 -0.00022 -0.00057
Zn7 -0.00062 -0.00013 0.00093
Zn8 0.00155 0.00071 -0.00027
Zn9 -0.00090 0.00143 0.00318
Zn10 0.00014 0.00000 0.00235
Zn11 0.01604 0.01219 0.03673
Zn12 0.00144 -0.00179 0.00255

Ga32 moved by -0.00149 -0.00497 -0.01407
Co1 -0.00189 0.00285 0.00047
Co2 -0.00290 -0.00213 -0.00168
Co3 -0.00162 0.00205 -0.00158
Co4 -0.00713 -0.00019 -0.00263
Ga1 0.00064 0.00071 -0.00257
Ga2 -0.00182 -0.00059 0.00007
Ga3 -0.00131 0.00007 0.00093
Ga4 0.00002 -0.00059 -0.00006
Ga5 -0.00064 0.00206 -0.00001
Ga6 -0.00220 -0.00064 -0.00167
Ga7 -0.00021 -0.00081 -0.00210
Ga8 0.00267 -0.00145 0.00068
Ga9 0.00004 -0.00016 0.00104
Ga10 -0.00048 0.00020 0.00052
Ga11 0.00085 0.00112 -0.00146
Ga12 0.00063 -0.00149 -0.00184
Ga13 -0.00528 -0.00171 -0.01013
Ga14 0.00056 -0.00141 0.00040
Ga15 0.01732 -0.00923 -0.01289
Ga16 -0.00534 -0.00070 0.00168
Ga17 0.00101 0.00076 -0.00096
Ga18 -0.00053 0.00161 0.00005
Ga19 -0.00140 0.00387 -0.00196
Ga20 -0.00657 -0.00684 0.00478
Ga21 -0.00214 0.00014 -0.00176
Ga22 -0.00044 0.00084 0.00047
Ga23 -0.00110 0.00002 -0.00129
Ga24 0.00275 -0.00257 0.00113
Ga25 -0.00126 0.00025 0.00066
Ga26 0.00848 0.00062 -0.00702
Ga27 0.00278 0.01625 -0.00505
Ga28 0.00079 -0.00108 0.00096
Ga29 0.00069 -0.00126 0.00039
Ga30 0.00134 -0.00040 -0.00035
Ga31 0.00942 -0.01779 0.00502
Ga32 0.00250 0.02890 0.06522
Zn1 -0.00071 -0.00058 -0.00090
Zn2 0.00094 -0.00151 -0.00049
Zn3 0.00122 -0.00035 0.00271
Zn4 -0.00194 0.00009 0.00108
Zn5 0.00062 -0.00052 0.00108
Zn6 -0.00027 -0.00019 -0.00063
Zn7 -0.00082 0.00062 -0.00073
Zn8 0.00171 -0.00017 -0.00020
Zn9 -0.00108 0.00130 0.00242
Zn10 0.00096 -0.00008 0.00198
Zn11 -0.01141 -0.01121 -0.03000
Zn12 0.00253 0.00128 -0.00379

Zn1 moved by 0.01500 -0.00001 0.00004
Co1 -0.00112 0.00201 -0.00059
Co2 -0.00290 0.00249 -0.00367
Co3 -0.00146 0.00200 -0.00136
Co4 0.00267 -0.00282 0.00323
Ga1 -0.00103 0.00453 0.00122
Ga2 0.00077 0.00121 -0.00486
Ga3 -0.00071 -0.00188 0.00034
Ga4 0.00062 -0.00010 0.00017
Ga5 -0.00060 0.00148 -0.00037
Ga6 -0.00243 -0.00110 0.00056
Ga7 -0.00027 -0.00055 -0.00215
Ga8 0.00302 -0.00090 0.00090
Ga9 -0.00032 -0.00001 0.00095
Ga10 0.01403 -0.01206 0.01869
Ga11 0.00140 0.00085 -0.00170
Ga12 -0.00042 -0.00071 -0.00010
Ga13 0.00078 0.00121 0.00053
Ga14 0.00628 -0.00111 -0.00045
Ga15 -0.00194 -0.00032 -0.00279
Ga16 -0.00168 -0.00026 -0.00075
Ga17 0.00103 -0.00008 -0.00048
Ga18 -0.00137 0.00218 -0.00009
Ga19 0.00023 0.00174 -0.00035
Ga20 0.00597 -0.01881 0.00121
Ga21 -0.00178 0.00023 -0.00127
Ga22 -0.00041 0.00071 0.00041
Ga23 -0.00072 -0.00023 -0.00131
Ga24 0.00288 -0.00232 0.00103
Ga25 -0.00085 -0.00011 0.00058
Ga26 0.00025 -0.00043 -0.00015
Ga27 0.00284 0.00998 0.00342
Ga28 0.00093 -0.00074 0.00098
Ga29 0.00028 -0.00108 -0.00036
Ga30 0.00076 -0.00030 -0.00382
Ga31 0.00106 0.00056 -0.00060
Ga32 -0.00007 0.00003 0.00013
Zn1 -0.04662 0.01039 -0.02294
Zn2 0.00103 -0.00321 0.00907
Zn3 0.00155 -0.00142 0.00147
Zn4 -0.00183 0.00028 0.00002
Zn5 0.00069 -0.00066 0.00103
Zn6 0.00077 -0.00009 -0.00091
Zn7 -0.00108 -0.00024 -0.00034
Zn8 0.01609 0.00832 -0.00063
Zn9 -0.00085 0.00150 0.00291
Zn10 0.00042 0.00000 0.00210
Zn11 0.00186 -0.00001 0.00207
Zn12 0.00224 -0.00014 -0.00096

Zn1 moved by -0.01500 0.00001 -0.00004
Co1 -0.00046 0.00259 -0.00063
Co2 -0.00342 -0.00287 0.00128
Co3 -0.00183 0.00146 -0.00206
Co4 0.00057 -0.00191 0.00132
Ga1 0.00249 -0.00219 -0.00594
Ga2 -0.00465 -0.00070 0.00637
Ga3 -0.00119 0.00208 0.00088
Ga4 -0.00055 -0.00136 -0.00038
Ga5 -0.00060 0.00180 0.00020
Ga6 0.00002 0.00045 -0.00222
Ga7 -0.00045 -0.00089 -0.00191
Ga8 0.00137 -0.00118 -0.00009
Ga9 -0.00004 0.00015 0.00095
Ga10 -0.01474 0.01102 -0.01819
Ga11 0.00091 0.00054 -0.00131
Ga12 0.00002 -0.00098 0.00006
Ga13 -0.00014 0.00094 0.00059
Ga14 -0.00748 -0.00125 0.00010
Ga15 -0.00099 -0.00077 -0.00124
Ga16 -0.00161 0.00103 -0.00016
Ga17 0.00122 0.00023 -0.00081
Ga18 -0.00054 0.00168 -0.00127
Ga19 0.00015 0.00184 -0.00095
Ga20 -0.00579 0.01714 0.00222
Ga21 -0.00242 -0.00001 -0.00109
Ga22 -0.00049 0.00086 0.00040
Ga23 -0.00084 0.00000 -0.00118
Ga24 0.00249 -0.00232 0.00080
Ga25 -0.00099 0.00019 0.00090
Ga26 -0.00023 0.00046 -0.00011
Ga27 -0.00092 -0.00682 -0.00488
Ga28 0.00075 -0.00144 0.00116
Ga29 0.00125 -0.00135 0.00155
Ga30 0.00172 -0.00025 0.00337
Ga31 -0.00031 -0.00063 -0.00018
Ga32 -0.00099 -0.00082 -0.00061
Zn1 0.04674 -0.01046 0.02188
Zn2 0.00202 0.00122 -0.00996
Zn3 0.00074 -0.00154 0.00150
Zn4 -0.00177 0.00033 0.00115
Zn5 0.00049 -0.00055 0.00103
Zn6 -0.00003 -0.00031 -0.00029
Zn7 -0.00036 0.00074 0.00055
Zn8 -0.01217 -0.00726 0.00010
Zn9 -0.00112 0.00125 0.00269
Zn10 0.00070 -0.00007 0.00223
Zn11 0.00176 0.00026 0.00247
Zn12 0.00173 -0.00035 -0.00029

Zn1 moved by 0.00070 0.01498 -0.00012
Co1 -0.00109 0.00148 -0.00072
Co2 -0.00184 0.03102 -0.01374
Co3 -0.00130 0.00291 -0.00070
Co4 0.00344 -0.00146 0.00198
Ga1 0.00526 0.01449 0.01087
Ga2 -0.00097 -0.00007 -0.00125
Ga3 -0.00412 0.00318 0.00094
Ga4 -0.00101 0.00014 0.00008
Ga5 -0.00057 0.00135 0.00031
Ga6 -0.00173 -0.00048 -0.00013
Ga7 -0.00040 -0.00034 -0.00194
Ga8 0.00325 -0.00105 0.00090
Ga9 -0.00049 0.00028 0.00067
Ga10 -0.01373 0.00040 -0.01113
Ga11 0.00254 0.00176 -0.00195
Ga12 -0.00028 -0.00031 -0.00009
Ga13 0.00079 0.00124 0.00027
Ga14 -0.00054 -0.00019 0.00042
Ga15 -0.00059 0.00002 -0.00248
Ga16 -0.00238 0.00068 -0.00040
Ga17 0.00076 0.00023 -0.00054
Ga18 -0.00086 0.00198 -0.00021
Ga19 0.00042 0.00162 -0.00148
Ga20 -0.01911 0.03296 0.00134
Ga21 -0.00189 -0.00008 -0.00112
Ga22 -0.00041 0.00082 0.00069
Ga23 -0.00057 -0.00036 -0.00172
Ga24 0.00250 -0.00240 0.00103
Ga25 -0.00060 0.00009 0.00062
Ga26 0.00056 -0.00001 -0.00087
Ga27 0.00834 0.01238 0.00999
Ga28 -0.00028 0.00041 -0.00070
Ga29 0.00173 -0.00093 0.00110
Ga30 0.00389 -0.00103 -0.00561
Ga31 0.00166 0.00155 0.00061
Ga32 -0.00107 0.00159 -0.00033
Zn1 0.00738 -0.10957 0.02011
Zn2 -0.00115 0.00008 -0.01205
Zn3 0.00097 -0.00128 0.00161
Zn4 -0.00217 0.00010 0.00076
Zn5 0.00065 -0.00064 0.00124
Zn6 0.00051 -0.00012 -0.00071
Zn7 -0.00126 0.00010 0.00025
Zn8 0.01218 0.00361 -0.00085
Zn9 -0.00111 0.00141 0.00265
Zn10 0.00054 0.00037 0.00189
Zn11 0.00202 0.00218 0.00129
Zn12 0.00212 -0.00012 -0.00091

Zn1 moved by -0.00070 -0.01498 0.00012
Co1 -0.00050 0.00311 -0.00050
Co2 -0.00422 -0.02900 0.01016
Co3 -0.00200 0.00056 -0.00268
Co4 -0.00025 -0.00330 0.00258
Ga1 -0.00349 -0.01147 -0.01492
Ga2 -0.00276 0.00067 0.00238
Ga3 0.00216 -0.00293 0.00028
Ga4 0.00105 -0.00163 -0.00031
Ga5 -0.00063 0.00193 -0.00049
Ga6 -0.00071 -0.00018 -0.00154
Ga7 -0.00031 -0.00110 -0.00211
Ga8 0.00114 -0.00103 -0.00009
Ga9 0.00013 -0.00015 0.00123
Ga10 0.01321 -0.00205 0.01219
Ga11 -0.00021 -0.00032 -0.00108
Ga12 -0.00013 -0.00138 0.00005
Ga13 -0.00015 0.00093 0.00086
Ga14 -0.00027 -0.00204 -0.00074
Ga15 -0.00234 -0.00110 -0.00156
Ga16 -0.00090 0.00010 -0.00051
Ga17 0.00149 -0.00008 -0.00076
Ga18 -0.00104 0.00190 -0.00114
Ga19 -0.00005 0.00193 0.00017
Ga20 0.02064 -0.03608 0.00215
Ga21 -0.00231 0.00031 -0.00124
Ga22 -0.00048 0.00074 0.00012
Ga23 -0.00098 0.00012 -0.00078
Ga24 0.00287 -0.00222 0.00081
Ga25 -0.00126 -0.00002 0.00087
Ga26 -0.00054 0.00002 0.00062
Ga27 -0.00690 -0.00954 -0.01193
Ga28 0.00194 -0.00253 0.00277
Ga29 -0.00019 -0.00151 0.00008
Ga30 -0.00134 0.00044 0.00511
Ga31 -0.00090 -0.00157 -0.00139
Ga32 0.00001 -0.00242 -0.00013
Zn1 -0.00916 0.10889 -0.02045
Zn2 0.00433 -0.00193 0.01121
Zn3 0.00133 -0.00169 0.00136
Zn4 -0.00143 0.00051 0.00040
Zn5 0.00052 -0.00056 0.00082
Zn6 0.00022 -0.00028 -0.00049
Zn7 -0.00016 0.00040 -0.00003
Zn8 -0.00861 -0.00303 0.00038
Zn9 -0.00087 0.00134 0.00294
Zn10 0.00058 -0.00044 0.00244
Zn11 0.00156 -0.00196 0.00327
Zn12 0.00186 -0.00037 -0.00034

Zn1 moved by 0.00149 0.00497 0.01407
Co1 -0.00119 0.00146 -0.00128
Co2 -0.00492 -0.00044 -0.00193
Co3 -0.00105 0.00173 -0.00077
Co4 0.00026 -0.00311 0.00312
Ga1 0.00447 0.01348 0.00646
Ga2 -0.00659 -0.00012 0.00504
Ga3 -0.00170 0.00081 0.00039
Ga4 -0.00057 -0.00005 0.00040
Ga5 -0.00055 0.00142 -0.00069
Ga6 -0.00145 -0.00008 -0.00114
Ga7 -0.00063 -0.00042 -0.00168
Ga8 0.00315 -0.00023 0.00224
Ga9 -0.00036 -0.00007 0.00084
Ga10 0.01611 -0.01149 0.01145
Ga11 0.00101 0.00080 -0.00093
Ga12 -0.00001 -0.00039 -0.00016
Ga13 0.00097 0.00166 0.00077
Ga14 0.00115 -0.00056 -0.00236
Ga15 -0.00160 -0.00035 -0.00258
Ga16 -0.00197 0.00060 -0.00043
Ga17 0.00088 -0.00019 -0.00073
Ga18 -0.00096 0.00186 -0.00100
Ga19 0.00014 0.00195 -0.00090
Ga20 -0.00431 0.00505 -0.00300
Ga21 -0.00197 0.00020 -0.00121
Ga22 -0.00073 0.00120 0.00075
Ga23 -0.00056 -0.00037 -0.00145
Ga24 0.00291 -0.00263 0.00094
Ga25 -0.00029 0.00136 0.00199
Ga26 0.00032 -0.00030 -0.00043
Ga27 0.00771 0.01533 0.01096
Ga28 0.00112 -0.00070 0.00156
Ga29 0.00043 -0.00159 -0.00049
Ga30 -0.00304 -0.00166 0.00535
Ga31 0.00082 -0.00053 0.00005
Ga32 -0.00094 0.00067 -0.00022
Zn1 -0.02200 -0.01559 -0.05887
Zn2 0.00847 -0.00958 0.01951
Zn3 0.00157 -0.00081 0.00063
Zn4 -0.00261 0.00123 0.00295
Zn5 0.00070 -0.00052 0.00136
Zn6 0.00028 -0.00052 0.00004
Zn7 -0.00108 0.00019 0.00017
Zn8 0.00537 0.00164 -0.00219
Zn9 -0.00078 0.00140 0.00293
Zn10 0.00053 -0.00027 0.00213
Zn11 0.00183 -0.00106 0.00314
Zn12 0.00166 -0.00040 -0.00071

Zn1 moved by -0.00149 -0.00497 -0.01407
Co1 -0.00040 0.00314 0.00008
Co2 -0.00137 -0.00001 -0.00047
Co3 -0.00223 0.00173 -0.00266
Co4 0.00298 -0.00160 0.00142
Ga1 -0.00276 -0.01036 -0.01078
Ga2 0.00258 0.00058 -0.00369
Ga3 -0.00019 -0.00061 0.00082
Ga4 0.00063 -0.00143 -0.00062
Ga5 -0.00065 0.00187 0.00052
Ga6 -0.00098 -0.00058 -0.00050
Ga7 -0.00008 -0.00103 -0.00238
Ga8 0.00125 -0.00185 -0.00141
Ga9 0.00000 0.00020 0.00106
Ga10 -0.01683 0.01029 -0.01036
Ga11 0.00128 0.00060 -0.00209
Ga12 -0.00040 -0.00130 0.00012
Ga13 -0.00033 0.00050 0.00035
Ga14 -0.00196 -0.00169 0.00209
Ga15 -0.00131 -0.00071 -0.00146
Ga16 -0.00132 0.00017 -0.00048
Ga17 0.00136 0.00034 -0.00056
Ga18 -0.00093 0.00201 -0.00036
Ga19 0.00023 0.00162 -0.00041
Ga20 0.00454 -0.00615 0.00652
Ga21 -0.00223 0.00003 -0.00116
Ga22 -0.00018 0.00038 0.00007
Ga23 -0.00098 0.00012 -0.00106
Ga24 0.00246 -0.00200 0.00090
Ga25 -0.00155 -0.00130 -0.00056
Ga26 -0.00031 0.00032 0.00018
Ga27 -0.00633 -0.01283 -0.01279
Ga28 0.00056 -0.00147 0.00056
Ga29 0.00109 -0.00084 0.00167
Ga30 0.00570 0.00120 -0.00598
Ga31 -0.00007 0.00047 -0.00082
Ga32 -0.00010 -0.00145 -0.00025
Zn1 0.02214 0.01603 0.05647
Zn2 -0.00494 0.00702 -0.01946
Zn3 0.00073 -0.00216 0.00235
Zn4 -0.00101 -0.00060 -0.00176
Zn5 0.00047 -0.00070 0.00068
Zn6 0.00045 0.00012 -0.00124
Zn7 -0.00035 0.00030 0.00004
Zn8 -0.00215 -0.00114 0.00168
Zn9 -0.00120 0.00136 0.00266
Zn10 0.00059 0.00020 0.00221
Zn11 0.00177 0.00131 0.00139
Zn12 0.00233 -0.00008 -0.00054

Zn2 moved by 0.01500 -0.00001 0.00004
Co1 -0.00100 0.00236 -0.00020
Co2 -0.00293 -0.00056 -0.00083
Co3 -0.00165 0.00171 -0.00199
Co4 0.00177 -0.00250 0.00196
Ga1 -0.00132 0.00076 -0.00227
Ga2 0.04594 -0.00774 0.00489
Ga3 -0.00099 0.00057 0.00053
Ga4 0.00095 0.00185 -0.00109
Ga5 -0.00063 0.00134 -0.00021
Ga6 0.02884 -0.01080 0.02201
Ga7 -0.00128 -0.00116 -0.00376
Ga8 0.00327 0.01593 0.01231
Ga9 -0.00025 0.00026 0.00089
Ga10 -0.00093 -0.00050 -0.00015
Ga11 0.00136 0.00106 -0.00178
Ga12 -0.00019 -0.00066 0.00009
Ga13 0.00023 0.00129 0.00065
Ga14 0.00234 -0.00075 -0.00096
Ga15 0.00069 -0.00072 -0.00255
Ga16 -0.00196 -0.00002 -0.00044
Ga17 0.00103 -0.00027 -0.00129
Ga18 -0.00120 0.00120 -0.00020
Ga19 0.00105 0.00152 -0.00110
Ga20 -0.00103 -0.00291 -0.00154
Ga21 -0.00228 -0.00016 -0.00089
Ga22 -0.00021 0.00094 0.00088
Ga23 -0.00092 0.00023 -0.00148
Ga24 0.00223 -0.00236 0.00138
Ga25 -0.00093 -0.00001 0.00034
Ga26 0.00046 -0.00034 -0.00029
Ga27 0.00154 0.00176 -0.00016
Ga28 0.00091 -0.00113 0.00115
Ga29 0.00106 -0.00114 0.00053
Ga30 0.00145 -0.00040 -0.00016
Ga31 0.00051 0.00044 -0.00059
Ga32 0.00013 -0.00019 0.00028
Zn1 -0.00062 -0.00276 0.00740
Zn2 -0.08521 -0.01208 -0.02971
Zn3 0.00364 0.00347 -0.00896
Zn4 -0.00073 -0.00255 -0.00007
Zn5 0.00070 -0.00072 0.00020
Zn6 0.00036 -0.00005 -0.00053
Zn7 -0.00091 0.00010 0.00036
Zn8 0.00209 0.00007 -0.00047
Zn9 -0.00064 0.00166 0.00278
Zn10 0.00059 0.00017 0.00246
Zn11 0.00270 0.01365 0.00277
Zn12 0.00199 0.00013 -0.00019

Zn2 moved by -0.01500 0.00001 -0.00004
Co1 -0.00057 0.00224 -0.00098
Co2 -0.00335 0.00030 -0.00160
Co3 -0.00162 0.00177 -0.00138
Co4 0.00150 -0.00219 0.00260
Ga1 0.00290 0.00163 -0.00236
Ga2 -0.05257 0.00887 -0.00398
Ga3 -0.00093 -0.00035 0.00068
Ga4 -0.00094 -0.00332 0.00088
Ga5 -0.00057 0.00196 0.00002
Ga6 -0.03003 0.00970 -0.02239
Ga7 0.00059 -0.00030 -0.00030
Ga8 0.00096 -0.01781 -0.01134
Ga9 -0.00010 -0.00012 0.00101
Ga10 0.00058 -0.00102 0.00137
Ga11 0.00094 0.00035 -0.00124
Ga12 -0.00021 -0.00103 -0.00014
Ga13 0.00040 0.00086 0.00046
Ga14 -0.00320 -0.00151 0.00063
Ga15 -0.00363 -0.00040 -0.00151
Ga16 -0.00134 0.00077 -0.00046
Ga17 0.00121 0.00040 0.00000
Ga18 -0.00070 0.00267 -0.00113
Ga19 -0.00067 0.00205 -0.00022
Ga20 0.00115 0.00171 0.00504
Ga21 -0.00192 0.00038 -0.00147
Ga22 -0.00069 0.00062 -0.00007
Ga23 -0.00063 -0.00046 -0.00101
Ga24 0.00314 -0.00227 0.00047
Ga25 -0.00091 0.00009 0.00114
Ga26 -0.00046 0.00036 0.00003
Ga27 0.00033 0.00157 -0.00120
Ga28 0.00077 -0.00104 0.00097
Ga29 0.00048 -0.00130 0.00064
Ga30 0.00108 -0.00016 -0.00032
Ga31 0.00024 -0.00048 -0.00018
Ga32 -0.00115 -0.00061 -0.00077
Zn1 0.00037 0.00261 -0.00901
Zn2 0.09011 0.01006 0.02723
Zn3 -0.00139 -0.00659 0.01224
Zn4 -0.00290 0.00323 0.00127
Zn5 0.00049 -0.00049 0.00186
Zn6 0.00036 -0.00034 -0.00067
Zn7 -0.00053 0.00040 -0.00016
Zn8 0.00117 0.00048 0.00002
Zn9 -0.00133 0.00107 0.00281
Zn10 0.00054 -0.00024 0.00186
Zn11 0.00106 -0.01351 0.00176
Zn12 0.00198 -0.00060 -0.00105

Zn2 moved by 0.00070 0.01498 -0.00012
Co1 -0.00144 0.00258 -0.00020
Co2 -0.00337 0.00167 -0.00245
Co3 -0.00134 0.00169 -0.00168
Co4 0.00223 -0.00181 0.00240
Ga1 0.00111 0.00370 -0.00380
Ga2 -0.00669 -0.00471 0.00025
Ga3 -0.00076 -0.00006 0.00072
Ga4 0.00163 0.00177 -0.00062
Ga5 -0.00162 0.00142 -0.00129
Ga6 -0.00901 -0.00509 -0.00551
Ga7 -0.00021 -0.00005 -0.00107
Ga8 0.01860 0.02701 0.02573
Ga9 -0.00017 0.00016 0.00071
Ga10 0.00022 -0.00058 0.00099
Ga11 0.00100 0.00094 -0.00161
Ga12 0.00031 -0.00104 0.00001
Ga13 -0.00007 0.00095 0.00045
Ga14 -0.00015 -0.00082 0.00031
Ga15 -0.00305 0.00033 -0.00056
Ga16 -0.00178 0.00020 -0.00042
Ga17 0.00046 0.00087 -0.00081
Ga18 -0.00151 0.00425 -0.00154
Ga19 0.00075 0.00197 -0.00056
Ga20 -0.00281 0.00369 0.01434
Ga21 -0.00188 -0.00006 -0.00021
Ga22 -0.00047 0.00056 0.00029
Ga23 -0.00018 -0.00054 -0.00204
Ga24 0.00276 -0.00221 0.00067
Ga25 -0.00068 0.00000 0.00066
Ga26 -0.00046 -0.00050 -0.00148
Ga27 0.00122 0.00190 -0.00097
Ga28 0.00098 -0.00127 0.00081
Ga29 0.00059 -0.00121 0.00024
Ga30 0.00118 -0.00031 0.00028
Ga31 0.00034 0.00073 -0.00048
Ga32 0.00113 0.00098 -0.00031
Zn1 -0.00250 0.00087 -0.00961
Zn2 -0.01331 -0.07687 -0.01432
Zn3 0.00614 0.00029 -0.00635
Zn4 -0.00438 0.00201 0.00210
Zn5 0.00066 -0.00063 0.00217
Zn6 -0.00009 -0.00002 -0.00122
Zn7 -0.00092 0.00033 0.00041
Zn8 0.00181 0.00078 -0.00102
Zn9 -0.00189 0.00035 0.00221
Zn10 0.00074 0.00022 0.00157
Zn11 0.01482 0.03491 0.00340
Zn12 0.00204 0.00062 -0.00061

Zn2 moved by -0.00070 -0.01498 0.00012
Co1 -0.00013 0.00202 -0.00100
Co2 -0.00292 -0.00188 -0.00003
Co3 -0.00193 0.00180 -0.00170
Co4 0.00103 -0.00289 0.00214
Ga1 0.00041 -0.00112 -0.00089
Ga2 0.00316 0.00516 0.00095
Ga3 -0.00114 0.00028 0.00049
Ga4 -0.00156 -0.00324 0.00041
Ga5 0.00042 0.00188 0.00111
Ga6 0.00650 0.00461 0.00379
Ga7 -0.00047 -0.00140 -0.00299
Ga8 -0.01345 -0.02809 -0.02366
Ga9 -0.00018 -0.00003 0.00119
Ga10 -0.00056 -0.00096 0.00023
Ga11 0.00131 0.00045 -0.00141
Ga12 -0.00071 -0.00065 -0.00006
Ga13 0.00069 0.00119 0.00066
Ga14 -0.00066 -0.00142 -0.00061
Ga15 0.00014 -0.00138 -0.00348
Ga16 -0.00152 0.00056 -0.00049
Ga17 0.00179 -0.00073 -0.00048
Ga18 -0.00041 -0.00037 0.00018
Ga19 -0.00037 0.00157 -0.00072
Ga20 0.00312 -0.00503 -0.01136
Ga21 -0.00233 0.00028 -0.00215
Ga22 -0.00042 0.00100 0.00051
Ga23 -0.00139 0.00031 -0.00047
Ga24 0.00261 -0.00241 0.00116
Ga25 -0.00116 0.00007 0.00083
Ga26 0.00046 0.00055 0.00123
Ga27 0.00064 0.00144 -0.00037
Ga28 0.00069 -0.00090 0.00130
Ga29 0.00095 -0.00123 0.00092
Ga30 0.00135 -0.00024 -0.00075
Ga31 0.00042 -0.00078 -0.00029
Ga32 -0.00220 -0.00177 -0.00020
Zn1 0.00208 -0.00114 0.00794
Zn2 0.01667 0.07598 0.01269
Zn3 -0.00397 -0.00319 0.00948
Zn4 0.00067 -0.00130 -0.00086
Zn5 0.00051 -0.00059 -0.00011
Zn6 0.00082 -0.00038 0.00002
Zn7 -0.00051 0.00017 -0.00020
Zn8 0.00145 -0.00025 0.00055
Zn9 -0.00009 0.00237 0.00338
Zn10 0.00037 -0.00029 0.00275
Zn11 -0.01210 -0.03690 0.00102
Zn12 0.00193 -0.00114 -0.00064

Zn2 moved by 0.00149 0.00497 0.01407
Co1 -0.00164 0.00223 0.00006
Co2 -0.00312 -0.00074 -0.00035
Co3 -0.00146 0.00178 -0.00169
Co4 0.00238 -0.00267 0.00267
Ga1 0.00055 0.00239 -0.00300
Ga2 0.00420 -0.00239 -0.00267
Ga3 -0.00106 0.00020 0.00046
Ga4 0.00069 0.00048 -0.00042
Ga5 -0.00197 0.00162 -0.00185
Ga6 0.02055 -0.00938 0.01055
Ga7 -0.00118 -0.00136 -0.00282
Ga8 0.01893 0.03450 0.02385
Ga9 0.00007 0.00018 0.00137
Ga10 -0.00086 -0.00061 0.00044
Ga11 0.00130 0.00068 -0.00178
Ga12 0.00033 -0.00116 0.00006
Ga13 -0.00010 0.00060 0.00061
Ga14 -0.00105 -0.00048 0.00028
Ga15 -0.00214 -0.00028 -0.00079
Ga16 -0.00156 0.00024 -0.00054
Ga17 0.00065 0.00023 -0.00035
Ga18 -0.00003 0.00096 -0.00140
Ga19 0.00026 0.00132 -0.00054
Ga20 -0.00534 0.01454 0.02246
Ga21 -0.00204 0.00054 -0.00125
Ga22 -0.00036 0.00040 -0.00006
Ga23 -0.00041 -0.00032 -0.00175
Ga24 0.00251 -0.00244 0.00061
Ga25 -0.00072 0.00039 0.00097
Ga26 -0.00078 -0.00045 -0.00091
Ga27 0.00055 0.00174 -0.00026
Ga28 0.00061 -0.00099 0.00101
Ga29 0.00063 -0.00093 0.00065
Ga30 0.00128 -0.00030 -0.00044
Ga31 0.00019 0.00041 -0.00037
Ga32 0.00059 0.00037 -0.00035
Zn1 0.00771 -0.01087 0.01905
Zn2 -0.03803 -0.03965 -0.08034
Zn3 -0.00603 -0.00820 0.01207
Zn4 -0.00318 0.00206 0.00025
Zn5 -0.00002 -0.00082 0.00329
Zn6 0.00057 -0.00031 0.00024
Zn7 -0.00083 0.00013 -0.00005
Zn8 0.00124 -0.00057 -0.00002
Zn9 -0.00152 0.00113 0.00271
Zn10 0.00075 0.00001 0.00199
Zn11 0.00696 0.01594 -0.00090
Zn12 0.00190 -0.00012 -0.00075

Zn2 moved by -0.00149 -0.00497 -0.01407
Co1 0.00007 0.00236 -0.00121
Co2 -0.00315 0.00050 -0.00208
Co3 -0.00181 0.00172 -0.00166
Co4 0.00090 -0.00201 0.00188
Ga1 0.00100 0.00001 -0.00164
Ga2 -0.00765 0.00296 0.00394
Ga3 -0.00084 0.00003 0.00075
Ga4 -0.00065 -0.00198 0.00020
Ga5 0.00078 0.00171 0.00165
Ga6 -0.02238 0.00851 -0.01204
Ga7 0.00051 -0.00011 -0.00123
Ga8 -0.01365 -0.03492 -0.02209
Ga9 -0.00042 -0.00004 0.00053
Ga10 0.00052 -0.00093 0.00078
Ga11 0.00101 0.00072 -0.00123
Ga12 -0.00074 -0.00053 -0.00010
Ga13 0.00073 0.00155 0.00048
Ga14 0.00023 -0.00176 -0.00059
Ga15 -0.00079 -0.00079 -0.00322
Ga16 -0.00174 0.00053 -0.00038
Ga17 0.00159 -0.00008 -0.00093
Ga18 -0.00185 0.00291 0.00005
Ga19 0.00011 0.00225 -0.00077
Ga20 0.00594 -0.01680 -0.02046
Ga21 -0.00216 -0.00031 -0.00110
Ga22 -0.00053 0.00116 0.00086
Ga23 -0.00114 0.00008 -0.00074
Ga24 0.00287 -0.00219 0.00123
Ga25 -0.00112 -0.00030 0.00049
Ga26 0.00078 0.00052 0.00067
Ga27 0.00128 0.00156 -0.00114
Ga28 0.00106 -0.00119 0.00111
Ga29 0.00090 -0.00153 0.00052
Ga30 0.00126 -0.00025 -0.00004
Ga31 0.00056 -0.00045 -0.00039
Ga32 -0.00166 -0.00116 -0.00015
Zn1 -0.00846 0.01130 -0.02159
Zn2 0.03975 0.03706 0.08011
Zn3 0.00804 0.00500 -0.00888
Zn4 -0.00047 -0.00138 0.00093
Zn5 0.00119 -0.00041 -0.00123
Zn6 0.00016 -0.00009 -0.00143
Zn7 -0.00061 0.00037 0.00024
Zn8 0.00202 0.00111 -0.00043
Zn9 -0.00048 0.00158 0.00290
Zn10 0.00036 -0.00008 0.00232
Zn11 -0.00341 -0.01586 0.00562
Zn12 0.00210 -0.00034 -0.00051

Zn3 moved by 0.01500 -0.00001 0.00004
Co1 0.00038 0.00356 -0.00314
Co2 -0.00292 0.00040 -0.00146
Co3 -0.00177 0.00158 -0.00183
Co4 0.00227 -0.00259 0.00289
Ga1 0.00065 0.00066 -0.00273
Ga2 -0.00224 -0.00063 0.00369
Ga3 -0.00095 0.00005 0.00050
Ga4 0.00014 -0.00044 -0.00034
Ga5 -0.00097 0.00195 0.00066
Ga6 0.00350 0.00295 0.00116
Ga7 0.00997 -0.00807 -0.01452
Ga8 0.00229 -0.00012 -0.00028
Ga9 -0.00046 -0.00003 -0.00104
Ga10 -0.00001 -0.00100 0.00084
Ga11 0.00110 0.00067 -0.00149
Ga12 0.00096 0.00024 0.00239
Ga13 0.00053 0.00118 0.00046
Ga14 -0.00059 -0.00107 -0.00079
Ga15 -0.00078 0.00076 -0.00077
Ga16 -0.00155 0.00036 -0.00038
Ga17 0.00130 -0.00070 -0.00083
Ga18 -0.00011 -0.00085 -0.00060
Ga19 0.00041 0.00194 -0.00037
Ga20 0.00026 -0.00038 0.00156
Ga21 -0.00607 -0.00019 -0.00278
Ga22 -0.00083 0.00059 0.00042
Ga23 -0.00075 -0.00027 -0.00126
Ga24 0.00290 -0.00214 0.00161
Ga25 -0.00086 0.00008 0.00074
Ga26 -0.00017 0.00009 0.00000
Ga27 0.00126 0.00187 -0.00075
Ga28 0.00123 -0.00173 0.00132
Ga29 0.00083 -0.00124 0.00070
Ga30 0.00110 -0.00040 -0.00010
Ga31 0.00035 -0.00027 -0.00063
Ga32 -0.00027 -0.00033 -0.00036
Zn1 0.00023 -0.00027 -0.00033
Zn2 0.00409 0.00393 -0.01006
Zn3 -0.02477 -0.00045 0.01687
Zn4 -0.00317 0.00014 0.00036
Zn5 -0.00101 0.00136 0.00192
Zn6 0.00914 -0.00349 0.00440
Zn7 -0.00077 0.00047 0.00020
Zn8 0.00176 0.00032 -0.00017
Zn9 -0.00087 0.00152 0.00304
Zn10 0.00052 0.00062 0.00211
Zn11 0.00051 -0.00239 -0.00188
Zn12 0.00417 0.00178 0.00105

Zn3 moved by -0.01500 0.00001 -0.00004
Co1 -0.00196 0.00103 0.00186
Co2 -0.00336 -0.00064 -0.00098
Co3 -0.00152 0.00189 -0.00155
Co4 0.00096 -0.00211 0.00168
Ga1 0.00091 0.00173 -0.00192
Ga2 -0.00147 0.00125 -0.00263
Ga3 -0.00096 0.00017 0.00071
Ga4 -0.00009 -0.00106 0.00010
Ga5 -0.00025 0.00134 -0.00085
Ga6 -0.00613 -0.00359 -0.00286
Ga7 -0.01100 0.00696 0.01103
Ga8 0.00210 -0.00194 0.00112
Ga9 0.00010 0.00018 0.00292
Ga10 -0.00033 -0.00053 0.00039
Ga11 0.00120 0.00073 -0.00152
Ga12 -0.00137 -0.00194 -0.00245
Ga13 0.00011 0.00096 0.00064
Ga14 -0.00022 -0.00117 0.00051
Ga15 -0.00214 -0.00183 -0.00327
Ga16 -0.00175 0.00040 -0.00053
Ga17 0.00094 0.00083 -0.00047
Ga18 -0.00180 0.00468 -0.00077
Ga19 -0.00004 0.00163 -0.00095
Ga20 -0.00004 -0.00088 0.00183
Ga21 0.00191 0.00058 0.00032
Ga22 -0.00007 0.00098 0.00040
Ga23 -0.00080 0.00004 -0.00123
Ga24 0.00248 -0.00250 0.00024
Ga25 -0.00099 0.00000 0.00074
Ga26 0.00018 -0.00005 -0.00026
Ga27 0.00061 0.00147 -0.00059
Ga28 0.00044 -0.00042 0.00079
Ga29 0.00071 -0.00120 0.00046
Ga30 0.00144 -0.00015 -0.00036
Ga31 0.00040 0.00023 -0.00015
Ga32 -0.00077 -0.00045 -0.00013
Zn1 -0.00058 0.00012 -0.00127
Zn2 -0.00093 -0.00576 0.00882
Zn3 0.02740 -0.00285 -0.01409
Zn4 -0.00042 0.00045 0.00081
Zn5 0.00212 -0.00261 0.00012
Zn6 -0.00812 0.00293 -0.00528
Zn7 -0.00067 0.00002 0.00002
Zn8 0.00149 0.00022 -0.00030
Zn9 -0.00110 0.00122 0.00256
Zn10 0.00060 -0.00070 0.00222
Zn11 0.00299 0.00266 0.00643
Zn12 -0.00018 -0.00232 -0.00232

Zn3 moved by 0.00070 0.01498 -0.00012
Co1 0.00040 0.00259 -0.00116
Co2 -0.00307 0.00055 -0.00147
Co3 -0.00171 0.00123 -0.00168
Co4 0.00203 -0.00201 0.00274
Ga1 0.00057 -0.00066 -0.00219
Ga2 -0.00427 0.00132 -0.00329
Ga3 -0.00115 0.00015 0.00073
Ga4 0.00069 -0.00070 -0.00046
Ga5 -0.00004 0.00152 -0.00015
Ga6 -0.00212 -0.00188 -0.00075
Ga7 -0.01049 0.00007 0.00511
Ga8 0.00428 0.00016 0.00043
Ga9 0.00026 0.00062 0.00034
Ga10 -0.00012 -0.00099 0.00110
Ga11 0.00138 0.00082 -0.00153
Ga12 0.00058 -0.00091 0.00137
Ga13 0.00019 0.00124 0.00061
Ga14 -0.00044 -0.00113 -0.00016
Ga15 0.00016 -0.00048 -0.00083
Ga16 -0.00156 0.00030 -0.00082
Ga17 0.00146 -0.00092 -0.00077
Ga18 -0.00174 0.00232 -0.00023
Ga19 -0.00004 0.00174 -0.00004
Ga20 0.00020 -0.00027 0.00208
Ga21 0.00002 0.01676 -0.01727
Ga22 -0.00056 0.00070 0.00060
Ga23 -0.00147 0.00024 -0.00112
Ga24 0.00241 -0.00261 0.00134
Ga25 -0.00129 -0.00040 0.00066
Ga26 0.00005 -0.00006 -0.00018
Ga27 0.00097 0.00194 -0.00060
Ga28 0.00057 -0.00115 0.00039
Ga29 0.00128 -0.00159 0.00066
Ga30 0.00140 -0.00025 -0.00002
Ga31 0.00029 0.00063 -0.00052
Ga32 -0.00104 -0.00039 -0.00137
Zn1 -0.00011 0.00012 -0.00012
Zn2 0.00687 0.00071 -0.00918
Zn3 0.00104 -0.04028 0.00187
Zn4 -0.00224 0.00118 0.00078
Zn5 0.00327 0.00899 0.00610
Zn6 -0.00283 -0.00114 -0.00229
Zn7 -0.00074 0.00034 -0.00003
Zn8 0.00159 0.00032 -0.00025
Zn9 -0.00087 0.00179 0.00290
Zn10 0.00095 0.00054 0.00189
Zn11 -0.00114 0.00411 0.01424
Zn12 0.00616 0.00483 0.00253

Zn3 moved by -0.00070 -0.01498 0.00012
Co1 -0.00200 0.00197 -0.00019
Co2 -0.00322 -0.00078 -0.00097
Co3 -0.00158 0.00224 -0.00170
Co4 0.00121 -0.00268 0.00183
Ga1 0.00099 0.00305 -0.00246
Ga2 0.00047 -0.00075 0.00434
Ga3 -0.00075 0.00007 0.00048
Ga4 -0.00063 -0.00078 0.00022
Ga5 -0.00117 0.00178 -0.00002
Ga6 -0.00028 0.00121 -0.00092
Ga7 0.00973 -0.00159 -0.00911
Ga8 0.00014 -0.00224 0.00039
Ga9 -0.00060 -0.00048 0.00154
Ga10 -0.00023 -0.00054 0.00012
Ga11 0.00093 0.00058 -0.00149
Ga12 -0.00100 -0.00079 -0.00144
Ga13 0.00044 0.00090 0.00051
Ga14 -0.00037 -0.00110 -0.00013
Ga15 -0.00308 -0.00056 -0.00320
Ga16 -0.00172 0.00045 -0.00009
Ga17 0.00078 0.00108 -0.00052
Ga18 -0.00017 0.00156 -0.00113
Ga19 0.00042 0.00181 -0.00129
Ga20 0.00002 -0.00099 0.00131
Ga21 -0.00429 -0.01733 0.01570
Ga22 -0.00035 0.00088 0.00023
Ga23 -0.00008 -0.00050 -0.00136
Ga24 0.00296 -0.00203 0.00052
Ga25 -0.00057 0.00047 0.00081
Ga26 -0.00005 0.00009 -0.00009
Ga27 0.00091 0.00141 -0.00075
Ga28 0.00110 -0.00101 0.00173
Ga29 0.00027 -0.00084 0.00050
Ga30 0.00113 -0.00030 -0.00045
Ga31 0.00046 -0.00067 -0.00025
Ga32 0.00002 -0.00039 0.00088
Zn1 -0.00026 -0.00028 -0.00146
Zn2 -0.00364 -0.00274 0.00808
Zn3 0.00143 0.03832 0.00091
Zn4 -0.00138 -0.00054 0.00040
Zn5 -0.00198 -0.00973 -0.00367
Zn6 0.00354 0.00077 0.00108
Zn7 -0.00070 0.00016 0.00023
Zn8 0.00166 0.00023 -0.00021
Zn9 -0.00111 0.00096 0.00271
Zn10 0.00016 -0.00063 0.00246
Zn11 0.00486 -0.00395 -0.01012
Zn12 -0.00241 -0.00578 -0.00395

Zn3 moved by 0.00149 0.00497 0.01407
Co1 0.00100 0.00402 0.02966
Co2 -0.00289 0.00065 -0.00126
Co3 -0.00199 0.00146 -0.00147
Co4 0.00218 -0.00261 0.00317
Ga1 0.00044 0.00052 -0.00191
Ga2 0.00165 -0.00536 0.00608
Ga3 -0.00117 0.00024 0.00069
Ga4 0.00033 -0.00068 -0.00020
Ga5 0.00017 0.00082 0.00003
Ga6 -0.00053 -0.00015 -0.00107
Ga7 -0.01816 0.00640 0.00576
Ga8 0.00241 -0.00128 0.00077
Ga9 -0.00217 -0.00073 0.00266
Ga10 -0.00066 -0.00093 0.00047
Ga11 0.00144 0.00072 -0.00110
Ga12 0.00265 0.00053 0.00277
Ga13 -0.00056 0.00276 0.00233
Ga14 -0.00093 -0.00087 -0.00096
Ga15 0.00137 0.00082 0.00047
Ga16 -0.00145 0.00015 -0.00032
Ga17 0.00127 -0.00076 -0.00093
Ga18 -0.00206 0.00280 -0.00058
Ga19 0.00010 0.00196 -0.00023
Ga20 0.00023 -0.00013 0.00187
Ga21 -0.00388 -0.01117 0.00082
Ga22 -0.00027 0.00089 0.00083
Ga23 -0.00114 -0.00052 -0.00121
Ga24 0.00231 -0.00180 0.00152
Ga25 -0.00115 -0.00028 0.00075
Ga26 -0.00019 -0.00017 -0.00004
Ga27 0.00076 0.00190 -0.00024
Ga28 0.00133 -0.00286 0.00244
Ga29 0.00131 -0.00122 0.00077
Ga30 0.00139 -0.00027 -0.00022
Ga31 0.00022 0.00090 -0.00037
Ga32 -0.00064 -0.00075 -0.00173
Zn1 -0.00014 0.00009 -0.00143
Zn2 -0.00636 -0.00674 0.00974
Zn3 0.01354 -0.01537 -0.09373
Zn4 -0.00180 -0.00079 0.00040
Zn5 0.00389 0.01087 0.00486
Zn6 0.00720 -0.00297 0.00120
Zn7 -0.00077 0.00031 0.00014
Zn8 0.00177 -0.00010 -0.00001
Zn9 -0.00091 0.00142 0.00284
Zn10 0.00011 0.00012 0.00214
Zn11 -0.00400 0.01397 0.02314
Zn12 0.00472 0.00417 0.00070

Zn3 moved by -0.00149 -0.00497 -0.01407
Co1 -0.00253 0.00055 -0.02834
Co2 -0.00340 -0.00088 -0.00121
Co3 -0.00130 0.00201 -0.00191
Co4 0.00107 -0.00208 0.00142
Ga1 0.00113 0.00187 -0.00272
Ga2 -0.00550 0.00612 -0.00512
Ga3 -0.00074 -0.00001 0.00053
Ga4 -0.00029 -0.00082 -0.00003
Ga5 -0.00139 0.00246 -0.00021
Ga6 -0.00192 -0.00050 -0.00058
Ga7 0.01695 -0.00766 -0.00964
Ga8 0.00198 -0.00081 0.00004
Ga9 0.00180 0.00085 -0.00075
Ga10 0.00031 -0.00061 0.00075
Ga11 0.00087 0.00068 -0.00191
Ga12 -0.00301 -0.00221 -0.00279
Ga13 0.00119 -0.00059 -0.00115
Ga14 0.00013 -0.00136 0.00068
Ga15 -0.00431 -0.00188 -0.00449
Ga16 -0.00184 0.00061 -0.00059
Ga17 0.00097 0.00091 -0.00036
Ga18 0.00014 0.00108 -0.00078
Ga19 0.00029 0.00161 -0.00109
Ga20 -0.00001 -0.00113 0.00150
Ga21 -0.00034 0.01135 -0.00330
Ga22 -0.00062 0.00068 -0.00001
Ga23 -0.00041 0.00028 -0.00129
Ga24 0.00306 -0.00284 0.00032
Ga25 -0.00070 0.00034 0.00073
Ga26 0.00019 0.00019 -0.00022
Ga27 0.00111 0.00144 -0.00111
Ga28 0.00035 0.00068 -0.00028
Ga29 0.00022 -0.00123 0.00041
Ga30 0.00115 -0.00028 -0.00024
Ga31 0.00053 -0.00093 -0.00041
Ga32 -0.00038 -0.00004 0.00122
Zn1 -0.00023 -0.00024 -0.00015
Zn2 0.00976 0.00504 -0.01093
Zn3 -0.01160 0.01258 0.09555
Zn4 -0.00181 0.00139 0.00077
Zn5 -0.00261 -0.01156 -0.00259
Zn6 -0.00632 0.00248 -0.00237
Zn7 -0.00066 0.00019 0.00008
Zn8 0.00149 0.00064 -0.00046
Zn9 -0.00107 0.00132 0.00274
Zn10 0.00102 -0.00019 0.00218
Zn11 0.00807 -0.01468 -0.01995
Zn12 -0.00081 -0.00484 -0.00195

Zn4 moved by 0.01500 -0.00001 0.00004
Co1 -0.00030 0.00219 0.00003
Co2 -0.00379 -0.00009 -0.00078
Co3 -0.00128 0.00173 -0.00262
Co4 0.00121 -0.00269 0.00204
Ga1 0.00574 0.00579 -0.01625
Ga2 -0.00170 0.01691 0.01146
Ga3 -0.00090 0.00030 0.00105
Ga4 0.02272 -0.01011 0.01812
Ga5 0.00227 0.00154 -0.00099
Ga6 -0.00022 0.00290 -0.00150
Ga7 0.00084 -0.00111 -0.00230
Ga8 0.04405 -0.00867 0.00470
Ga9 0.00015 0.00030 0.00047
Ga10 -0.00007 -0.00060 0.00074
Ga11 0.00108 0.00087 -0.00132
Ga12 -0.00050 -0.00086 -0.00077
Ga13 0.00051 0.00088 0.00062
Ga14 -0.00044 -0.00171 -0.00023
Ga15 -0.00091 0.00019 -0.00205
Ga16 -0.00155 0.00004 -0.00012
Ga17 0.00085 -0.00099 0.00005
Ga18 -0.00102 0.00145 -0.00095
Ga19 -0.00036 0.00098 0.00026
Ga20 0.00025 -0.00043 0.00167
Ga21 -0.00211 0.00084 -0.00119
Ga22 -0.00178 -0.00154 -0.00286
Ga23 -0.00047 0.01258 -0.00011
Ga24 0.00318 -0.00191 0.00123
Ga25 -0.00046 0.00013 0.00114
Ga26 0.00016 0.00019 -0.00018
Ga27 0.00091 0.00172 -0.00098
Ga28 0.00091 -0.00101 0.00106
Ga29 0.00138 -0.00134 0.00046
Ga30 0.00102 -0.00008 -0.00019
Ga31 0.00024 0.00007 -0.00068
Ga32 -0.00090 -0.00019 -0.00013
Zn1 -0.00021 -0.00045 -0.00150
Zn2 0.00266 -0.00360 -0.00113
Zn3 -0.00023 -0.00184 0.00175
Zn4 -0.07668 -0.00887 -0.02213
Zn5 0.00076 -0.00416 0.00992
Zn6 0.00040 0.00022 -0.00070
Zn7 -0.00094 0.00004 0.00035
Zn8 0.00086 0.00014 -0.00087
Zn9 0.00026 0.00098 0.00204
Zn10 0.00038 -0.00014 0.00229
Zn11 0.00166 0.00007 0.00200
Zn12 0.00238 -0.00067 -0.00095

Zn4 moved by -0.01500 0.00001 -0.00004
Co1 -0.00128 0.00242 -0.00126
Co2 -0.00250 -0.00014 -0.00170
Co3 -0.00204 0.00173 -0.00078
Co4 0.00202 -0.00202 0.00250
Ga1 -0.00405 -0.00323 0.01124
Ga2 -0.00187 -0.01647 -0.01042
Ga3 -0.00099 -0.00009 0.00018
Ga4 -0.02376 0.00899 -0.01945
Ga5 -0.00343 0.00175 0.00084
Ga6 -0.00219 -0.00357 -0.00017
Ga7 -0.00154 -0.00034 -0.00176
Ga8 -0.03731 0.00616 -0.00372
Ga9 -0.00050 -0.00018 0.00144
Ga10 -0.00028 -0.00091 0.00050
Ga11 0.00122 0.00052 -0.00169
Ga12 0.00011 -0.00084 0.00073
Ga13 0.00012 0.00127 0.00051
Ga14 -0.00037 -0.00055 -0.00007
Ga15 -0.00201 -0.00123 -0.00199
Ga16 -0.00173 0.00072 -0.00079
Ga17 0.00140 0.00113 -0.00136
Ga18 -0.00087 0.00242 -0.00042
Ga19 0.00075 0.00259 -0.00157
Ga20 -0.00002 -0.00082 0.00173
Ga21 -0.00210 -0.00062 -0.00116
Ga22 0.00100 0.00306 0.00356
Ga23 -0.00119 -0.01276 -0.00240
Ga24 0.00220 -0.00271 0.00061
Ga25 -0.00139 -0.00005 0.00036
Ga26 -0.00016 -0.00017 -0.00007
Ga27 0.00096 0.00161 -0.00036
Ga28 0.00077 -0.00116 0.00106
Ga29 0.00016 -0.00110 0.00072
Ga30 0.00151 -0.00047 -0.00026
Ga31 0.00051 -0.00011 -0.00010
Ga32 -0.00014 -0.00060 -0.00035
Zn1 -0.00015 0.00030 -0.00007
Zn2 0.00049 0.00156 0.00016
Zn3 0.00253 -0.00111 0.00120
Zn4 0.07153 0.00959 0.02470
Zn5 0.00029 0.00293 -0.00775
Zn6 0.00034 -0.00062 -0.00050
Zn7 -0.00048 0.00046 -0.00013
Zn8 0.00239 0.00041 0.00042
Zn9 -0.00222 0.00181 0.00357
Zn10 0.00075 0.00008 0.00204
Zn11 0.00195 0.00017 0.00254
Zn12 0.00161 0.00019 -0.00030

Zn4 moved by 0.00070 0.01498 -0.00012
Co1 -0.00073 0.00381 -0.00129
Co2 -0.00359 0.00038 -0.00045
Co3 -0.00186 0.00196 -0.00140
Co4 0.00184 -0.00270 0.00201
Ga1 0.00644 -0.00009 -0.01020
Ga2 0.01344 0.02748 0.02544
Ga3 -0.00207 0.00022 -0.00030
Ga4 -0.00586 -0.00421 -0.00339
Ga5 -0.00026 0.00171 0.00031
Ga6 -0.00003 0.00171 -0.00121
Ga7 0.00015 -0.00025 -0.00314
Ga8 -0.00170 -0.00495 -0.00003
Ga9 -0.00019 0.00048 0.00067
Ga10 0.00024 -0.00088 0.00051
Ga11 0.00144 0.00049 -0.00168
Ga12 0.00011 -0.00073 0.00003
Ga13 0.00001 0.00115 0.00093
Ga14 -0.00135 -0.00123 -0.00111
Ga15 -0.00242 -0.00153 -0.00267
Ga16 -0.00152 0.00062 -0.00063
Ga17 -0.00028 0.00304 -0.00195
Ga18 -0.00173 0.00270 -0.00064
Ga19 -0.00017 0.00143 0.00019
Ga20 0.00019 -0.00089 0.00137
Ga21 -0.00201 0.00055 -0.00143
Ga22 -0.00439 0.00410 0.01517
Ga23 0.01314 0.03643 -0.00036
Ga24 0.00345 -0.00150 0.00060
Ga25 -0.00027 0.00023 0.00038
Ga26 0.00035 0.00056 -0.00001
Ga27 0.00111 0.00137 -0.00057
Ga28 0.00071 -0.00127 0.00060
Ga29 0.00051 -0.00151 -0.00064
Ga30 0.00090 -0.00042 -0.00028
Ga31 0.00027 -0.00077 0.00051
Ga32 -0.00033 0.00023 -0.00022
Zn1 -0.00020 -0.00029 0.00021
Zn2 -0.00121 0.00064 0.00098
Zn3 0.00095 -0.00066 0.00005
Zn4 -0.01443 -0.06915 -0.01442
Zn5 -0.00253 0.00090 -0.00853
Zn6 0.00061 -0.00020 -0.00095
Zn7 -0.00083 0.00022 0.00035
Zn8 0.00182 0.00070 -0.00018
Zn9 -0.00236 0.00166 0.00349
Zn10 0.00023 -0.00044 0.00192
Zn11 0.00195 0.00024 0.00235
Zn12 0.00248 -0.00134 -0.00042

Zn4 moved by -0.00070 -0.01498 0.00012
Co1 -0.00085 0.00076 0.00011
Co2 -0.00271 -0.00062 -0.00201
Co3 -0.00144 0.00151 -0.00199
Co4 0.00139 -0.00203 0.00253
Ga1 -0.00481 0.00239 0.00550
Ga2 -0.01792 -0.02795 -0.02557
Ga3 0.00017 -0.00001 0.00151
Ga4 0.00597 0.00256 0.00320
Ga5 -0.00095 0.00156 -0.00051
Ga6 -0.00243 -0.00238 -0.00046
Ga7 -0.00087 -0.00117 -0.00090
Ga8 0.00592 0.00300 0.00079
Ga9 -0.00017 -0.00035 0.00123
Ga10 -0.00058 -0.00065 0.00072
Ga11 0.00086 0.00090 -0.00134
Ga12 -0.00051 -0.00097 -0.00007
Ga13 0.00063 0.00100 0.00018
Ga14 0.00054 -0.00104 0.00081
Ga15 -0.00049 0.00050 -0.00136
Ga16 -0.00176 0.00014 -0.00027
Ga17 0.00253 -0.00287 0.00066
Ga18 -0.00019 0.00118 -0.00075
Ga19 0.00054 0.00218 -0.00148
Ga20 0.00004 -0.00034 0.00206
Ga21 -0.00221 -0.00031 -0.00093
Ga22 0.00341 -0.00251 -0.01398
Ga23 -0.01384 -0.03460 -0.00208
Ga24 0.00196 -0.00312 0.00125
Ga25 -0.00157 -0.00015 0.00111
Ga26 -0.00035 -0.00053 -0.00024
Ga27 0.00077 0.00197 -0.00077
Ga28 0.00097 -0.00090 0.00151
Ga29 0.00102 -0.00094 0.00181
Ga30 0.00164 -0.00013 -0.00018
Ga31 0.00048 0.00072 -0.00127
Ga32 -0.00071 -0.00101 -0.00025
Zn1 -0.00016 0.00014 -0.00178
Zn2 0.00445 -0.00269 -0.00198
Zn3 0.00138 -0.00234 0.00292
Zn4 0.01067 0.06886 0.01633
Zn5 0.00378 -0.00201 0.01074
Zn6 0.00012 -0.00021 -0.00024
Zn7 -0.00059 0.00029 -0.00014
Zn8 0.00144 -0.00016 -0.00029
Zn9 0.00037 0.00108 0.00210
Zn10 0.00090 0.00037 0.00241
Zn11 0.00168 -0.00002 0.00219
Zn12 0.00151 0.00087 -0.00086

Zn4 moved by 0.00149 0.00497 0.01407
Co1 -0.00096 0.00251 0.00039
Co2 -0.00403 -0.00013 -0.00082
Co3 -0.00121 0.00123 -0.00089
Co4 0.00195 -0.00317 0.00176
Ga1 -0.00773 -0.00461 0.01087
Ga2 0.01353 0.03489 0.02275
Ga3 -0.00044 -0.00034 0.00207
Ga4 0.01744 -0.00957 0.00966
Ga5 -0.00125 0.00222 0.00091
Ga6 -0.00048 0.00119 -0.00124
Ga7 -0.00079 -0.00213 -0.00189
Ga8 0.00624 -0.00256 -0.00354
Ga9 0.00014 -0.00002 0.00066
Ga10 0.00009 -0.00110 0.00030
Ga11 0.00101 0.00040 -0.00114
Ga12 -0.00108 -0.00080 -0.00014
Ga13 0.00018 0.00096 0.00047
Ga14 -0.00193 -0.00159 -0.00123
Ga15 -0.00203 -0.00027 -0.00218
Ga16 -0.00111 0.00054 -0.00024
Ga17 0.00155 0.00016 -0.00129
Ga18 -0.00161 0.00206 -0.00095
Ga19 -0.00027 0.00182 -0.00027
Ga20 0.00054 -0.00090 0.00117
Ga21 -0.00238 0.00068 -0.00128
Ga22 -0.00745 0.01751 0.02556
Ga23 0.00527 0.01366 -0.00583
Ga24 0.00354 -0.00203 0.00030
Ga25 -0.00079 0.00043 0.00168
Ga26 -0.00017 0.00057 0.00020
Ga27 0.00130 0.00187 -0.00033
Ga28 0.00080 -0.00093 0.00086
Ga29 0.00022 -0.00160 -0.00005
Ga30 0.00076 -0.00069 -0.00029
Ga31 0.00041 0.00040 -0.00032
Ga32 -0.00058 -0.00030 -0.00067
Zn1 -0.00073 0.00004 0.00182
Zn2 0.00012 0.00074 -0.00080
Zn3 0.00076 -0.00104 0.00079
Zn4 -0.03339 -0.03704 -0.08206
Zn5 0.00981 -0.01292 0.02005
Zn6 0.00017 -0.00011 -0.00069
Zn7 -0.00081 0.00007 0.00001
Zn8 0.00174 -0.00038 -0.00147
Zn9 -0.00141 0.00160 0.00329
Zn10 0.00065 -0.00035 0.00212
Zn11 0.00208 0.00034 0.00240
Zn12 0.00234 -0.00132 -0.00046

Zn4 moved by -0.00149 -0.00497 -0.01407
Co1 -0.00063 0.00210 -0.00162
Co2 -0.00226 -0.00009 -0.00169
Co3 -0.00211 0.00223 -0.00250
Co4 0.00126 -0.00156 0.00277
Ga1 0.00965 0.00725 -0.01581
Ga2 -0.01814 -0.03601 -0.02253
Ga3 -0.00146 0.00055 -0.00087
Ga4 -0.01791 0.00826 -0.01003
Ga5 0.00005 0.00107 -0.00108
Ga6 -0.00194 -0.00183 -0.00042
Ga7 0.00009 0.00068 -0.00218
Ga8 -0.00209 0.00050 0.00425
Ga9 -0.00050 0.00015 0.00124
Ga10 -0.00044 -0.00042 0.00093
Ga11 0.00127 0.00099 -0.00188
Ga12 0.00068 -0.00088 0.00010
Ga13 0.00045 0.00119 0.00065
Ga14 0.00110 -0.00071 0.00094
Ga15 -0.00087 -0.00074 -0.00187
Ga16 -0.00217 0.00023 -0.00065
Ga17 0.00068 -0.00002 0.00000
Ga18 -0.00028 0.00181 -0.00041
Ga19 0.00063 0.00174 -0.00103
Ga20 -0.00031 -0.00034 0.00226
Ga21 -0.00183 -0.00046 -0.00109
Ga22 0.00612 -0.01491 -0.02319
Ga23 -0.00679 -0.01381 0.00316
Ga24 0.00188 -0.00259 0.00157
Ga25 -0.00100 -0.00031 -0.00013
Ga26 0.00017 -0.00053 -0.00045
Ga27 0.00055 0.00145 -0.00100
Ga28 0.00089 -0.00124 0.00126
Ga29 0.00132 -0.00088 0.00121
Ga30 0.00178 0.00016 -0.00017
Ga31 0.00033 -0.00045 -0.00046
Ga32 -0.00046 -0.00048 0.00019
Zn1 0.00037 -0.00018 -0.00341
Zn2 0.00307 -0.00277 -0.00013
Zn3 0.00155 -0.00191 0.00216
Zn4 0.03099 0.03844 0.08254
Zn5 -0.00824 0.01111 -0.01715
Zn6 0.00057 -0.00030 -0.00050
Zn7 -0.00061 0.00043 0.00021
Zn8 0.00149 0.00094 0.00099
Zn9 -0.00056 0.00114 0.00228
Zn10 0.00048 0.00027 0.00221
Zn11 0.00153 -0.00010 0.00213
Zn12 0.00165 0.00084 -0.00080

Zn5 moved by 0.01500 -0.00001 0.00004
Co1 -0.00156 0.00639 -0.00425
Co2 -0.00335 -0.00033 -0.00085
Co3 -0.00065 0.00149 -0.00086
Co4 0.00186 -0.00218 0.00287
Ga1 0.00070 0.00135 -0.00225
Ga2 -0.00125 0.00018 0.00110
Ga3 -0.00052 0.00036 -0.00018
Ga4 -0.00126 -0.00148 0.00174
Ga5 0.00884 0.00181 0.00062
Ga6 -0.00050 -0.00014 -0.00138
Ga7 0.01829 0.00888 -0.00131
Ga8 0.00719 0.00039 -0.00874
Ga9 -0.00001 0.00010 0.00116
Ga10 -0.00037 -0.00065 0.00054
Ga11 0.00120 0.00047 -0.00153
Ga12 0.01305 -0.01364 0.01865
Ga13 0.00024 0.00094 -0.00290
Ga14 -0.00053 -0.00120 -0.00028
Ga15 -0.00157 -0.00038 -0.00200
Ga16 -0.00213 0.00037 -0.00043
Ga17 0.00103 0.00017 -0.00018
Ga18 -0.00123 0.00174 -0.00069
Ga19 0.00055 0.00179 -0.00115
Ga20 0.00030 -0.00084 0.00169
Ga21 -0.00138 0.00103 -0.00120
Ga22 0.00662 -0.01546 -0.00086
Ga23 -0.00060 0.00028 -0.00164
Ga24 0.00292 -0.00224 0.00125
Ga25 0.00014 0.00719 0.00358
Ga26 -0.00027 -0.00002 -0.00100
Ga27 0.00077 0.00126 -0.00070
Ga28 0.00089 -0.00052 0.00057
Ga29 0.00103 -0.00131 0.00064
Ga30 0.00162 -0.00012 -0.00036
Ga31 0.00070 -0.00002 -0.00035
Ga32 -0.00037 -0.00032 -0.00031
Zn1 -0.00008 -0.00002 -0.00069
Zn2 0.00167 -0.00091 -0.00114
Zn3 -0.00038 0.00126 0.00416
Zn4 -0.00152 -0.00277 0.01129
Zn5 -0.05454 0.00712 -0.01776
Zn6 0.00051 -0.00087 -0.00058
Zn7 -0.00098 -0.00008 -0.00020
Zn8 0.00166 0.00046 -0.00016
Zn9 -0.00114 0.00153 0.00230
Zn10 0.00042 -0.00078 0.00211
Zn11 0.00200 0.00000 0.00233
Zn12 0.00203 -0.00028 -0.00070

Zn5 moved by -0.01500 0.00001 -0.00004
Co1 0.00013 -0.00171 0.00301
Co2 -0.00294 0.00010 -0.00159
Co3 -0.00265 0.00201 -0.00253
Co4 0.00139 -0.00250 0.00170
Ga1 0.00087 0.00104 -0.00239
Ga2 -0.00248 0.00041 0.00007
Ga3 -0.00139 -0.00014 0.00138
Ga4 0.00128 -0.00002 -0.00196
Ga5 -0.00950 0.00169 -0.00073
Ga6 -0.00196 -0.00055 -0.00029
Ga7 -0.01977 -0.01095 -0.00270
Ga8 -0.00262 -0.00236 0.00910
Ga9 -0.00035 0.00006 0.00073
Ga10 0.00003 -0.00089 0.00069
Ga11 0.00110 0.00093 -0.00149
Ga12 -0.01311 0.01145 -0.01800
Ga13 0.00043 0.00122 0.00401
Ga14 -0.00028 -0.00104 -0.00003
Ga15 -0.00135 -0.00070 -0.00203
Ga16 -0.00116 0.00040 -0.00048
Ga17 0.00121 -0.00001 -0.00110
Ga18 -0.00068 0.00212 -0.00067
Ga19 -0.00017 0.00181 -0.00016
Ga20 -0.00008 -0.00042 0.00172
Ga21 -0.00283 -0.00079 -0.00117
Ga22 -0.00750 0.01747 0.00167
Ga23 -0.00095 -0.00052 -0.00085
Ga24 0.00247 -0.00239 0.00058
Ga25 -0.00207 -0.00697 -0.00201
Ga26 0.00028 0.00004 0.00073
Ga27 0.00111 0.00207 -0.00064
Ga28 0.00079 -0.00164 0.00153
Ga29 0.00050 -0.00113 0.00054
Ga30 0.00090 -0.00044 -0.00010
Ga31 0.00005 -0.00002 -0.00042
Ga32 -0.00066 -0.00045 -0.00015
Zn1 -0.00028 -0.00014 -0.00088
Zn2 0.00146 -0.00105 0.00021
Zn3 0.00275 -0.00419 -0.00117
Zn4 -0.00198 0.00344 -0.01022
Zn5 0.05519 -0.00837 0.01947
Zn6 0.00023 0.00049 -0.00062
Zn7 -0.00045 0.00058 0.00042
Zn8 0.00161 0.00008 -0.00031
Zn9 -0.00084 0.00124 0.00328
Zn10 0.00070 0.00071 0.00221
Zn11 0.00160 0.00024 0.00221
Zn12 0.00196 -0.00020 -0.00056

Zn5 moved by 0.00070 0.01498 -0.00012
Co1 0.00259 0.02778 -0.01147
Co2 -0.00331 -0.00064 -0.00100
Co3 0.00089 0.00254 -0.00204
Co4 0.00193 -0.00133 0.00335
Ga1 0.00022 0.00131 -0.00253
Ga2 -0.00092 0.00024 0.00090
Ga3 -0.00078 0.00018 0.00031
Ga4 -0.00044 -0.00092 0.00092
Ga5 0.00047 0.00362 0.00098
Ga6 -0.00235 0.00004 -0.00072
Ga7 0.01302 0.00255 -0.00213
Ga8 0.00376 -0.00205 -0.00253
Ga9 0.00115 0.00055 0.00056
Ga10 -0.00067 -0.00013 0.00033
Ga11 0.00103 0.00069 -0.00155
Ga12 -0.01612 0.00172 -0.01432
Ga13 0.00205 0.00033 -0.00384
Ga14 -0.00037 -0.00119 0.00027
Ga15 -0.00170 -0.00033 -0.00207
Ga16 -0.00173 0.00099 -0.00056
Ga17 0.00107 0.00019 -0.00048
Ga18 -0.00113 0.00182 -0.00080
Ga19 0.00034 0.00187 -0.00043
Ga20 0.00024 -0.00038 0.00191
Ga21 -0.00096 0.00201 -0.00099
Ga22 -0.01945 0.03003 0.00098
Ga23 -0.00079 0.00233 -0.00194
Ga24 0.00212 -0.00171 0.00133
Ga25 0.00616 0.01022 0.01125
Ga26 0.00124 0.00073 0.00055
Ga27 0.00133 0.00191 -0.00095
Ga28 -0.00039 0.00050 -0.00068
Ga29 0.00142 -0.00181 0.00029
Ga30 0.00204 0.00008 -0.00054
Ga31 0.00041 -0.00059 -0.00043
Ga32 -0.00088 -0.00036 -0.00029
Zn1 -0.00024 -0.00011 -0.00067
Zn2 0.00146 -0.00100 -0.00070
Zn3 0.00298 0.00769 0.00982
Zn4 -0.00540 0.00171 -0.01213
Zn5 0.00648 -0.09554 0.02649
Zn6 -0.00173 0.00239 -0.00026
Zn7 -0.00111 0.00014 0.00009
Zn8 0.00159 0.00055 -0.00014
Zn9 -0.00005 0.00195 0.00254
Zn10 0.00012 0.00022 0.00231
Zn11 0.00216 0.00026 0.00214
Zn12 0.00223 -0.00105 -0.00109

Zn5 moved by -0.00070 -0.01498 0.00012
Co1 -0.00459 -0.02514 0.01140
Co2 -0.00297 0.00040 -0.00143
Co3 -0.00413 0.00099 -0.00134
Co4 0.00131 -0.00336 0.00120
Ga1 0.00133 0.00109 -0.00212
Ga2 -0.00281 0.00034 0.00027
Ga3 -0.00112 0.00004 0.00091
Ga4 0.00049 -0.00056 -0.00115
Ga5 -0.00165 -0.00034 -0.00116
Ga6 -0.00009 -0.00069 -0.00093
Ga7 -0.01408 -0.00403 -0.00192
Ga8 0.00060 -0.00008 0.00337
Ga9 -0.00154 -0.00045 0.00136
Ga10 0.00033 -0.00140 0.00090
Ga11 0.00128 0.00071 -0.00147
Ga12 0.01598 -0.00333 0.01452
Ga13 -0.00142 0.00185 0.00497
Ga14 -0.00044 -0.00105 -0.00058
Ga15 -0.00122 -0.00075 -0.00197
Ga16 -0.00156 -0.00023 -0.00035
Ga17 0.00118 -0.00004 -0.00080
Ga18 -0.00077 0.00203 -0.00057
Ga19 0.00004 0.00173 -0.00089
Ga20 -0.00002 -0.00087 0.00150
Ga21 -0.00326 -0.00181 -0.00136
Ga22 0.01740 -0.02695 -0.00015
Ga23 -0.00073 -0.00251 -0.00059
Ga24 0.00327 -0.00288 0.00051
Ga25 -0.00766 -0.00965 -0.00921
Ga26 -0.00124 -0.00071 -0.00081
Ga27 0.00056 0.00143 -0.00039
Ga28 0.00207 -0.00272 0.00283
Ga29 0.00010 -0.00062 0.00088
Ga30 0.00049 -0.00064 0.00006
Ga31 0.00033 0.00055 -0.00034
Ga32 -0.00015 -0.00042 -0.00018
Zn1 -0.00013 -0.00005 -0.00091
Zn2 0.00167 -0.00096 -0.00021
Zn3 -0.00080 -0.01115 -0.00727
Zn4 0.00173 -0.00119 0.01314
Zn5 -0.00387 0.09478 -0.02590
Zn6 0.00250 -0.00280 -0.00095
Zn7 -0.00033 0.00036 0.00012
Zn8 0.00167 -0.00001 -0.00032
Zn9 -0.00192 0.00081 0.00305
Zn10 0.00100 -0.00029 0.00202
Zn11 0.00144 -0.00002 0.00240
Zn12 0.00176 0.00059 -0.00016

Zn5 moved by 0.00149 0.00497 0.01407
Co1 -0.00339 0.00083 0.00130
Co2 -0.00333 -0.00056 -0.00202
Co3 -0.00269 0.00117 -0.00112
Co4 0.00241 -0.00211 0.00249
Ga1 0.00135 0.00172 -0.00308
Ga2 -0.00079 0.00093 0.00254
Ga3 -0.00101 -0.00057 0.00096
Ga4 -0.00021 -0.00023 -0.00077
Ga5 0.00147 0.00267 -0.00193
Ga6 -0.00167 -0.00020 -0.00024
Ga7 0.00448 0.00068 -0.00443
Ga8 -0.00408 -0.00213 0.00601
Ga9 -0.00062 0.00019 0.00137
Ga10 -0.00045 -0.00018 0.00040
Ga11 0.00109 0.00042 -0.00151
Ga12 0.01614 -0.01293 0.01087
Ga13 -0.00285 -0.00015 0.00486
Ga14 -0.00023 -0.00088 -0.00045
Ga15 -0.00143 -0.00073 -0.00168
Ga16 -0.00154 0.00044 -0.00049
Ga17 0.00112 0.00005 -0.00055
Ga18 -0.00104 0.00175 -0.00067
Ga19 0.00044 0.00178 -0.00076
Ga20 -0.00015 -0.00008 0.00233
Ga21 -0.00178 0.00011 -0.00145
Ga22 -0.00578 0.00686 -0.00354
Ga23 -0.00095 -0.00104 -0.00059
Ga24 0.00214 -0.00223 0.00129
Ga25 0.00565 0.01264 0.01118
Ga26 -0.00016 -0.00042 -0.00088
Ga27 0.00141 0.00268 0.00054
Ga28 0.00120 -0.00087 0.00149
Ga29 0.00130 -0.00208 0.00034
Ga30 0.00209 0.00029 -0.00007
Ga31 0.00020 -0.00032 -0.00001
Ga32 -0.00045 -0.00062 -0.00024
Zn1 -0.00019 0.00013 -0.00046
Zn2 0.00076 0.00013 0.00135
Zn3 0.00245 0.00620 0.00647
Zn4 0.00509 -0.00846 0.01792
Zn5 -0.01989 -0.00696 -0.05191
Zn6 -0.00006 0.00037 -0.00089
Zn7 -0.00123 0.00029 0.00003
Zn8 0.00153 0.00038 -0.00037
Zn9 -0.00076 0.00160 0.00264
Zn10 0.00041 0.00019 0.00216
Zn11 0.00207 -0.00013 0.00222
Zn12 0.00192 -0.00062 -0.00062

Zn5 moved by -0.00149 -0.00497 -0.01407
Co1 0.00183 0.00394 -0.00260
Co2 -0.00295 0.00032 -0.00043
Co3 -0.00060 0.00234 -0.00225
Co4 0.00083 -0.00258 0.00210
Ga1 0.00021 0.00067 -0.00158
Ga2 -0.00297 -0.00033 -0.00140
Ga3 -0.00090 0.00078 0.00026
Ga4 0.00025 -0.00126 0.00053
Ga5 -0.00266 0.00062 0.00171
Ga6 -0.00079 -0.00048 -0.00143
Ga7 -0.00513 -0.00208 0.00043
Ga8 0.00877 0.00022 -0.00540
Ga9 0.00026 -0.00006 0.00053
Ga10 0.00012 -0.00135 0.00084
Ga11 0.00121 0.00098 -0.00151
Ga12 -0.01617 0.01087 -0.01078
Ga13 0.00340 0.00227 -0.00365
Ga14 -0.00059 -0.00136 0.00013
Ga15 -0.00148 -0.00034 -0.00236
Ga16 -0.00175 0.00033 -0.00042
Ga17 0.00112 0.00009 -0.00073
Ga18 -0.00087 0.00211 -0.00070
Ga19 -0.00007 0.00181 -0.00055
Ga20 0.00038 -0.00118 0.00107
Ga21 -0.00242 0.00013 -0.00091
Ga22 0.00486 -0.00539 0.00424
Ga23 -0.00058 0.00080 -0.00191
Ga24 0.00324 -0.00239 0.00054
Ga25 -0.00711 -0.01181 -0.00927
Ga26 0.00019 0.00043 0.00062
Ga27 0.00046 0.00068 -0.00182
Ga28 0.00047 -0.00129 0.00062
Ga29 0.00022 -0.00036 0.00083
Ga30 0.00043 -0.00085 -0.00040
Ga31 0.00055 0.00027 -0.00075
Ga32 -0.00058 -0.00016 -0.00024
Zn1 -0.00017 -0.00027 -0.00109
Zn2 0.00238 -0.00211 -0.00229
Zn3 -0.00023 -0.00966 -0.00371
Zn4 -0.00909 0.00969 -0.01760
Zn5 0.02052 0.00494 0.05474
Zn6 0.00079 -0.00076 -0.00031
Zn7 -0.00021 0.00021 0.00018
Zn8 0.00173 0.00016 -0.00010
Zn9 -0.00123 0.00115 0.00296
Zn10 0.00071 -0.00026 0.00217
Zn11 0.00153 0.00037 0.00232
Zn12 0.00208 0.00015 -0.00064

Zn6 moved by 0.01500 -0.00001 0.00004
Co1 0.02236 -0.00754 -0.01038
Co2 -0.00320 -0.00055 -0.00068
Co3 -0.00132 0.00078 -0.00226
Co4 0.00182 -0.00215 0.00310
Ga1 0.00084 0.00099 -0.00232
Ga2 -0.00295 -0.00011 0.00201
Ga3 -0.00102 0.00009 0.00047
Ga4 0.00038 -0.00057 -0.00034
Ga5 0.00018 0.00209 0.00012
Ga6 -0.00167 0.00255 -0.00679
Ga7 0.00666 0.00306 0.00000
Ga8 0.00233 -0.00131 0.00015
Ga9 0.01951 -0.00309 0.01553
Ga10 0.00006 -0.00127 0.00052
Ga11 0.00131 0.00090 -0.00154
Ga12 -0.00682 -0.00364 -0.00236
Ga13 0.00063 -0.00058 -0.00131
Ga14 -0.00023 -0.00116 0.00008
Ga15 -0.00152 -0.00090 -0.00176
Ga16 -0.00158 0.00045 -0.00054
Ga17 0.00130 0.00019 -0.00047
Ga18 -0.00332 -0.00056 -0.00671
Ga19 0.00040 0.00180 -0.00027
Ga20 0.00034 -0.00059 0.00170
Ga21 0.01625 0.01130 0.00038
Ga22 0.00007 0.00077 0.00057
Ga23 -0.00087 -0.00015 -0.00130
Ga24 0.00324 -0.00140 0.00102
Ga25 -0.00089 0.00071 0.00032
Ga26 0.00065 0.00047 -0.00019
Ga27 0.00078 0.00160 -0.00052
Ga28 0.00235 0.00046 -0.00542
Ga29 0.00049 -0.00116 -0.00008
Ga30 0.00111 -0.00045 -0.00043
Ga31 0.00043 -0.00038 -0.00054
Ga32 -0.00055 0.00007 0.00027
Zn1 0.00021 0.00004 -0.00096
Zn2 0.00157 -0.00144 -0.00008
Zn3 0.00960 -0.00492 0.00886
Zn4 -0.00177 0.00055 0.00028
Zn5 0.00072 -0.00273 0.00131
Zn6 -0.08024 0.02155 0.00410
Zn7 -0.00056 0.00056 0.00020
Zn8 0.00142 0.00035 -0.00045
Zn9 -0.00104 0.00142 0.00292
Zn10 0.00631 -0.01551 0.00256
Zn11 0.00214 0.00062 0.00250
Zn12 0.00409 -0.00124 -0.00129

Zn6 moved by -0.01500 0.00001 -0.00004
Co1 -0.02548 0.01301 0.01015
Co2 -0.00309 0.00032 -0.00177
Co3 -0.00197 0.00271 -0.00113
Co4 0.00143 -0.00253 0.00147
Ga1 0.00072 0.00140 -0.00232
Ga2 -0.00079 0.00069 -0.00085
Ga3 -0.00089 0.00013 0.00074
Ga4 -0.00033 -0.00093 0.00012
Ga5 -0.00139 0.00119 -0.00031
Ga6 -0.00075 -0.00317 0.00499
Ga7 -0.00716 -0.00425 -0.00401
Ga8 0.00205 -0.00077 0.00066
Ga9 -0.01892 0.00309 -0.01269
Ga10 -0.00041 -0.00026 0.00071
Ga11 0.00100 0.00049 -0.00147
Ga12 0.00644 0.00176 0.00216
Ga13 -0.00002 0.00275 0.00246
Ga14 -0.00057 -0.00108 -0.00038
Ga15 -0.00140 -0.00016 -0.00228
Ga16 -0.00171 0.00032 -0.00036
Ga17 0.00094 -0.00004 -0.00082
Ga18 0.00132 0.00449 0.00549
Ga19 -0.00003 0.00178 -0.00104
Ga20 -0.00011 -0.00066 0.00170
Ga21 -0.02129 -0.01169 -0.00273
Ga22 -0.00096 0.00080 0.00023
Ga23 -0.00068 -0.00009 -0.00120
Ga24 0.00213 -0.00324 0.00081
Ga25 -0.00097 -0.00064 0.00117
Ga26 -0.00065 -0.00043 -0.00007
Ga27 0.00109 0.00174 -0.00082
Ga28 -0.00068 -0.00263 0.00758
Ga29 0.00106 -0.00129 0.00126
Ga30 0.00143 -0.00010 -0.00003
Ga31 0.00032 0.00034 -0.00024
Ga32 -0.00048 -0.00086 -0.00075
Zn1 -0.00058 -0.00021 -0.00061
Zn2 0.00158 -0.00053 -0.00084
Zn3 -0.00765 0.00216 -0.00625
Zn4 -0.00184 0.00007 0.00089
Zn5 0.00044 0.00152 0.00075
Zn6 0.08254 -0.02200 -0.00683
Zn7 -0.00088 -0.00007 0.00002
Zn8 0.00184 0.00019 -0.00002
Zn9 -0.00094 0.00132 0.00267
Zn10 -0.00512 0.01498 0.00171
Zn11 0.00148 -0.00037 0.00204
Zn12 -0.00010 0.00073 0.00002

Zn6 moved by 0.00070 0.01498 -0.00012
Co1 -0.01026 0.00643 0.00188
Co2 -0.00302 0.00004 -0.00117
Co3 -0.00221 0.00251 -0.00142
Co4 0.00138 -0.00236 0.00273
Ga1 0.00079 0.00137 -0.00227
Ga2 -0.00257 0.00015 0.00158
Ga3 -0.00101 0.00029 0.00107
Ga4 0.00025 -0.00067 -0.00043
Ga5 0.00056 0.00277 0.00034
Ga6 0.00071 0.00258 -0.00735
Ga7 0.00163 0.00298 -0.00086
Ga8 0.00265 -0.00080 -0.00009
Ga9 0.00038 -0.00164 -0.00053
Ga10 -0.00038 -0.00085 0.00069
Ga11 0.00061 0.00073 -0.00167
Ga12 0.00063 0.02496 0.02427
Ga13 -0.00008 0.00141 0.00094
Ga14 -0.00023 -0.00097 -0.00026
Ga15 -0.00134 -0.00051 -0.00190
Ga16 -0.00183 0.00075 -0.00034
Ga17 0.00107 -0.00023 -0.00114
Ga18 -0.00309 0.00489 0.01635
Ga19 0.00002 0.00091 -0.00100
Ga20 0.00010 -0.00077 0.00123
Ga21 0.00665 0.00432 -0.00053
Ga22 -0.00041 0.00158 0.00022
Ga23 -0.00058 -0.00040 -0.00124
Ga24 0.00274 -0.00039 0.00008
Ga25 -0.00088 0.00011 0.00071
Ga26 -0.00063 -0.00006 -0.00112
Ga27 0.00051 0.00206 -0.00069
Ga28 0.00021 -0.00242 0.00001
Ga29 -0.00073 -0.00140 0.00093
Ga30 0.00141 -0.00003 -0.00046
Ga31 0.00034 0.00002 -0.00022
Ga32 -0.00041 -0.00020 -0.00030
Zn1 -0.00005 0.00000 -0.00118
Zn2 0.00171 -0.00083 -0.00065
Zn3 -0.00168 -0.00247 -0.00046
Zn4 -0.00138 0.00031 0.00064
Zn5 -0.00008 0.00193 0.00078
Zn6 0.01791 -0.06904 -0.03241
Zn7 -0.00060 0.00040 0.00008
Zn8 0.00166 0.00009 -0.00028
Zn9 -0.00127 0.00113 0.00271
Zn10 -0.01256 0.02078 0.00063
Zn11 0.00167 0.00015 0.00223
Zn12 0.00168 0.00039 -0.00009

Zn6 moved by -0.00070 -0.01498 0.00012
Co1 0.00853 -0.00190 -0.00301
Co2 -0.00326 -0.00028 -0.00126
Co3 -0.00105 0.00094 -0.00195
Co4 0.00187 -0.00233 0.00183
Ga1 0.00078 0.00104 -0.00237
Ga2 -0.00118 0.00044 -0.00041
Ga3 -0.00090 -0.00007 0.00015
Ga4 -0.00021 -0.00081 0.00021
Ga5 -0.00176 0.00058 -0.00053
Ga6 -0.00305 -0.00323 0.00549
Ga7 -0.00213 -0.00432 -0.00319
Ga8 0.00174 -0.00126 0.00089
Ga9 -0.00082 0.00181 0.00238
Ga10 0.00004 -0.00068 0.00054
Ga11 0.00169 0.00067 -0.00135
Ga12 -0.00110 -0.02565 -0.02314
Ga13 0.00071 0.00074 0.00019
Ga14 -0.00058 -0.00127 -0.00005
Ga15 -0.00158 -0.00057 -0.00214
Ga16 -0.00146 0.00002 -0.00057
Ga17 0.00116 0.00039 -0.00014
Ga18 0.00125 -0.00103 -0.01806
Ga19 0.00034 0.00268 -0.00032
Ga20 0.00013 -0.00048 0.00218
Ga21 -0.01115 -0.00411 -0.00183
Ga22 -0.00051 -0.00001 0.00059
Ga23 -0.00096 0.00017 -0.00126
Ga24 0.00266 -0.00426 0.00174
Ga25 -0.00095 -0.00005 0.00078
Ga26 0.00062 0.00010 0.00085
Ga27 0.00136 0.00129 -0.00065
Ga28 0.00148 0.00027 0.00207
Ga29 0.00228 -0.00106 0.00024
Ga30 0.00113 -0.00053 0.00000
Ga31 0.00042 -0.00007 -0.00055
Ga32 -0.00062 -0.00058 -0.00017
Zn1 -0.00031 -0.00015 -0.00039
Zn2 0.00142 -0.00114 -0.00028
Zn3 0.00399 -0.00053 0.00342
Zn4 -0.00222 0.00032 0.00053
Zn5 0.00125 -0.00312 0.00125
Zn6 -0.01792 0.06878 0.03069
Zn7 -0.00084 0.00010 0.00014
Zn8 0.00160 0.00044 -0.00018
Zn9 -0.00070 0.00161 0.00288
Zn10 0.01459 -0.02208 0.00361
Zn11 0.00195 0.00010 0.00231
Zn12 0.00232 -0.00087 -0.00117

Zn6 moved by 0.00149 0.00497 0.01407
Co1 -0.01436 0.00512 0.00496
Co2 -0.00375 0.00032 -0.00169
Co3 -0.00172 0.00101 -0.00111
Co4 0.00198 -0.00237 0.00191
Ga1 0.00066 0.00144 -0.00241
Ga2 -0.00180 0.00071 -0.00007
Ga3 -0.00123 0.00064 0.00117
Ga4 -0.00001 -0.00107 -0.00014
Ga5 -0.00013 0.00211 0.00002
Ga6 -0.00421 -0.00587 0.00388
Ga7 0.00064 0.00192 -0.00396
Ga8 0.00229 -0.00098 0.00047
Ga9 0.01380 -0.00420 0.01071
Ga10 -0.00017 -0.00101 0.00059
Ga11 0.00215 0.00031 -0.00033
Ga12 0.00003 0.03195 0.02154
Ga13 0.00038 0.00202 0.00153
Ga14 -0.00019 -0.00106 -0.00029
Ga15 -0.00024 -0.00025 -0.00327
Ga16 -0.00150 0.00069 -0.00051
Ga17 0.00123 0.00037 -0.00093
Ga18 -0.00525 0.01608 0.02884
Ga19 -0.00032 0.00086 -0.00131
Ga20 0.00021 -0.00089 0.00136
Ga21 0.00230 0.00206 -0.00301
Ga22 -0.00055 0.00107 0.00034
Ga23 -0.00056 -0.00059 -0.00117
Ga24 0.00318 -0.00124 0.00049
Ga25 -0.00086 0.00003 0.00095
Ga26 -0.00096 0.00022 -0.00092
Ga27 0.00075 0.00194 -0.00048
Ga28 -0.00176 -0.00374 0.00596
Ga29 0.00028 -0.00108 0.00042
Ga30 0.00177 -0.00030 -0.00038
Ga31 0.00032 -0.00014 -0.00036
Ga32 -0.00039 -0.00027 -0.00021
Zn1 -0.00040 -0.00012 -0.00023
Zn2 0.00168 -0.00154 0.00054
Zn3 0.00540 -0.00384 0.00340
Zn4 -0.00175 0.00000 0.00061
Zn5 0.00040 0.00037 0.00057
Zn6 0.00450 -0.05205 -0.07291
Zn7 -0.00056 0.00040 0.00016
Zn8 0.00162 0.00031 -0.00047
Zn9 -0.00115 0.00140 0.00303
Zn10 -0.00599 0.00848 -0.00161
Zn11 0.00265 0.00042 0.00386
Zn12 0.00158 0.00039 0.00043

Zn6 moved by -0.00149 -0.00497 -0.01407
Co1 0.01249 -0.00047 -0.00616
Co2 -0.00255 -0.00055 -0.00075
Co3 -0.00157 0.00247 -0.00228
Co4 0.00128 -0.00232 0.00263
Ga1 0.00091 0.00097 -0.00224
Ga2 -0.00195 -0.00013 0.00123
Ga3 -0.00067 -0.00042 0.00005
Ga4 0.00006 -0.00043 -0.00009
Ga5 -0.00108 0.00118 -0.00021
Ga6 0.00195 0.00537 -0.00567
Ga7 -0.00133 -0.00337 -0.00016
Ga8 0.00210 -0.00110 0.00033
Ga9 -0.01360 0.00419 -0.00863
Ga10 -0.00017 -0.00052 0.00063
Ga11 0.00016 0.00107 -0.00266
Ga12 -0.00054 -0.03209 -0.02070
Ga13 0.00025 0.00014 -0.00040
Ga14 -0.00062 -0.00118 -0.00002
Ga15 -0.00270 -0.00082 -0.00078
Ga16 -0.00179 0.00007 -0.00041
Ga17 0.00100 -0.00023 -0.00035
Ga18 0.00381 -0.01325 -0.03207
Ga19 0.00069 0.00274 -0.00002
Ga20 0.00003 -0.00035 0.00206
Ga21 -0.00646 -0.00179 0.00069
Ga22 -0.00035 0.00049 0.00047
Ga23 -0.00099 0.00036 -0.00133
Ga24 0.00220 -0.00339 0.00134
Ga25 -0.00098 0.00004 0.00053
Ga26 0.00095 -0.00015 0.00068
Ga27 0.00112 0.00140 -0.00087
Ga28 0.00335 0.00149 -0.00373
Ga29 0.00125 -0.00137 0.00076
Ga30 0.00076 -0.00025 -0.00008
Ga31 0.00044 0.00009 -0.00042
Ga32 -0.00067 -0.00052 -0.00028
Zn1 0.00003 -0.00003 -0.00134
Zn2 0.00145 -0.00041 -0.00148
Zn3 -0.00324 0.00097 -0.00046
Zn4 -0.00186 0.00062 0.00056
Zn5 0.00078 -0.00158 0.00149
Zn6 -0.00436 0.05102 0.07249
Zn7 -0.00087 0.00010 0.00004
Zn8 0.00164 0.00023 0.00001
Zn9 -0.00082 0.00134 0.00256
Zn10 0.00713 -0.00855 0.00604
Zn11 0.00095 -0.00018 0.00066
Zn12 0.00240 -0.00089 -0.00170

Zn7 moved by 0.01500 -0.00001 0.00004
Co1 -0.00090 0.00197 -0.00014
Co2 -0.00345 -0.00050 -0.00071
Co3 0.00596 -0.00759 0.00948
Co4 0.00703 -0.01007 0.01088
Ga1 0.00078 0.00138 -0.00230
Ga2 -0.00193 0.00015 0.00021
Ga3 -0.00094 0.00028 0.00088
Ga4 -0.00013 -0.00075 -0.00005
Ga5 -0.00056 0.00409 0.00572
Ga6 -0.00131 -0.00026 -0.00082
Ga7 -0.00062 -0.00061 -0.00209
Ga8 0.00210 -0.00123 0.00002
Ga9 -0.00027 0.00005 0.00085
Ga10 -0.00005 0.00042 0.00098
Ga11 0.00113 0.00081 -0.00170
Ga12 0.00015 0.00021 0.00044
Ga13 0.00106 -0.00367 -0.00040
Ga14 -0.00099 0.00174 0.00600
Ga15 -0.00113 -0.00063 -0.00120
Ga16 -0.00172 -0.00063 0.00020
Ga17 0.00123 0.00000 -0.00084
Ga18 -0.00112 0.00207 -0.00085
Ga19 0.00031 0.00160 -0.00084
Ga20 0.00076 -0.00125 0.00032
Ga21 -0.00188 0.00044 -0.00133
Ga22 -0.00007 0.00043 -0.00108
Ga23 -0.00091 -0.00004 -0.00169
Ga24 0.00283 -0.00262 0.00117
Ga25 0.00597 0.00014 0.00154
Ga26 0.00016 0.00385 -0.00111
Ga27 0.00985 0.00161 0.00106
Ga28 0.00131 -0.00071 0.00096
Ga29 0.00046 0.00091 0.00004
Ga30 0.00191 -0.00525 -0.00139
Ga31 0.00077 0.00008 -0.00035
Ga32 -0.00044 -0.00030 -0.00017
Zn1 -0.00054 -0.00061 -0.00094
Zn2 0.00138 -0.00117 -0.00049
Zn3 0.00110 -0.00150 0.00143
Zn4 -0.00203 0.00020 0.00054
Zn5 0.00032 -0.00099 0.00064
Zn6 0.00053 -0.00009 -0.00049
Zn7 -0.03132 0.01715 -0.02923
Zn8 0.00147 0.00036 -0.00021
Zn9 -0.00076 0.00118 0.00321
Zn10 0.00064 -0.00067 0.00268
Zn11 0.00178 0.00030 0.00192
Zn12 0.00210 -0.00029 -0.00076

Zn7 moved by -0.01500 0.00001 -0.00004
Co1 -0.00068 0.00263 -0.00107
Co2 -0.00284 0.00028 -0.00174
Co3 -0.00918 0.01130 -0.01319
Co4 -0.00381 0.00514 -0.00600
Ga1 0.00078 0.00101 -0.00234
Ga2 -0.00180 0.00043 0.00096
Ga3 -0.00098 -0.00006 0.00034
Ga4 0.00018 -0.00073 -0.00018
Ga5 -0.00059 -0.00082 -0.00597
Ga6 -0.00113 -0.00041 -0.00085
Ga7 -0.00009 -0.00084 -0.00197
Ga8 0.00228 -0.00085 0.00078
Ga9 -0.00009 0.00009 0.00106
Ga10 -0.00032 -0.00194 0.00025
Ga11 0.00118 0.00058 -0.00132
Ga12 -0.00055 -0.00193 -0.00050
Ga13 -0.00044 0.00572 0.00152
Ga14 0.00013 -0.00397 -0.00625
Ga15 -0.00179 -0.00045 -0.00284
Ga16 -0.00156 0.00141 -0.00110
Ga17 0.00101 0.00014 -0.00044
Ga18 -0.00078 0.00179 -0.00051
Ga19 0.00007 0.00199 -0.00046
Ga20 -0.00049 0.00000 0.00306
Ga21 -0.00233 -0.00021 -0.00104
Ga22 -0.00087 0.00113 0.00191
Ga23 -0.00064 -0.00019 -0.00080
Ga24 0.00256 -0.00202 0.00067
Ga25 -0.00796 -0.00006 -0.00020
Ga26 -0.00010 -0.00383 0.00086
Ga27 -0.00773 0.00173 -0.00221
Ga28 0.00036 -0.00146 0.00114
Ga29 0.00103 -0.00337 0.00114
Ga30 0.00065 0.00480 0.00093
Ga31 -0.00002 -0.00011 -0.00042
Ga32 -0.00061 -0.00049 -0.00030
Zn1 0.00018 0.00045 -0.00062
Zn2 0.00175 -0.00078 -0.00043
Zn3 0.00120 -0.00146 0.00152
Zn4 -0.00157 0.00042 0.00063
Zn5 0.00086 -0.00022 0.00140
Zn6 0.00021 -0.00031 -0.00071
Zn7 0.02975 -0.01662 0.02941
Zn8 0.00180 0.00018 -0.00025
Zn9 -0.00122 0.00158 0.00239
Zn10 0.00048 0.00059 0.00164
Zn11 0.00183 -0.00006 0.00261
Zn12 0.00189 -0.00019 -0.00050

Zn7 moved by 0.00070 0.01498 -0.00012
Co1 -0.00081 0.00154 -0.00137
Co2 -0.00324 -0.00108 -0.00194
Co3 -0.01014 0.02097 -0.02201
Co4 -0.00517 0.01250 -0.01251
Ga1 0.00086 0.00120 -0.00245
Ga2 -0.00233 0.00042 0.00089
Ga3 -0.00053 0.00029 0.00065
Ga4 0.00004 -0.00082 -0.00014
Ga5 -0.00039 0.00129 0.00172
Ga6 -0.00110 -0.00025 -0.00080
Ga7 -0.00051 -0.00008 -0.00184
Ga8 0.00209 -0.00098 0.00089
Ga9 -0.00038 0.00013 0.00093
Ga10 0.00056 0.00014 0.00083
Ga11 0.00102 0.00083 -0.00174
Ga12 -0.00004 -0.00014 0.00038
Ga13 -0.00549 0.00769 0.00206
Ga14 0.00034 -0.00152 0.00250
Ga15 -0.00202 -0.00054 -0.00367
Ga16 -0.00096 0.00159 -0.00053
Ga17 0.00101 -0.00002 -0.00054
Ga18 -0.00126 0.00180 -0.00055
Ga19 0.00024 0.00181 -0.00067
Ga20 0.00194 -0.00223 -0.00121
Ga21 -0.00185 0.00003 -0.00156
Ga22 0.00113 -0.00078 -0.00217
Ga23 -0.00111 -0.00006 -0.00072
Ga24 0.00107 -0.00148 0.00022
Ga25 -0.00184 -0.00199 -0.00027
Ga26 0.00748 0.00965 -0.00430
Ga27 -0.00027 -0.00049 -0.00155
Ga28 0.00117 -0.00040 0.00098
Ga29 0.00592 0.00523 -0.00273
Ga30 -0.00490 0.00757 0.00146
Ga31 0.00058 -0.00037 -0.00082
Ga32 -0.00185 0.00041 -0.00078
Zn1 -0.00069 -0.00024 -0.00076
Zn2 0.00141 -0.00091 -0.00061
Zn3 0.00138 -0.00140 0.00149
Zn4 -0.00202 0.00028 0.00043
Zn5 0.00025 -0.00071 0.00112
Zn6 0.00069 -0.00006 -0.00052
Zn7 0.01490 -0.06140 0.04601
Zn8 0.00141 0.00080 -0.00008
Zn9 -0.00125 0.00134 0.00181
Zn10 0.00103 0.00078 0.00218
Zn11 0.00158 0.00003 0.00283
Zn12 0.00204 -0.00038 -0.00052

Zn7 moved by -0.00070 -0.01498 0.00012
Co1 -0.00077 0.00303 0.00017
Co2 -0.00305 0.00089 -0.00052
Co3 0.00635 -0.01702 0.01745
Co4 0.00885 -0.01769 0.01811
Ga1 0.00070 0.00119 -0.00219
Ga2 -0.00142 0.00016 0.00029
Ga3 -0.00139 -0.00007 0.00058
Ga4 0.00001 -0.00067 -0.00008
Ga5 -0.00078 0.00206 -0.00185
Ga6 -0.00133 -0.00042 -0.00087
Ga7 -0.00019 -0.00137 -0.00224
Ga8 0.00231 -0.00109 -0.00009
Ga9 0.00002 0.00001 0.00098
Ga10 -0.00088 -0.00167 0.00042
Ga11 0.00129 0.00058 -0.00129
Ga12 -0.00038 -0.00157 -0.00044
Ga13 0.00634 -0.00578 -0.00098
Ga14 -0.00118 -0.00080 -0.00287
Ga15 -0.00091 -0.00052 -0.00037
Ga16 -0.00231 -0.00081 -0.00037
Ga17 0.00124 0.00016 -0.00075
Ga18 -0.00064 0.00207 -0.00080
Ga19 0.00013 0.00178 -0.00065
Ga20 -0.00169 0.00099 0.00460
Ga21 -0.00236 0.00019 -0.00080
Ga22 -0.00205 0.00232 0.00300
Ga23 -0.00044 -0.00017 -0.00177
Ga24 0.00431 -0.00315 0.00161
Ga25 0.00004 0.00205 0.00178
Ga26 -0.00774 -0.01000 0.00428
Ga27 0.00208 0.00385 0.00018
Ga28 0.00050 -0.00177 0.00113
Ga29 -0.00422 -0.00748 0.00374
Ga30 0.00719 -0.00783 -0.00187
Ga31 0.00017 0.00035 0.00005
Ga32 0.00082 -0.00120 0.00031
Zn1 0.00032 0.00007 -0.00082
Zn2 0.00173 -0.00106 -0.00032
Zn3 0.00093 -0.00156 0.00148
Zn4 -0.00159 0.00034 0.00075
Zn5 0.00093 -0.00049 0.00094
Zn6 0.00004 -0.00034 -0.00068
Zn7 -0.01612 0.06205 -0.04573
Zn8 0.00185 -0.00026 -0.00038
Zn9 -0.00073 0.00141 0.00378
Zn10 0.00009 -0.00085 0.00214
Zn11 0.00203 0.00021 0.00171
Zn12 0.00194 -0.00011 -0.00073

Zn7 moved by 0.00149 0.00497 0.01407
Co1 -0.00049 0.00298 -0.00002
Co2 -0.00276 0.00024 -0.00057
Co3 0.00553 -0.01314 0.02170
Co4 0.00832 -0.01603 0.02196
Ga1 0.00096 0.00083 -0.00226
Ga2 -0.00252 0.00014 0.00003
Ga3 -0.00074 -0.00008 0.00073
Ga4 -0.00016 -0.00052 -0.00004
Ga5 0.00440 0.00756 0.01011
Ga6 -0.00119 -0.00017 -0.00051
Ga7 -0.00076 -0.00023 -0.00192
Ga8 0.00184 -0.00122 -0.00020
Ga9 -0.00007 0.00011 0.00050
Ga10 0.00089 0.00036 -0.00002
Ga11 0.00125 0.00052 -0.00211
Ga12 0.00072 0.00009 -0.00041
Ga13 -0.00056 0.00105 -0.00026
Ga14 0.00542 0.00555 0.01194
Ga15 -0.00133 -0.00081 -0.00158
Ga16 -0.00182 -0.00037 0.00041
Ga17 0.00123 -0.00020 -0.00066
Ga18 -0.00109 0.00175 -0.00058
Ga19 0.00002 0.00163 -0.00049
Ga20 -0.00422 -0.00179 0.00616
Ga21 -0.00224 0.00037 -0.00124
Ga22 -0.00466 -0.00043 0.00516
Ga23 -0.00120 -0.00037 -0.00115
Ga24 0.00420 -0.00286 0.00205
Ga25 0.00293 -0.00091 0.00017
Ga26 -0.00026 -0.00221 -0.00193
Ga27 0.00547 0.00048 -0.00165
Ga28 0.00097 -0.00092 0.00110
Ga29 0.00040 -0.00335 -0.00061
Ga30 0.00056 -0.00067 -0.00138
Ga31 0.00010 0.00039 -0.00031
Ga32 0.00055 -0.00102 0.00058
Zn1 -0.00080 -0.00002 -0.00073
Zn2 0.00176 -0.00070 -0.00078
Zn3 0.00131 -0.00158 0.00155
Zn4 -0.00167 0.00051 0.00033
Zn5 0.00016 -0.00068 0.00098
Zn6 0.00057 -0.00017 -0.00050
Zn7 -0.02546 0.02488 -0.07129
Zn8 0.00139 0.00096 -0.00005
Zn9 -0.00086 0.00140 0.00329
Zn10 0.00034 -0.00083 0.00288
Zn11 0.00164 -0.00016 0.00219
Zn12 0.00194 -0.00036 -0.00055

Zn7 moved by -0.00149 -0.00497 -0.01407
Co1 -0.00109 0.00160 -0.00121
Co2 -0.00353 -0.00046 -0.00186
Co3 -0.00924 0.01761 -0.02593
Co4 -0.00472 0.01048 -0.01670
Ga1 0.00059 0.00157 -0.00238
Ga2 -0.00125 0.00044 0.00111
Ga3 -0.00117 0.00030 0.00049
Ga4 0.00021 -0.00097 -0.00018
Ga5 -0.00588 -0.00449 -0.01084
Ga6 -0.00125 -0.00049 -0.00115
Ga7 0.00006 -0.00124 -0.00214
Ga8 0.00257 -0.00085 0.00104
Ga9 -0.00028 0.00004 0.00140
Ga10 -0.00121 -0.00187 0.00122
Ga11 0.00106 0.00088 -0.00090
Ga12 -0.00115 -0.00181 0.00038
Ga13 0.00113 0.00120 0.00138
Ga14 -0.00592 -0.00757 -0.01163
Ga15 -0.00160 -0.00027 -0.00248
Ga16 -0.00146 0.00114 -0.00131
Ga17 0.00102 0.00035 -0.00063
Ga18 -0.00081 0.00211 -0.00077
Ga19 0.00035 0.00196 -0.00082
Ga20 0.00434 0.00048 -0.00265
Ga21 -0.00197 -0.00014 -0.00113
Ga22 0.00388 0.00205 -0.00446
Ga23 -0.00035 0.00014 -0.00134
Ga24 0.00118 -0.00177 -0.00022
Ga25 -0.00481 0.00101 0.00135
Ga26 0.00033 0.00233 0.00163
Ga27 -0.00355 0.00282 0.00028
Ga28 0.00070 -0.00124 0.00100
Ga29 0.00110 0.00086 0.00182
Ga30 0.00204 0.00000 0.00090
Ga31 0.00065 -0.00044 -0.00046
Ga32 -0.00160 0.00024 -0.00106
Zn1 0.00043 -0.00014 -0.00084
Zn2 0.00139 -0.00126 -0.00015
Zn3 0.00100 -0.00138 0.00142
Zn4 -0.00194 0.00011 0.00084
Zn5 0.00101 -0.00053 0.00107
Zn6 0.00016 -0.00022 -0.00070
Zn7 0.02402 -0.02455 0.07160
Zn8 0.00187 -0.00040 -0.00041
Zn9 -0.00111 0.00136 0.00231
Zn10 0.00078 0.00076 0.00144
Zn11 0.00198 0.00040 0.00234
Zn12 0.00205 -0.00012 -0.00070

Zn8 moved by 0.01500 -0.00001 0.00004
Co1 -0.00032 0.00244 -0.00116
Co2 0.02519 -0.00981 0.00877
Co3 -0.00150 0.00151 -0.00206
Co4 0.00176 -0.00220 0.00282
Ga1 0.01314 -0.00934 -0.02079
Ga2 -0.00132 -0.00057 0.00229
Ga3 0.00998 0.00801 -0.00073
Ga4 0.00377 0.00198 0.01573
Ga5 -0.00080 0.00114 -0.00087
Ga6 -0.00087 -0.00017 -0.00057
Ga7 0.00036 -0.00101 -0.00214
Ga8 0.00215 -0.00083 -0.00055
Ga9 0.00081 0.00017 0.00120
Ga10 0.01455 -0.00122 -0.00786
Ga11 -0.00450 -0.00167 -0.00030
Ga12 -0.00056 -0.00087 -0.00004
Ga13 0.00047 0.00128 0.00059
Ga14 0.00813 -0.03193 -0.00004
Ga15 -0.00157 -0.00059 -0.00241
Ga16 -0.00163 0.00032 -0.00116
Ga17 0.00215 0.00045 -0.00015
Ga18 -0.00159 0.00197 -0.00087
Ga19 0.00001 0.00258 -0.00075
Ga20 0.00040 0.00009 0.00155
Ga21 -0.00213 0.00055 -0.00134
Ga22 -0.00028 0.00120 0.00059
Ga23 -0.00062 -0.00005 -0.00023
Ga24 0.00241 -0.00273 0.00065
Ga25 -0.00097 0.00000 0.00093
Ga26 0.00025 0.00057 0.00056
Ga27 0.00073 0.00191 -0.00028
Ga28 0.00080 -0.00244 0.00290
Ga29 0.00165 -0.00173 0.00010
Ga30 0.00262 0.00217 0.00882
Ga31 0.00109 -0.00218 -0.00117
Ga32 0.00036 -0.00040 -0.00041
Zn1 0.01361 0.00939 -0.00169
Zn2 0.00202 -0.00083 -0.00098
Zn3 0.00129 -0.00153 0.00163
Zn4 -0.00256 0.00054 0.00073
Zn5 0.00061 -0.00064 0.00093
Zn6 0.00016 -0.00016 -0.00060
Zn7 -0.00088 0.00004 -0.00006
Zn8 -0.09171 0.03423 -0.00888
Zn9 -0.00093 0.00126 0.00307
Zn10 0.00056 -0.00030 0.00236
Zn11 0.00190 0.00008 0.00248
Zn12 0.00181 -0.00067 -0.00061

Zn8 moved by -0.01500 0.00001 -0.00004
Co1 -0.00125 0.00217 -0.00005
Co2 -0.03310 0.01054 -0.01201
Co3 -0.00180 0.00196 -0.00132
Co4 0.00148 -0.00247 0.00174
Ga1 -0.01205 0.01213 0.01688
Ga2 -0.00244 0.00115 -0.00112
Ga3 -0.01150 -0.00727 0.00200
Ga4 -0.00381 -0.00342 -0.01575
Ga5 -0.00041 0.00213 0.00067
Ga6 -0.00155 -0.00049 -0.00110
Ga7 -0.00106 -0.00043 -0.00193
Ga8 0.00224 -0.00124 0.00135
Ga9 -0.00116 -0.00004 0.00069
Ga10 -0.01429 -0.00040 0.00852
Ga11 0.00680 0.00287 -0.00256
Ga12 0.00016 -0.00083 -0.00001
Ga13 0.00016 0.00087 0.00053
Ga14 -0.00900 0.02904 -0.00026
Ga15 -0.00134 -0.00048 -0.00163
Ga16 -0.00166 0.00044 0.00026
Ga17 0.00010 -0.00026 -0.00114
Ga18 -0.00030 0.00189 -0.00050
Ga19 0.00035 0.00101 -0.00056
Ga20 -0.00017 -0.00134 0.00186
Ga21 -0.00208 -0.00033 -0.00102
Ga22 -0.00061 0.00037 0.00021
Ga23 -0.00095 -0.00020 -0.00228
Ga24 0.00297 -0.00189 0.00120
Ga25 -0.00088 0.00008 0.00056
Ga26 -0.00026 -0.00054 -0.00082
Ga27 0.00115 0.00141 -0.00106
Ga28 0.00084 0.00029 -0.00082
Ga29 -0.00010 -0.00071 0.00107
Ga30 -0.00008 -0.00274 -0.00944
Ga31 -0.00035 0.00213 0.00041
Ga32 -0.00140 -0.00037 -0.00006
Zn1 -0.01465 -0.01008 0.00017
Zn2 0.00110 -0.00114 0.00005
Zn3 0.00102 -0.00145 0.00134
Zn4 -0.00103 0.00009 0.00047
Zn5 0.00056 -0.00057 0.00112
Zn6 0.00058 -0.00024 -0.00060
Zn7 -0.00055 0.00047 0.00027
Zn8 0.09687 -0.03419 0.00878
Zn9 -0.00104 0.00149 0.00253
Zn10 0.00057 0.00023 0.00196
Zn11 0.00171 0.00016 0.00206
Zn12 0.00218 0.00019 -0.00065

Zn8 moved by 0.00070 0.01498 -0.00012
Co1 -0.00123 0.00222 -0.00118
Co2 -0.01695 0.00547 -0.00546
Co3 -0.00128 0.00211 -0.00084
Co4 0.00203 -0.00286 0.00144
Ga1 -0.00600 0.00096 0.00523
Ga2 -0.00334 0.00081 -0.00070
Ga3 0.00761 0.00782 0.00161
Ga4 0.00194 -0.00141 0.00888
Ga5 -0.00087 0.00173 -0.00034
Ga6 -0.00150 -0.00090 -0.00110
Ga7 -0.00022 -0.00071 -0.00178
Ga8 0.00201 -0.00105 0.00064
Ga9 -0.00054 -0.00025 0.00216
Ga10 -0.00258 -0.00474 0.00312
Ga11 0.00168 0.02952 -0.02552
Ga12 -0.00064 -0.00057 -0.00008
Ga13 0.00058 0.00141 0.00096
Ga14 -0.02534 0.04534 0.00003
Ga15 -0.00143 -0.00140 -0.00150
Ga16 -0.00116 0.00168 -0.00110
Ga17 0.00175 0.00064 0.00008
Ga18 -0.00093 0.00185 -0.00108
Ga19 -0.00021 0.00185 -0.00055
Ga20 0.00067 0.00186 0.00183
Ga21 -0.00203 0.00002 -0.00114
Ga22 0.00000 0.00093 0.00036
Ga23 -0.00030 -0.00013 -0.00114
Ga24 0.00232 -0.00234 0.00067
Ga25 -0.00118 -0.00034 0.00079
Ga26 0.00005 0.00045 0.00023
Ga27 0.00150 0.00094 -0.00189
Ga28 0.00062 -0.00046 0.00045
Ga29 0.00108 -0.00130 0.00052
Ga30 0.00111 -0.00184 0.00120
Ga31 -0.00029 0.00331 -0.00075
Ga32 -0.00009 0.00095 -0.00029
Zn1 0.00812 0.00332 -0.00119
Zn2 0.00139 -0.00045 -0.00154
Zn3 0.00121 -0.00145 0.00108
Zn4 -0.00197 0.00075 -0.00024
Zn5 0.00078 -0.00033 0.00103
Zn6 0.00044 -0.00038 -0.00050
Zn7 -0.00063 0.00077 0.00063
Zn8 0.03052 -0.09452 0.01122
Zn9 -0.00124 0.00133 0.00248
Zn10 0.00055 -0.00011 0.00208
Zn11 0.00192 0.00000 0.00215
Zn12 0.00208 -0.00045 -0.00095

Zn8 moved by -0.00070 -0.01498 0.00012
Co1 -0.00036 0.00238 -0.00002
Co2 0.01052 -0.00579 0.00297
Co3 -0.00201 0.00135 -0.00256
Co4 0.00125 -0.00189 0.00311
Ga1 0.00754 0.00130 -0.00984
Ga2 -0.00045 -0.00021 0.00185
Ga3 -0.00909 -0.00740 -0.00034
Ga4 -0.00192 -0.00019 -0.00912
Ga5 -0.00034 0.00155 0.00015
Ga6 -0.00093 0.00023 -0.00056
Ga7 -0.00049 -0.00074 -0.00229
Ga8 0.00238 -0.00103 0.00016
Ga9 0.00017 0.00039 -0.00025
Ga10 0.00219 0.00320 -0.00184
Ga11 0.00059 -0.02690 0.02125
Ga12 0.00023 -0.00112 0.00003
Ga13 0.00005 0.00075 0.00017
Ga14 0.02630 -0.05019 -0.00030
Ga15 -0.00149 0.00034 -0.00255
Ga16 -0.00212 -0.00084 0.00020
Ga17 0.00051 -0.00047 -0.00135
Ga18 -0.00096 0.00202 -0.00027
Ga19 0.00058 0.00175 -0.00075
Ga20 -0.00042 -0.00312 0.00159
Ga21 -0.00218 0.00021 -0.00122
Ga22 -0.00090 0.00063 0.00045
Ga23 -0.00126 -0.00010 -0.00136
Ga24 0.00306 -0.00228 0.00117
Ga25 -0.00066 0.00043 0.00070
Ga26 -0.00002 -0.00043 -0.00051
Ga27 0.00036 0.00238 0.00055
Ga28 0.00106 -0.00171 0.00165
Ga29 0.00045 -0.00114 0.00066
Ga30 0.00142 0.00130 -0.00163
Ga31 0.00102 -0.00332 0.00000
Ga32 -0.00097 -0.00171 -0.00018
Zn1 -0.00877 -0.00351 -0.00037
Zn2 0.00175 -0.00151 0.00062
Zn3 0.00110 -0.00152 0.00189
Zn4 -0.00164 -0.00012 0.00141
Zn5 0.00040 -0.00087 0.00103
Zn6 0.00030 -0.00003 -0.00070
Zn7 -0.00079 -0.00027 -0.00041
Zn8 -0.02892 0.09649 -0.01060
Zn9 -0.00074 0.00143 0.00312
Zn10 0.00057 0.00004 0.00224
Zn11 0.00169 0.00026 0.00239
Zn12 0.00191 -0.00003 -0.00031

Zn8 moved by 0.00149 0.00497 0.01407
Co1 -0.00091 0.00185 -0.00054
Co2 0.00403 -0.00255 -0.00019
Co3 -0.00034 0.00106 -0.00168
Co4 0.00166 -0.00115 0.00226
Ga1 -0.01442 0.00762 0.00740
Ga2 -0.00086 -0.00109 0.00146
Ga3 0.00509 0.00516 -0.00187
Ga4 0.01389 0.00748 0.03198
Ga5 -0.00104 0.00152 0.00014
Ga6 -0.00095 -0.00028 -0.00099
Ga7 -0.00010 -0.00063 -0.00214
Ga8 0.00109 -0.00236 0.00441
Ga9 0.00037 -0.00018 0.00074
Ga10 -0.00634 -0.00071 0.00538
Ga11 -0.00065 -0.01270 0.00301
Ga12 -0.00039 -0.00078 0.00026
Ga13 0.00027 0.00113 0.00058
Ga14 -0.00763 0.01085 -0.00425
Ga15 -0.00136 -0.00057 -0.00174
Ga16 -0.00153 0.00116 -0.00081
Ga17 0.00204 -0.00085 -0.00104
Ga18 -0.00077 0.00204 -0.00100
Ga19 -0.00059 0.00251 -0.00020
Ga20 0.00018 -0.00041 0.00165
Ga21 -0.00216 -0.00031 -0.00101
Ga22 0.00019 0.00061 0.00010
Ga23 0.00032 0.00076 -0.00086
Ga24 0.00247 -0.00251 0.00079
Ga25 -0.00138 0.00022 0.00059
Ga26 0.00009 -0.00059 0.00010
Ga27 0.00136 0.00126 -0.00084
Ga28 0.00082 -0.00150 0.00203
Ga29 0.00002 -0.00055 0.00198
Ga30 0.00628 0.00400 0.01131
Ga31 -0.00019 0.00051 -0.00084
Ga32 -0.00045 -0.00007 -0.00025
Zn1 0.00348 0.00131 -0.00268
Zn2 0.00132 -0.00151 -0.00039
Zn3 0.00124 -0.00150 0.00159
Zn4 -0.00252 0.00055 -0.00086
Zn5 0.00072 -0.00044 0.00085
Zn6 0.00017 -0.00030 -0.00077
Zn7 -0.00069 0.00055 0.00039
Zn8 -0.00474 -0.01889 -0.05895
Zn9 -0.00150 0.00026 0.00164
Zn10 0.00051 -0.00010 0.00204
Zn11 0.00198 0.00024 0.00225
Zn12 0.00190 -0.00013 -0.00101

Zn8 moved by -0.00149 -0.00497 -0.01407
Co1 -0.00068 0.00275 -0.00066
Co2 -0.01026 0.00235 -0.00217
Co3 -0.00297 0.00239 -0.00176
Co4 0.00158 -0.00357 0.00230
Ga1 0.01537 -0.00502 -0.01177
Ga2 -0.00293 0.00170 -0.00032
Ga3 -0.00692 -0.00489 0.00303
Ga4 -0.01283 -0.00845 -0.03024
Ga5 -0.00015 0.00177 -0.00031
Ga6 -0.00148 -0.00039 -0.00066
Ga7 -0.00061 -0.00082 -0.00192
Ga8 0.00329 0.00026 -0.00355
Ga9 -0.00073 0.00034 0.00115
Ga10 0.00620 -0.00080 -0.00413
Ga11 0.00297 0.01415 -0.00587
Ga12 -0.00001 -0.00092 -0.00031
Ga13 0.00037 0.00102 0.00054
Ga14 0.00681 -0.01295 0.00411
Ga15 -0.00156 -0.00049 -0.00229
Ga16 -0.00176 -0.00039 -0.00009
Ga17 0.00022 0.00103 -0.00023
Ga18 -0.00113 0.00183 -0.00035
Ga19 0.00095 0.00109 -0.00110
Ga20 0.00005 -0.00083 0.00176
Ga21 -0.00204 0.00054 -0.00134
Ga22 -0.00109 0.00096 0.00071
Ga23 -0.00188 -0.00102 -0.00165
Ga24 0.00292 -0.00211 0.00106
Ga25 -0.00046 -0.00013 0.00090
Ga26 -0.00009 0.00063 -0.00036
Ga27 0.00051 0.00207 -0.00050
Ga28 0.00085 -0.00067 0.00008
Ga29 0.00152 -0.00189 -0.00084
Ga30 -0.00411 -0.00470 -0.01241
Ga31 0.00094 -0.00058 0.00007
Ga32 -0.00059 -0.00070 -0.00023
Zn1 -0.00381 -0.00142 0.00115
Zn2 0.00182 -0.00044 -0.00056
Zn3 0.00107 -0.00147 0.00138
Zn4 -0.00108 0.00008 0.00204
Zn5 0.00045 -0.00077 0.00121
Zn6 0.00056 -0.00011 -0.00043
Zn7 -0.00075 -0.00005 -0.00018
Zn8 0.00760 0.01850 0.05645
Zn9 -0.00047 0.00248 0.00395
Zn10 0.00060 0.00002 0.00229
Zn11 0.00162 0.00000 0.00230
Zn12 0.00209 -0.00035 -0.00024

Zn9 moved by 0.01500 -0.00001 0.00004
Co1 -0.00091 0.00242 -0.00052
Co2 -0.00234 -0.00030 -0.00049
Co3 -0.00196 0.00325 -0.00192
Co4 0.00217 -0.00247 0.00224
Ga1 0.00105 0.00229 -0.00060
Ga2 -0.00171 0.00021 0.00081
Ga3 -0.00116 0.00030 0.00159
Ga4 -0.00068 -0.00527 -0.00358
Ga5 -0.00475 -0.00036 -0.00066
Ga6 -0.00141 -0.00061 -0.00108
Ga7 -0.00051 -0.00058 -0.00197
Ga8 0.00510 0.00321 0.00212
Ga9 -0.00037 0.00004 0.00127
Ga10 -0.00042 -0.00078 0.00044
Ga11 0.00168 0.00102 -0.00150
Ga12 -0.00025 -0.00081 0.00002
Ga13 0.00020 0.00103 0.00050
Ga14 -0.00042 -0.00134 -0.00024
Ga15 -0.00163 -0.00042 -0.00221
Ga16 -0.00179 -0.00016 -0.00003
Ga17 0.00913 0.00925 -0.01531
Ga18 -0.00257 0.00203 -0.00114
Ga19 -0.00090 0.00060 0.00270
Ga20 0.00008 -0.00071 0.00164
Ga21 -0.00231 0.00041 -0.00056
Ga22 0.00897 -0.00285 0.00552
Ga23 0.00819 0.00433 0.00001
Ga24 0.01124 -0.01061 -0.01307
Ga25 -0.00076 -0.00021 -0.00039
Ga26 -0.00022 0.00013 -0.00022
Ga27 0.00089 0.00179 -0.00080
Ga28 0.00074 -0.00111 0.00100
Ga29 0.00205 -0.00021 0.00296
Ga30 0.00139 -0.00018 0.00004
Ga31 0.00078 0.00044 -0.00054
Ga32 -0.00037 -0.00062 -0.00008
Zn1 -0.00005 -0.00021 -0.00053
Zn2 0.00191 -0.00190 -0.00073
Zn3 0.00127 -0.00137 0.00152
Zn4 -0.00059 -0.00113 0.00051
Zn5 0.00043 0.00034 0.00096
Zn6 0.00031 -0.00048 -0.00067
Zn7 -0.00049 -0.00002 0.00031
Zn8 0.00169 0.00001 -0.00070
Zn9 -0.03463 -0.00171 0.01902
Zn10 -0.00022 0.00277 0.00316
Zn11 0.00199 0.00031 0.00220
Zn12 0.00215 0.00024 -0.00100

Zn9 moved by -0.01500 0.00001 -0.00004
Co1 -0.00068 0.00217 -0.00068
Co2 -0.00394 0.00007 -0.00196
Co3 -0.00143 0.00020 -0.00158
Co4 0.00107 -0.00222 0.00232
Ga1 0.00050 0.00010 -0.00407
Ga2 -0.00203 0.00036 0.00034
Ga3 -0.00074 -0.00009 -0.00037
Ga4 0.00064 0.00379 0.00334
Ga5 0.00356 0.00376 0.00041
Ga6 -0.00103 -0.00005 -0.00058
Ga7 -0.00020 -0.00086 -0.00209
Ga8 -0.00068 -0.00538 -0.00135
Ga9 0.00001 0.00009 0.00062
Ga10 0.00008 -0.00075 0.00079
Ga11 0.00062 0.00039 -0.00151
Ga12 -0.00014 -0.00088 -0.00007
Ga13 0.00043 0.00112 0.00062
Ga14 -0.00039 -0.00090 -0.00007
Ga15 -0.00129 -0.00067 -0.00183
Ga16 -0.00149 0.00094 -0.00089
Ga17 -0.00683 -0.00887 0.01352
Ga18 0.00067 0.00180 -0.00021
Ga19 0.00131 0.00304 -0.00412
Ga20 0.00014 -0.00054 0.00176
Ga21 -0.00190 -0.00018 -0.00181
Ga22 -0.00961 0.00427 -0.00443
Ga23 -0.01026 -0.00448 -0.00264
Ga24 -0.00612 0.00634 0.01546
Ga25 -0.00109 0.00030 0.00185
Ga26 0.00023 -0.00011 -0.00003
Ga27 0.00099 0.00155 -0.00054
Ga28 0.00094 -0.00106 0.00112
Ga29 -0.00052 -0.00225 -0.00180
Ga30 0.00115 -0.00038 -0.00053
Ga31 -0.00002 -0.00048 -0.00022
Ga32 -0.00067 -0.00016 -0.00040
Zn1 -0.00032 0.00005 -0.00104
Zn2 0.00122 -0.00006 -0.00020
Zn3 0.00104 -0.00159 0.00145
Zn4 -0.00306 0.00172 0.00066
Zn5 0.00073 -0.00155 0.00110
Zn6 0.00042 0.00008 -0.00052
Zn7 -0.00094 0.00053 -0.00011
Zn8 0.00158 0.00053 0.00023
Zn9 0.03332 0.00397 -0.01319
Zn10 0.00128 -0.00287 0.00117
Zn11 0.00162 -0.00007 0.00233
Zn12 0.00184 -0.00071 -0.00025

Zn9 moved by 0.00070 0.01498 -0.00012
Co1 -0.00111 0.00190 -0.00053
Co2 -0.00278 0.00038 -0.00057
Co3 0.00025 0.00182 -0.00131
Co4 0.00163 -0.00199 0.00206
Ga1 0.00183 0.00093 -0.00108
Ga2 -0.00141 -0.00020 0.00094
Ga3 -0.00120 -0.00028 0.00104
Ga4 -0.00394 0.00137 0.01045
Ga5 -0.00031 0.01125 -0.01218
Ga6 -0.00218 -0.00005 -0.00131
Ga7 -0.00065 -0.00087 -0.00182
Ga8 0.01242 0.01184 0.00376
Ga9 -0.00067 -0.00025 0.00076
Ga10 0.00002 -0.00093 0.00055
Ga11 0.00113 0.00085 -0.00142
Ga12 0.00030 -0.00109 0.00006
Ga13 0.00050 0.00118 0.00071
Ga14 -0.00047 -0.00025 -0.00003
Ga15 -0.00129 -0.00183 -0.00220
Ga16 -0.00104 0.00056 0.00044
Ga17 0.00992 0.00279 -0.01176
Ga18 -0.00193 0.00404 -0.00057
Ga19 -0.00232 0.00400 -0.00480
Ga20 -0.00018 -0.00072 0.00196
Ga21 -0.00130 0.00007 -0.00136
Ga22 -0.00273 -0.00103 -0.00100
Ga23 -0.00276 -0.00182 -0.00089
Ga24 -0.00895 0.00021 0.01005
Ga25 -0.00096 0.00028 -0.00049
Ga26 -0.00025 0.00003 0.00017
Ga27 0.00112 0.00153 -0.00050
Ga28 0.00096 -0.00108 0.00081
Ga29 0.00154 -0.00117 0.00220
Ga30 0.00088 0.00002 -0.00006
Ga31 0.00007 -0.00014 -0.00004
Ga32 -0.00069 -0.00031 -0.00018
Zn1 -0.00005 -0.00006 -0.00078
Zn2 0.00188 -0.00204 -0.00038
Zn3 0.00130 -0.00107 0.00138
Zn4 -0.00216 0.00056 0.00076
Zn5 0.00072 0.00000 0.00106
Zn6 0.00041 -0.00045 -0.00049
Zn7 -0.00091 0.00022 0.00016
Zn8 0.00152 0.00021 -0.00139
Zn9 -0.00542 -0.03688 0.00063
Zn10 0.00382 0.00815 0.00587
Zn11 0.00202 -0.00004 0.00214
Zn12 0.00341 0.00039 -0.00081

Zn9 moved by -0.00070 -0.01498 0.00012
Co1 -0.00048 0.00270 -0.00067
Co2 -0.00351 -0.00061 -0.00188
Co3 -0.00356 0.00162 -0.00228
Co4 0.00161 -0.00270 0.00249
Ga1 -0.00028 0.00148 -0.00357
Ga2 -0.00233 0.00077 0.00020
Ga3 -0.00070 0.00049 0.00017
Ga4 0.00412 -0.00292 -0.01102
Ga5 -0.00088 -0.00841 0.01250
Ga6 -0.00027 -0.00061 -0.00034
Ga7 -0.00006 -0.00058 -0.00221
Ga8 -0.00850 -0.01482 -0.00322
Ga9 0.00029 0.00038 0.00112
Ga10 -0.00037 -0.00059 0.00069
Ga11 0.00117 0.00055 -0.00160
Ga12 -0.00069 -0.00058 -0.00012
Ga13 0.00014 0.00097 0.00041
Ga14 -0.00034 -0.00200 -0.00028
Ga15 -0.00162 0.00075 -0.00185
Ga16 -0.00226 0.00021 -0.00135
Ga17 -0.00758 -0.00277 0.01027
Ga18 0.00000 -0.00016 -0.00078
Ga19 0.00262 -0.00040 0.00337
Ga20 0.00041 -0.00053 0.00144
Ga21 -0.00291 0.00017 -0.00100
Ga22 0.00179 0.00263 0.00178
Ga23 0.00126 0.00159 -0.00160
Ga24 0.01420 -0.00491 -0.00811
Ga25 -0.00087 -0.00020 0.00195
Ga26 0.00026 -0.00001 -0.00042
Ga27 0.00075 0.00181 -0.00084
Ga28 0.00071 -0.00109 0.00130
Ga29 -0.00001 -0.00129 -0.00105
Ga30 0.00166 -0.00057 -0.00041
Ga31 0.00069 0.00011 -0.00072
Ga32 -0.00035 -0.00046 -0.00029
Zn1 -0.00031 -0.00011 -0.00080
Zn2 0.00127 0.00009 -0.00053
Zn3 0.00100 -0.00189 0.00159
Zn4 -0.00146 0.00008 0.00042
Zn5 0.00044 -0.00122 0.00102
Zn6 0.00032 0.00006 -0.00070
Zn7 -0.00052 0.00028 0.00005
Zn8 0.00175 0.00033 0.00094
Zn9 0.00378 0.04078 0.00522
Zn10 -0.00255 -0.00783 -0.00125
Zn11 0.00159 0.00028 0.00240
Zn12 0.00060 -0.00087 -0.00044

Zn9 moved by 0.00149 0.00497 0.01407
Co1 -0.00139 0.00201 -0.00052
Co2 -0.00245 -0.00004 -0.00048
Co3 0.00332 0.00373 0.03496
Co4 0.00187 -0.00169 0.00227
Ga1 0.00261 0.00213 -0.00006
Ga2 -0.00123 0.00005 0.00081
Ga3 -0.00074 0.00039 -0.00009
Ga4 -0.00647 0.01089 0.01648
Ga5 -0.00226 -0.00776 0.00123
Ga6 -0.00205 -0.00059 -0.00091
Ga7 -0.00065 -0.00013 -0.00172
Ga8 0.00850 0.00733 0.00077
Ga9 -0.00048 -0.00030 0.00099
Ga10 -0.00037 -0.00087 0.00038
Ga11 0.00084 0.00068 -0.00165
Ga12 0.00008 -0.00062 0.00023
Ga13 0.00034 0.00109 0.00056
Ga14 -0.00045 0.00005 -0.00006
Ga15 -0.00157 -0.00145 -0.00205
Ga16 -0.00118 0.00056 -0.00125
Ga17 -0.01089 -0.00845 0.01199
Ga18 -0.00158 0.00097 -0.00107
Ga19 0.00307 -0.00272 0.00364
Ga20 -0.00014 -0.00050 0.00175
Ga21 -0.00112 -0.00038 -0.00094
Ga22 0.00673 -0.00235 0.00164
Ga23 0.00112 0.00061 -0.00103
Ga24 -0.01707 0.00742 0.01065
Ga25 -0.00282 -0.00113 0.00286
Ga26 -0.00019 -0.00024 -0.00029
Ga27 0.00119 0.00198 -0.00015
Ga28 0.00091 -0.00119 0.00100
Ga29 0.00369 0.00009 0.00339
Ga30 0.00004 0.00113 0.00179
Ga31 0.00022 0.00004 -0.00124
Ga32 -0.00014 -0.00070 0.00024
Zn1 -0.00002 -0.00023 -0.00059
Zn2 0.00169 -0.00196 -0.00036
Zn3 0.00144 -0.00126 0.00145
Zn4 -0.00254 0.00096 0.00098
Zn5 0.00016 -0.00054 0.00100
Zn6 0.00049 -0.00038 -0.00032
Zn7 -0.00037 -0.00073 0.00095
Zn8 0.00187 -0.00010 -0.00172
Zn9 0.00979 -0.01542 -0.09242
Zn10 0.00426 0.00972 0.00495
Zn11 0.00187 0.00045 0.00245
Zn12 0.00207 -0.00054 -0.00050

Zn9 moved by -0.00149 -0.00497 -0.01407
Co1 -0.00020 0.00259 -0.00068
Co2 -0.00382 -0.00018 -0.00196
Co3 -0.00631 -0.00025 -0.03545
Co4 0.00137 -0.00299 0.00227
Ga1 -0.00109 0.00027 -0.00460
Ga2 -0.00252 0.00055 0.00035
Ga3 -0.00117 -0.00019 0.00129
Ga4 0.00694 -0.01305 -0.01765
Ga5 0.00105 0.01094 -0.00147
Ga6 -0.00038 -0.00007 -0.00076
Ga7 -0.00006 -0.00132 -0.00233
Ga8 -0.00422 -0.00968 0.00010
Ga9 0.00011 0.00042 0.00090
Ga10 0.00002 -0.00066 0.00085
Ga11 0.00147 0.00073 -0.00138
Ga12 -0.00048 -0.00107 -0.00028
Ga13 0.00029 0.00106 0.00056
Ga14 -0.00036 -0.00230 -0.00026
Ga15 -0.00134 0.00038 -0.00198
Ga16 -0.00212 0.00022 0.00035
Ga17 0.01343 0.00889 -0.01354
Ga18 -0.00031 0.00288 -0.00029
Ga19 -0.00273 0.00641 -0.00506
Ga20 0.00037 -0.00075 0.00166
Ga21 -0.00309 0.00060 -0.00141
Ga22 -0.00747 0.00384 -0.00083
Ga23 -0.00269 -0.00083 -0.00142
Ga24 0.02182 -0.01175 -0.00853
Ga25 0.00094 0.00120 -0.00137
Ga26 0.00019 0.00027 0.00004
Ga27 0.00068 0.00136 -0.00119
Ga28 0.00076 -0.00098 0.00112
Ga29 -0.00210 -0.00251 -0.00218
Ga30 0.00249 -0.00166 -0.00218
Ga31 0.00054 -0.00005 0.00049
Ga32 -0.00091 -0.00009 -0.00072
Zn1 -0.00034 0.00006 -0.00099
Zn2 0.00146 0.00000 -0.00057
Zn3 0.00086 -0.00170 0.00151
Zn4 -0.00108 -0.00034 0.00019
Zn5 0.00102 -0.00066 0.00106
Zn6 0.00025 -0.00001 -0.00088
Zn7 -0.00105 0.00121 -0.00069
Zn8 0.00142 0.00064 0.00127
Zn9 -0.01226 0.01815 0.09581
Zn10 -0.00301 -0.00938 -0.00049
Zn11 0.00174 -0.00021 0.00209
Zn12 0.00191 0.00004 -0.00076

Zn10 moved by 0.01500 -0.00001 0.00004
Co1 0.00036 0.00154 -0.00038
Co2 -0.00285 0.00021 -0.00042
Co3 -0.00197 0.00553 -0.00525
Co4 0.00140 -0.00279 0.00284
Ga1 0.00061 0.00095 -0.00217
Ga2 -0.00105 0.00088 -0.00027
Ga3 -0.00088 -0.00002 0.00056
Ga4 0.00024 -0.00081 0.00003
Ga5 -0.00019 0.00272 -0.00013
Ga6 -0.00116 -0.00003 -0.00101
Ga7 0.00057 -0.00083 -0.00200
Ga8 0.00212 -0.00106 0.00024
Ga9 0.00164 0.00736 0.00510
Ga10 -0.00039 -0.00062 -0.00054
Ga11 0.00104 0.00036 -0.00149
Ga12 -0.00039 -0.00079 0.00039
Ga13 0.00058 0.00124 0.00050
Ga14 -0.00026 -0.00126 -0.00002
Ga15 -0.00171 -0.00071 -0.00159
Ga16 -0.00143 0.00050 -0.00064
Ga17 0.00105 0.00023 -0.00130
Ga18 0.00112 -0.00313 0.01298
Ga19 0.00053 0.00168 0.00020
Ga20 -0.00012 -0.00093 0.00158
Ga21 0.00865 0.00108 -0.00026
Ga22 0.00009 -0.00026 0.00048
Ga23 -0.00019 -0.00058 -0.00175
Ga24 0.02127 0.00610 0.00051
Ga25 -0.00099 -0.00001 0.00095
Ga26 -0.00009 0.00003 -0.00012
Ga27 0.00103 0.00144 -0.00106
Ga28 0.00042 -0.00141 0.00110
Ga29 0.01317 -0.01419 0.02144
Ga30 0.00121 -0.00024 -0.00281
Ga31 0.00030 0.00018 -0.00057
Ga32 -0.00036 -0.00026 -0.00074
Zn1 -0.00032 -0.00009 -0.00080
Zn2 0.00160 -0.00080 -0.00033
Zn3 0.00112 -0.00108 0.00086
Zn4 -0.00199 -0.00002 0.00081
Zn5 0.00045 -0.00104 0.00104
Zn6 0.00608 -0.01391 -0.00330
Zn7 -0.00063 0.00071 -0.00030
Zn8 0.00162 0.00026 -0.00028
Zn9 -0.00171 0.00462 0.00561
Zn10 -0.05499 0.00800 -0.02254
Zn11 0.00058 -0.00009 0.00273
Zn12 0.00480 0.00129 -0.00788

Zn10 moved by -0.01500 0.00001 -0.00004
Co1 -0.00194 0.00309 -0.00083
Co2 -0.00342 -0.00042 -0.00202
Co3 -0.00119 -0.00203 0.00185
Co4 0.00184 -0.00190 0.00172
Ga1 0.00094 0.00143 -0.00249
Ga2 -0.00269 -0.00029 0.00143
Ga3 -0.00103 0.00023 0.00066
Ga4 -0.00020 -0.00068 -0.00026
Ga5 -0.00103 0.00057 -0.00006
Ga6 -0.00128 -0.00063 -0.00064
Ga7 -0.00128 -0.00061 -0.00207
Ga8 0.00227 -0.00101 0.00057
Ga9 -0.00208 -0.00712 -0.00311
Ga10 0.00005 -0.00092 0.00176
Ga11 0.00127 0.00103 -0.00152
Ga12 -0.00002 -0.00090 -0.00044
Ga13 0.00005 0.00091 0.00062
Ga14 -0.00055 -0.00098 -0.00028
Ga15 -0.00120 -0.00036 -0.00245
Ga16 -0.00185 0.00027 -0.00027
Ga17 0.00118 -0.00007 0.00000
Ga18 -0.00292 0.00708 -0.01448
Ga19 -0.00016 0.00191 -0.00150
Ga20 0.00033 -0.00033 0.00183
Ga21 -0.01219 -0.00056 -0.00204
Ga22 -0.00100 0.00184 0.00033
Ga23 -0.00138 0.00032 -0.00076
Ga24 -0.01668 -0.01132 0.00142
Ga25 -0.00086 0.00010 0.00053
Ga26 0.00009 -0.00001 -0.00014
Ga27 0.00084 0.00190 -0.00028
Ga28 0.00126 -0.00075 0.00103
Ga29 -0.01137 0.01130 -0.01956
Ga30 0.00135 -0.00030 0.00233
Ga31 0.00044 -0.00021 -0.00021
Ga32 -0.00067 -0.00052 0.00027
Zn1 -0.00004 -0.00007 -0.00078
Zn2 0.00155 -0.00117 -0.00060
Zn3 0.00119 -0.00185 0.00209
Zn4 -0.00162 0.00064 0.00035
Zn5 0.00073 -0.00017 0.00102
Zn6 -0.00537 0.01389 0.00211
Zn7 -0.00079 -0.00021 0.00051
Zn8 0.00164 0.00028 -0.00019
Zn9 -0.00021 -0.00187 0.00000
Zn10 0.05561 -0.00815 0.02646
Zn11 0.00303 0.00033 0.00179
Zn12 -0.00065 -0.00170 0.00628

Zn10 moved by 0.00070 0.01498 -0.00012
Co1 -0.00027 0.00328 -0.00058
Co2 -0.00299 0.00079 -0.00052
Co3 0.00133 0.02576 -0.01180
Co4 0.00141 -0.00287 0.00249
Ga1 0.00045 0.00123 -0.00246
Ga2 -0.00200 0.00047 0.00072
Ga3 -0.00097 0.00049 0.00097
Ga4 0.00031 -0.00076 -0.00015
Ga5 0.00069 0.00398 0.00026
Ga6 -0.00142 0.00191 -0.00180
Ga7 -0.00031 0.00121 -0.00172
Ga8 0.00280 -0.00194 -0.00043
Ga9 0.00406 0.00962 0.01087
Ga10 0.00109 -0.00039 0.00116
Ga11 0.00146 0.00102 -0.00162
Ga12 0.00038 -0.00057 -0.00018
Ga13 0.00123 0.00162 0.00041
Ga14 -0.00035 -0.00147 -0.00013
Ga15 -0.00156 -0.00045 -0.00203
Ga16 -0.00167 0.00017 -0.00022
Ga17 0.00079 -0.00003 -0.00118
Ga18 -0.00565 0.00512 -0.01651
Ga19 0.00132 0.00160 -0.00014
Ga20 -0.00028 -0.00057 0.00178
Ga21 0.00076 0.00188 -0.00017
Ga22 -0.00369 0.00494 0.00105
Ga23 -0.00193 0.00031 -0.00138
Ga24 0.01547 0.00042 0.00030
Ga25 0.00031 0.00072 0.00030
Ga26 -0.00041 0.00058 -0.00032
Ga27 0.00088 0.00179 -0.00056
Ga28 0.00079 -0.00130 0.00097
Ga29 -0.01434 0.00037 -0.01452
Ga30 0.00268 -0.00049 -0.00390
Ga31 0.00036 0.00009 -0.00021
Ga32 -0.00039 -0.00018 -0.00030
Zn1 -0.00015 0.00032 -0.00118
Zn2 0.00178 -0.00072 -0.00051
Zn3 0.00181 -0.00090 0.00135
Zn4 -0.00193 -0.00011 0.00042
Zn5 -0.00016 -0.00034 0.00124
Zn6 -0.01508 0.02194 0.00219
Zn7 -0.00133 0.00109 -0.00098
Zn8 0.00137 0.00021 -0.00024
Zn9 0.00169 0.00920 0.00983
Zn10 0.00676 -0.08847 0.02961
Zn11 0.00185 -0.00017 0.00304
Zn12 0.00305 -0.00039 -0.00320

Zn10 moved by -0.00070 -0.01498 0.00012
Co1 -0.00128 0.00137 -0.00061
Co2 -0.00330 -0.00103 -0.00193
Co3 -0.00504 -0.02420 0.00954
Co4 0.00183 -0.00183 0.00208
Ga1 0.00112 0.00116 -0.00218
Ga2 -0.00174 0.00012 0.00043
Ga3 -0.00095 -0.00027 0.00025
Ga4 -0.00027 -0.00073 -0.00008
Ga5 -0.00192 -0.00072 -0.00043
Ga6 -0.00099 -0.00252 0.00011
Ga7 -0.00037 -0.00262 -0.00234
Ga8 0.00158 -0.00012 0.00123
Ga9 -0.00410 -0.00900 -0.00837
Ga10 -0.00144 -0.00116 0.00006
Ga11 0.00085 0.00038 -0.00140
Ga12 -0.00079 -0.00109 0.00015
Ga13 -0.00060 0.00052 0.00070
Ga14 -0.00046 -0.00078 -0.00018
Ga15 -0.00136 -0.00061 -0.00201
Ga16 -0.00162 0.00060 -0.00069
Ga17 0.00145 0.00018 -0.00010
Ga18 0.00363 -0.00134 0.01488
Ga19 -0.00094 0.00200 -0.00117
Ga20 0.00050 -0.00068 0.00162
Ga21 -0.00490 -0.00169 -0.00218
Ga22 0.00285 -0.00342 -0.00025
Ga23 0.00038 -0.00055 -0.00111
Ga24 -0.01041 -0.00506 0.00156
Ga25 -0.00219 -0.00067 0.00121
Ga26 0.00041 -0.00054 0.00006
Ga27 0.00100 0.00155 -0.00078
Ga28 0.00088 -0.00086 0.00113
Ga29 0.01610 -0.00270 0.01594
Ga30 -0.00014 -0.00004 0.00342
Ga31 0.00039 -0.00012 -0.00057
Ga32 -0.00065 -0.00059 -0.00017
Zn1 -0.00021 -0.00049 -0.00039
Zn2 0.00137 -0.00125 -0.00041
Zn3 0.00049 -0.00205 0.00161
Zn4 -0.00169 0.00072 0.00075
Zn5 0.00134 -0.00087 0.00082
Zn6 0.01484 -0.02111 -0.00331
Zn7 -0.00009 -0.00062 0.00122
Zn8 0.00190 0.00033 -0.00022
Zn9 -0.00383 -0.00688 -0.00457
Zn10 -0.00429 0.08898 -0.02682
Zn11 0.00176 0.00042 0.00149
Zn12 0.00091 -0.00013 0.00198

Zn10 moved by 0.00149 0.00497 0.01407
Co1 -0.00272 0.00173 -0.00018
Co2 -0.00256 0.00056 -0.00104
Co3 -0.00417 -0.00007 0.00081
Co4 0.00134 -0.00273 0.00106
Ga1 0.00091 0.00082 -0.00212
Ga2 -0.00200 0.00019 0.00044
Ga3 -0.00124 0.00079 0.00114
Ga4 0.00002 -0.00098 -0.00006
Ga5 -0.00019 0.00182 -0.00015
Ga6 -0.00137 -0.00043 -0.00046
Ga7 -0.00076 0.00003 -0.00190
Ga8 0.00233 -0.00131 0.00039
Ga9 0.00450 0.01295 0.01209
Ga10 -0.00047 -0.00158 -0.00032
Ga11 0.00196 0.00199 -0.00027
Ga12 0.00007 -0.00082 -0.00029
Ga13 0.00110 0.00181 0.00095
Ga14 -0.00043 -0.00128 -0.00009
Ga15 -0.00101 0.00024 -0.00285
Ga16 -0.00172 0.00045 -0.00005
Ga17 0.00021 0.00134 0.00078
Ga18 0.00753 -0.00987 0.01907
Ga19 0.00155 0.00282 0.00173
Ga20 0.00056 -0.00070 0.00191
Ga21 0.00191 0.00139 -0.00291
Ga22 -0.00134 0.00185 0.00009
Ga23 -0.00127 0.00053 -0.00058
Ga24 0.00688 -0.00154 -0.00146
Ga25 -0.00112 0.00032 0.00126
Ga26 -0.00007 0.00055 -0.00005
Ga27 0.00074 0.00147 -0.00051
Ga28 0.00062 -0.00112 0.00084
Ga29 0.01866 -0.01487 0.01511
Ga30 -0.00070 -0.00185 0.00267
Ga31 0.00032 -0.00002 -0.00103
Ga32 -0.00112 -0.00002 -0.00015
Zn1 -0.00024 -0.00020 -0.00087
Zn2 0.00192 -0.00145 -0.00046
Zn3 0.00131 -0.00153 0.00147
Zn4 -0.00174 -0.00009 0.00057
Zn5 0.00028 -0.00041 0.00105
Zn6 -0.00373 0.00432 -0.00334
Zn7 -0.00043 0.00058 0.00037
Zn8 0.00174 0.00016 -0.00036
Zn9 0.00075 0.00744 0.00680
Zn10 -0.02539 -0.00224 -0.05456
Zn11 0.00179 0.00057 0.00117
Zn12 -0.00322 -0.00161 0.00424

Zn10 moved by -0.00149 -0.00497 -0.01407
Co1 0.00114 0.00290 -0.00101
Co2 -0.00372 -0.00079 -0.00139
Co3 0.00090 0.00371 -0.00429
Co4 0.00190 -0.00196 0.00348
Ga1 0.00066 0.00157 -0.00253
Ga2 -0.00174 0.00040 0.00072
Ga3 -0.00065 -0.00059 0.00006
Ga4 0.00003 -0.00051 -0.00017
Ga5 -0.00102 0.00148 -0.00003
Ga6 -0.00106 -0.00025 -0.00120
Ga7 0.00006 -0.00148 -0.00215
Ga8 0.00207 -0.00075 0.00041
Ga9 -0.00447 -0.01199 -0.00965
Ga10 0.00015 0.00003 0.00155
Ga11 0.00033 -0.00057 -0.00270
Ga12 -0.00048 -0.00086 0.00024
Ga13 -0.00048 0.00033 0.00017
Ga14 -0.00038 -0.00097 -0.00021
Ga15 -0.00192 -0.00130 -0.00121
Ga16 -0.00155 0.00033 -0.00084
Ga17 0.00203 -0.00121 -0.00207
Ga18 -0.00987 0.01447 -0.02127
Ga19 -0.00122 0.00078 -0.00306
Ga20 -0.00034 -0.00055 0.00149
Ga21 -0.00610 -0.00117 0.00050
Ga22 0.00044 -0.00026 0.00073
Ga23 -0.00029 -0.00078 -0.00192
Ga24 -0.00142 -0.00303 0.00333
Ga25 -0.00072 -0.00024 0.00022
Ga26 0.00007 -0.00051 -0.00021
Ga27 0.00113 0.00188 -0.00083
Ga28 0.00105 -0.00106 0.00127
Ga29 -0.01664 0.01197 -0.01368
Ga30 0.00318 0.00128 -0.00311
Ga31 0.00042 -0.00002 0.00025
Ga32 0.00008 -0.00076 -0.00032
Zn1 -0.00012 0.00004 -0.00071
Zn2 0.00122 -0.00052 -0.00046
Zn3 0.00099 -0.00144 0.00149
Zn4 -0.00187 0.00071 0.00060
Zn5 0.00089 -0.00079 0.00101
Zn6 0.00442 -0.00475 0.00202
Zn7 -0.00100 -0.00007 -0.00016
Zn8 0.00153 0.00038 -0.00011
Zn9 -0.00283 -0.00508 -0.00135
Zn10 0.02591 0.00107 0.05943
Zn11 0.00182 -0.00033 0.00336
Zn12 0.00747 0.00125 -0.00567

Zn11 moved by 0.01500 -0.00001 0.00004
Co1 -0.00038 0.00262 -0.00077
Co2 -0.00334 -0.00029 -0.00098
Co3 -0.00176 0.00151 -0.00175
Co4 0.00598 -0.00173 0.00323
Ga1 0.00080 0.00027 -0.00257
Ga2 -0.00180 0.00114 0.00071
Ga3 -0.00123 0.00027 0.00055
Ga4 0.00032 -0.00112 -0.00034
Ga5 -0.00087 0.00154 0.00013
Ga6 0.00149 0.00136 0.00044
Ga7 0.00004 -0.00051 -0.00125
Ga8 0.00259 -0.00106 0.00052
Ga9 0.00007 -0.00008 0.00126
Ga10 -0.00028 -0.00087 0.00073
Ga11 0.00116 0.00078 -0.00151
Ga12 -0.00039 -0.00048 0.00043
Ga13 0.00033 0.00105 0.00035
Ga14 -0.00104 -0.00137 -0.00007
Ga15 0.01375 -0.00239 0.00016
Ga16 -0.00192 -0.00095 -0.00100
Ga17 0.00089 0.00134 -0.00141
Ga18 0.02433 -0.00539 0.01942
Ga19 0.00241 -0.00789 -0.00306
Ga20 0.00521 0.00378 -0.00951
Ga21 -0.00209 -0.00016 -0.00317
Ga22 0.00011 0.00084 0.00074
Ga23 -0.00105 0.00120 -0.00136
Ga24 0.00254 -0.00241 0.00151
Ga25 -0.00088 0.00002 0.00083
Ga26 0.00026 -0.00035 -0.00067
Ga27 0.00170 0.00148 -0.00039
Ga28 0.00065 -0.00096 0.00077
Ga29 0.00122 -0.00115 0.00018
Ga30 0.00128 -0.00022 -0.00032
Ga31 0.00011 0.00034 -0.00100
Ga32 0.00213 0.00264 0.01300
Zn1 -0.00014 0.00014 -0.00083
Zn2 0.00231 0.01247 0.00021
Zn3 -0.00004 -0.00446 -0.00375
Zn4 -0.00195 0.00045 0.00085
Zn5 0.00079 -0.00025 0.00117
Zn6 0.00069 -0.00035 0.00034
Zn7 -0.00075 0.00002 0.00001
Zn8 0.00172 0.00038 -0.00009
Zn9 -0.00080 0.00158 0.00277
Zn10 -0.00067 0.00007 0.00223
Zn11 -0.07174 -0.01648 0.00155
Zn12 0.01825 0.01364 -0.01827

Zn11 moved by -0.01500 0.00001 -0.00004
Co1 -0.00122 0.00198 -0.00045
Co2 -0.00294 0.00005 -0.00147
Co3 -0.00151 0.00196 -0.00163
Co4 -0.00273 -0.00297 0.00128
Ga1 0.00076 0.00213 -0.00208
Ga2 -0.00195 -0.00055 0.00044
Ga3 -0.00068 -0.00005 0.00066
Ga4 -0.00028 -0.00038 0.00011
Ga5 -0.00034 0.00175 -0.00032
Ga6 -0.00398 -0.00199 -0.00210
Ga7 -0.00075 -0.00093 -0.00279
Ga8 0.00180 -0.00099 0.00030
Ga9 -0.00043 0.00021 0.00065
Ga10 -0.00006 -0.00065 0.00050
Ga11 0.00114 0.00062 -0.00151
Ga12 -0.00002 -0.00120 -0.00047
Ga13 0.00031 0.00110 0.00078
Ga14 0.00024 -0.00085 -0.00026
Ga15 -0.01775 0.00144 -0.00448
Ga16 -0.00137 0.00169 0.00007
Ga17 0.00139 -0.00121 0.00012
Ga18 -0.02515 0.00877 -0.01974
Ga19 -0.00207 0.01132 0.00175
Ga20 -0.00496 -0.00487 0.01261
Ga21 -0.00209 0.00038 0.00079
Ga22 -0.00101 0.00073 0.00007
Ga23 -0.00048 -0.00142 -0.00113
Ga24 0.00284 -0.00223 0.00033
Ga25 -0.00096 0.00006 0.00065
Ga26 -0.00026 0.00037 0.00041
Ga27 0.00017 0.00186 -0.00096
Ga28 0.00102 -0.00121 0.00135
Ga29 0.00032 -0.00130 0.00099
Ga30 0.00126 -0.00033 -0.00014
Ga31 0.00064 -0.00037 0.00022
Ga32 -0.00303 -0.00350 -0.01369
Zn1 -0.00023 -0.00031 -0.00072
Zn2 0.00066 -0.01433 -0.00116
Zn3 0.00244 0.00146 0.00667
Zn4 -0.00166 0.00017 0.00033
Zn5 0.00039 -0.00095 0.00089
Zn6 0.00004 -0.00005 -0.00152
Zn7 -0.00069 0.00048 0.00020
Zn8 0.00154 0.00016 -0.00038
Zn9 -0.00118 0.00117 0.00282
Zn10 0.00178 -0.00014 0.00208
Zn11 0.07592 0.01770 0.00202
Zn12 -0.01489 -0.01478 0.01789

Zn11 moved by 0.00070 0.01498 -0.00012
Co1 -0.00036 0.00289 -0.00123
Co2 -0.00327 0.00054 -0.00152
Co3 -0.00166 0.00149 -0.00107
Co4 -0.00022 -0.00180 0.00154
Ga1 0.00100 0.00099 -0.00302
Ga2 -0.00521 0.00164 -0.00113
Ga3 -0.00072 0.00005 -0.00008
Ga4 -0.00091 0.00063 -0.00034
Ga5 -0.00056 0.00188 -0.00020
Ga6 -0.00007 0.00035 -0.00034
Ga7 -0.00004 -0.00049 -0.00175
Ga8 0.00184 -0.00170 -0.00021
Ga9 0.00011 -0.00015 0.00085
Ga10 -0.00019 -0.00068 0.00036
Ga11 0.00097 0.00107 -0.00125
Ga12 -0.00056 -0.00080 0.00003
Ga13 0.00011 0.00116 0.00055
Ga14 -0.00099 -0.00118 -0.00040
Ga15 0.00049 -0.00202 -0.00226
Ga16 -0.00147 0.00079 -0.00037
Ga17 0.00336 0.00150 -0.00027
Ga18 -0.00876 -0.00250 -0.00648
Ga19 -0.00681 0.01942 0.00119
Ga20 0.00599 0.00209 -0.00957
Ga21 -0.00189 0.00003 -0.00167
Ga22 -0.00042 0.00084 0.00025
Ga23 0.00023 0.00126 -0.00146
Ga24 0.00272 -0.00261 0.00091
Ga25 -0.00096 -0.00004 0.00086
Ga26 0.00050 0.00029 0.00016
Ga27 0.00096 0.00159 -0.00069
Ga28 0.00064 -0.00106 0.00102
Ga29 0.00096 -0.00088 0.00045
Ga30 0.00106 -0.00005 -0.00051
Ga31 -0.00006 0.00156 0.00198
Ga32 0.00289 0.00078 0.01181
Zn1 -0.00032 0.00202 -0.00280
Zn2 0.01566 0.03605 0.00272
Zn3 -0.00148 0.00259 0.01531
Zn4 -0.00186 0.00045 0.00080
Zn5 0.00048 -0.00043 0.00073
Zn6 0.00087 -0.00020 -0.00031
Zn7 -0.00054 0.00014 -0.00018
Zn8 0.00159 0.00015 -0.00006
Zn9 -0.00080 0.00121 0.00318
Zn10 0.00029 -0.00033 0.00278
Zn11 -0.01931 -0.07544 0.00449
Zn12 0.01671 0.00688 -0.01279

Zn11 moved by -0.00070 -0.01498 0.00012
Co1 -0.00124 0.00171 0.00004
Co2 -0.00302 -0.00076 -0.00093
Co3 -0.00162 0.00199 -0.00229
Co4 0.00347 -0.00289 0.00302
Ga1 0.00057 0.00142 -0.00160
Ga2 0.00140 -0.00102 0.00230
Ga3 -0.00119 0.00018 0.00130
Ga4 0.00095 -0.00214 0.00011
Ga5 -0.00064 0.00142 0.00001
Ga6 -0.00239 -0.00101 -0.00134
Ga7 -0.00068 -0.00094 -0.00231
Ga8 0.00256 -0.00035 0.00102
Ga9 -0.00047 0.00028 0.00105
Ga10 -0.00016 -0.00084 0.00087
Ga11 0.00134 0.00032 -0.00177
Ga12 0.00016 -0.00089 -0.00008
Ga13 0.00052 0.00099 0.00057
Ga14 0.00018 -0.00105 0.00009
Ga15 -0.00335 0.00094 -0.00174
Ga16 -0.00183 -0.00004 -0.00054
Ga17 -0.00114 -0.00138 -0.00103
Ga18 0.00684 0.00644 0.00509
Ga19 0.00779 -0.01681 -0.00246
Ga20 -0.00562 -0.00341 0.01272
Ga21 -0.00230 0.00020 -0.00072
Ga22 -0.00049 0.00072 0.00057
Ga23 -0.00176 -0.00153 -0.00102
Ga24 0.00266 -0.00203 0.00092
Ga25 -0.00088 0.00012 0.00061
Ga26 -0.00051 -0.00026 -0.00041
Ga27 0.00091 0.00176 -0.00065
Ga28 0.00103 -0.00111 0.00110
Ga29 0.00056 -0.00157 0.00072
Ga30 0.00147 -0.00051 0.00004
Ga31 0.00082 -0.00161 -0.00277
Ga32 -0.00396 -0.00139 -0.01239
Zn1 -0.00006 -0.00215 0.00118
Zn2 -0.01161 -0.03577 -0.00347
Zn3 0.00368 -0.00545 -0.01192
Zn4 -0.00175 0.00017 0.00038
Zn5 0.00070 -0.00076 0.00133
Zn6 -0.00014 -0.00020 -0.00090
Zn7 -0.00090 0.00037 0.00039
Zn8 0.00166 0.00039 -0.00042
Zn9 -0.00120 0.00152 0.00240
Zn10 0.00083 0.00025 0.00155
Zn11 0.02191 0.07408 -0.00055
Zn12 -0.01313 -0.00738 0.01189

Zn11 moved by 0.00149 0.00497 0.01407
Co1 -0.00130 0.00165 -0.00166
Co2 -0.00301 -0.00004 -0.00105
Co3 -0.00138 0.00180 -0.00128
Co4 0.00257 -0.00240 0.00486
Ga1 0.00076 0.00115 -0.00248
Ga2 -0.00385 0.00228 -0.00100
Ga3 -0.00104 0.00009 0.00030
Ga4 -0.00056 -0.00015 -0.00014
Ga5 -0.00039 0.00180 -0.00038
Ga6 0.00058 0.00111 -0.00097
Ga7 0.00031 -0.00020 -0.00120
Ga8 0.00240 -0.00137 0.00051
Ga9 -0.00033 -0.00011 0.00140
Ga10 0.00004 -0.00062 0.00099
Ga11 0.00092 0.00112 -0.00126
Ga12 -0.00070 -0.00065 0.00019
Ga13 0.00061 0.00081 0.00017
Ga14 0.00001 -0.00082 -0.00043
Ga15 0.00346 -0.00134 -0.00149
Ga16 -0.00181 0.00006 -0.00056
Ga17 0.00142 0.00053 -0.00004
Ga18 0.01661 -0.00502 0.00899
Ga19 -0.00306 0.00566 -0.00264
Ga20 -0.00948 -0.00812 0.01511
Ga21 -0.00192 -0.00021 0.00153
Ga22 -0.00078 0.00055 0.00033
Ga23 -0.00067 0.00024 -0.00101
Ga24 0.00320 -0.00268 0.00055
Ga25 -0.00018 -0.00022 0.00038
Ga26 0.00037 -0.00005 0.00139
Ga27 0.00059 0.00188 0.00074
Ga28 0.00082 -0.00082 0.00151
Ga29 0.00008 -0.00147 0.00049
Ga30 0.00146 -0.00054 -0.00030
Ga31 -0.00018 0.00153 0.00164
Ga32 0.01343 0.01023 0.03222
Zn1 -0.00041 -0.00029 -0.00023
Zn2 0.00667 0.01321 -0.00316
Zn3 -0.00398 0.01191 0.02408
Zn4 -0.00209 0.00046 0.00081
Zn5 0.00062 -0.00064 0.00093
Zn6 0.00077 -0.00025 0.00118
Zn7 -0.00099 0.00073 -0.00023
Zn8 0.00182 0.00012 -0.00017
Zn9 -0.00097 0.00122 0.00315
Zn10 0.00081 0.00057 0.00099
Zn11 -0.01087 -0.02475 -0.08691
Zn12 -0.01037 -0.00796 0.00416

Zn11 moved by -0.00149 -0.00497 -0.01407
Co1 -0.00030 0.00295 0.00050
Co2 -0.00327 -0.00019 -0.00139
Co3 -0.00191 0.00168 -0.00210
Co4 0.00066 -0.00228 -0.00033
Ga1 0.00080 0.00125 -0.00216
Ga2 0.00013 -0.00171 0.00216
Ga3 -0.00087 0.00013 0.00091
Ga4 0.00061 -0.00135 -0.00008
Ga5 -0.00081 0.00149 0.00020
Ga6 -0.00301 -0.00175 -0.00072
Ga7 -0.00101 -0.00123 -0.00286
Ga8 0.00200 -0.00069 0.00030
Ga9 -0.00001 0.00025 0.00050
Ga10 -0.00038 -0.00090 0.00024
Ga11 0.00139 0.00027 -0.00175
Ga12 0.00029 -0.00104 -0.00026
Ga13 0.00004 0.00134 0.00098
Ga14 -0.00082 -0.00142 0.00012
Ga15 -0.00641 0.00029 -0.00248
Ga16 -0.00147 0.00069 -0.00036
Ga17 0.00082 -0.00037 -0.00124
Ga18 -0.01805 0.00862 -0.01027
Ga19 0.00347 -0.00206 0.00144
Ga20 0.01011 0.00726 -0.01211
Ga21 -0.00226 0.00044 -0.00388
Ga22 -0.00011 0.00102 0.00048
Ga23 -0.00087 -0.00048 -0.00149
Ga24 0.00218 -0.00196 0.00129
Ga25 -0.00167 0.00030 0.00109
Ga26 -0.00035 0.00006 -0.00169
Ga27 0.00128 0.00149 -0.00212
Ga28 0.00085 -0.00134 0.00061
Ga29 0.00144 -0.00099 0.00067
Ga30 0.00108 -0.00002 -0.00016
Ga31 0.00095 -0.00158 -0.00243
Ga32 -0.01551 -0.01172 -0.03487
Zn1 0.00005 0.00012 -0.00134
Zn2 -0.00348 -0.01499 0.00206
Zn3 0.00583 -0.01389 -0.01978
Zn4 -0.00151 0.00017 0.00036
Zn5 0.00055 -0.00056 0.00113
Zn6 -0.00004 -0.00016 -0.00236
Zn7 -0.00045 -0.00023 0.00045
Zn8 0.00144 0.00042 -0.00030
Zn9 -0.00101 0.00152 0.00245
Zn10 0.00031 -0.00065 0.00335
Zn11 0.01512 0.02447 0.09278
Zn12 0.01422 0.00735 -0.00553

Zn12 moved by 0.01500 -0.00001 0.00004
Co1 0.00030 0.00234 -0.00083
Co2 -0.00283 0.00057 -0.00125
Co3 -0.00151 0.00124 -0.00174
Co4 0.00233 -0.00205 0.00143
Ga1 0.00086 0.00147 -0.00212
Ga2 -0.00166 0.00134 0.00037
Ga3 -0.00082 -0.00027 0.00053
Ga4 0.00006 -0.00155 -0.00015
Ga5 -0.00078 0.00178 -0.00011
Ga6 -0.00094 -0.00304 -0.00176
Ga7 -0.00045 -0.00148 -0.00233
Ga8 0.00245 -0.00112 0.00067
Ga9 0.00051 0.00051 -0.00011
Ga10 -0.00043 -0.00111 0.00026
Ga11 0.00121 0.00028 -0.00134
Ga12 -0.00025 -0.00063 -0.00022
Ga13 0.00037 0.00099 0.00050
Ga14 -0.00091 -0.00100 0.00036
Ga15 -0.00229 -0.00671 0.00766
Ga16 -0.00100 0.00176 -0.00027
Ga17 0.00554 0.01738 0.01113
Ga18 0.02815 -0.00271 -0.00099
Ga19 0.00175 0.00286 0.00015
Ga20 -0.00102 -0.00102 0.00250
Ga21 0.00323 0.00327 0.02211
Ga22 -0.00016 0.00102 0.00036
Ga23 0.00129 -0.00747 -0.00071
Ga24 0.00292 -0.00383 0.00280
Ga25 -0.00107 -0.00016 0.00125
Ga26 0.00035 0.00014 0.00016
Ga27 0.00114 0.00169 -0.00093
Ga28 0.00069 -0.00131 0.00040
Ga29 0.00130 -0.00127 0.00051
Ga30 0.00125 -0.00029 -0.00059
Ga31 0.00039 0.00030 -0.00082
Ga32 -0.00050 -0.00031 -0.00082
Zn1 0.00008 0.00003 -0.00121
Zn2 0.00158 -0.00093 -0.00060
Zn3 0.00333 0.00276 0.00272
Zn4 -0.00142 0.00078 0.00075
Zn5 0.00062 -0.00037 0.00086
Zn6 0.00246 -0.00060 -0.00108
Zn7 -0.00061 0.00029 0.00002
Zn8 0.00145 0.00036 -0.00035
Zn9 -0.00083 0.00275 0.00238
Zn10 0.00320 0.00081 -0.00394
Zn11 0.01866 0.01441 -0.01792
Zn12 -0.06797 -0.02188 -0.01768

Zn12 moved by -0.01500 0.00001 -0.00004
Co1 -0.00189 0.00228 -0.00037
Co2 -0.00346 -0.00079 -0.00119
Co3 -0.00179 0.00223 -0.00166
Co4 0.00090 -0.00263 0.00310
Ga1 0.00070 0.00091 -0.00254
Ga2 -0.00210 -0.00078 0.00080
Ga3 -0.00110 0.00048 0.00069
Ga4 -0.00002 0.00005 -0.00008
Ga5 -0.00043 0.00150 -0.00008
Ga6 -0.00149 0.00241 0.00012
Ga7 -0.00025 0.00004 -0.00173
Ga8 0.00195 -0.00094 0.00014
Ga9 -0.00086 -0.00037 0.00201
Ga10 0.00008 -0.00042 0.00098
Ga11 0.00109 0.00111 -0.00168
Ga12 -0.00016 -0.00106 0.00019
Ga13 0.00026 0.00116 0.00063
Ga14 0.00009 -0.00124 -0.00067
Ga15 -0.00055 0.00576 -0.01186
Ga16 -0.00228 -0.00098 -0.00065
Ga17 -0.00316 -0.01760 -0.01264
Ga18 -0.03183 0.00706 -0.00048
Ga19 -0.00143 0.00068 -0.00150
Ga20 0.00126 -0.00023 0.00091
Ga21 -0.00758 -0.00299 -0.02409
Ga22 -0.00072 0.00055 0.00044
Ga23 -0.00290 0.00711 -0.00177
Ga24 0.00243 -0.00080 -0.00095
Ga25 -0.00078 0.00023 0.00024
Ga26 -0.00035 -0.00010 -0.00042
Ga27 0.00074 0.00164 -0.00041
Ga28 0.00099 -0.00086 0.00169
Ga29 0.00026 -0.00118 0.00066
Ga30 0.00129 -0.00025 0.00013
Ga31 0.00034 -0.00035 0.00003
Ga32 -0.00055 -0.00046 0.00038
Zn1 -0.00043 -0.00019 -0.00036
Zn2 0.00157 -0.00104 -0.00034
Zn3 -0.00103 -0.00563 0.00026
Zn4 -0.00219 -0.00016 0.00043
Zn5 0.00055 -0.00083 0.00120
Zn6 -0.00173 0.00025 -0.00006
Zn7 -0.00082 0.00021 0.00019
Zn8 0.00182 0.00018 -0.00011
Zn9 -0.00114 -0.00003 0.00322
Zn10 -0.00224 -0.00097 0.00863
Zn11 -0.01448 -0.01353 0.02163
Zn12 0.07343 0.02062 0.01696

Zn12 moved by 0.00070 0.01498 -0.00012
Co1 0.00036 0.00423 0.00265
Co2 -0.00274 -0.00024 -0.00131
Co3 -0.00144 0.00303 -0.00222
Co4 0.00169 -0.00221 0.00386
Ga1 0.00112 0.00028 -0.00241
Ga2 -0.00150 0.00173 0.00038
Ga3 -0.00100 -0.00044 0.00056
Ga4 -0.00057 -0.00216 -0.00061
Ga5 -0.00069 0.00165 -0.00031
Ga6 -0.00173 0.00162 0.00057
Ga7 -0.00034 -0.00030 -0.00131
Ga8 0.00199 0.00076 -0.00023
Ga9 0.00018 0.00047 0.00101
Ga10 -0.00013 -0.00009 0.00068
Ga11 0.00126 0.00058 -0.00153
Ga12 -0.00034 -0.00079 0.00017
Ga13 0.00025 0.00104 0.00023
Ga14 -0.00024 -0.00153 -0.00001
Ga15 -0.00544 0.00346 -0.01497
Ga16 -0.00148 0.00033 0.00063
Ga17 0.02191 0.02613 0.02173
Ga18 -0.00646 -0.00120 0.00012
Ga19 0.00078 0.00154 0.00047
Ga20 -0.00084 -0.00072 0.00227
Ga21 0.00186 -0.00068 0.00878
Ga22 -0.00079 0.00125 0.00017
Ga23 -0.01048 0.01342 -0.00481
Ga24 0.00188 -0.00220 -0.00139
Ga25 -0.00092 0.00049 0.00072
Ga26 0.00037 0.00001 0.00014
Ga27 0.00098 0.00185 -0.00055
Ga28 0.00069 -0.00102 0.00084
Ga29 0.00030 -0.00138 0.00017
Ga30 0.00119 -0.00023 -0.00016
Ga31 0.00057 0.00029 0.00001
Ga32 -0.00022 -0.00078 -0.00182
Zn1 -0.00006 0.00004 -0.00103
Zn2 0.00195 -0.00011 -0.00070
Zn3 0.00342 0.00416 0.00436
Zn4 -0.00222 -0.00077 -0.00013
Zn5 0.00055 -0.00141 0.00090
Zn6 -0.00051 0.00045 -0.00009
Zn7 -0.00076 0.00012 0.00003
Zn8 0.00120 0.00009 0.00000
Zn9 -0.00051 0.00205 0.00220
Zn10 0.00225 -0.00017 0.00021
Zn11 0.01715 0.00725 -0.01084
Zn12 -0.02247 -0.05984 -0.00745

Zn12 moved by -0.00070 -0.01498 0.00012
Co1 -0.00194 0.00036 -0.00385
Co2 -0.00354 0.00002 -0.00113
Co3 -0.00186 0.00042 -0.00116
Co4 0.00154 -0.00248 0.00069
Ga1 0.00044 0.00211 -0.00224
Ga2 -0.00229 -0.00109 0.00076
Ga3 -0.00092 0.00066 0.00066
Ga4 0.00062 0.00069 0.00038
Ga5 -0.00052 0.00164 0.00013
Ga6 -0.00070 -0.00227 -0.00221
Ga7 -0.00038 -0.00111 -0.00273
Ga8 0.00242 -0.00283 0.00105
Ga9 -0.00054 -0.00034 0.00089
Ga10 -0.00022 -0.00144 0.00055
Ga11 0.00104 0.00082 -0.00149
Ga12 -0.00007 -0.00090 -0.00021
Ga13 0.00038 0.00111 0.00089
Ga14 -0.00057 -0.00073 -0.00030
Ga15 0.00238 -0.00448 0.01056
Ga16 -0.00180 0.00044 -0.00153
Ga17 -0.02055 -0.02727 -0.02418
Ga18 0.00468 0.00497 -0.00143
Ga19 -0.00043 0.00206 -0.00178
Ga20 0.00108 -0.00052 0.00113
Ga21 -0.00616 0.00072 -0.01132
Ga22 -0.00010 0.00029 0.00065
Ga23 0.00936 -0.01439 0.00233
Ga24 0.00349 -0.00241 0.00324
Ga25 -0.00093 -0.00041 0.00076
Ga26 -0.00037 0.00002 -0.00039
Ga27 0.00090 0.00149 -0.00079
Ga28 0.00099 -0.00115 0.00127
Ga29 0.00123 -0.00107 0.00101
Ga30 0.00135 -0.00032 -0.00031
Ga31 0.00017 -0.00032 -0.00080
Ga32 -0.00082 -0.00001 0.00136
Zn1 -0.00030 -0.00021 -0.00055
Zn2 0.00122 -0.00184 -0.00024
Zn3 -0.00086 -0.00664 -0.00122
Zn4 -0.00139 0.00138 0.00129
Zn5 0.00063 0.00019 0.00115
Zn6 0.00125 -0.00086 -0.00111
Zn7 -0.00067 0.00038 0.00019
Zn8 0.00207 0.00045 -0.00045
Zn9 -0.00148 0.00071 0.00339
Zn10 -0.00112 0.00014 0.00411
Zn11 -0.01315 -0.00698 0.01500
Zn12 0.02641 0.06100 0.00798

Zn12 moved by 0.00149 0.00497 0.01407
Co1 0.00008 0.00387 0.00241
Co2 -0.00294 0.00029 -0.00140
Co3 -0.00213 0.00205 -0.00149
Co4 0.00081 -0.00221 0.00109
Ga1 0.00090 0.00113 -0.00237
Ga2 -0.00208 0.00053 0.00055
Ga3 -0.00093 -0.00057 0.00048
Ga4 -0.00036 -0.00195 0.00006
Ga5 -0.00052 0.00176 -0.00010
Ga6 -0.00138 -0.00078 -0.00155
Ga7 0.00007 -0.00040 -0.00167
Ga8 0.00218 -0.00070 0.00036
Ga9 -0.00027 0.00055 0.00270
Ga10 -0.00076 -0.00084 0.00100
Ga11 0.00154 0.00063 -0.00155
Ga12 -0.00036 -0.00079 0.00005
Ga13 0.00053 0.00111 0.00086
Ga14 -0.00032 -0.00084 -0.00022
Ga15 0.00456 -0.00904 0.00964
Ga16 -0.00070 0.00059 0.00156
Ga17 0.01931 0.02901 0.01769
Ga18 0.00081 -0.00012 -0.00398
Ga19 0.00069 0.00259 -0.00032
Ga20 0.00079 -0.00002 0.00135
Ga21 0.01983 0.00841 0.04864
Ga22 -0.00065 0.00051 0.00051
Ga23 -0.00539 0.00330 -0.00463
Ga24 0.00343 -0.00318 0.00142
Ga25 -0.00058 -0.00039 0.00084
Ga26 0.00008 0.00024 0.00014
Ga27 0.00084 0.00146 -0.00006
Ga28 0.00043 -0.00048 0.00031
Ga29 0.00107 -0.00138 0.00184
Ga30 0.00144 -0.00071 -0.00029
Ga31 0.00044 0.00082 0.00058
Ga32 -0.00063 -0.00020 0.00227
Zn1 -0.00043 -0.00028 -0.00086
Zn2 0.00209 -0.00070 -0.00072
Zn3 0.00368 0.00375 0.00260
Zn4 -0.00221 0.00021 0.00048
Zn5 0.00051 -0.00128 0.00114
Zn6 -0.00036 0.00053 0.00048
Zn7 -0.00084 0.00031 0.00013
Zn8 0.00148 -0.00009 -0.00045
Zn9 -0.00116 0.00156 0.00279
Zn10 -0.00546 -0.00215 0.00749
Zn11 -0.00877 -0.00703 0.00684
Zn12 -0.02838 -0.02908 -0.09663

Zn12 moved by -0.00149 -0.00497 -0.01407
Co1 -0.00166 0.00073 -0.00359
Co2 -0.00334 -0.00051 -0.00105
Co3 -0.00117 0.00144 -0.00190
Co4 0.00242 -0.00246 0.00340
Ga1 0.00066 0.00125 -0.00227
Ga2 -0.00167 0.00004 0.00062
Ga3 -0.00099 0.00078 0.00073
Ga4 0.00041 0.00048 -0.00029
Ga5 -0.00069 0.00152 -0.00009
Ga6 -0.00106 0.00010 -0.00013
Ga7 -0.00078 -0.00103 -0.00239
Ga8 0.00221 -0.00139 0.00045
Ga9 -0.00010 -0.00038 -0.00076
Ga10 0.00042 -0.00068 0.00025
Ga11 0.00075 0.00076 -0.00147
Ga12 -0.00006 -0.00090 -0.00010
Ga13 0.00010 0.00105 0.00026
Ga14 -0.00050 -0.00143 -0.00008
Ga15 -0.00774 0.00839 -0.01399
Ga16 -0.00260 0.00018 -0.00251
Ga17 -0.01784 -0.03037 -0.01957
Ga18 -0.00254 0.00396 0.00264
Ga19 -0.00034 0.00100 -0.00096
Ga20 -0.00055 -0.00122 0.00206
Ga21 -0.02251 -0.00780 -0.04801
Ga22 -0.00025 0.00106 0.00030
Ga23 0.00383 -0.00349 0.00216
Ga24 0.00195 -0.00147 0.00039
Ga25 -0.00127 0.00047 0.00064
Ga26 -0.00006 -0.00021 -0.00041
Ga27 0.00103 0.00188 -0.00127
Ga28 0.00124 -0.00171 0.00179
Ga29 0.00045 -0.00110 -0.00065
Ga30 0.00110 0.00016 -0.00017
Ga31 0.00031 -0.00088 -0.00138
Ga32 -0.00042 -0.00059 -0.00275
Zn1 0.00007 0.00012 -0.00071
Zn2 0.00104 -0.00127 -0.00021
Zn3 -0.00128 -0.00650 0.00033
Zn4 -0.00140 0.00040 0.00068
Zn5 0.00066 0.00008 0.00091
Zn6 0.00111 -0.00093 -0.00166
Zn7 -0.00059 0.00019 0.00009
Zn8 0.00177 0.00063 -0.00002
Zn9 -0.00081 0.00120 0.00280
Zn10 0.00632 0.00195 -0.00298
Zn11 0.01248 0.00740 -0.00218
Zn12 0.03186 0.02908 0.09304
```

### The stretched cell

Its vectors, as rows in Å, are:

```
 6.4380  -0.0005   0.0096
 0.5195  10.8663  -0.0973
 1.1904   3.9960  11.3110
```

It returned this stress in GPa, positive in tension:

```
 0.9922  -0.0004  -0.0009
-0.0004   0.9949  -0.0006
-0.0009  -0.0006   0.9886
```

So its pressure is -0.9916 GPa from the relaxed cell's -0.0003, at a volume +1.20% from it. The largest force left on an atom is 4.2 meV/Å. Its displaced cells returned these forces in eV/Å, with the shifts in Å:

```
at rest
Co1 -0.00048 0.00208 -0.00001
Co2 -0.00320 0.00004 -0.00211
Co3 -0.00074 0.00151 -0.00103
Co4 0.00073 -0.00186 0.00221
Ga1 0.00116 0.00137 -0.00203
Ga2 -0.00187 0.00034 0.00046
Ga3 -0.00097 0.00003 -0.00006
Ga4 -0.00059 -0.00099 -0.00002
Ga5 -0.00076 0.00162 -0.00051
Ga6 -0.00034 0.00062 -0.00101
Ga7 -0.00141 -0.00183 -0.00134
Ga8 0.00234 -0.00126 0.00085
Ga9 -0.00083 0.00112 0.00048
Ga10 -0.00007 0.00016 0.00095
Ga11 0.00159 -0.00012 -0.00130
Ga12 0.00061 -0.00099 0.00000
Ga13 0.00033 0.00061 0.00034
Ga14 -0.00019 -0.00098 0.00022
Ga15 -0.00068 -0.00046 -0.00162
Ga16 -0.00123 0.00027 0.00021
Ga17 0.00156 -0.00061 -0.00063
Ga18 -0.00002 0.00075 0.00028
Ga19 -0.00033 0.00088 -0.00122
Ga20 -0.00048 -0.00028 0.00024
Ga21 -0.00164 0.00068 -0.00092
Ga22 -0.00075 0.00020 0.00080
Ga23 -0.00032 0.00032 -0.00258
Ga24 0.00310 -0.00235 0.00145
Ga25 -0.00069 -0.00023 0.00110
Ga26 -0.00089 0.00031 -0.00072
Ga27 0.00122 0.00090 -0.00101
Ga28 0.00068 -0.00104 0.00069
Ga29 0.00003 -0.00110 0.00060
Ga30 0.00119 0.00036 -0.00018
Ga31 -0.00013 -0.00071 0.00063
Ga32 -0.00025 -0.00018 -0.00120
Zn1 0.00011 -0.00036 0.00028
Zn2 0.00159 0.00020 -0.00081
Zn3 0.00055 -0.00105 0.00139
Zn4 -0.00192 0.00039 0.00004
Zn5 0.00086 -0.00073 0.00075
Zn6 0.00100 -0.00013 0.00033
Zn7 -0.00078 0.00026 0.00012
Zn8 0.00160 0.00051 -0.00022
Zn9 -0.00121 0.00152 0.00238
Zn10 0.00001 0.00064 0.00156
Zn11 0.00062 -0.00022 0.00286
Zn12 0.00189 -0.00023 -0.00067

Co1 moved by 0.01500 0.00000 0.00002
Co1 -0.17507 0.00864 -0.01082
Co2 -0.00179 -0.00031 -0.00130
Co3 0.00128 0.00419 -0.00141
Co4 0.00208 -0.00196 0.00204
Ga1 0.00141 0.00167 -0.00173
Ga2 -0.00167 -0.00017 -0.00012
Ga3 -0.00070 0.00013 -0.00118
Ga4 -0.00105 -0.00112 0.00081
Ga5 0.00084 0.00485 0.00135
Ga6 0.00322 -0.00137 -0.00175
Ga7 0.03524 -0.02163 0.01409
Ga8 0.00247 -0.00059 0.00004
Ga9 0.02406 0.01163 -0.00924
Ga10 0.00049 0.00054 0.00030
Ga11 0.00410 0.00142 0.00081
Ga12 0.04323 0.02160 0.01928
Ga13 0.01154 -0.01319 -0.01756
Ga14 0.00012 -0.00130 0.00001
Ga15 -0.00003 -0.00005 -0.00156
Ga16 -0.00096 0.00039 0.00070
Ga17 0.00167 -0.00008 -0.00002
Ga18 0.00027 0.00072 0.00010
Ga19 -0.00006 0.00124 -0.00174
Ga20 0.00016 -0.00030 0.00068
Ga21 0.00058 0.00532 0.00324
Ga22 -0.00023 -0.00018 0.00044
Ga23 -0.00041 -0.00022 -0.00267
Ga24 0.00288 -0.00267 0.00118
Ga25 0.00007 0.00059 0.00110
Ga26 0.00240 0.00167 -0.00233
Ga27 0.00153 0.00144 -0.00057
Ga28 0.01177 -0.01394 0.01591
Ga29 0.00166 -0.00171 0.00180
Ga30 0.00024 -0.00038 0.00008
Ga31 0.00011 -0.00030 0.00046
Ga32 -0.00054 0.00020 -0.00011
Zn1 -0.00020 -0.00061 0.00001
Zn2 0.00137 -0.00046 -0.00150
Zn3 0.00180 0.00012 0.00285
Zn4 -0.00142 0.00046 -0.00022
Zn5 0.00005 0.00209 -0.00292
Zn6 0.02266 -0.00990 -0.01169
Zn7 -0.00087 0.00025 0.00044
Zn8 0.00204 0.00010 -0.00019
Zn9 -0.00133 0.00123 0.00187
Zn10 0.00097 0.00091 -0.00085
Zn11 0.00109 0.00023 0.00216
Zn12 0.00292 0.00082 -0.00027

Co1 moved by -0.01500 0.00000 -0.00002
Co1 0.17354 -0.00581 0.01065
Co2 -0.00462 0.00032 -0.00281
Co3 -0.00278 -0.00114 -0.00065
Co4 -0.00060 -0.00170 0.00247
Ga1 0.00090 0.00105 -0.00234
Ga2 -0.00206 0.00086 0.00101
Ga3 -0.00125 -0.00007 0.00106
Ga4 -0.00013 -0.00085 -0.00084
Ga5 -0.00235 -0.00155 -0.00244
Ga6 -0.00393 0.00262 -0.00033
Ga7 -0.04001 0.01924 -0.01786
Ga8 0.00221 -0.00194 0.00167
Ga9 -0.02719 -0.01026 0.01071
Ga10 -0.00063 -0.00020 0.00160
Ga11 -0.00096 -0.00171 -0.00335
Ga12 -0.03936 -0.02186 -0.01833
Ga13 -0.01076 0.01452 0.01835
Ga14 -0.00050 -0.00067 0.00043
Ga15 -0.00132 -0.00086 -0.00170
Ga16 -0.00148 0.00015 -0.00028
Ga17 0.00145 -0.00116 -0.00124
Ga18 -0.00025 0.00079 0.00044
Ga19 -0.00058 0.00052 -0.00069
Ga20 -0.00112 -0.00026 -0.00021
Ga21 -0.00375 -0.00389 -0.00501
Ga22 -0.00123 0.00059 0.00117
Ga23 -0.00023 0.00085 -0.00250
Ga24 0.00327 -0.00207 0.00171
Ga25 -0.00150 -0.00101 0.00112
Ga26 -0.00415 -0.00100 0.00097
Ga27 0.00090 0.00036 -0.00144
Ga28 -0.01043 0.01171 -0.01443
Ga29 -0.00156 -0.00053 -0.00058
Ga30 0.00213 0.00113 -0.00043
Ga31 -0.00038 -0.00112 0.00078
Ga32 0.00005 -0.00057 -0.00231
Zn1 0.00041 -0.00011 0.00055
Zn2 0.00178 0.00087 -0.00013
Zn3 -0.00072 -0.00222 0.00005
Zn4 -0.00244 0.00031 0.00032
Zn5 0.00157 -0.00359 0.00444
Zn6 -0.01936 0.00888 0.01157
Zn7 -0.00070 0.00025 -0.00019
Zn8 0.00115 0.00092 -0.00022
Zn9 -0.00109 0.00180 0.00287
Zn10 -0.00097 0.00030 0.00390
Zn11 0.00018 -0.00066 0.00356
Zn12 0.00087 -0.00128 -0.00107

Co1 moved by 0.00072 0.01498 -0.00013
Co1 -0.00163 -0.18316 -0.00819
Co2 -0.00308 0.00228 -0.00461
Co3 0.00176 0.00916 -0.00146
Co4 0.00104 -0.00120 0.00523
Ga1 0.00162 0.00138 -0.00176
Ga2 -0.00127 0.00087 0.00109
Ga3 -0.00170 0.00033 0.00042
Ga4 -0.00093 -0.00172 0.00031
Ga5 -0.00259 0.00538 -0.00068
Ga6 -0.00008 0.00086 -0.00137
Ga7 -0.01289 0.00720 -0.00652
Ga8 0.00150 0.00031 0.00057
Ga9 0.01054 0.00861 -0.00313
Ga10 -0.00038 -0.00123 0.00021
Ga11 0.00429 0.00101 -0.00058
Ga12 0.02277 0.01549 0.00904
Ga13 -0.01347 0.03300 0.03473
Ga14 -0.00027 -0.00137 0.00125
Ga15 -0.00071 -0.00004 -0.00204
Ga16 -0.00083 0.00145 0.00000
Ga17 0.00138 -0.00038 -0.00037
Ga18 -0.00019 0.00093 -0.00005
Ga19 -0.00024 0.00080 -0.00095
Ga20 -0.00012 -0.00034 0.00001
Ga21 0.00137 0.03540 0.01305
Ga22 -0.00178 0.00039 -0.00007
Ga23 -0.00043 0.00113 -0.00243
Ga24 0.00335 -0.00196 0.00424
Ga25 0.00166 0.00201 -0.00070
Ga26 0.00144 0.00241 -0.00052
Ga27 0.00108 0.00042 -0.00020
Ga28 -0.01401 0.03017 -0.03431
Ga29 0.00191 -0.00088 0.00351
Ga30 0.00063 -0.00155 -0.00120
Ga31 0.00043 0.00055 0.00108
Ga32 -0.00045 0.00076 -0.00197
Zn1 -0.00023 -0.00115 -0.00027
Zn2 0.00163 0.00043 -0.00106
Zn3 0.00184 -0.00056 0.00294
Zn4 -0.00195 0.00182 -0.00024
Zn5 0.00434 0.02286 -0.00961
Zn6 -0.00685 0.00367 0.00137
Zn7 -0.00108 -0.00045 0.00111
Zn8 0.00175 0.00040 -0.00061
Zn9 -0.00108 0.00106 0.00219
Zn10 -0.00091 0.00147 0.00039
Zn11 0.00094 0.00036 0.00192
Zn12 0.00188 0.00163 0.00022

Co1 moved by -0.00072 -0.01498 0.00013
Co1 0.00039 0.18784 0.00678
Co2 -0.00326 -0.00217 0.00052
Co3 -0.00322 -0.00613 -0.00060
Co4 0.00037 -0.00251 -0.00066
Ga1 0.00070 0.00134 -0.00232
Ga2 -0.00247 -0.00017 -0.00017
Ga3 -0.00023 -0.00028 -0.00052
Ga4 -0.00024 -0.00025 -0.00035
Ga5 0.00109 -0.00205 -0.00041
Ga6 -0.00058 0.00037 -0.00062
Ga7 0.00973 -0.01074 0.00369
Ga8 0.00320 -0.00281 0.00112
Ga9 -0.01270 -0.00661 0.00426
Ga10 0.00027 0.00154 0.00174
Ga11 -0.00114 -0.00124 -0.00199
Ga12 -0.02056 -0.01707 -0.00870
Ga13 0.01351 -0.03077 -0.03260
Ga14 -0.00010 -0.00059 -0.00083
Ga15 -0.00064 -0.00088 -0.00121
Ga16 -0.00162 -0.00090 0.00041
Ga17 0.00174 -0.00087 -0.00091
Ga18 0.00019 0.00059 0.00062
Ga19 -0.00040 0.00096 -0.00146
Ga20 -0.00084 -0.00021 0.00046
Ga21 -0.00489 -0.03653 -0.01596
Ga22 0.00026 0.00006 0.00162
Ga23 -0.00019 -0.00046 -0.00274
Ga24 0.00282 -0.00286 -0.00141
Ga25 -0.00304 -0.00240 0.00295
Ga26 -0.00320 -0.00179 -0.00090
Ga27 0.00135 0.00141 -0.00178
Ga28 0.01598 -0.03327 0.03713
Ga29 -0.00187 -0.00145 -0.00231
Ga30 0.00174 0.00228 0.00087
Ga31 -0.00070 -0.00196 0.00017
Ga32 -0.00005 -0.00112 -0.00045
Zn1 0.00045 0.00043 0.00082
Zn2 0.00153 -0.00002 -0.00055
Zn3 -0.00076 -0.00149 -0.00016
Zn4 -0.00190 -0.00101 0.00032
Zn5 -0.00235 -0.02264 0.01020
Zn6 0.00898 -0.00395 -0.00079
Zn7 -0.00048 0.00096 -0.00083
Zn8 0.00143 0.00062 0.00018
Zn9 -0.00136 0.00197 0.00254
Zn10 0.00088 -0.00024 0.00267
Zn11 0.00030 -0.00080 0.00379
Zn12 0.00187 -0.00209 -0.00163

Co1 moved by 0.00148 0.00497 0.01407
Co1 -0.02492 -0.06753 -0.18389
Co2 -0.00197 -0.00271 0.00276
Co3 0.00017 0.00427 -0.00197
Co4 0.00028 0.00218 0.00905
Ga1 0.00088 0.00121 -0.00162
Ga2 -0.00195 0.00134 -0.00101
Ga3 -0.00021 0.00025 -0.00041
Ga4 -0.00022 -0.00081 0.00016
Ga5 -0.00190 0.00256 -0.00011
Ga6 0.00255 -0.00031 0.00166
Ga7 0.01168 -0.00715 0.00647
Ga8 0.00247 -0.00119 0.00146
Ga9 0.00277 0.00398 0.00517
Ga10 0.00108 0.00070 0.00135
Ga11 -0.00134 -0.00110 -0.00094
Ga12 0.02025 0.01110 0.01384
Ga13 -0.01959 0.03971 0.05777
Ga14 -0.00055 -0.00170 -0.00030
Ga15 -0.00004 -0.00032 -0.00187
Ga16 -0.00004 0.00198 0.00048
Ga17 0.00145 -0.00019 -0.00087
Ga18 -0.00072 0.00044 0.00110
Ga19 -0.00029 0.00140 -0.00161
Ga20 0.00065 0.00024 -0.00011
Ga21 0.00158 0.02645 0.01147
Ga22 -0.00145 0.00080 0.00118
Ga23 -0.00024 -0.00012 -0.00242
Ga24 0.00318 -0.00301 0.00277
Ga25 0.00037 0.00074 0.00076
Ga26 0.00366 0.00312 0.00020
Ga27 0.00013 -0.00020 0.00048
Ga28 0.01167 -0.01904 0.03498
Ga29 0.00033 -0.00164 0.00142
Ga30 0.00036 0.00110 0.00029
Ga31 -0.00038 -0.00124 0.00115
Ga32 -0.00146 0.00062 -0.00236
Zn1 -0.00001 -0.00077 -0.00053
Zn2 0.00185 0.00057 -0.00041
Zn3 -0.00142 -0.00077 0.02792
Zn4 -0.00137 0.00022 0.00105
Zn5 -0.00121 -0.00200 0.00280
Zn6 -0.00809 0.00248 0.00486
Zn7 -0.00046 -0.00072 0.00127
Zn8 0.00120 -0.00004 -0.00010
Zn9 -0.00109 0.00141 0.00230
Zn10 -0.00006 0.00090 0.00132
Zn11 0.00071 -0.00061 0.00157
Zn12 0.00171 0.00341 0.00147

Co1 moved by -0.00148 -0.00497 -0.01407
Co1 0.02425 0.07081 0.18195
Co2 -0.00436 0.00271 -0.00690
Co3 -0.00166 -0.00126 -0.00010
Co4 0.00113 -0.00574 -0.00442
Ga1 0.00145 0.00149 -0.00248
Ga2 -0.00179 -0.00066 0.00190
Ga3 -0.00172 -0.00019 0.00030
Ga4 -0.00096 -0.00117 -0.00019
Ga5 0.00040 0.00069 -0.00094
Ga6 -0.00330 0.00155 -0.00372
Ga7 -0.01466 0.00367 -0.00908
Ga8 0.00222 -0.00133 0.00026
Ga9 -0.00432 -0.00166 -0.00423
Ga10 -0.00120 -0.00037 0.00057
Ga11 0.00453 0.00086 -0.00163
Ga12 -0.01841 -0.01274 -0.01374
Ga13 0.01874 -0.03564 -0.05368
Ga14 0.00017 -0.00025 0.00075
Ga15 -0.00128 -0.00056 -0.00138
Ga16 -0.00240 -0.00143 -0.00006
Ga17 0.00166 -0.00110 -0.00039
Ga18 0.00072 0.00110 -0.00054
Ga19 -0.00032 0.00037 -0.00079
Ga20 -0.00160 -0.00081 0.00057
Ga21 -0.00497 -0.02654 -0.01369
Ga22 -0.00004 -0.00039 0.00042
Ga23 -0.00040 0.00080 -0.00273
Ga24 0.00300 -0.00175 0.00012
Ga25 -0.00178 -0.00119 0.00147
Ga26 -0.00537 -0.00247 -0.00157
Ga27 0.00230 0.00201 -0.00247
Ga28 -0.00991 0.01609 -0.03263
Ga29 -0.00026 -0.00058 -0.00021
Ga30 0.00201 -0.00034 -0.00064
Ga31 0.00010 -0.00018 0.00007
Ga32 0.00097 -0.00097 -0.00003
Zn1 0.00022 0.00006 0.00107
Zn2 0.00129 -0.00016 -0.00124
Zn3 0.00250 -0.00132 -0.02747
Zn4 -0.00248 0.00056 -0.00097
Zn5 0.00291 0.00049 -0.00126
Zn6 0.01043 -0.00288 -0.00432
Zn7 -0.00109 0.00120 -0.00101
Zn8 0.00199 0.00106 -0.00033
Zn9 -0.00134 0.00161 0.00244
Zn10 0.00006 0.00033 0.00178
Zn11 0.00056 0.00017 0.00409
Zn12 0.00204 -0.00395 -0.00292

Co2 moved by 0.01500 0.00000 0.00002
Co1 0.00095 0.00213 0.00107
Co2 -0.16689 0.00268 -0.01187
Co3 0.00163 0.00170 -0.00005
Co4 0.00432 -0.00043 0.00260
Ga1 0.00382 0.00192 0.00206
Ga2 -0.00178 0.00149 -0.00024
Ga3 0.03110 -0.01297 -0.01315
Ga4 0.00381 -0.00354 0.00192
Ga5 -0.00063 0.00127 -0.00103
Ga6 -0.00026 0.00093 -0.00014
Ga7 -0.00115 -0.00261 -0.00146
Ga8 0.00231 -0.00209 -0.00015
Ga9 0.00146 0.00236 0.00271
Ga10 0.03170 0.02057 0.01774
Ga11 0.02367 0.01003 -0.01328
Ga12 0.00131 -0.00078 -0.00068
Ga13 -0.00043 0.00030 0.00019
Ga14 0.00029 0.00036 0.00213
Ga15 -0.00080 -0.00106 -0.00218
Ga16 -0.00031 0.00321 -0.00206
Ga17 0.00295 0.00028 -0.00030
Ga18 0.00006 0.00057 0.00050
Ga19 -0.00029 0.00239 -0.00010
Ga20 0.00013 -0.00042 -0.00049
Ga21 -0.00122 0.00095 -0.00142
Ga22 -0.00014 -0.00013 0.00152
Ga23 0.00071 0.00143 -0.00246
Ga24 0.00316 -0.00213 0.00197
Ga25 -0.00033 0.00017 0.00147
Ga26 0.00063 -0.00018 -0.00025
Ga27 0.00262 0.00166 -0.00092
Ga28 0.01206 -0.01271 0.01421
Ga29 0.00267 0.00113 -0.00101
Ga30 0.01039 -0.01209 -0.01629
Ga31 0.00152 0.00635 0.00560
Ga32 -0.00057 -0.00046 -0.00130
Zn1 0.00053 0.00037 -0.00189
Zn2 0.00179 0.00006 -0.00079
Zn3 0.00075 -0.00098 0.00162
Zn4 -0.00260 -0.00001 -0.00071
Zn5 0.00066 -0.00087 0.00064
Zn6 0.00094 -0.00006 -0.00032
Zn7 -0.00106 0.00021 0.00058
Zn8 0.02809 -0.01346 0.00865
Zn9 -0.00045 0.00184 0.00291
Zn10 0.00026 0.00077 0.00206
Zn11 0.00041 -0.00033 0.00305
Zn12 0.00222 0.00017 -0.00066

Co2 moved by -0.01500 0.00000 -0.00002
Co1 -0.00188 0.00207 -0.00118
Co2 0.16168 -0.00193 0.00809
Co3 -0.00314 0.00127 -0.00209
Co4 -0.00286 -0.00327 0.00181
Ga1 -0.00157 0.00080 -0.00623
Ga2 -0.00197 -0.00078 0.00114
Ga3 -0.03500 0.01399 0.01408
Ga4 -0.00499 0.00151 -0.00187
Ga5 -0.00088 0.00199 -0.00001
Ga6 -0.00040 0.00030 -0.00189
Ga7 -0.00165 -0.00106 -0.00122
Ga8 0.00235 -0.00043 0.00188
Ga9 -0.00309 -0.00005 -0.00181
Ga10 -0.03367 -0.02171 -0.01667
Ga11 -0.01908 -0.00947 0.01007
Ga12 -0.00008 -0.00122 0.00068
Ga13 0.00106 0.00090 0.00050
Ga14 -0.00066 -0.00233 -0.00165
Ga15 -0.00056 0.00014 -0.00106
Ga16 -0.00213 -0.00257 0.00251
Ga17 0.00013 -0.00146 -0.00094
Ga18 -0.00010 0.00096 0.00005
Ga19 -0.00039 -0.00060 -0.00233
Ga20 -0.00110 -0.00016 0.00096
Ga21 -0.00205 0.00042 -0.00041
Ga22 -0.00137 0.00053 0.00009
Ga23 -0.00136 -0.00082 -0.00272
Ga24 0.00303 -0.00257 0.00096
Ga25 -0.00104 -0.00061 0.00072
Ga26 -0.00243 0.00084 -0.00119
Ga27 -0.00015 0.00013 -0.00110
Ga28 -0.01070 0.01073 -0.01293
Ga29 -0.00264 -0.00339 0.00211
Ga30 -0.00790 0.01252 0.01563
Ga31 -0.00194 -0.00788 -0.00437
Ga32 0.00008 0.00011 -0.00108
Zn1 -0.00029 -0.00097 0.00242
Zn2 0.00138 0.00036 -0.00084
Zn3 0.00035 -0.00112 0.00115
Zn4 -0.00122 0.00078 0.00082
Zn5 0.00105 -0.00059 0.00085
Zn6 0.00107 -0.00021 0.00098
Zn7 -0.00050 0.00031 -0.00035
Zn8 -0.02355 0.01358 -0.00846
Zn9 -0.00197 0.00120 0.00187
Zn10 -0.00024 0.00050 0.00105
Zn11 0.00083 -0.00011 0.00267
Zn12 0.00156 -0.00061 -0.00070

Co2 moved by 0.00072 0.01498 -0.00013
Co1 -0.00075 0.00430 -0.00373
Co2 -0.00864 -0.18405 -0.00388
Co3 -0.00012 0.00249 0.00098
Co4 0.00278 0.00691 0.00205
Ga1 0.00158 0.00293 -0.00166
Ga2 -0.00193 0.00214 -0.00052
Ga3 -0.00951 0.00648 0.00136
Ga4 -0.00023 -0.00070 -0.00033
Ga5 -0.00089 0.00110 0.00037
Ga6 -0.00119 -0.00063 -0.00092
Ga7 -0.00143 -0.00181 -0.00157
Ga8 0.00292 -0.00074 0.00197
Ga9 0.00149 0.00227 0.00162
Ga10 0.01940 0.01631 0.00917
Ga11 0.01214 0.00721 -0.00679
Ga12 -0.00002 -0.00237 -0.00070
Ga13 -0.00020 -0.00175 -0.00083
Ga14 -0.00221 0.00258 0.00117
Ga15 -0.00046 -0.00128 -0.00212
Ga16 -0.00385 0.00166 -0.00131
Ga17 0.00173 -0.00015 -0.00077
Ga18 -0.00106 0.00007 -0.00047
Ga19 0.00044 0.00447 0.00054
Ga20 -0.00055 -0.00043 0.00013
Ga21 -0.00126 0.00177 0.00001
Ga22 -0.00032 0.00017 0.00076
Ga23 0.00040 0.00121 -0.00334
Ga24 0.00248 -0.00164 -0.00016
Ga25 -0.00103 -0.00108 0.00154
Ga26 0.00067 -0.00058 0.00200
Ga27 0.00355 0.00327 -0.00292
Ga28 -0.01128 0.02594 -0.02834
Ga29 0.00226 0.00128 -0.00005
Ga30 -0.00902 0.02318 0.02378
Ga31 0.00500 0.04598 0.01518
Ga32 0.00007 -0.00026 0.00089
Zn1 0.00230 0.02453 -0.00883
Zn2 0.00127 0.00184 -0.00199
Zn3 0.00105 -0.00045 0.00194
Zn4 -0.00192 0.00083 -0.00024
Zn5 0.00062 -0.00125 0.00052
Zn6 0.00058 0.00004 0.00074
Zn7 -0.00115 -0.00066 0.00084
Zn8 -0.00570 0.00531 -0.00279
Zn9 -0.00135 0.00202 0.00230
Zn10 0.00030 0.00151 0.00195
Zn11 0.00045 0.00041 0.00274
Zn12 0.00257 -0.00036 -0.00028

Co2 moved by -0.00072 -0.01498 0.00013
Co1 -0.00026 -0.00016 0.00354
Co2 0.00230 0.18336 0.00035
Co3 -0.00132 0.00054 -0.00316
Co4 -0.00136 -0.01063 0.00236
Ga1 0.00075 -0.00022 -0.00244
Ga2 -0.00185 -0.00147 0.00146
Ga3 0.00752 -0.00640 -0.00143
Ga4 -0.00096 -0.00129 0.00028
Ga5 -0.00065 0.00216 -0.00139
Ga6 0.00053 0.00185 -0.00110
Ga7 -0.00136 -0.00184 -0.00111
Ga8 0.00176 -0.00179 -0.00025
Ga9 -0.00311 -0.00001 -0.00070
Ga10 -0.02054 -0.01650 -0.00768
Ga11 -0.00854 -0.00723 0.00402
Ga12 0.00121 0.00041 0.00067
Ga13 0.00085 0.00298 0.00147
Ga14 0.00182 -0.00458 -0.00067
Ga15 -0.00089 0.00037 -0.00110
Ga16 0.00143 -0.00105 0.00179
Ga17 0.00137 -0.00107 -0.00050
Ga18 0.00102 0.00149 0.00103
Ga19 -0.00107 -0.00267 -0.00291
Ga20 -0.00039 -0.00021 0.00038
Ga21 -0.00201 -0.00041 -0.00182
Ga22 -0.00119 0.00022 0.00086
Ga23 -0.00101 -0.00056 -0.00181
Ga24 0.00372 -0.00308 0.00306
Ga25 -0.00034 0.00061 0.00064
Ga26 -0.00242 0.00130 -0.00343
Ga27 -0.00113 -0.00155 0.00088
Ga28 0.01217 -0.02731 0.02862
Ga29 -0.00224 -0.00349 0.00122
Ga30 0.01194 -0.02332 -0.02515
Ga31 -0.00479 -0.04435 -0.01281
Ga32 -0.00056 0.00005 -0.00325
Zn1 -0.00220 -0.02716 0.01026
Zn2 0.00191 -0.00146 0.00038
Zn3 0.00004 -0.00165 0.00085
Zn4 -0.00192 -0.00005 0.00033
Zn5 0.00110 -0.00021 0.00100
Zn6 0.00142 -0.00029 -0.00009
Zn7 -0.00042 0.00116 -0.00063
Zn8 0.00906 -0.00432 0.00244
Zn9 -0.00109 0.00102 0.00247
Zn10 -0.00030 -0.00024 0.00116
Zn11 0.00079 -0.00087 0.00298
Zn12 0.00120 -0.00009 -0.00109

Co2 moved by 0.00148 0.00497 0.01407
Co1 0.00023 0.00047 0.00445
Co2 -0.02774 -0.06373 -0.16339
Co3 -0.00057 0.00513 0.00507
Co4 0.00158 0.00070 0.00130
Ga1 0.00157 0.00107 0.03341
Ga2 -0.00190 0.00048 0.00093
Ga3 -0.01256 0.00411 0.00797
Ga4 0.00153 -0.00163 0.00272
Ga5 -0.00130 0.00129 -0.00080
Ga6 0.00017 0.00023 -0.00069
Ga7 -0.00230 -0.00227 -0.00212
Ga8 0.00168 0.00027 -0.00213
Ga9 -0.00331 0.00029 0.00045
Ga10 0.01782 0.01200 0.01495
Ga11 0.00399 0.00049 0.00391
Ga12 0.00140 -0.00008 0.00030
Ga13 -0.00025 0.00106 0.00107
Ga14 -0.00120 -0.00011 0.00122
Ga15 -0.00071 -0.00072 -0.00143
Ga16 -0.00158 0.00087 0.00034
Ga17 0.00136 -0.00056 0.00058
Ga18 -0.00102 -0.00012 -0.00073
Ga19 0.00039 0.00582 0.00161
Ga20 -0.00111 0.00059 0.00079
Ga21 -0.00182 -0.00041 -0.00042
Ga22 0.00059 0.00069 0.00024
Ga23 -0.00022 -0.00065 -0.00377
Ga24 0.00154 -0.00161 -0.00061
Ga25 -0.00193 -0.00174 0.00247
Ga26 -0.00080 -0.00027 -0.00017
Ga27 0.00296 0.00216 -0.00186
Ga28 0.01038 -0.01617 0.03267
Ga29 0.00495 0.00196 0.00042
Ga30 -0.01130 0.02381 0.03852
Ga31 0.00479 0.03027 0.01233
Ga32 0.00022 -0.00105 0.00014
Zn1 -0.00126 -0.00133 0.00005
Zn2 0.00176 -0.00039 -0.00004
Zn3 0.00050 -0.00103 0.00163
Zn4 -0.00157 0.00121 0.00011
Zn5 0.00110 -0.00076 -0.00021
Zn6 0.00139 -0.00005 -0.00012
Zn7 -0.00046 -0.00071 0.00120
Zn8 0.00980 -0.00275 0.00088
Zn9 -0.00053 0.00226 0.00282
Zn10 0.00083 0.00154 0.00161
Zn11 0.00080 -0.00030 0.00307
Zn12 0.00212 -0.00035 -0.00071

Co2 moved by -0.00148 -0.00497 -0.01407
Co1 -0.00125 0.00378 -0.00457
Co2 0.02142 0.06380 0.15986
Co3 -0.00087 -0.00226 -0.00730
Co4 -0.00012 -0.00439 0.00311
Ga1 0.00102 0.00150 -0.03477
Ga2 -0.00185 0.00021 0.00000
Ga3 0.01032 -0.00392 -0.00795
Ga4 -0.00265 -0.00041 -0.00272
Ga5 -0.00022 0.00197 -0.00025
Ga6 -0.00085 0.00099 -0.00134
Ga7 -0.00049 -0.00137 -0.00055
Ga8 0.00299 -0.00277 0.00386
Ga9 0.00167 0.00197 0.00046
Ga10 -0.01866 -0.01216 -0.01325
Ga11 -0.00093 -0.00078 -0.00650
Ga12 -0.00018 -0.00191 -0.00030
Ga13 0.00091 0.00013 -0.00041
Ga14 0.00082 -0.00183 -0.00075
Ga15 -0.00065 -0.00018 -0.00180
Ga16 -0.00087 -0.00029 0.00011
Ga17 0.00173 -0.00062 -0.00183
Ga18 0.00098 0.00169 0.00127
Ga19 -0.00102 -0.00391 -0.00393
Ga20 0.00016 -0.00118 -0.00031
Ga21 -0.00146 0.00177 -0.00140
Ga22 -0.00210 -0.00028 0.00137
Ga23 -0.00042 0.00128 -0.00133
Ga24 0.00463 -0.00311 0.00349
Ga25 0.00057 0.00129 -0.00029
Ga26 -0.00100 0.00090 -0.00127
Ga27 -0.00050 -0.00037 -0.00017
Ga28 -0.00949 0.01493 -0.03249
Ga29 -0.00496 -0.00420 0.00067
Ga30 0.01482 -0.02495 -0.04109
Ga31 -0.00488 -0.03035 -0.01080
Ga32 -0.00070 0.00073 -0.00254
Zn1 0.00149 0.00072 0.00048
Zn2 0.00141 0.00079 -0.00158
Zn3 0.00060 -0.00106 0.00116
Zn4 -0.00225 -0.00043 0.00003
Zn5 0.00062 -0.00070 0.00173
Zn6 0.00061 -0.00020 0.00077
Zn7 -0.00112 0.00125 -0.00099
Zn8 -0.00660 0.00372 -0.00136
Zn9 -0.00192 0.00076 0.00196
Zn10 -0.00083 -0.00028 0.00150
Zn11 0.00045 -0.00016 0.00266
Zn12 0.00164 -0.00011 -0.00066

Co3 moved by 0.01500 0.00000 0.00002
Co1 0.00155 0.00448 -0.00011
Co2 -0.00080 0.00056 -0.00232
Co3 -0.16391 0.00161 -0.01387
Co4 0.00199 -0.00257 0.00283
Ga1 0.00198 0.00132 -0.00172
Ga2 -0.00183 0.00096 0.00023
Ga3 -0.00032 -0.00022 0.00080
Ga4 0.00014 -0.00063 -0.00075
Ga5 -0.00052 0.00654 0.00354
Ga6 0.00020 0.00018 -0.00084
Ga7 -0.00182 -0.00135 -0.00140
Ga8 0.00325 0.00054 0.00204
Ga9 0.00014 0.00195 0.00029
Ga10 0.00306 0.00218 -0.00054
Ga11 0.00195 0.00033 -0.00102
Ga12 0.00188 -0.00177 0.00044
Ga13 -0.00023 -0.00005 0.00039
Ga14 0.00018 -0.00053 0.00006
Ga15 -0.00017 -0.00035 -0.00165
Ga16 -0.00157 0.00037 0.00019
Ga17 0.00140 -0.00087 -0.00099
Ga18 0.00051 0.00030 -0.00003
Ga19 -0.00049 0.00048 -0.00164
Ga20 -0.00034 -0.00030 -0.00022
Ga21 -0.00053 0.00426 0.00041
Ga22 0.02485 -0.01238 -0.01083
Ga23 0.00381 -0.00165 -0.00143
Ga24 0.03759 -0.02520 0.01498
Ga25 0.02112 0.01012 -0.01045
Ga26 -0.00046 0.00076 -0.00133
Ga27 0.00375 0.00254 0.00099
Ga28 0.00037 -0.00150 0.00098
Ga29 0.04017 0.02166 0.02120
Ga30 0.01005 -0.01035 -0.01468
Ga31 0.00004 -0.00100 0.00007
Ga32 0.00021 -0.00031 -0.00117
Zn1 0.00024 -0.00003 0.00074
Zn2 0.00160 0.00047 -0.00075
Zn3 0.00040 -0.00113 0.00103
Zn4 -0.00154 0.00017 0.00059
Zn5 0.00160 0.00160 -0.00140
Zn6 0.00131 -0.00071 0.00041
Zn7 0.00668 -0.00761 0.00929
Zn8 0.00172 0.00084 0.00104
Zn9 -0.00143 0.00345 0.00659
Zn10 -0.00033 0.00313 -0.00192
Zn11 0.00047 -0.00024 0.00314
Zn12 0.00210 -0.00007 -0.00122

Co3 moved by -0.01500 0.00000 -0.00002
Co1 -0.00251 -0.00031 0.00006
Co2 -0.00557 -0.00042 -0.00182
Co3 0.16176 0.00006 0.01166
Co4 -0.00056 -0.00117 0.00164
Ga1 0.00034 0.00142 -0.00237
Ga2 -0.00189 -0.00028 0.00071
Ga3 -0.00160 0.00029 -0.00092
Ga4 -0.00129 -0.00132 0.00072
Ga5 -0.00086 -0.00317 -0.00454
Ga6 -0.00087 0.00104 -0.00118
Ga7 -0.00103 -0.00234 -0.00127
Ga8 0.00144 -0.00305 -0.00032
Ga9 -0.00183 0.00033 0.00069
Ga10 -0.00317 -0.00182 0.00252
Ga11 0.00121 -0.00058 -0.00159
Ga12 -0.00062 -0.00026 -0.00043
Ga13 0.00089 0.00130 0.00031
Ga14 -0.00056 -0.00142 0.00037
Ga15 -0.00119 -0.00057 -0.00160
Ga16 -0.00091 0.00016 0.00026
Ga17 0.00170 -0.00032 -0.00028
Ga18 -0.00054 0.00119 0.00060
Ga19 -0.00015 0.00128 -0.00084
Ga20 -0.00062 -0.00026 0.00070
Ga21 -0.00277 -0.00284 -0.00229
Ga22 -0.02486 0.01193 0.01160
Ga23 -0.00445 0.00232 -0.00384
Ga24 -0.03338 0.02186 -0.01307
Ga25 -0.02386 -0.01140 0.01321
Ga26 -0.00131 -0.00013 -0.00012
Ga27 -0.00135 -0.00078 -0.00295
Ga28 0.00099 -0.00059 0.00041
Ga29 -0.03776 -0.02220 -0.01905
Ga30 -0.00760 0.01113 0.01440
Ga31 -0.00031 -0.00044 0.00120
Ga32 -0.00071 -0.00006 -0.00123
Zn1 -0.00001 -0.00068 -0.00018
Zn2 0.00156 -0.00007 -0.00088
Zn3 0.00069 -0.00099 0.00173
Zn4 -0.00226 0.00060 -0.00053
Zn5 0.00010 -0.00314 0.00286
Zn6 0.00072 0.00045 0.00024
Zn7 -0.00826 0.00801 -0.00894
Zn8 0.00148 0.00018 -0.00149
Zn9 -0.00092 -0.00041 -0.00167
Zn10 0.00027 -0.00189 0.00504
Zn11 0.00076 -0.00021 0.00259
Zn12 0.00168 -0.00041 -0.00011

Co3 moved by 0.00072 0.01498 -0.00013
Co1 0.00230 0.00971 -0.00002
Co2 -0.00291 0.00105 0.00145
Co3 -0.00769 -0.17685 -0.01228
Co4 0.00025 0.00093 -0.00123
Ga1 0.00089 0.00198 -0.00240
Ga2 -0.00190 0.00030 0.00057
Ga3 -0.00058 0.00012 -0.00031
Ga4 -0.00022 -0.00023 -0.00092
Ga5 0.00232 0.04623 0.00984
Ga6 -0.00008 0.00138 -0.00133
Ga7 -0.00143 -0.00215 0.00111
Ga8 0.00287 0.00165 0.00354
Ga9 0.00167 0.00352 -0.00152
Ga10 0.00208 0.00248 0.00075
Ga11 0.00130 -0.00046 -0.00033
Ga12 0.00205 -0.00130 0.00339
Ga13 -0.00045 -0.00060 -0.00085
Ga14 -0.00009 0.00020 0.00063
Ga15 -0.00040 -0.00013 -0.00108
Ga16 -0.00164 -0.00051 -0.00022
Ga17 0.00156 -0.00035 -0.00109
Ga18 0.00008 0.00204 0.00055
Ga19 0.00002 0.00104 -0.00068
Ga20 -0.00077 -0.00002 0.00070
Ga21 -0.00359 0.00330 -0.00111
Ga22 -0.00953 0.00606 0.00106
Ga23 0.00040 0.00065 -0.00316
Ga24 -0.01004 0.00925 -0.00291
Ga25 0.00986 0.00672 -0.00320
Ga26 -0.00112 -0.00042 -0.00171
Ga27 0.00364 0.00193 -0.00047
Ga28 -0.00002 -0.00235 0.00190
Ga29 0.02207 0.01594 0.01007
Ga30 -0.00919 0.02557 0.02522
Ga31 -0.00024 -0.00122 0.00129
Ga32 -0.00022 -0.00029 -0.00148
Zn1 0.00034 0.00077 -0.00012
Zn2 0.00153 0.00014 -0.00075
Zn3 0.00040 -0.00161 0.00127
Zn4 -0.00191 0.00053 -0.00051
Zn5 0.00043 0.00000 -0.00040
Zn6 0.00013 0.00062 -0.00060
Zn7 -0.00898 0.01797 -0.01965
Zn8 0.00138 0.00090 -0.00092
Zn9 0.00027 0.00179 0.00424
Zn10 0.00332 0.02311 -0.00858
Zn11 0.00040 -0.00049 0.00304
Zn12 0.00140 0.00109 -0.00080

Co3 moved by -0.00072 -0.01498 0.00013
Co1 -0.00323 -0.00557 -0.00004
Co2 -0.00354 -0.00095 -0.00554
Co3 0.00609 0.18124 0.00988
Co4 0.00122 -0.00461 0.00571
Ga1 0.00144 0.00075 -0.00168
Ga2 -0.00183 0.00039 0.00036
Ga3 -0.00137 -0.00004 0.00018
Ga4 -0.00097 -0.00175 0.00088
Ga5 -0.00421 -0.04631 -0.01194
Ga6 -0.00058 -0.00012 -0.00069
Ga7 -0.00138 -0.00165 -0.00382
Ga8 0.00176 -0.00416 -0.00190
Ga9 -0.00332 -0.00120 0.00253
Ga10 -0.00219 -0.00215 0.00119
Ga11 0.00186 0.00023 -0.00225
Ga12 -0.00085 -0.00080 -0.00338
Ga13 0.00110 0.00182 0.00157
Ga14 -0.00030 -0.00214 -0.00021
Ga15 -0.00096 -0.00079 -0.00218
Ga16 -0.00083 0.00104 0.00065
Ga17 0.00155 -0.00087 -0.00017
Ga18 -0.00012 -0.00048 -0.00001
Ga19 -0.00067 0.00073 -0.00179
Ga20 -0.00018 -0.00056 -0.00022
Ga21 0.00030 -0.00186 -0.00078
Ga22 0.00820 -0.00574 0.00046
Ga23 -0.00102 0.00000 -0.00198
Ga24 0.01581 -0.01383 0.00563
Ga25 -0.01179 -0.00745 0.00558
Ga26 -0.00064 0.00104 0.00030
Ga27 -0.00122 -0.00013 -0.00152
Ga28 0.00138 0.00027 -0.00049
Ga29 -0.02097 -0.01771 -0.00848
Ga30 0.01118 -0.02424 -0.02457
Ga31 -0.00001 -0.00022 -0.00003
Ga32 -0.00029 -0.00007 -0.00093
Zn1 -0.00011 -0.00148 0.00067
Zn2 0.00164 0.00023 -0.00088
Zn3 0.00068 -0.00050 0.00149
Zn4 -0.00192 0.00025 0.00061
Zn5 0.00126 -0.00151 0.00186
Zn6 0.00186 -0.00084 0.00121
Zn7 0.00780 -0.01800 0.02076
Zn8 0.00182 0.00014 0.00049
Zn9 -0.00271 0.00127 0.00060
Zn10 -0.00299 -0.02016 0.01078
Zn11 0.00084 0.00004 0.00266
Zn12 0.00239 -0.00154 -0.00054

Co3 moved by 0.00148 0.00497 0.01407
Co1 0.00025 0.00440 -0.00079
Co2 -0.00196 0.00244 0.00451
Co3 -0.02815 -0.06965 -0.17849
Co4 0.00129 -0.00424 0.00745
Ga1 0.00181 0.00229 -0.00153
Ga2 -0.00154 0.00066 0.00029
Ga3 0.00009 0.00044 -0.00056
Ga4 -0.00034 -0.00159 -0.00130
Ga5 0.00263 0.02946 0.00963
Ga6 0.00013 0.00010 -0.00067
Ga7 -0.00124 -0.00290 0.00001
Ga8 0.00238 0.00348 0.00476
Ga9 0.00067 0.00229 0.00014
Ga10 0.00418 0.00304 0.00147
Ga11 0.00034 -0.00126 0.00009
Ga12 0.00083 -0.00161 0.00114
Ga13 -0.00027 0.00132 0.00091
Ga14 -0.00059 -0.00163 0.00058
Ga15 -0.00106 -0.00061 -0.00077
Ga16 -0.00136 0.00005 -0.00070
Ga17 0.00203 0.00022 0.00041
Ga18 0.00091 0.00066 0.00156
Ga19 -0.00058 0.00167 -0.00313
Ga20 -0.00018 -0.00033 -0.00006
Ga21 -0.00279 0.00119 -0.00035
Ga22 -0.00939 0.00280 0.00759
Ga23 0.00262 -0.00051 0.00047
Ga24 0.01534 -0.00748 0.00828
Ga25 0.00249 0.00108 0.00619
Ga26 0.00010 0.00102 -0.00060
Ga27 -0.00120 -0.00029 -0.00048
Ga28 0.00066 -0.00230 0.00187
Ga29 0.02137 0.01148 0.01564
Ga30 -0.01660 0.03362 0.05117
Ga31 -0.00032 -0.00126 0.00018
Ga32 -0.00064 -0.00027 -0.00137
Zn1 0.00054 0.00096 0.00070
Zn2 0.00124 0.00022 -0.00082
Zn3 0.00039 -0.00121 0.00152
Zn4 -0.00274 0.00069 0.00066
Zn5 0.00154 -0.00067 0.00080
Zn6 0.00021 0.00035 0.00052
Zn7 0.00674 -0.01176 0.02181
Zn8 0.00118 0.00151 -0.00048
Zn9 -0.00129 0.00245 0.03507
Zn10 -0.00198 -0.00031 0.00391
Zn11 0.00045 0.00027 0.00314
Zn12 0.00175 -0.00028 -0.00037

Co3 moved by -0.00148 -0.00497 -0.01407
Co1 -0.00122 -0.00028 0.00074
Co2 -0.00447 -0.00222 -0.00860
Co3 0.02688 0.07192 0.17512
Co4 0.00018 0.00052 -0.00302
Ga1 0.00053 0.00046 -0.00259
Ga2 -0.00217 0.00002 0.00068
Ga3 -0.00204 -0.00039 0.00043
Ga4 -0.00081 -0.00036 0.00123
Ga5 -0.00425 -0.02759 -0.01086
Ga6 -0.00081 0.00116 -0.00135
Ga7 -0.00158 -0.00080 -0.00268
Ga8 0.00228 -0.00607 -0.00315
Ga9 -0.00236 -0.00002 0.00084
Ga10 -0.00424 -0.00269 0.00054
Ga11 0.00282 0.00101 -0.00268
Ga12 0.00041 -0.00039 -0.00113
Ga13 0.00092 -0.00007 -0.00021
Ga14 0.00020 -0.00029 -0.00017
Ga15 -0.00029 -0.00033 -0.00249
Ga16 -0.00112 0.00048 0.00112
Ga17 0.00104 -0.00142 -0.00170
Ga18 -0.00096 0.00085 -0.00101
Ga19 -0.00008 0.00009 0.00063
Ga20 -0.00079 -0.00024 0.00055
Ga21 -0.00047 0.00018 -0.00150
Ga22 0.00826 -0.00257 -0.00617
Ga23 -0.00331 0.00121 -0.00566
Ga24 -0.00925 0.00290 -0.00534
Ga25 -0.00379 -0.00148 -0.00405
Ga26 -0.00188 -0.00040 -0.00083
Ga27 0.00364 0.00209 -0.00149
Ga28 0.00071 0.00018 -0.00046
Ga29 -0.02054 -0.01322 -0.01435
Ga30 0.01762 -0.03051 -0.04804
Ga31 0.00007 -0.00017 0.00111
Ga32 0.00015 -0.00011 -0.00103
Zn1 -0.00031 -0.00165 -0.00014
Zn2 0.00193 0.00013 -0.00082
Zn3 0.00070 -0.00090 0.00124
Zn4 -0.00108 0.00007 -0.00059
Zn5 0.00016 -0.00082 0.00070
Zn6 0.00180 -0.00061 0.00013
Zn7 -0.00800 0.01163 -0.02083
Zn8 0.00202 -0.00045 0.00008
Zn9 -0.00132 0.00056 -0.03303
Zn10 0.00198 0.00153 -0.00077
Zn11 0.00079 -0.00072 0.00258
Zn12 0.00204 -0.00020 -0.00097

Co4 moved by 0.01500 0.00000 0.00002
Co1 0.00084 0.00232 -0.00074
Co2 0.00041 0.00193 -0.00225
Co3 0.00055 0.00098 -0.00039
Co4 -0.15706 0.00194 -0.00709
Ga1 0.00083 0.00073 -0.00247
Ga2 -0.00066 0.00243 0.00151
Ga3 -0.00127 -0.00012 -0.00090
Ga4 -0.00017 -0.00109 0.00020
Ga5 -0.00057 0.00172 -0.00069
Ga6 0.00013 0.00097 -0.00171
Ga7 -0.00140 -0.00157 -0.00036
Ga8 0.00273 -0.00037 0.00046
Ga9 -0.00029 0.00140 0.00089
Ga10 0.00129 -0.00012 0.00174
Ga11 0.00331 -0.00001 -0.00140
Ga12 0.00290 0.00051 -0.00263
Ga13 0.00954 -0.01254 -0.01733
Ga14 -0.00036 0.00204 0.00346
Ga15 0.00141 0.00060 0.00513
Ga16 0.00101 0.00400 -0.00442
Ga17 0.00314 -0.00124 -0.00075
Ga18 -0.00001 -0.00016 0.00006
Ga19 -0.00045 0.00263 -0.00259
Ga20 0.02282 -0.01028 -0.01152
Ga21 -0.00144 0.00008 -0.00148
Ga22 -0.00033 0.00035 0.00040
Ga23 -0.00075 0.00027 -0.00191
Ga24 0.00317 -0.00288 0.00164
Ga25 0.00120 0.00122 0.00334
Ga26 0.03491 0.01775 0.02357
Ga27 0.01700 0.01119 -0.01175
Ga28 0.00011 -0.00133 0.00122
Ga29 0.00094 -0.00084 -0.00006
Ga30 0.00031 -0.00035 -0.00041
Ga31 0.00109 0.00367 0.00218
Ga32 0.03881 -0.02139 0.01048
Zn1 0.00094 0.00131 -0.00194
Zn2 0.00166 0.00084 -0.00016
Zn3 0.00121 -0.00065 0.00177
Zn4 -0.00231 0.00062 0.00033
Zn5 0.00103 -0.00044 0.00144
Zn6 0.00118 -0.00038 0.00078
Zn7 0.00453 -0.00621 0.00806
Zn8 0.00171 0.00091 -0.00033
Zn9 -0.00070 0.00152 0.00257
Zn10 -0.00021 0.00046 0.00139
Zn11 0.00468 -0.00225 0.00423
Zn12 0.00258 -0.00017 -0.00157

Co4 moved by -0.01500 0.00000 -0.00002
Co1 -0.00184 0.00178 0.00062
Co2 -0.00677 -0.00186 -0.00197
Co3 -0.00200 0.00206 -0.00170
Co4 0.15922 -0.00446 0.01206
Ga1 0.00151 0.00202 -0.00156
Ga2 -0.00310 -0.00174 -0.00060
Ga3 -0.00067 0.00016 0.00078
Ga4 -0.00099 -0.00088 -0.00024
Ga5 -0.00093 0.00153 -0.00033
Ga6 -0.00083 0.00024 -0.00031
Ga7 -0.00143 -0.00208 -0.00229
Ga8 0.00193 -0.00214 0.00123
Ga9 -0.00136 0.00086 0.00006
Ga10 -0.00145 0.00049 0.00015
Ga11 -0.00010 -0.00029 -0.00123
Ga12 -0.00170 -0.00254 0.00257
Ga13 -0.00893 0.01365 0.01785
Ga14 -0.00009 -0.00416 -0.00305
Ga15 -0.00290 -0.00150 -0.00845
Ga16 -0.00332 -0.00336 0.00482
Ga17 -0.00002 0.00004 -0.00050
Ga18 0.00002 0.00164 0.00053
Ga19 -0.00022 -0.00085 0.00013
Ga20 -0.02519 0.01057 0.01274
Ga21 -0.00183 0.00131 -0.00036
Ga22 -0.00116 0.00005 0.00120
Ga23 0.00013 0.00036 -0.00325
Ga24 0.00304 -0.00183 0.00123
Ga25 -0.00255 -0.00163 -0.00118
Ga26 -0.03895 -0.01851 -0.02628
Ga27 -0.01364 -0.00873 0.00926
Ga28 0.00124 -0.00075 0.00013
Ga29 -0.00089 -0.00137 0.00125
Ga30 0.00206 0.00106 0.00002
Ga31 -0.00135 -0.00521 -0.00087
Ga32 -0.03715 0.01986 -0.01204
Zn1 -0.00071 -0.00195 0.00253
Zn2 0.00145 -0.00040 -0.00143
Zn3 -0.00012 -0.00146 0.00100
Zn4 -0.00153 0.00018 -0.00024
Zn5 0.00067 -0.00103 0.00006
Zn6 0.00082 0.00011 -0.00012
Zn7 -0.00613 0.00681 -0.00791
Zn8 0.00151 0.00015 -0.00009
Zn9 -0.00172 0.00152 0.00219
Zn10 0.00023 0.00082 0.00171
Zn11 -0.00341 0.00179 0.00159
Zn12 0.00117 -0.00029 0.00027

Co4 moved by 0.00072 0.01498 -0.00013
Co1 -0.00053 0.00276 0.00381
Co2 -0.00162 0.00882 -0.00262
Co3 -0.00138 0.00427 -0.00453
Co4 -0.00339 -0.17753 -0.01303
Ga1 0.00108 0.00057 -0.00179
Ga2 -0.00149 0.00398 0.00325
Ga3 -0.00055 -0.00010 -0.00120
Ga4 -0.00038 -0.00072 -0.00003
Ga5 -0.00067 0.00262 -0.00030
Ga6 0.00041 0.00175 -0.00237
Ga7 -0.00178 -0.00138 -0.00271
Ga8 0.00271 -0.00132 0.00173
Ga9 -0.00108 0.00063 0.00057
Ga10 0.00155 -0.00071 0.00434
Ga11 0.00363 0.00009 -0.00372
Ga12 0.00275 0.00077 -0.00110
Ga13 -0.01014 0.02535 0.02655
Ga14 0.00152 0.04243 0.00986
Ga15 0.00006 0.00163 0.00017
Ga16 0.00321 0.03389 -0.01038
Ga17 0.00198 0.00134 -0.00069
Ga18 -0.00022 0.00093 0.00004
Ga19 -0.00111 0.00231 -0.00201
Ga20 -0.00844 0.00556 0.00084
Ga21 -0.00148 0.00057 -0.00032
Ga22 -0.00154 0.00072 0.00129
Ga23 -0.00063 -0.00047 -0.00242
Ga24 0.00305 -0.00229 0.00125
Ga25 0.00164 0.00083 0.00212
Ga26 0.01875 0.01372 0.01059
Ga27 0.00962 0.00754 -0.00512
Ga28 0.00034 -0.00267 0.00197
Ga29 -0.00031 -0.00214 -0.00022
Ga30 0.00056 -0.00130 -0.00093
Ga31 -0.00374 0.00291 0.00180
Ga32 -0.00963 0.00744 -0.00419
Zn1 -0.00040 0.00054 -0.00103
Zn2 0.00142 0.00074 -0.00129
Zn3 0.00035 -0.00067 0.00100
Zn4 -0.00231 0.00004 -0.00063
Zn5 0.00098 0.00020 0.00066
Zn6 0.00120 -0.00021 0.00031
Zn7 -0.00764 0.01456 -0.01704
Zn8 0.00177 -0.00001 0.00121
Zn9 -0.00130 0.00182 0.00298
Zn10 -0.00047 0.00015 0.00141
Zn11 0.00144 0.00021 0.00258
Zn12 0.00218 -0.00017 -0.00066

Co4 moved by -0.00072 -0.01498 0.00013
Co1 -0.00039 0.00139 -0.00398
Co2 -0.00480 -0.00875 -0.00160
Co3 -0.00011 -0.00128 0.00240
Co4 0.00515 0.17333 0.01765
Ga1 0.00126 0.00218 -0.00224
Ga2 -0.00222 -0.00329 -0.00223
Ga3 -0.00138 0.00007 0.00114
Ga4 -0.00079 -0.00130 -0.00001
Ga5 -0.00084 0.00062 -0.00071
Ga6 -0.00105 -0.00052 0.00036
Ga7 -0.00103 -0.00228 0.00004
Ga8 0.00194 -0.00120 -0.00006
Ga9 -0.00056 0.00159 0.00037
Ga10 -0.00164 0.00114 -0.00243
Ga11 -0.00048 -0.00042 0.00108
Ga12 -0.00156 -0.00276 0.00108
Ga13 0.01114 -0.02463 -0.02674
Ga14 -0.00165 -0.04129 -0.00853
Ga15 -0.00142 -0.00260 -0.00350
Ga16 -0.00613 -0.03595 0.01185
Ga17 0.00115 -0.00259 -0.00055
Ga18 0.00021 0.00058 0.00051
Ga19 0.00040 -0.00059 -0.00041
Ga20 0.00734 -0.00608 -0.00031
Ga21 -0.00180 0.00081 -0.00149
Ga22 0.00005 -0.00030 0.00029
Ga23 0.00000 0.00111 -0.00273
Ga24 0.00317 -0.00241 0.00163
Ga25 -0.00299 -0.00127 0.00006
Ga26 -0.02120 -0.01334 -0.01237
Ga27 -0.00669 -0.00542 0.00289
Ga28 0.00101 0.00057 -0.00063
Ga29 0.00035 -0.00006 0.00139
Ga30 0.00179 0.00205 0.00054
Ga31 0.00350 -0.00444 -0.00048
Ga32 0.00929 -0.00781 0.00184
Zn1 0.00062 -0.00121 0.00162
Zn2 0.00171 -0.00033 -0.00033
Zn3 0.00074 -0.00143 0.00177
Zn4 -0.00154 0.00079 0.00074
Zn5 0.00072 -0.00169 0.00085
Zn6 0.00081 -0.00007 0.00035
Zn7 0.00575 -0.01351 0.01655
Zn8 0.00143 0.00115 -0.00159
Zn9 -0.00112 0.00122 0.00178
Zn10 0.00049 0.00114 0.00171
Zn11 -0.00021 -0.00064 0.00312
Zn12 0.00159 -0.00030 -0.00066

Co4 moved by 0.00148 0.00497 0.01407
Co1 -0.00057 0.00507 0.00689
Co2 -0.00200 0.00295 -0.00317
Co3 -0.00031 -0.00084 0.00419
Co4 -0.02267 -0.07485 -0.16883
Ga1 0.00115 0.00107 -0.00126
Ga2 -0.00228 0.00548 0.00376
Ga3 -0.00169 0.00096 0.00056
Ga4 -0.00001 -0.00167 0.00071
Ga5 -0.00096 0.00097 -0.00028
Ga6 -0.00004 -0.00092 -0.00427
Ga7 -0.00300 -0.00138 -0.00346
Ga8 0.00243 -0.00110 0.00076
Ga9 -0.00176 0.00014 0.00186
Ga10 -0.00016 -0.00044 0.00192
Ga11 0.00305 0.00091 -0.00242
Ga12 0.00502 0.00105 -0.00163
Ga13 -0.01694 0.03254 0.05121
Ga14 0.00251 0.02605 0.00909
Ga15 0.00122 0.00089 0.03939
Ga16 -0.00300 0.00059 0.00425
Ga17 0.00211 -0.00088 0.00102
Ga18 0.00088 0.00097 0.00177
Ga19 -0.00094 0.00123 -0.00077
Ga20 -0.00989 0.00194 0.00640
Ga21 -0.00217 0.00013 -0.00195
Ga22 -0.00026 0.00039 0.00053
Ga23 0.00004 0.00072 -0.00264
Ga24 0.00223 -0.00258 0.00144
Ga25 -0.00315 -0.00122 0.00060
Ga26 0.02130 0.01157 0.01748
Ga27 0.00331 0.00173 0.00423
Ga28 0.00084 -0.00237 0.00185
Ga29 0.00088 -0.00042 0.00071
Ga30 0.00063 0.00044 0.00052
Ga31 -0.00148 0.00047 0.00153
Ga32 0.01259 -0.00379 0.00357
Zn1 0.00089 -0.00028 0.00048
Zn2 0.00124 0.00058 -0.00054
Zn3 0.00107 -0.00055 0.00195
Zn4 -0.00232 0.00009 -0.00061
Zn5 0.00144 0.00052 0.00052
Zn6 0.00183 0.00016 -0.00026
Zn7 0.00425 -0.00830 0.01659
Zn8 0.00220 -0.00047 0.00044
Zn9 -0.00125 0.00147 0.00260
Zn10 0.00035 0.00063 0.00016
Zn11 0.00207 -0.00097 0.00550
Zn12 0.00132 0.00134 -0.00238

Co4 moved by -0.00148 -0.00497 -0.01407
Co1 -0.00032 -0.00110 -0.00713
Co2 -0.00439 -0.00285 -0.00104
Co3 -0.00120 0.00389 -0.00629
Co4 0.02386 0.07213 0.17441
Ga1 0.00118 0.00169 -0.00279
Ga2 -0.00146 -0.00467 -0.00274
Ga3 -0.00025 -0.00091 -0.00066
Ga4 -0.00115 -0.00034 -0.00075
Ga5 -0.00055 0.00227 -0.00071
Ga6 -0.00062 0.00212 0.00230
Ga7 0.00014 -0.00231 0.00075
Ga8 0.00222 -0.00144 0.00090
Ga9 0.00012 0.00212 -0.00092
Ga10 0.00002 0.00078 -0.00002
Ga11 0.00012 -0.00121 -0.00020
Ga12 -0.00388 -0.00307 0.00153
Ga13 0.01900 -0.03357 -0.05400
Ga14 -0.00284 -0.02687 -0.00849
Ga15 -0.00224 -0.00173 -0.03946
Ga16 0.00057 0.00013 -0.00391
Ga17 0.00102 -0.00034 -0.00225
Ga18 -0.00085 0.00052 -0.00113
Ga19 0.00026 0.00054 -0.00168
Ga20 0.00865 -0.00236 -0.00576
Ga21 -0.00110 0.00125 0.00013
Ga22 -0.00123 0.00002 0.00108
Ga23 -0.00067 -0.00007 -0.00252
Ga24 0.00398 -0.00211 0.00145
Ga25 0.00179 0.00079 0.00155
Ga26 -0.02401 -0.01144 -0.01927
Ga27 -0.00096 0.00002 -0.00622
Ga28 0.00051 0.00031 -0.00050
Ga29 -0.00084 -0.00178 0.00048
Ga30 0.00174 0.00027 -0.00090
Ga31 0.00120 -0.00191 -0.00022
Ga32 -0.01306 0.00333 -0.00606
Zn1 -0.00066 -0.00040 0.00008
Zn2 0.00189 -0.00014 -0.00107
Zn3 -0.00001 -0.00159 0.00083
Zn4 -0.00153 0.00076 0.00070
Zn5 0.00024 -0.00201 0.00097
Zn6 0.00017 -0.00044 0.00092
Zn7 -0.00607 0.00925 -0.01697
Zn8 0.00100 0.00153 -0.00087
Zn9 -0.00118 0.00159 0.00218
Zn10 -0.00033 0.00064 0.00296
Zn11 -0.00076 0.00050 0.00026
Zn12 0.00245 -0.00179 0.00108

Ga1 moved by 0.01500 0.00000 0.00002
Co1 -0.00023 0.00253 -0.00051
Co2 -0.00042 0.00032 -0.00213
Co3 0.00008 0.00120 -0.00032
Co4 0.00039 -0.00194 0.00225
Ga1 -0.03472 0.00656 0.00843
Ga2 -0.00195 0.00075 0.00012
Ga3 0.00977 -0.00303 0.00321
Ga4 0.00969 0.00290 0.00040
Ga5 -0.00068 0.00206 -0.00059
Ga6 -0.00020 0.00035 -0.00177
Ga7 -0.00120 -0.00172 -0.00130
Ga8 -0.00003 -0.00337 0.00749
Ga9 -0.00069 0.00127 0.00052
Ga10 0.00085 0.00143 0.00416
Ga11 0.00192 0.00007 -0.00244
Ga12 0.00028 -0.00109 0.00021
Ga13 0.00024 0.00066 0.00043
Ga14 -0.00002 -0.00143 0.00028
Ga15 -0.00070 -0.00009 -0.00114
Ga16 -0.00149 0.00072 -0.00022
Ga17 0.00358 -0.00388 -0.00111
Ga18 0.00059 0.00077 0.00012
Ga19 0.00077 0.00063 -0.00044
Ga20 -0.00066 -0.00091 0.00023
Ga21 -0.00169 0.00072 -0.00086
Ga22 -0.00070 0.00047 0.00111
Ga23 -0.00005 -0.00368 -0.00493
Ga24 0.00280 -0.00284 0.00030
Ga25 -0.00029 0.00025 0.00105
Ga26 -0.00085 0.00032 -0.00050
Ga27 0.00107 0.00081 -0.00075
Ga28 0.00117 -0.00175 0.00148
Ga29 -0.00005 -0.00124 0.00047
Ga30 0.00104 0.00090 -0.00080
Ga31 -0.00461 -0.00265 0.00031
Ga32 -0.00022 -0.00021 -0.00101
Zn1 -0.00152 0.00397 0.00253
Zn2 -0.00031 0.00081 -0.00103
Zn3 0.00048 -0.00127 0.00111
Zn4 0.00276 0.00524 -0.01034
Zn5 0.00076 -0.00127 0.00158
Zn6 0.00105 -0.00014 0.00021
Zn7 -0.00079 0.00034 0.00028
Zn8 0.01328 -0.00649 -0.01388
Zn9 -0.00094 0.00247 0.00388
Zn10 -0.00012 0.00033 0.00182
Zn11 0.00058 -0.00001 0.00275
Zn12 0.00198 0.00017 -0.00065

Ga1 moved by -0.01500 0.00000 -0.00002
Co1 -0.00074 0.00163 0.00047
Co2 -0.00583 -0.00025 -0.00205
Co3 -0.00155 0.00182 -0.00173
Co4 0.00107 -0.00179 0.00216
Ga1 0.03591 -0.00337 -0.01261
Ga2 -0.00178 -0.00011 0.00080
Ga3 -0.01190 0.00323 -0.00355
Ga4 -0.01023 -0.00497 -0.00029
Ga5 -0.00086 0.00116 -0.00050
Ga6 -0.00046 0.00090 -0.00024
Ga7 -0.00160 -0.00194 -0.00136
Ga8 0.00463 0.00077 -0.00561
Ga9 -0.00095 0.00097 0.00044
Ga10 -0.00097 -0.00109 -0.00225
Ga11 0.00123 -0.00032 -0.00013
Ga12 0.00094 -0.00089 -0.00021
Ga13 0.00041 0.00057 0.00025
Ga14 -0.00034 -0.00053 0.00015
Ga15 -0.00065 -0.00082 -0.00212
Ga16 -0.00098 -0.00018 0.00064
Ga17 -0.00043 0.00271 -0.00014
Ga18 -0.00062 0.00076 0.00045
Ga19 -0.00148 0.00115 -0.00199
Ga20 -0.00031 0.00034 0.00025
Ga21 -0.00159 0.00065 -0.00096
Ga22 -0.00078 -0.00006 0.00050
Ga23 -0.00048 0.00433 -0.00017
Ga24 0.00338 -0.00186 0.00259
Ga25 -0.00109 -0.00070 0.00115
Ga26 -0.00093 0.00030 -0.00092
Ga27 0.00137 0.00099 -0.00125
Ga28 0.00018 -0.00036 -0.00009
Ga29 0.00011 -0.00096 0.00073
Ga30 0.00131 -0.00016 0.00044
Ga31 0.00434 0.00110 0.00101
Ga32 -0.00026 -0.00015 -0.00138
Zn1 0.00184 -0.00459 -0.00193
Zn2 0.00350 -0.00036 -0.00059
Zn3 0.00062 -0.00082 0.00167
Zn4 -0.00662 -0.00460 0.01077
Zn5 0.00095 -0.00019 -0.00006
Zn6 0.00096 -0.00013 0.00045
Zn7 -0.00078 0.00017 -0.00003
Zn8 -0.00969 0.00717 0.01280
Zn9 -0.00147 0.00058 0.00091
Zn10 0.00014 0.00096 0.00130
Zn11 0.00066 -0.00043 0.00296
Zn12 0.00180 -0.00060 -0.00069

Ga1 moved by 0.00072 0.01498 -0.00013
Co1 -0.00016 0.00211 -0.00022
Co2 -0.00253 0.00160 -0.00322
Co3 -0.00075 0.00212 -0.00024
Co4 0.00008 -0.00263 0.00220
Ga1 0.00435 -0.03031 -0.00350
Ga2 0.00066 0.00144 0.00028
Ga3 -0.00418 -0.00183 -0.00142
Ga4 -0.00223 -0.00226 0.00132
Ga5 -0.00089 0.00160 -0.00111
Ga6 0.00067 0.00182 -0.00161
Ga7 -0.00125 -0.00179 -0.00113
Ga8 -0.00116 0.00015 -0.00463
Ga9 -0.00054 0.00101 0.00025
Ga10 0.00071 0.00017 0.00215
Ga11 0.00169 -0.00003 -0.00280
Ga12 0.00053 -0.00114 0.00028
Ga13 0.00045 0.00097 0.00037
Ga14 -0.00003 -0.00069 0.00032
Ga15 -0.00053 -0.00006 -0.00092
Ga16 -0.00073 0.00068 0.00043
Ga17 0.00136 -0.00015 -0.00040
Ga18 0.00115 0.00101 0.00134
Ga19 0.00451 0.00427 -0.00173
Ga20 -0.00069 0.00000 0.00062
Ga21 -0.00166 0.00087 -0.00104
Ga22 -0.00150 0.00000 0.00129
Ga23 -0.00410 0.00257 0.00609
Ga24 0.00316 -0.00214 0.00129
Ga25 -0.00050 0.00017 0.00074
Ga26 -0.00018 0.00045 -0.00113
Ga27 0.00040 0.00038 -0.00130
Ga28 0.00041 -0.00093 0.00005
Ga29 -0.00001 -0.00119 0.00035
Ga30 0.00086 0.00086 0.00052
Ga31 0.00124 0.01030 -0.00969
Ga32 -0.00050 -0.00035 -0.00063
Zn1 0.00317 0.01178 0.00712
Zn2 0.00112 0.00198 -0.00019
Zn3 0.00004 -0.00277 0.00133
Zn4 0.00259 -0.00069 -0.00615
Zn5 0.00099 -0.00067 0.00131
Zn6 0.00080 0.00005 0.00058
Zn7 -0.00059 0.00025 -0.00030
Zn8 -0.00768 0.00058 0.00612
Zn9 -0.00020 0.00124 0.00334
Zn10 -0.00022 0.00067 0.00116
Zn11 -0.00029 -0.00034 0.00294
Zn12 0.00216 -0.00110 -0.00045

Ga1 moved by -0.00072 -0.01498 0.00013
Co1 -0.00080 0.00206 0.00020
Co2 -0.00383 -0.00150 -0.00092
Co3 -0.00073 0.00089 -0.00181
Co4 0.00139 -0.00107 0.00219
Ga1 -0.00199 0.03268 -0.00045
Ga2 -0.00442 -0.00075 0.00065
Ga3 0.00229 0.00184 0.00133
Ga4 0.00098 0.00027 -0.00135
Ga5 -0.00065 0.00163 0.00008
Ga6 -0.00134 -0.00061 -0.00039
Ga7 -0.00155 -0.00187 -0.00155
Ga8 0.00587 -0.00259 0.00642
Ga9 -0.00110 0.00124 0.00071
Ga10 -0.00082 0.00019 -0.00021
Ga11 0.00145 -0.00023 0.00022
Ga12 0.00070 -0.00084 -0.00028
Ga13 0.00020 0.00026 0.00033
Ga14 -0.00034 -0.00128 0.00011
Ga15 -0.00083 -0.00084 -0.00235
Ga16 -0.00171 -0.00012 -0.00001
Ga17 0.00177 -0.00107 -0.00087
Ga18 -0.00117 0.00050 -0.00077
Ga19 -0.00503 -0.00218 -0.00065
Ga20 -0.00025 -0.00060 -0.00017
Ga21 -0.00162 0.00051 -0.00080
Ga22 0.00000 0.00041 0.00032
Ga23 0.00334 -0.00189 -0.01090
Ga24 0.00302 -0.00256 0.00159
Ga25 -0.00087 -0.00061 0.00146
Ga26 -0.00160 0.00017 -0.00029
Ga27 0.00205 0.00142 -0.00068
Ga28 0.00096 -0.00118 0.00134
Ga29 0.00007 -0.00103 0.00085
Ga30 0.00149 -0.00011 -0.00087
Ga31 -0.00151 -0.01129 0.01049
Ga32 0.00000 -0.00003 -0.00179
Zn1 -0.00309 -0.01302 -0.00703
Zn2 0.00206 -0.00167 -0.00142
Zn3 0.00106 0.00066 0.00143
Zn4 -0.00646 0.00159 0.00633
Zn5 0.00073 -0.00079 0.00020
Zn6 0.00120 -0.00032 0.00009
Zn7 -0.00097 0.00027 0.00054
Zn8 0.01088 0.00056 -0.00655
Zn9 -0.00220 0.00178 0.00141
Zn10 0.00024 0.00061 0.00195
Zn11 0.00153 -0.00009 0.00277
Zn12 0.00161 0.00063 -0.00089

Ga1 moved by 0.00148 0.00497 0.01407
Co1 -0.00007 0.00238 0.00020
Co2 0.00092 0.00116 0.02969
Co3 -0.00038 0.00134 -0.00009
Co4 0.00005 -0.00189 0.00293
Ga1 0.00961 -0.01133 -0.10423
Ga2 -0.00220 -0.00053 0.00062
Ga3 0.00567 -0.00293 0.00035
Ga4 0.00250 0.00091 0.00093
Ga5 -0.00132 0.00131 -0.00243
Ga6 0.00010 0.00163 -0.00053
Ga7 -0.00083 -0.00260 -0.00078
Ga8 0.00852 -0.01083 0.01265
Ga9 -0.00049 0.00135 0.00124
Ga10 0.00391 0.00174 0.00421
Ga11 -0.00056 -0.00111 0.00121
Ga12 0.00009 -0.00118 0.00005
Ga13 0.00041 0.00081 0.00014
Ga14 0.00047 -0.00125 0.00067
Ga15 -0.00077 -0.00067 -0.00109
Ga16 -0.00214 0.00008 -0.00017
Ga17 0.00053 0.00041 0.00035
Ga18 0.00083 -0.00010 0.00064
Ga19 0.00297 0.00417 -0.00174
Ga20 -0.00049 -0.00005 0.00047
Ga21 -0.00164 0.00184 -0.00086
Ga22 -0.00074 0.00040 0.00024
Ga23 -0.00665 0.01210 0.01200
Ga24 0.00324 -0.00261 -0.00020
Ga25 -0.00080 -0.00003 0.00137
Ga26 -0.00045 -0.00004 -0.00031
Ga27 0.00062 0.00033 -0.00114
Ga28 0.00161 -0.00336 0.00297
Ga29 -0.00056 -0.00126 0.00025
Ga30 -0.00046 0.00250 0.00268
Ga31 -0.00146 -0.00863 0.00051
Ga32 -0.00060 0.00052 -0.00098
Zn1 0.00419 0.01518 0.00633
Zn2 0.00131 -0.00036 -0.00076
Zn3 0.00003 -0.00146 0.00170
Zn4 -0.01241 -0.00594 0.01327
Zn5 0.00099 -0.00099 0.00032
Zn6 0.00094 -0.00001 0.00029
Zn7 -0.00070 0.00015 0.00008
Zn8 -0.01681 0.00731 0.00853
Zn9 0.00069 0.00253 0.00441
Zn10 0.00007 0.00050 0.00168
Zn11 0.00009 -0.00091 0.00299
Zn12 0.00218 -0.00058 -0.00064

Ga1 moved by -0.00148 -0.00497 -0.01407
Co1 -0.00090 0.00179 -0.00021
Co2 -0.00768 -0.00088 -0.03677
Co3 -0.00112 0.00167 -0.00197
Co4 0.00140 -0.00183 0.00147
Ga1 -0.00676 0.01444 0.10240
Ga2 -0.00152 0.00123 0.00031
Ga3 -0.00770 0.00303 -0.00045
Ga4 -0.00363 -0.00290 -0.00100
Ga5 -0.00021 0.00190 0.00135
Ga6 -0.00078 -0.00036 -0.00149
Ga7 -0.00197 -0.00105 -0.00188
Ga8 -0.00369 0.00803 -0.01061
Ga9 -0.00115 0.00089 -0.00029
Ga10 -0.00408 -0.00143 -0.00235
Ga11 0.00374 0.00089 -0.00382
Ga12 0.00114 -0.00080 -0.00005
Ga13 0.00023 0.00042 0.00055
Ga14 -0.00083 -0.00071 -0.00023
Ga15 -0.00059 -0.00023 -0.00214
Ga16 -0.00034 0.00045 0.00060
Ga17 0.00261 -0.00162 -0.00161
Ga18 -0.00088 0.00161 -0.00009
Ga19 -0.00359 -0.00229 -0.00075
Ga20 -0.00047 -0.00054 0.00000
Ga21 -0.00164 -0.00046 -0.00094
Ga22 -0.00077 0.00002 0.00138
Ga23 0.00567 -0.01087 -0.01637
Ga24 0.00291 -0.00209 0.00307
Ga25 -0.00057 -0.00041 0.00084
Ga26 -0.00133 0.00065 -0.00113
Ga27 0.00183 0.00149 -0.00086
Ga28 -0.00029 0.00130 -0.00167
Ga29 0.00063 -0.00094 0.00094
Ga30 0.00284 -0.00179 -0.00313
Ga31 0.00121 0.00721 0.00080
Ga32 0.00011 -0.00088 -0.00143
Zn1 -0.00414 -0.01656 -0.00607
Zn2 0.00186 0.00077 -0.00087
Zn3 0.00106 -0.00065 0.00107
Zn4 0.00829 0.00648 -0.01289
Zn5 0.00073 -0.00049 0.00120
Zn6 0.00106 -0.00026 0.00035
Zn7 -0.00087 0.00036 0.00015
Zn8 0.02058 -0.00647 -0.00923
Zn9 -0.00310 0.00050 0.00035
Zn10 -0.00005 0.00079 0.00143
Zn11 0.00114 0.00046 0.00274
Zn12 0.00160 0.00011 -0.00070

Ga2 moved by 0.01500 0.00000 0.00002
Co1 -0.00029 0.00266 -0.00032
Co2 -0.00308 -0.00001 -0.00212
Co3 -0.00071 0.00147 -0.00069
Co4 0.00195 -0.00158 0.00152
Ga1 0.00107 0.00392 -0.00328
Ga2 -0.08999 -0.01778 -0.01214
Ga3 -0.00101 0.00017 -0.00011
Ga4 0.00390 -0.01123 0.00090
Ga5 -0.00128 0.00181 -0.00085
Ga6 0.01658 0.01088 -0.02182
Ga7 -0.00103 -0.00177 -0.00233
Ga8 0.00652 -0.00068 0.00158
Ga9 -0.00094 0.00107 0.00027
Ga10 0.00084 0.00050 0.00100
Ga11 0.00160 -0.00052 -0.00072
Ga12 0.00085 -0.00080 0.00009
Ga13 0.00055 0.00030 0.00043
Ga14 0.00453 0.00190 0.02049
Ga15 0.00212 0.00931 0.00093
Ga16 -0.00107 0.00095 0.00002
Ga17 0.00180 0.00050 -0.00031
Ga18 -0.00088 0.00065 -0.00025
Ga19 -0.00037 0.00018 -0.00113
Ga20 0.00204 -0.00212 -0.00145
Ga21 -0.00196 0.00110 -0.00079
Ga22 -0.00061 -0.00013 0.00086
Ga23 -0.00015 0.00024 -0.00226
Ga24 0.00324 -0.00212 0.00109
Ga25 -0.00041 -0.00046 0.00163
Ga26 -0.00078 0.00049 -0.00066
Ga27 0.00159 0.00094 -0.00214
Ga28 0.00069 -0.00101 0.00037
Ga29 0.00001 -0.00157 0.00024
Ga30 0.00089 0.00060 -0.00034
Ga31 -0.00019 -0.00062 0.00098
Ga32 -0.00087 -0.00017 -0.00121
Zn1 0.00248 0.00028 -0.00450
Zn2 0.04895 -0.00706 0.00298
Zn3 -0.00001 -0.00301 0.00541
Zn4 -0.00173 0.01519 0.01045
Zn5 0.00144 0.00016 0.00149
Zn6 -0.00004 -0.00072 0.00069
Zn7 -0.00086 -0.00019 -0.00037
Zn8 0.00211 -0.00090 0.00127
Zn9 -0.00106 0.00197 0.00288
Zn10 0.00081 0.00043 0.00141
Zn11 0.00065 -0.00337 0.00191
Zn12 0.00215 0.00016 -0.00109

Ga2 moved by -0.01500 0.00000 -0.00002
Co1 -0.00068 0.00149 0.00031
Co2 -0.00328 0.00008 -0.00209
Co3 -0.00077 0.00153 -0.00138
Co4 -0.00049 -0.00218 0.00286
Ga1 0.00123 -0.00115 -0.00078
Ga2 0.08387 0.01942 0.01240
Ga3 -0.00094 -0.00012 -0.00001
Ga4 -0.00503 0.00945 -0.00096
Ga5 -0.00023 0.00144 -0.00015
Ga6 -0.01786 -0.01021 0.02077
Ga7 -0.00177 -0.00191 -0.00039
Ga8 -0.00181 -0.00181 0.00015
Ga9 -0.00072 0.00120 0.00069
Ga10 -0.00100 -0.00018 0.00094
Ga11 0.00157 0.00030 -0.00189
Ga12 0.00037 -0.00119 -0.00009
Ga13 0.00010 0.00093 0.00026
Ga14 -0.00484 -0.00394 -0.02044
Ga15 -0.00340 -0.01030 -0.00421
Ga16 -0.00139 -0.00042 0.00040
Ga17 0.00130 -0.00170 -0.00096
Ga18 0.00084 0.00086 0.00083
Ga19 -0.00028 0.00158 -0.00132
Ga20 -0.00300 0.00147 0.00186
Ga21 -0.00130 0.00029 -0.00105
Ga22 -0.00088 0.00053 0.00074
Ga23 -0.00047 0.00043 -0.00291
Ga24 0.00296 -0.00258 0.00180
Ga25 -0.00095 0.00002 0.00056
Ga26 -0.00099 0.00012 -0.00079
Ga27 0.00083 0.00087 0.00017
Ga28 0.00067 -0.00107 0.00101
Ga29 0.00005 -0.00064 0.00096
Ga30 0.00148 0.00012 -0.00002
Ga31 -0.00007 -0.00081 0.00028
Ga32 0.00037 -0.00020 -0.00120
Zn1 -0.00209 -0.00091 0.00475
Zn2 -0.04300 0.00687 -0.00432
Zn3 0.00111 0.00086 -0.00257
Zn4 -0.00230 -0.01423 -0.01024
Zn5 0.00026 -0.00164 0.00003
Zn6 0.00204 0.00046 -0.00005
Zn7 -0.00071 0.00070 0.00063
Zn8 0.00109 0.00194 -0.00172
Zn9 -0.00136 0.00109 0.00188
Zn10 -0.00079 0.00085 0.00169
Zn11 0.00061 0.00290 0.00382
Zn12 0.00163 -0.00060 -0.00026

Ga2 moved by 0.00072 0.01498 -0.00013
Co1 -0.00099 0.00266 0.00090
Co2 -0.00205 0.00180 -0.00272
Co3 -0.00012 0.00143 -0.00071
Co4 0.00284 0.00172 0.00607
Ga1 0.00160 0.00255 -0.00344
Ga2 -0.02414 -0.06872 -0.02224
Ga3 -0.00142 0.00082 -0.00008
Ga4 -0.01183 0.01769 -0.00226
Ga5 -0.00089 0.00205 -0.00054
Ga6 0.01146 0.00317 -0.01264
Ga7 -0.00128 -0.00215 -0.00273
Ga8 0.00367 -0.00090 0.00247
Ga9 -0.00086 0.00105 0.00053
Ga10 -0.00044 0.00001 0.00058
Ga11 0.00161 0.00025 -0.00121
Ga12 0.00089 -0.00135 -0.00018
Ga13 0.00044 0.00052 0.00025
Ga14 0.00349 -0.00133 0.00958
Ga15 0.00370 0.01239 0.00217
Ga16 -0.00128 -0.00017 0.00062
Ga17 0.00201 -0.00124 -0.00182
Ga18 -0.00086 0.00104 0.00113
Ga19 -0.00066 0.00306 -0.00142
Ga20 -0.00259 0.00048 0.00063
Ga21 -0.00184 0.00054 -0.00067
Ga22 -0.00048 0.00025 0.00095
Ga23 -0.00009 -0.00015 -0.00294
Ga24 0.00294 -0.00263 0.00161
Ga25 -0.00057 0.00003 0.00108
Ga26 -0.00122 0.00048 -0.00050
Ga27 0.00198 0.00132 -0.00093
Ga28 0.00044 -0.00122 0.00068
Ga29 0.00032 -0.00077 0.00033
Ga30 0.00085 0.00034 0.00003
Ga31 -0.00019 -0.00042 0.00056
Ga32 0.00017 0.00022 -0.00054
Zn1 0.00096 -0.00061 -0.00001
Zn2 -0.00454 -0.00407 -0.00100
Zn3 0.00003 -0.00026 -0.00394
Zn4 0.01396 0.02625 0.02476
Zn5 0.00072 -0.00074 0.00140
Zn6 0.00056 -0.00027 0.00084
Zn7 -0.00093 0.00035 -0.00010
Zn8 0.00080 0.00095 -0.00167
Zn9 -0.00125 0.00110 0.00229
Zn10 0.00060 0.00073 0.00138
Zn11 0.00153 0.00084 0.00433
Zn12 0.00293 0.00096 -0.00092

Ga2 moved by -0.00072 -0.01498 0.00013
Co1 0.00002 0.00150 -0.00094
Co2 -0.00434 -0.00170 -0.00153
Co3 -0.00137 0.00157 -0.00135
Co4 -0.00141 -0.00541 -0.00167
Ga1 0.00074 0.00018 -0.00061
Ga2 0.02105 0.06787 0.02183
Ga3 -0.00053 -0.00073 -0.00006
Ga4 0.01006 -0.01874 0.00225
Ga5 -0.00063 0.00119 -0.00048
Ga6 -0.01235 -0.00181 0.01083
Ga7 -0.00153 -0.00150 0.00008
Ga8 0.00105 -0.00164 -0.00078
Ga9 -0.00080 0.00120 0.00043
Ga10 0.00031 0.00032 0.00132
Ga11 0.00156 -0.00050 -0.00138
Ga12 0.00033 -0.00064 0.00017
Ga13 0.00021 0.00070 0.00043
Ga14 -0.00380 -0.00044 -0.00903
Ga15 -0.00543 -0.01416 -0.00566
Ga16 -0.00118 0.00074 -0.00019
Ga17 0.00110 0.00005 0.00054
Ga18 0.00080 0.00043 -0.00057
Ga19 -0.00004 -0.00128 -0.00103
Ga20 0.00160 -0.00103 -0.00013
Ga21 -0.00143 0.00084 -0.00116
Ga22 -0.00100 0.00015 0.00066
Ga23 -0.00053 0.00081 -0.00223
Ga24 0.00326 -0.00206 0.00129
Ga25 -0.00081 -0.00048 0.00112
Ga26 -0.00056 0.00014 -0.00093
Ga27 0.00046 0.00049 -0.00107
Ga28 0.00092 -0.00086 0.00069
Ga29 -0.00025 -0.00144 0.00087
Ga30 0.00153 0.00038 -0.00040
Ga31 -0.00007 -0.00101 0.00068
Ga32 -0.00065 -0.00063 -0.00190
Zn1 -0.00077 -0.00011 0.00059
Zn2 0.00747 0.00459 -0.00066
Zn3 0.00111 -0.00185 0.00684
Zn4 -0.01712 -0.02438 -0.02350
Zn5 0.00098 -0.00072 0.00010
Zn6 0.00145 0.00001 -0.00018
Zn7 -0.00064 0.00016 0.00033
Zn8 0.00239 0.00007 0.00122
Zn9 -0.00117 0.00196 0.00247
Zn10 -0.00059 0.00055 0.00175
Zn11 -0.00026 -0.00129 0.00138
Zn12 0.00085 -0.00146 -0.00040

Ga2 moved by 0.00148 0.00497 0.01407
Co1 -0.00116 0.00291 -0.00132
Co2 -0.00345 -0.00028 -0.00146
Co3 -0.00077 0.00159 -0.00112
Co4 0.00251 0.00190 0.00567
Ga1 0.00097 0.00180 -0.00236
Ga2 -0.02764 -0.04513 -0.08124
Ga3 -0.00138 -0.00016 0.00000
Ga4 -0.00511 0.00561 -0.00258
Ga5 -0.00082 0.00200 -0.00019
Ga6 -0.01350 -0.00624 0.00512
Ga7 -0.00188 -0.00195 0.00167
Ga8 0.00386 -0.00009 0.00138
Ga9 -0.00153 0.00071 0.00134
Ga10 -0.00005 0.00000 0.00264
Ga11 0.00226 -0.00044 -0.00110
Ga12 0.00064 -0.00101 0.00025
Ga13 0.00054 0.00042 0.00069
Ga14 0.01718 0.00603 0.03675
Ga15 0.00237 0.00746 -0.00096
Ga16 -0.00140 -0.00075 0.00062
Ga17 0.00130 -0.00049 -0.00067
Ga18 0.00047 0.00137 0.00040
Ga19 -0.00029 0.00106 -0.00111
Ga20 -0.00257 0.00095 0.00183
Ga21 -0.00144 0.00091 -0.00118
Ga22 -0.00068 0.00036 0.00084
Ga23 -0.00010 -0.00035 -0.00240
Ga24 0.00313 -0.00239 0.00136
Ga25 -0.00029 0.00026 0.00118
Ga26 -0.00098 0.00000 -0.00041
Ga27 0.00127 0.00176 0.00044
Ga28 0.00060 -0.00112 0.00076
Ga29 -0.00024 -0.00144 0.00093
Ga30 0.00179 0.00004 -0.00058
Ga31 0.00021 -0.00034 0.00096
Ga32 -0.00001 0.00015 -0.00058
Zn1 -0.00370 -0.00154 0.00413
Zn2 0.00755 -0.00248 -0.00372
Zn3 0.00266 -0.00399 0.00544
Zn4 0.01291 0.03186 0.02102
Zn5 0.00127 -0.00035 0.00276
Zn6 0.00205 0.00054 -0.00052
Zn7 -0.00117 0.00053 -0.00060
Zn8 0.00293 -0.00067 0.00056
Zn9 -0.00099 0.00176 0.00247
Zn10 -0.00048 0.00088 0.00134
Zn11 0.00104 -0.00171 0.00230
Zn12 0.00205 0.00006 -0.00079

Ga2 moved by -0.00148 -0.00497 -0.01407
Co1 0.00020 0.00123 0.00135
Co2 -0.00293 0.00036 -0.00277
Co3 -0.00073 0.00142 -0.00096
Co4 -0.00108 -0.00563 -0.00130
Ga1 0.00135 0.00091 -0.00170
Ga2 0.02469 0.04503 0.08381
Ga3 -0.00056 0.00022 -0.00011
Ga4 0.00395 -0.00763 0.00250
Ga5 -0.00070 0.00126 -0.00082
Ga6 0.01263 0.00732 -0.00725
Ga7 -0.00090 -0.00170 -0.00432
Ga8 0.00084 -0.00243 0.00028
Ga9 -0.00012 0.00154 -0.00039
Ga10 -0.00006 0.00037 -0.00076
Ga11 0.00090 0.00019 -0.00149
Ga12 0.00056 -0.00098 -0.00025
Ga13 0.00012 0.00080 0.00000
Ga14 -0.01893 -0.00830 -0.03861
Ga15 -0.00381 -0.00863 -0.00218
Ga16 -0.00106 0.00129 -0.00019
Ga17 0.00182 -0.00072 -0.00060
Ga18 -0.00049 0.00015 0.00016
Ga19 -0.00037 0.00069 -0.00134
Ga20 0.00161 -0.00152 -0.00136
Ga21 -0.00183 0.00048 -0.00064
Ga22 -0.00082 0.00007 0.00080
Ga23 -0.00053 0.00100 -0.00277
Ga24 0.00307 -0.00231 0.00155
Ga25 -0.00108 -0.00071 0.00100
Ga26 -0.00079 0.00060 -0.00103
Ga27 0.00117 0.00001 -0.00248
Ga28 0.00076 -0.00097 0.00060
Ga29 0.00031 -0.00077 0.00024
Ga30 0.00057 0.00068 0.00022
Ga31 -0.00047 -0.00109 0.00029
Ga32 -0.00048 -0.00053 -0.00183
Zn1 0.00413 0.00092 -0.00373
Zn2 -0.00464 0.00286 0.00199
Zn3 -0.00143 0.00171 -0.00251
Zn4 -0.01605 -0.02948 -0.02014
Zn5 0.00043 -0.00113 -0.00126
Zn6 -0.00006 -0.00081 0.00117
Zn7 -0.00039 -0.00001 0.00086
Zn8 0.00026 0.00172 -0.00098
Zn9 -0.00144 0.00130 0.00229
Zn10 0.00049 0.00040 0.00177
Zn11 0.00018 0.00130 0.00343
Zn12 0.00172 -0.00051 -0.00056

Ga3 moved by 0.01500 0.00000 0.00002
Co1 -0.00021 0.00133 0.00102
Co2 0.03092 -0.01071 -0.01482
Co3 -0.00011 0.00187 -0.00009
Co4 0.00041 -0.00145 0.00132
Ga1 0.01213 -0.00242 0.00541
Ga2 -0.00191 -0.00010 0.00017
Ga3 -0.09693 0.02644 0.01884
Ga4 0.00240 0.00388 -0.01127
Ga5 -0.00051 0.00167 0.00025
Ga6 0.00001 0.00102 -0.00133
Ga7 -0.00187 -0.00153 -0.00139
Ga8 0.00155 -0.00208 0.00298
Ga9 -0.00097 0.00126 0.00018
Ga10 -0.00676 -0.00399 -0.00216
Ga11 0.01839 -0.00077 0.00949
Ga12 0.00114 -0.00119 -0.00022
Ga13 0.00003 0.00012 0.00047
Ga14 0.00047 -0.00050 0.00075
Ga15 -0.00074 -0.00064 -0.00163
Ga16 0.00821 -0.02189 -0.00009
Ga17 0.00137 -0.00289 -0.00601
Ga18 0.00057 0.00075 0.00059
Ga19 0.00070 -0.00141 -0.00175
Ga20 0.00015 -0.00021 0.00010
Ga21 -0.00162 0.00014 -0.00101
Ga22 -0.00064 -0.00035 0.00089
Ga23 0.00045 0.00115 -0.00186
Ga24 0.00338 -0.00208 0.00152
Ga25 -0.00067 -0.00021 0.00085
Ga26 -0.00162 0.00148 -0.00225
Ga27 0.00135 0.00159 -0.00137
Ga28 0.00171 0.00078 -0.00664
Ga29 0.00066 -0.00033 0.00058
Ga30 0.00219 -0.00186 -0.00226
Ga31 0.01236 0.00805 0.00114
Ga32 -0.00046 0.00096 -0.00119
Zn1 0.00034 -0.00339 0.00058
Zn2 0.00156 0.00037 -0.00095
Zn3 0.00055 -0.00125 0.00124
Zn4 -0.00185 -0.00064 0.00089
Zn5 0.00130 -0.00057 0.00060
Zn6 0.00094 -0.00018 0.00008
Zn7 -0.00077 0.00068 0.00020
Zn8 0.01138 0.00748 0.00212
Zn9 -0.00147 0.00128 0.00273
Zn10 0.00007 0.00059 0.00122
Zn11 0.00036 0.00002 0.00272
Zn12 0.00205 -0.00029 -0.00064

Ga3 moved by -0.01500 0.00000 -0.00002
Co1 -0.00076 0.00282 -0.00106
Co2 -0.03517 0.00974 0.00930
Co3 -0.00138 0.00113 -0.00197
Co4 0.00102 -0.00229 0.00309
Ga1 -0.00953 0.00498 -0.00918
Ga2 -0.00183 0.00079 0.00073
Ga3 0.09341 -0.02570 -0.01737
Ga4 -0.00360 -0.00596 0.01149
Ga5 -0.00102 0.00159 -0.00128
Ga6 -0.00069 0.00022 -0.00069
Ga7 -0.00095 -0.00212 -0.00128
Ga8 0.00310 -0.00044 -0.00127
Ga9 -0.00068 0.00099 0.00076
Ga10 0.00659 0.00448 0.00420
Ga11 -0.01591 0.00064 -0.01280
Ga12 0.00010 -0.00080 0.00021
Ga13 0.00062 0.00110 0.00022
Ga14 -0.00082 -0.00144 -0.00031
Ga15 -0.00062 -0.00027 -0.00161
Ga16 -0.01068 0.02292 0.00056
Ga17 0.00179 0.00162 0.00462
Ga18 -0.00060 0.00076 -0.00003
Ga19 -0.00138 0.00319 -0.00068
Ga20 -0.00111 -0.00036 0.00039
Ga21 -0.00165 0.00122 -0.00081
Ga22 -0.00086 0.00074 0.00073
Ga23 -0.00108 -0.00051 -0.00330
Ga24 0.00282 -0.00262 0.00139
Ga25 -0.00072 -0.00024 0.00134
Ga26 -0.00020 -0.00086 0.00081
Ga27 0.00109 0.00023 -0.00065
Ga28 -0.00037 -0.00286 0.00797
Ga29 -0.00061 -0.00188 0.00062
Ga30 0.00021 0.00253 0.00185
Ga31 -0.01220 -0.00907 0.00009
Ga32 -0.00005 -0.00131 -0.00121
Zn1 -0.00012 0.00266 -0.00003
Zn2 0.00161 0.00005 -0.00067
Zn3 0.00054 -0.00085 0.00153
Zn4 -0.00201 0.00142 -0.00081
Zn5 0.00042 -0.00089 0.00090
Zn6 0.00107 -0.00009 0.00057
Zn7 -0.00079 -0.00016 0.00004
Zn8 -0.00863 -0.00692 -0.00260
Zn9 -0.00096 0.00174 0.00204
Zn10 -0.00005 0.00068 0.00188
Zn11 0.00089 -0.00046 0.00300
Zn12 0.00174 -0.00016 -0.00071

Ga3 moved by 0.00072 0.01498 -0.00013
Co1 -0.00036 0.00234 0.00015
Co2 -0.01491 0.00668 0.00040
Co3 -0.00097 0.00162 -0.00054
Co4 0.00055 -0.00187 0.00318
Ga1 -0.00148 -0.00047 -0.00393
Ga2 -0.00172 0.00106 -0.00004
Ga3 0.02116 -0.08345 -0.01657
Ga4 0.00277 0.00339 -0.01208
Ga5 -0.00033 0.00177 -0.00067
Ga6 0.00014 0.00143 -0.00099
Ga7 -0.00128 -0.00215 -0.00139
Ga8 0.00144 -0.00084 0.00214
Ga9 -0.00098 0.00159 0.00055
Ga10 -0.00018 0.02116 0.02099
Ga11 -0.00224 -0.00424 -0.00458
Ga12 0.00052 -0.00123 0.00016
Ga13 0.00056 0.00086 0.00002
Ga14 0.00074 0.00154 0.00031
Ga15 -0.00090 -0.00096 -0.00177
Ga16 -0.02029 0.03813 -0.00407
Ga17 0.00114 -0.00044 0.01298
Ga18 -0.00014 0.00112 0.00055
Ga19 0.00078 0.00123 -0.00123
Ga20 -0.00068 0.00083 0.00030
Ga21 -0.00176 0.00082 -0.00064
Ga22 -0.00146 0.00027 0.00089
Ga23 -0.00022 0.00008 -0.00273
Ga24 0.00355 -0.00219 0.00138
Ga25 -0.00113 0.00045 0.00112
Ga26 -0.00159 -0.00036 -0.00081
Ga27 0.00126 0.00050 -0.00074
Ga28 0.00039 -0.00298 -0.00103
Ga29 -0.00077 -0.00141 -0.00016
Ga30 0.00123 0.00102 0.00070
Ga31 0.00594 0.00217 0.00070
Ga32 0.00079 0.00223 -0.00215
Zn1 -0.00173 0.00250 0.00013
Zn2 0.00199 -0.00001 -0.00067
Zn3 0.00047 -0.00103 0.00152
Zn4 -0.00174 0.00041 -0.00038
Zn5 0.00114 -0.00068 -0.00003
Zn6 0.00100 0.00003 0.00077
Zn7 -0.00063 0.00043 -0.00017
Zn8 0.00882 0.00756 0.00176
Zn9 -0.00106 0.00112 0.00281
Zn10 -0.00013 0.00100 0.00215
Zn11 0.00075 -0.00024 0.00285
Zn12 0.00154 -0.00078 -0.00113

Ga3 moved by -0.00072 -0.01498 0.00013
Co1 -0.00061 0.00183 -0.00019
Co2 0.00861 -0.00654 -0.00464
Co3 -0.00051 0.00139 -0.00151
Co4 0.00085 -0.00179 0.00122
Ga1 0.00379 0.00327 -0.00014
Ga2 -0.00201 -0.00042 0.00096
Ga3 -0.02154 0.08246 0.01684
Ga4 -0.00406 -0.00532 0.01230
Ga5 -0.00119 0.00148 -0.00036
Ga6 -0.00080 -0.00020 -0.00104
Ga7 -0.00153 -0.00151 -0.00129
Ga8 0.00323 -0.00169 -0.00044
Ga9 -0.00066 0.00066 0.00040
Ga10 0.00015 -0.02161 -0.02004
Ga11 0.00545 0.00398 0.00202
Ga12 0.00071 -0.00076 -0.00016
Ga13 0.00008 0.00037 0.00067
Ga14 -0.00110 -0.00358 0.00016
Ga15 -0.00047 0.00005 -0.00147
Ga16 0.01663 -0.03574 0.00443
Ga17 0.00195 -0.00072 -0.01394
Ga18 0.00011 0.00037 -0.00002
Ga19 -0.00148 0.00054 -0.00118
Ga20 -0.00025 -0.00139 0.00019
Ga21 -0.00153 0.00056 -0.00119
Ga22 -0.00003 0.00014 0.00072
Ga23 -0.00043 0.00057 -0.00243
Ga24 0.00264 -0.00252 0.00150
Ga25 -0.00025 -0.00090 0.00108
Ga26 -0.00019 0.00099 -0.00061
Ga27 0.00117 0.00133 -0.00128
Ga28 0.00094 0.00088 0.00243
Ga29 0.00084 -0.00080 0.00136
Ga30 0.00114 -0.00029 -0.00107
Ga31 -0.00607 -0.00360 0.00058
Ga32 -0.00131 -0.00255 -0.00025
Zn1 0.00197 -0.00325 0.00044
Zn2 0.00117 0.00042 -0.00094
Zn3 0.00062 -0.00107 0.00125
Zn4 -0.00211 0.00038 0.00047
Zn5 0.00057 -0.00078 0.00153
Zn6 0.00101 -0.00029 -0.00011
Zn7 -0.00094 0.00009 0.00041
Zn8 -0.00606 -0.00675 -0.00223
Zn9 -0.00137 0.00193 0.00196
Zn10 0.00015 0.00027 0.00098
Zn11 0.00049 -0.00020 0.00288
Zn12 0.00225 0.00031 -0.00021

Ga3 moved by 0.00148 0.00497 0.01407
Co1 -0.00147 0.00259 -0.00029
Co2 -0.01695 0.00336 0.00633
Co3 0.00004 0.00131 -0.00126
Co4 -0.00013 -0.00290 0.00352
Ga1 0.00439 -0.00101 -0.00149
Ga2 -0.00187 0.00054 0.00033
Ga3 0.01559 -0.04202 -0.06926
Ga4 -0.00781 -0.01059 0.01190
Ga5 -0.00057 0.00163 -0.00083
Ga6 -0.00038 0.00037 -0.00093
Ga7 -0.00127 -0.00187 -0.00122
Ga8 0.00290 -0.00115 0.00086
Ga9 0.00012 0.00089 0.00162
Ga10 -0.00010 0.02673 0.01896
Ga11 0.01162 -0.00356 0.00841
Ga12 0.00033 -0.00140 -0.00022
Ga13 0.00070 0.00036 0.00029
Ga14 0.00063 0.00001 0.00015
Ga15 -0.00075 -0.00077 -0.00160
Ga16 -0.00976 0.01136 -0.00669
Ga17 -0.00016 0.00964 0.01945
Ga18 0.00006 0.00141 0.00075
Ga19 0.00024 0.00123 -0.00039
Ga20 -0.00039 0.00028 0.00027
Ga21 -0.00173 0.00069 -0.00082
Ga22 -0.00087 -0.00010 0.00037
Ga23 0.00125 0.00128 -0.00127
Ga24 0.00329 -0.00243 0.00080
Ga25 -0.00072 0.00009 0.00125
Ga26 -0.00134 0.00019 -0.00080
Ga27 0.00079 0.00078 -0.00064
Ga28 -0.00240 -0.00429 0.00669
Ga29 -0.00110 -0.00070 0.00000
Ga30 0.00156 0.00184 0.00144
Ga31 0.00030 0.00032 -0.00175
Ga32 -0.00013 0.00071 -0.00182
Zn1 -0.00072 0.00068 -0.00001
Zn2 0.00166 0.00028 -0.00097
Zn3 0.00045 -0.00091 0.00150
Zn4 -0.00147 -0.00052 0.00160
Zn5 0.00028 -0.00094 0.00099
Zn6 0.00088 0.00033 0.00086
Zn7 -0.00050 0.00038 0.00011
Zn8 0.00355 0.00439 -0.00182
Zn9 -0.00025 0.00172 0.00164
Zn10 -0.00009 0.00110 0.00212
Zn11 0.00058 -0.00085 0.00277
Zn12 0.00172 -0.00044 -0.00091

Ga3 moved by -0.00148 -0.00497 -0.01407
Co1 0.00051 0.00157 0.00025
Co2 0.01101 -0.00335 -0.01059
Co3 -0.00153 0.00171 -0.00076
Co4 0.00160 -0.00083 0.00088
Ga1 -0.00201 0.00372 -0.00260
Ga2 -0.00187 0.00014 0.00059
Ga3 -0.01707 0.04301 0.06870
Ga4 0.00625 0.00823 -0.01158
Ga5 -0.00095 0.00162 -0.00019
Ga6 -0.00030 0.00087 -0.00110
Ga7 -0.00154 -0.00178 -0.00146
Ga8 0.00177 -0.00136 0.00084
Ga9 -0.00175 0.00137 -0.00072
Ga10 0.00013 -0.02769 -0.01780
Ga11 -0.00890 0.00351 -0.01118
Ga12 0.00089 -0.00059 0.00022
Ga13 -0.00005 0.00087 0.00040
Ga14 -0.00100 -0.00197 0.00030
Ga15 -0.00061 -0.00013 -0.00164
Ga16 0.00728 -0.01091 0.00698
Ga17 0.00306 -0.01011 -0.01956
Ga18 -0.00009 0.00008 -0.00022
Ga19 -0.00092 0.00055 -0.00202
Ga20 -0.00057 -0.00085 0.00020
Ga21 -0.00155 0.00067 -0.00100
Ga22 -0.00064 0.00050 0.00123
Ga23 -0.00188 -0.00061 -0.00386
Ga24 0.00293 -0.00227 0.00210
Ga25 -0.00066 -0.00053 0.00095
Ga26 -0.00044 0.00044 -0.00063
Ga27 0.00165 0.00104 -0.00138
Ga28 0.00382 0.00232 -0.00546
Ga29 0.00118 -0.00156 0.00116
Ga30 0.00080 -0.00113 -0.00183
Ga31 -0.00062 -0.00178 0.00303
Ga32 -0.00036 -0.00108 -0.00058
Zn1 0.00093 -0.00140 0.00057
Zn2 0.00151 0.00013 -0.00065
Zn3 0.00064 -0.00120 0.00128
Zn4 -0.00237 0.00129 -0.00150
Zn5 0.00145 -0.00052 0.00050
Zn6 0.00112 -0.00059 -0.00021
Zn7 -0.00107 0.00014 0.00013
Zn8 -0.00040 -0.00341 0.00151
Zn9 -0.00217 0.00133 0.00314
Zn10 0.00011 0.00017 0.00101
Zn11 0.00065 0.00040 0.00295
Zn12 0.00206 -0.00003 -0.00042

Ga4 moved by 0.01500 0.00000 0.00002
Co1 -0.00094 0.00176 0.00054
Co2 0.00121 0.00021 -0.00045
Co3 -0.00004 0.00185 -0.00098
Co4 0.00113 -0.00168 0.00270
Ga1 0.01079 -0.00063 0.00081
Ga2 0.00258 -0.01098 -0.00090
Ga3 0.00203 0.00325 -0.00907
Ga4 -0.07167 -0.01331 0.00203
Ga5 -0.00041 0.00166 -0.00264
Ga6 -0.00055 0.00215 -0.00073
Ga7 -0.00128 -0.00214 -0.00108
Ga8 0.02007 0.01177 -0.02179
Ga9 -0.00084 0.00100 0.00072
Ga10 0.00019 -0.00029 0.00008
Ga11 0.00193 -0.00026 -0.00146
Ga12 0.00096 -0.00113 -0.00052
Ga13 0.00038 0.00064 0.00005
Ga14 -0.00059 -0.00022 -0.00069
Ga15 -0.00078 -0.00177 -0.00215
Ga16 -0.00093 0.00036 0.00055
Ga17 0.00161 0.01348 0.00168
Ga18 0.00016 0.00149 0.00122
Ga19 0.00069 0.00123 -0.00132
Ga20 -0.00042 -0.00027 0.00003
Ga21 -0.00186 0.00073 -0.00080
Ga22 -0.00038 0.00032 0.00205
Ga23 0.00262 0.00198 -0.00087
Ga24 0.00343 -0.00201 0.00196
Ga25 -0.00065 -0.00013 0.00129
Ga26 -0.00075 0.00022 -0.00074
Ga27 0.00116 0.00084 -0.00109
Ga28 0.00083 -0.00130 0.00065
Ga29 0.00012 -0.00054 0.00116
Ga30 0.00091 0.00045 -0.00092
Ga31 -0.00047 -0.00063 0.00109
Ga32 -0.00023 -0.00008 -0.00129
Zn1 0.00064 -0.00136 -0.00002
Zn2 0.00237 0.00155 -0.00074
Zn3 0.00065 -0.00047 0.00151
Zn4 0.01981 -0.00575 0.01742
Zn5 -0.00032 -0.00109 0.00071
Zn6 0.00132 0.00005 0.00022
Zn7 -0.00094 0.00026 -0.00006
Zn8 0.00514 0.00200 0.01151
Zn9 -0.00179 -0.00214 -0.00283
Zn10 0.00021 0.00094 0.00144
Zn11 0.00093 -0.00114 0.00258
Zn12 0.00192 -0.00085 -0.00086

Ga4 moved by -0.01500 0.00000 -0.00002
Co1 -0.00002 0.00240 -0.00057
Co2 -0.00760 -0.00014 -0.00386
Co3 -0.00147 0.00117 -0.00109
Co4 0.00031 -0.00205 0.00171
Ga1 -0.00911 0.00348 -0.00508
Ga2 -0.00636 0.01139 0.00182
Ga3 -0.00396 -0.00310 0.00875
Ga4 0.07081 0.01248 -0.00328
Ga5 -0.00112 0.00157 0.00161
Ga6 -0.00008 -0.00088 -0.00129
Ga7 -0.00153 -0.00151 -0.00158
Ga8 -0.01603 -0.01490 0.02452
Ga9 -0.00079 0.00123 0.00023
Ga10 -0.00032 0.00062 0.00180
Ga11 0.00123 0.00001 -0.00113
Ga12 0.00026 -0.00085 0.00051
Ga13 0.00028 0.00058 0.00063
Ga14 0.00021 -0.00174 0.00114
Ga15 -0.00058 0.00086 -0.00109
Ga16 -0.00155 0.00016 -0.00011
Ga17 0.00130 -0.01460 -0.00297
Ga18 -0.00018 0.00003 -0.00065
Ga19 -0.00133 0.00048 -0.00116
Ga20 -0.00054 -0.00031 0.00045
Ga21 -0.00143 0.00064 -0.00103
Ga22 -0.00113 0.00006 -0.00040
Ga23 -0.00332 -0.00131 -0.00429
Ga24 0.00276 -0.00268 0.00097
Ga25 -0.00074 -0.00033 0.00092
Ga26 -0.00104 0.00040 -0.00070
Ga27 0.00126 0.00097 -0.00093
Ga28 0.00052 -0.00079 0.00072
Ga29 -0.00006 -0.00166 0.00005
Ga30 0.00145 0.00029 0.00056
Ga31 0.00020 -0.00079 0.00017
Ga32 -0.00026 -0.00028 -0.00112
Zn1 -0.00043 0.00063 0.00055
Zn2 0.00085 -0.00117 -0.00087
Zn3 0.00045 -0.00165 0.00126
Zn4 -0.02263 0.00614 -0.01637
Zn5 0.00207 -0.00035 0.00076
Zn6 0.00069 -0.00032 0.00045
Zn7 -0.00062 0.00025 0.00030
Zn8 -0.00185 -0.00105 -0.01219
Zn9 -0.00055 0.00515 0.00757
Zn10 -0.00018 0.00035 0.00168
Zn11 0.00029 0.00073 0.00313
Zn12 0.00185 0.00041 -0.00047

Ga4 moved by 0.00072 0.01498 -0.00013
Co1 -0.00064 0.00134 0.00048
Co2 -0.00550 0.00047 -0.00258
Co3 -0.00036 0.00227 -0.00196
Co4 0.00064 -0.00153 0.00142
Ga1 0.00557 -0.00015 0.00024
Ga2 -0.01168 0.01811 0.00195
Ga3 0.00429 0.00429 -0.01276
Ga4 -0.01753 -0.07526 0.01116
Ga5 -0.00096 0.00146 -0.00153
Ga6 0.00113 0.00343 -0.00163
Ga7 -0.00114 -0.00244 -0.00094
Ga8 0.01568 0.00355 -0.01166
Ga9 -0.00099 0.00126 0.00061
Ga10 0.00032 0.00000 0.00163
Ga11 0.00073 -0.00022 -0.00127
Ga12 0.00064 -0.00073 -0.00035
Ga13 0.00053 0.00087 0.00029
Ga14 -0.00051 -0.00031 0.00233
Ga15 -0.00068 0.00025 -0.00254
Ga16 -0.00021 0.00223 -0.00036
Ga17 0.01575 0.03863 0.00102
Ga18 0.00027 0.00035 0.00059
Ga19 -0.00424 0.00369 -0.00331
Ga20 -0.00047 -0.00100 -0.00039
Ga21 -0.00128 0.00085 -0.00115
Ga22 0.00003 0.00030 0.00150
Ga23 0.00088 0.00036 -0.00220
Ga24 0.00318 -0.00244 0.00177
Ga25 -0.00062 -0.00051 0.00098
Ga26 -0.00076 0.00010 -0.00064
Ga27 0.00085 0.00119 -0.00099
Ga28 0.00095 -0.00070 0.00015
Ga29 -0.00023 -0.00096 0.00067
Ga30 0.00114 0.00042 -0.00040
Ga31 -0.00097 -0.00048 -0.00012
Ga32 0.00003 -0.00041 -0.00136
Zn1 0.00072 0.00042 0.00058
Zn2 0.00409 0.00247 -0.00069
Zn3 0.00087 -0.00097 0.00143
Zn4 -0.00977 -0.00271 -0.00596
Zn5 0.00009 -0.00092 0.00141
Zn6 0.00118 -0.00008 -0.00004
Zn7 -0.00081 0.00018 0.00037
Zn8 0.00396 0.00004 0.00766
Zn9 -0.00548 0.00322 0.01369
Zn10 -0.00006 0.00068 0.00132
Zn11 0.00029 0.00104 0.00301
Zn12 0.00108 -0.00164 -0.00142

Ga4 moved by -0.00072 -0.01498 0.00013
Co1 -0.00032 0.00283 -0.00049
Co2 -0.00084 -0.00038 -0.00163
Co3 -0.00114 0.00075 -0.00009
Co4 0.00081 -0.00213 0.00298
Ga1 -0.00323 0.00293 -0.00427
Ga2 0.00858 -0.01832 -0.00099
Ga3 -0.00607 -0.00425 0.01232
Ga4 0.01514 0.07133 -0.01169
Ga5 -0.00055 0.00179 0.00050
Ga6 -0.00176 -0.00223 -0.00037
Ga7 -0.00168 -0.00121 -0.00173
Ga8 -0.01123 -0.00593 0.01360
Ga9 -0.00065 0.00099 0.00034
Ga10 -0.00046 0.00033 0.00029
Ga11 0.00243 -0.00001 -0.00132
Ga12 0.00058 -0.00126 0.00035
Ga13 0.00012 0.00036 0.00040
Ga14 0.00013 -0.00163 -0.00193
Ga15 -0.00064 -0.00118 -0.00068
Ga16 -0.00227 -0.00163 0.00072
Ga17 -0.01180 -0.03757 -0.00201
Ga18 -0.00028 0.00114 -0.00003
Ga19 0.00356 -0.00195 0.00082
Ga20 -0.00050 0.00044 0.00087
Ga21 -0.00200 0.00053 -0.00068
Ga22 -0.00154 0.00010 0.00011
Ga23 -0.00154 0.00029 -0.00295
Ga24 0.00300 -0.00225 0.00113
Ga25 -0.00076 0.00006 0.00121
Ga26 -0.00102 0.00054 -0.00080
Ga27 0.00160 0.00061 -0.00101
Ga28 0.00040 -0.00138 0.00122
Ga29 0.00030 -0.00125 0.00052
Ga30 0.00122 0.00030 0.00003
Ga31 0.00071 -0.00093 0.00138
Ga32 -0.00053 0.00003 -0.00105
Zn1 -0.00051 -0.00114 -0.00003
Zn2 -0.00096 -0.00208 -0.00095
Zn3 0.00022 -0.00115 0.00134
Zn4 0.00589 0.00361 0.00603
Zn5 0.00162 -0.00055 0.00008
Zn6 0.00082 -0.00018 0.00071
Zn7 -0.00076 0.00033 -0.00013
Zn8 -0.00074 0.00113 -0.00808
Zn9 0.00294 -0.00011 -0.00857
Zn10 0.00009 0.00061 0.00179
Zn11 0.00092 -0.00146 0.00270
Zn12 0.00268 0.00115 0.00005

Ga4 moved by 0.00148 0.00497 0.01407
Co1 0.00020 0.00209 0.00019
Co2 -0.00181 -0.00015 0.00052
Co3 -0.00125 0.00097 -0.00221
Co4 0.00093 -0.00174 0.00271
Ga1 0.00376 0.00194 -0.00052
Ga2 -0.00399 0.00329 -0.00099
Ga3 -0.00957 -0.00892 0.01162
Ga4 -0.00893 -0.01681 -0.07961
Ga5 -0.00145 0.00050 0.00290
Ga6 0.00009 0.00103 -0.00046
Ga7 -0.00095 -0.00194 -0.00126
Ga8 -0.01328 -0.01014 0.00833
Ga9 -0.00032 0.00102 0.00024
Ga10 -0.00053 0.00039 0.00312
Ga11 0.00139 -0.00085 0.00064
Ga12 0.00048 -0.00079 0.00000
Ga13 0.00054 0.00057 0.00007
Ga14 -0.00087 0.00041 0.00184
Ga15 -0.00106 -0.00063 -0.00169
Ga16 -0.00141 0.00031 0.00069
Ga17 0.00775 0.01506 -0.00341
Ga18 0.00004 0.00038 0.00045
Ga19 -0.00299 0.00302 -0.00282
Ga20 -0.00035 -0.00045 0.00004
Ga21 -0.00122 0.00071 -0.00109
Ga22 -0.00053 -0.00018 0.00247
Ga23 0.00175 0.00114 -0.00280
Ga24 0.00389 -0.00194 0.00207
Ga25 -0.00091 -0.00060 0.00203
Ga26 -0.00121 0.00050 -0.00076
Ga27 0.00098 0.00141 -0.00126
Ga28 0.00004 -0.00066 0.00027
Ga29 -0.00010 -0.00110 0.00101
Ga30 0.00091 0.00005 -0.00132
Ga31 -0.00002 -0.00051 0.00085
Ga32 -0.00006 -0.00044 -0.00123
Zn1 0.00057 -0.00007 0.00074
Zn2 0.00159 0.00064 -0.00072
Zn3 0.00047 -0.00124 0.00141
Zn4 0.01315 -0.00448 0.00781
Zn5 0.00216 0.00001 -0.00007
Zn6 0.00089 -0.00038 0.00027
Zn7 -0.00075 0.00021 0.00025
Zn8 0.01564 0.00747 0.02674
Zn9 -0.00573 0.01157 0.01899
Zn10 0.00011 0.00062 0.00152
Zn11 0.00037 -0.00010 0.00299
Zn12 0.00158 -0.00117 -0.00060

Ga4 moved by -0.00148 -0.00497 -0.01407
Co1 -0.00118 0.00208 -0.00021
Co2 -0.00455 0.00024 -0.00477
Co3 -0.00025 0.00205 0.00020
Co4 0.00051 -0.00195 0.00171
Ga1 -0.00145 0.00082 -0.00349
Ga2 0.00024 -0.00257 0.00200
Ga3 0.00797 0.00937 -0.01203
Ga4 0.00847 0.01420 0.08083
Ga5 -0.00004 0.00277 -0.00387
Ga6 -0.00075 0.00020 -0.00156
Ga7 -0.00186 -0.00173 -0.00141
Ga8 0.01772 0.00745 -0.00672
Ga9 -0.00132 0.00123 0.00069
Ga10 0.00045 -0.00007 -0.00125
Ga11 0.00177 0.00064 -0.00327
Ga12 0.00074 -0.00121 0.00000
Ga13 0.00011 0.00066 0.00062
Ga14 0.00052 -0.00238 -0.00140
Ga15 -0.00029 -0.00028 -0.00155
Ga16 -0.00105 0.00023 -0.00027
Ga17 -0.00459 -0.01606 0.00196
Ga18 -0.00006 0.00113 0.00012
Ga19 0.00235 -0.00128 0.00037
Ga20 -0.00062 -0.00012 0.00043
Ga21 -0.00205 0.00067 -0.00073
Ga22 -0.00099 0.00058 -0.00085
Ga23 -0.00237 -0.00047 -0.00240
Ga24 0.00233 -0.00276 0.00081
Ga25 -0.00045 0.00016 0.00016
Ga26 -0.00057 0.00014 -0.00069
Ga27 0.00145 0.00039 -0.00073
Ga28 0.00130 -0.00143 0.00111
Ga29 0.00014 -0.00110 0.00017
Ga30 0.00148 0.00068 0.00095
Ga31 -0.00025 -0.00092 0.00043
Ga32 -0.00044 0.00008 -0.00118
Zn1 -0.00037 -0.00066 -0.00019
Zn2 0.00158 -0.00023 -0.00090
Zn3 0.00063 -0.00087 0.00137
Zn4 -0.01659 0.00507 -0.00762
Zn5 -0.00044 -0.00148 0.00158
Zn6 0.00112 0.00013 0.00039
Zn7 -0.00083 0.00031 0.00000
Zn8 -0.01343 -0.00691 -0.02902
Zn9 0.00294 -0.00783 -0.01335
Zn10 -0.00009 0.00066 0.00158
Zn11 0.00087 -0.00033 0.00273
Zn12 0.00219 0.00072 -0.00074

Ga5 moved by 0.01500 0.00000 0.00002
Co1 0.00113 0.00015 -0.00073
Co2 -0.00308 -0.00010 -0.00266
Co3 -0.00067 0.00467 0.00143
Co4 0.00091 -0.00178 0.00196
Ga1 0.00126 0.00124 -0.00260
Ga2 -0.00238 0.00024 0.00049
Ga3 -0.00071 0.00045 -0.00003
Ga4 -0.00024 -0.00122 -0.00071
Ga5 -0.06832 0.02037 0.00705
Ga6 -0.00120 0.00043 -0.00171
Ga7 0.00951 -0.02718 -0.00167
Ga8 0.00597 0.00210 0.01734
Ga9 -0.00053 0.00160 -0.00011
Ga10 0.00007 -0.00031 0.00063
Ga11 0.00143 0.00025 -0.00078
Ga12 0.00102 0.00610 -0.00329
Ga13 0.00052 0.00019 0.00054
Ga14 0.00007 -0.00067 0.00030
Ga15 -0.00058 -0.00034 -0.00153
Ga16 -0.00082 0.00000 0.00002
Ga17 0.00150 -0.00028 -0.00078
Ga18 0.00024 0.00058 0.00005
Ga19 -0.00021 0.00110 -0.00135
Ga20 -0.00027 -0.00038 -0.00001
Ga21 -0.00182 0.00006 -0.00069
Ga22 0.01920 0.01044 -0.00226
Ga23 -0.00099 -0.00100 -0.00173
Ga24 0.00412 -0.00319 0.00083
Ga25 0.02212 -0.01726 -0.01987
Ga26 -0.00110 0.00052 -0.00079
Ga27 0.00116 0.00099 -0.00006
Ga28 0.00112 -0.00064 0.00053
Ga29 0.00071 -0.00033 0.00067
Ga30 0.00080 0.00091 0.00068
Ga31 -0.00017 -0.00094 0.00069
Ga32 -0.00057 -0.00020 -0.00112
Zn1 0.00013 -0.00033 0.00032
Zn2 0.00152 -0.00087 -0.00181
Zn3 0.00022 -0.00046 0.00205
Zn4 0.00072 0.00060 -0.00091
Zn5 0.00847 -0.00045 0.00170
Zn6 0.00172 0.00093 0.00035
Zn7 -0.00076 0.00041 0.00519
Zn8 0.00141 0.00028 -0.00057
Zn9 -0.00515 0.00196 0.00089
Zn10 0.00043 0.00187 0.00150
Zn11 0.00036 -0.00017 0.00308
Zn12 0.00170 -0.00031 -0.00054

Ga5 moved by -0.01500 0.00000 -0.00002
Co1 -0.00207 0.00400 0.00070
Co2 -0.00332 0.00017 -0.00157
Co3 -0.00101 -0.00190 -0.00356
Co4 0.00055 -0.00194 0.00248
Ga1 0.00108 0.00151 -0.00148
Ga2 -0.00133 0.00045 0.00043
Ga3 -0.00122 -0.00039 -0.00009
Ga4 -0.00095 -0.00076 0.00069
Ga5 0.06764 -0.01690 -0.00865
Ga6 0.00052 0.00084 -0.00028
Ga7 -0.01238 0.02276 -0.00103
Ga8 -0.00122 -0.00467 -0.01594
Ga9 -0.00112 0.00065 0.00106
Ga10 -0.00021 0.00064 0.00128
Ga11 0.00174 -0.00048 -0.00182
Ga12 0.00027 -0.00834 0.00341
Ga13 0.00012 0.00104 0.00017
Ga14 -0.00046 -0.00128 0.00014
Ga15 -0.00078 -0.00059 -0.00171
Ga16 -0.00164 0.00054 0.00040
Ga17 0.00161 -0.00094 -0.00048
Ga18 -0.00027 0.00096 0.00050
Ga19 -0.00046 0.00065 -0.00109
Ga20 -0.00069 -0.00018 0.00048
Ga21 -0.00148 0.00131 -0.00115
Ga22 -0.01999 -0.00941 0.00377
Ga23 0.00036 0.00164 -0.00343
Ga24 0.00206 -0.00153 0.00206
Ga25 -0.02429 0.01766 0.02303
Ga26 -0.00069 0.00011 -0.00066
Ga27 0.00126 0.00083 -0.00197
Ga28 0.00024 -0.00144 0.00084
Ga29 -0.00065 -0.00189 0.00052
Ga30 0.00157 -0.00020 -0.00106
Ga31 -0.00010 -0.00049 0.00057
Ga32 0.00007 -0.00016 -0.00129
Zn1 0.00009 -0.00040 0.00024
Zn2 0.00164 0.00126 0.00020
Zn3 0.00088 -0.00166 0.00071
Zn4 -0.00461 0.00018 0.00094
Zn5 -0.00726 -0.00119 -0.00025
Zn6 0.00028 -0.00121 0.00029
Zn7 -0.00084 0.00010 -0.00493
Zn8 0.00178 0.00075 0.00015
Zn9 0.00271 0.00097 0.00396
Zn10 -0.00040 -0.00061 0.00161
Zn11 0.00089 -0.00028 0.00263
Zn12 0.00208 -0.00016 -0.00081

Ga5 moved by 0.00072 0.01498 -0.00013
Co1 0.00275 0.00551 -0.00064
Co2 -0.00354 -0.00049 -0.00228
Co3 0.00429 0.04944 0.01323
Co4 0.00084 -0.00087 0.00113
Ga1 0.00161 0.00133 -0.00240
Ga2 -0.00171 0.00076 0.00069
Ga3 -0.00092 0.00020 -0.00010
Ga4 -0.00051 -0.00117 -0.00122
Ga5 0.01364 -0.13859 -0.02176
Ga6 0.00039 0.00163 0.00137
Ga7 -0.03197 0.04069 -0.00006
Ga8 0.00383 -0.00120 0.00775
Ga9 -0.00087 0.00044 0.00127
Ga10 -0.00029 0.00003 0.00113
Ga11 0.00175 0.00019 -0.00123
Ga12 0.01188 0.01035 -0.00995
Ga13 -0.00068 0.00034 0.00057
Ga14 0.00026 -0.00006 0.00039
Ga15 -0.00086 -0.00017 -0.00020
Ga16 -0.00097 -0.00011 0.00003
Ga17 0.00159 -0.00147 0.00026
Ga18 0.00093 0.00193 0.00077
Ga19 -0.00015 0.00075 -0.00104
Ga20 -0.00096 0.00002 -0.00015
Ga21 -0.00252 0.00092 -0.00100
Ga22 0.01408 0.00414 -0.00135
Ga23 -0.00054 0.00034 -0.00199
Ga24 0.00004 0.00260 0.00046
Ga25 -0.02170 0.00318 0.01542
Ga26 -0.00116 0.00085 -0.00187
Ga27 0.00242 0.00203 -0.00151
Ga28 0.00111 -0.00141 0.00099
Ga29 0.00307 0.00128 0.00135
Ga30 -0.00060 0.00280 0.00257
Ga31 -0.00058 -0.00062 0.00033
Ga32 0.00047 -0.00055 -0.00159
Zn1 -0.00004 -0.00062 0.00020
Zn2 0.00127 -0.00008 -0.00080
Zn3 0.00083 -0.00121 0.00057
Zn4 -0.00188 0.00056 0.00059
Zn5 0.00099 0.00122 0.00117
Zn6 0.00149 0.00087 0.00039
Zn7 0.00152 -0.00023 0.00626
Zn8 0.00112 0.00060 -0.00033
Zn9 -0.00324 0.01121 -0.01065
Zn10 0.00103 0.00284 0.00084
Zn11 0.00050 0.00003 0.00295
Zn12 0.00201 -0.00024 -0.00054

Ga5 moved by -0.00072 -0.01498 0.00013
Co1 -0.00376 -0.00143 0.00062
Co2 -0.00285 0.00057 -0.00195
Co3 -0.00533 -0.04299 -0.01404
Co4 0.00062 -0.00284 0.00326
Ga1 0.00070 0.00142 -0.00169
Ga2 -0.00203 -0.00008 0.00025
Ga3 -0.00100 -0.00013 -0.00002
Ga4 -0.00068 -0.00081 0.00122
Ga5 -0.01701 0.14068 0.01911
Ga6 -0.00107 -0.00037 -0.00339
Ga7 0.03087 -0.04662 -0.00271
Ga8 0.00097 -0.00120 -0.00577
Ga9 -0.00076 0.00177 -0.00032
Ga10 0.00016 0.00029 0.00077
Ga11 0.00141 -0.00044 -0.00137
Ga12 -0.01109 -0.01286 0.01044
Ga13 0.00135 0.00089 0.00011
Ga14 -0.00064 -0.00189 0.00006
Ga15 -0.00048 -0.00077 -0.00306
Ga16 -0.00149 0.00065 0.00041
Ga17 0.00152 0.00026 -0.00154
Ga18 -0.00095 -0.00040 -0.00020
Ga19 -0.00050 0.00100 -0.00141
Ga20 0.00000 -0.00059 0.00063
Ga21 -0.00077 0.00046 -0.00083
Ga22 -0.01519 -0.00373 0.00291
Ga23 -0.00009 0.00031 -0.00317
Ga24 0.00609 -0.00724 0.00242
Ga25 0.02002 -0.00372 -0.01299
Ga26 -0.00063 -0.00022 0.00045
Ga27 0.00002 -0.00024 -0.00049
Ga28 0.00025 -0.00066 0.00038
Ga29 -0.00294 -0.00342 -0.00012
Ga30 0.00295 -0.00200 -0.00287
Ga31 0.00032 -0.00083 0.00094
Ga32 -0.00096 0.00019 -0.00082
Zn1 0.00026 -0.00010 0.00036
Zn2 0.00190 0.00046 -0.00084
Zn3 0.00026 -0.00090 0.00221
Zn4 -0.00194 0.00023 -0.00049
Zn5 0.00070 -0.00269 0.00031
Zn6 0.00050 -0.00117 0.00027
Zn7 -0.00308 0.00068 -0.00599
Zn8 0.00207 0.00042 -0.00009
Zn9 0.00078 -0.00773 0.01485
Zn10 -0.00100 -0.00153 0.00226
Zn11 0.00074 -0.00047 0.00277
Zn12 0.00177 -0.00022 -0.00081

Ga5 moved by 0.00148 0.00497 0.01407
Co1 0.00250 0.00287 0.00002
Co2 -0.00378 0.00069 -0.00274
Co3 0.00472 0.02790 0.01007
Co4 0.00061 -0.00132 0.00200
Ga1 0.00128 0.00076 -0.00389
Ga2 -0.00219 0.00046 0.00089
Ga3 -0.00021 -0.00006 -0.00040
Ga4 -0.00253 -0.00189 0.00341
Ga5 0.00700 -0.06424 -0.07345
Ga6 -0.00102 0.00339 0.00094
Ga7 -0.01233 0.01398 -0.00452
Ga8 0.01844 0.00659 0.03588
Ga9 -0.00087 0.00144 0.00079
Ga10 -0.00013 0.00019 0.00102
Ga11 0.00156 -0.00062 -0.00098
Ga12 -0.00099 -0.00428 0.00131
Ga13 0.00016 0.00067 0.00029
Ga14 0.00022 -0.00013 -0.00058
Ga15 -0.00088 -0.00026 -0.00053
Ga16 -0.00113 -0.00004 0.00061
Ga17 0.00143 0.00001 -0.00040
Ga18 0.00042 0.00152 0.00045
Ga19 0.00060 0.00080 -0.00137
Ga20 -0.00063 -0.00010 0.00042
Ga21 -0.00144 0.00040 -0.00105
Ga22 0.00544 0.00184 -0.00357
Ga23 0.00000 -0.00010 -0.00196
Ga24 0.00119 -0.00109 0.00068
Ga25 -0.02936 0.01145 0.01488
Ga26 -0.00088 -0.00046 0.00116
Ga27 0.00109 0.00194 -0.00145
Ga28 0.00057 -0.00156 0.00084
Ga29 0.00205 0.00134 0.00170
Ga30 -0.00039 0.00284 0.00269
Ga31 -0.00012 -0.00136 0.00132
Ga32 -0.00012 -0.00020 -0.00141
Zn1 -0.00016 -0.00005 -0.00042
Zn2 0.00137 -0.00116 -0.00219
Zn3 0.00132 -0.00116 0.00123
Zn4 -0.00253 0.00090 0.00101
Zn5 0.00199 0.00079 -0.00109
Zn6 0.00146 0.00065 0.00029
Zn7 0.00533 0.00140 0.01160
Zn8 0.00074 0.00032 0.00005
Zn9 -0.00281 -0.00623 0.00321
Zn10 0.00035 0.00182 0.00113
Zn11 0.00078 -0.00022 0.00264
Zn12 0.00188 -0.00043 -0.00054

Ga5 moved by -0.00148 -0.00497 -0.01407
Co1 -0.00349 0.00131 -0.00005
Co2 -0.00261 -0.00063 -0.00149
Co3 -0.00609 -0.02356 -0.01199
Co4 0.00086 -0.00239 0.00243
Ga1 0.00105 0.00196 -0.00018
Ga2 -0.00154 0.00022 0.00003
Ga3 -0.00172 0.00013 0.00028
Ga4 0.00137 -0.00008 -0.00346
Ga5 -0.00684 0.06576 0.07405
Ga6 0.00034 -0.00212 -0.00297
Ga7 0.00956 -0.01758 0.00207
Ga8 -0.01503 -0.00937 -0.03655
Ga9 -0.00079 0.00082 0.00017
Ga10 0.00000 0.00014 0.00089
Ga11 0.00161 0.00038 -0.00162
Ga12 0.00229 0.00236 -0.00145
Ga13 0.00049 0.00057 0.00040
Ga14 -0.00060 -0.00183 0.00101
Ga15 -0.00047 -0.00068 -0.00273
Ga16 -0.00134 0.00057 -0.00018
Ga17 0.00168 -0.00123 -0.00087
Ga18 -0.00045 0.00000 0.00011
Ga19 -0.00125 0.00094 -0.00109
Ga20 -0.00032 -0.00047 0.00005
Ga21 -0.00183 0.00098 -0.00078
Ga22 -0.00703 -0.00152 0.00508
Ga23 -0.00063 0.00075 -0.00321
Ga24 0.00500 -0.00363 0.00221
Ga25 0.02719 -0.01158 -0.01254
Ga26 -0.00091 0.00108 -0.00259
Ga27 0.00131 -0.00013 -0.00055
Ga28 0.00078 -0.00054 0.00055
Ga29 -0.00197 -0.00350 -0.00050
Ga30 0.00274 -0.00205 -0.00302
Ga31 -0.00014 -0.00007 -0.00007
Ga32 -0.00038 -0.00017 -0.00101
Zn1 0.00037 -0.00066 0.00097
Zn2 0.00180 0.00156 0.00055
Zn3 -0.00023 -0.00095 0.00152
Zn4 -0.00130 -0.00012 -0.00091
Zn5 -0.00032 -0.00225 0.00259
Zn6 0.00055 -0.00092 0.00037
Zn7 -0.00662 -0.00078 -0.01082
Zn8 0.00245 0.00070 -0.00048
Zn9 0.00041 0.00937 0.00157
Zn10 -0.00032 -0.00053 0.00196
Zn11 0.00046 -0.00023 0.00307
Zn12 0.00189 -0.00003 -0.00081

Ga6 moved by 0.01500 0.00000 0.00002
Co1 0.00310 0.00218 0.00273
Co2 -0.00313 -0.00082 -0.00127
Co3 -0.00020 0.00173 -0.00066
Co4 0.00122 -0.00115 0.00222
Ga1 0.00129 0.00237 -0.00193
Ga2 0.01567 0.01154 -0.01962
Ga3 -0.00062 0.00048 -0.00030
Ga4 -0.00084 0.00047 -0.00006
Ga5 -0.00161 0.00238 -0.00142
Ga6 -0.07057 -0.00351 -0.01484
Ga7 0.00669 0.00044 0.01862
Ga8 0.00701 -0.01636 -0.00060
Ga9 0.00043 0.00172 0.00056
Ga10 -0.00028 0.00006 0.00051
Ga11 0.00161 -0.00001 -0.00139
Ga12 0.00082 -0.00133 -0.00068
Ga13 0.00026 0.00057 -0.00016
Ga14 0.00078 -0.00043 -0.00149
Ga15 -0.00029 -0.00562 -0.00764
Ga16 -0.00079 0.00022 0.00001
Ga17 0.00197 0.00060 -0.00032
Ga18 -0.00111 0.01462 0.00059
Ga19 -0.00040 0.00045 -0.00185
Ga20 -0.00006 -0.00039 0.00130
Ga21 -0.00205 0.00090 -0.00044
Ga22 -0.00063 0.00010 0.00071
Ga23 0.00014 -0.00017 -0.00281
Ga24 0.00275 -0.00226 0.00140
Ga25 -0.00077 -0.00046 0.00114
Ga26 -0.00075 0.00093 -0.00029
Ga27 0.00096 0.00095 -0.00093
Ga28 0.00056 -0.00102 0.00082
Ga29 0.00014 -0.00099 0.00102
Ga30 0.00123 0.00033 -0.00050
Ga31 -0.00039 -0.00061 0.00090
Ga32 -0.00021 -0.00014 -0.00026
Zn1 -0.00106 -0.00084 0.00032
Zn2 0.02836 -0.00733 0.01916
Zn3 0.00489 -0.00218 0.00207
Zn4 -0.00117 0.00143 0.00031
Zn5 0.00153 -0.00178 0.00070
Zn6 0.00034 0.00118 -0.00261
Zn7 -0.00086 0.00038 0.00012
Zn8 0.00194 0.00024 0.00010
Zn9 -0.00143 0.00056 0.00186
Zn10 0.00011 0.00045 0.00146
Zn11 0.00329 0.00079 0.00411
Zn12 0.00214 -0.00065 -0.00065

Ga6 moved by -0.01500 0.00000 -0.00002
Co1 -0.00404 0.00197 -0.00269
Co2 -0.00327 0.00089 -0.00295
Co3 -0.00128 0.00128 -0.00139
Co4 0.00026 -0.00256 0.00222
Ga1 0.00104 0.00037 -0.00214
Ga2 -0.01876 -0.01028 0.01955
Ga3 -0.00132 -0.00042 0.00018
Ga4 -0.00037 -0.00245 0.00002
Ga5 0.00010 0.00086 0.00039
Ga6 0.07014 0.00351 0.01423
Ga7 -0.00959 -0.00398 -0.02082
Ga8 -0.00227 0.01412 0.00231
Ga9 -0.00209 0.00053 0.00037
Ga10 0.00015 0.00028 0.00141
Ga11 0.00155 -0.00022 -0.00122
Ga12 0.00040 -0.00065 0.00069
Ga13 0.00039 0.00065 0.00084
Ga14 -0.00116 -0.00151 0.00195
Ga15 -0.00117 0.00469 0.00436
Ga16 -0.00168 0.00030 0.00041
Ga17 0.00113 -0.00181 -0.00096
Ga18 0.00126 -0.01323 -0.00001
Ga19 -0.00026 0.00128 -0.00064
Ga20 -0.00089 -0.00016 -0.00087
Ga21 -0.00124 0.00044 -0.00137
Ga22 -0.00086 0.00030 0.00091
Ga23 -0.00076 0.00081 -0.00235
Ga24 0.00345 -0.00244 0.00151
Ga25 -0.00059 0.00001 0.00106
Ga26 -0.00103 -0.00032 -0.00115
Ga27 0.00147 0.00086 -0.00108
Ga28 0.00080 -0.00106 0.00055
Ga29 -0.00008 -0.00121 0.00016
Ga30 0.00114 0.00040 0.00013
Ga31 0.00013 -0.00082 0.00038
Ga32 -0.00027 -0.00024 -0.00216
Zn1 0.00127 0.00012 0.00026
Zn2 -0.02640 0.00821 -0.02192
Zn3 -0.00357 0.00000 0.00081
Zn4 -0.00273 -0.00062 -0.00022
Zn5 0.00021 0.00035 0.00083
Zn6 0.00165 -0.00149 0.00334
Zn7 -0.00070 0.00014 0.00012
Zn8 0.00125 0.00079 -0.00054
Zn9 -0.00099 0.00247 0.00290
Zn10 -0.00009 0.00086 0.00165
Zn11 -0.00198 -0.00126 0.00161
Zn12 0.00163 0.00024 -0.00067

Ga6 moved by 0.00072 0.01498 -0.00013
Co1 -0.00230 0.00241 -0.00081
Co2 -0.00288 -0.00126 -0.00208
Co3 -0.00115 0.00227 -0.00180
Co4 0.00113 -0.00071 0.00017
Ga1 0.00090 0.00266 -0.00138
Ga2 0.00977 0.00279 -0.00967
Ga3 -0.00055 0.00085 -0.00067
Ga4 0.00089 0.00186 -0.00073
Ga5 -0.00099 0.00266 0.00203
Ga6 -0.00636 -0.07425 0.00224
Ga7 0.00239 -0.00354 0.00963
Ga8 -0.01163 0.02412 0.00218
Ga9 -0.00066 0.00106 0.00017
Ga10 -0.00006 0.00051 0.00074
Ga11 0.00152 0.00025 -0.00108
Ga12 0.00133 -0.00095 0.00027
Ga13 0.00059 0.00035 0.00060
Ga14 -0.00011 -0.00133 -0.00053
Ga15 -0.00727 0.00152 0.00962
Ga16 -0.00138 0.00035 0.00007
Ga17 0.00102 -0.00062 -0.00095
Ga18 0.01355 0.03831 -0.00129
Ga19 -0.00116 -0.00056 -0.00277
Ga20 0.00059 -0.00036 0.00049
Ga21 -0.00253 0.00055 -0.00149
Ga22 -0.00089 -0.00012 0.00013
Ga23 -0.00085 0.00175 -0.00273
Ga24 0.00283 -0.00225 0.00167
Ga25 -0.00103 0.00024 0.00127
Ga26 -0.00162 0.00023 -0.00020
Ga27 0.00129 0.00058 -0.00133
Ga28 0.00070 -0.00069 0.00071
Ga29 -0.00014 -0.00091 0.00041
Ga30 0.00128 0.00065 -0.00037
Ga31 -0.00023 -0.00079 0.00050
Ga32 -0.00022 -0.00060 -0.00071
Zn1 -0.00072 -0.00053 0.00065
Zn2 -0.00645 -0.00451 -0.00583
Zn3 0.00395 -0.00261 0.00185
Zn4 0.00131 0.00220 0.00066
Zn5 0.00115 -0.00043 0.00070
Zn6 0.00330 0.00225 -0.00592
Zn7 -0.00071 0.00033 0.00024
Zn8 0.00177 -0.00005 -0.00002
Zn9 -0.00156 0.00173 0.00204
Zn10 0.00043 0.00259 0.00085
Zn11 0.00232 0.00037 0.00400
Zn12 -0.00057 0.00165 -0.00151

Ga6 moved by -0.00072 -0.01498 0.00013
Co1 0.00133 0.00173 0.00078
Co2 -0.00351 0.00133 -0.00216
Co3 -0.00034 0.00071 -0.00026
Co4 0.00034 -0.00301 0.00421
Ga1 0.00143 0.00008 -0.00268
Ga2 -0.01334 -0.00225 0.01042
Ga3 -0.00138 -0.00077 0.00054
Ga4 -0.00211 -0.00379 0.00068
Ga5 -0.00051 0.00056 -0.00304
Ga6 0.00713 0.07723 -0.00374
Ga7 -0.00526 -0.00031 -0.01239
Ga8 0.01549 -0.02542 -0.00051
Ga9 -0.00098 0.00119 0.00076
Ga10 -0.00007 -0.00017 0.00117
Ga11 0.00163 -0.00050 -0.00151
Ga12 -0.00009 -0.00103 -0.00027
Ga13 0.00006 0.00087 0.00009
Ga14 -0.00029 -0.00064 0.00099
Ga15 0.00605 -0.00252 -0.01325
Ga16 -0.00110 0.00019 0.00037
Ga17 0.00208 -0.00057 -0.00032
Ga18 -0.01451 -0.03915 0.00163
Ga19 0.00050 0.00235 0.00036
Ga20 -0.00155 -0.00020 -0.00001
Ga21 -0.00075 0.00080 -0.00033
Ga22 -0.00059 0.00052 0.00147
Ga23 0.00026 -0.00112 -0.00243
Ga24 0.00337 -0.00244 0.00122
Ga25 -0.00036 -0.00068 0.00093
Ga26 -0.00018 0.00039 -0.00123
Ga27 0.00115 0.00123 -0.00068
Ga28 0.00066 -0.00140 0.00067
Ga29 0.00020 -0.00131 0.00078
Ga30 0.00109 0.00009 0.00001
Ga31 -0.00002 -0.00064 0.00077
Ga32 -0.00025 0.00022 -0.00169
Zn1 0.00095 -0.00019 -0.00008
Zn2 0.00964 0.00478 0.00426
Zn3 -0.00287 0.00051 0.00090
Zn4 -0.00510 -0.00140 -0.00055
Zn5 0.00057 -0.00104 0.00080
Zn6 -0.00141 -0.00254 0.00681
Zn7 -0.00085 0.00019 0.00000
Zn8 0.00144 0.00108 -0.00041
Zn9 -0.00089 0.00131 0.00270
Zn10 -0.00039 -0.00135 0.00230
Zn11 -0.00106 -0.00080 0.00174
Zn12 0.00439 -0.00210 0.00019

Ga6 moved by 0.00148 0.00497 0.01407
Co1 -0.00148 0.00190 0.00283
Co2 -0.00226 -0.00042 -0.00182
Co3 -0.00067 0.00147 -0.00082
Co4 0.00025 -0.00270 -0.00128
Ga1 0.00036 0.00136 -0.00106
Ga2 -0.01655 -0.00782 0.00740
Ga3 -0.00111 0.00038 -0.00017
Ga4 0.00015 -0.00052 0.00048
Ga5 -0.00161 0.00434 0.00148
Ga6 -0.02263 -0.02199 -0.08340
Ga7 0.02190 0.00570 0.04103
Ga8 -0.00057 0.00415 -0.00092
Ga9 -0.00070 0.00076 0.00217
Ga10 -0.00029 0.00010 0.00125
Ga11 0.00217 0.00024 -0.00116
Ga12 0.00044 -0.00079 0.00162
Ga13 0.00072 0.00010 0.00017
Ga14 -0.00092 -0.00222 0.00355
Ga15 -0.00609 0.00860 0.01256
Ga16 -0.00100 0.00034 0.00051
Ga17 0.00109 -0.00075 -0.00116
Ga18 0.00554 0.01721 -0.00512
Ga19 -0.00008 0.00019 -0.00113
Ga20 0.00021 -0.00059 0.00220
Ga21 -0.00138 0.00098 -0.00085
Ga22 -0.00055 0.00038 0.00078
Ga23 -0.00100 0.00025 -0.00276
Ga24 0.00310 -0.00236 0.00142
Ga25 -0.00099 0.00052 0.00122
Ga26 -0.00108 0.00044 0.00024
Ga27 0.00098 0.00025 0.00000
Ga28 0.00049 -0.00050 0.00029
Ga29 -0.00005 -0.00109 0.00061
Ga30 0.00125 0.00015 -0.00029
Ga31 -0.00036 -0.00038 0.00005
Ga32 -0.00026 0.00002 -0.00027
Zn1 0.00104 0.00013 -0.00025
Zn2 0.01946 -0.00631 0.00867
Zn3 0.00388 -0.00170 0.00128
Zn4 -0.00136 0.00076 0.00012
Zn5 0.00051 -0.00061 0.00130
Zn6 -0.00292 -0.00389 0.00380
Zn7 -0.00074 0.00034 0.00044
Zn8 0.00193 0.00003 -0.00023
Zn9 -0.00158 0.00107 0.00235
Zn10 -0.00008 0.00045 0.00196
Zn11 0.00256 0.00045 0.00291
Zn12 0.00025 0.00163 -0.00199

Ga6 moved by -0.00148 -0.00497 -0.01407
Co1 0.00047 0.00225 -0.00284
Co2 -0.00412 0.00048 -0.00242
Co3 -0.00081 0.00152 -0.00123
Co4 0.00122 -0.00102 0.00561
Ga1 0.00196 0.00139 -0.00300
Ga2 0.01303 0.00868 -0.00638
Ga3 -0.00084 -0.00032 0.00006
Ga4 -0.00134 -0.00145 -0.00052
Ga5 0.00005 -0.00105 -0.00250
Ga6 0.02064 0.02338 0.07948
Ga7 -0.02318 -0.00887 -0.04116
Ga8 0.00527 -0.00673 0.00252
Ga9 -0.00094 0.00146 -0.00120
Ga10 0.00017 0.00025 0.00066
Ga11 0.00099 -0.00048 -0.00142
Ga12 0.00074 -0.00118 -0.00160
Ga13 -0.00008 0.00112 0.00051
Ga14 0.00051 0.00026 -0.00316
Ga15 0.00507 -0.01013 -0.01653
Ga16 -0.00145 0.00021 -0.00008
Ga17 0.00202 -0.00045 -0.00010
Ga18 -0.00563 -0.01584 0.00587
Ga19 -0.00058 0.00155 -0.00133
Ga20 -0.00114 0.00003 -0.00174
Ga21 -0.00189 0.00039 -0.00099
Ga22 -0.00093 0.00001 0.00083
Ga23 0.00037 0.00039 -0.00241
Ga24 0.00310 -0.00234 0.00147
Ga25 -0.00039 -0.00098 0.00096
Ga26 -0.00068 0.00018 -0.00167
Ga27 0.00144 0.00154 -0.00200
Ga28 0.00088 -0.00158 0.00109
Ga29 0.00011 -0.00112 0.00059
Ga30 0.00112 0.00058 -0.00008
Ga31 0.00009 -0.00106 0.00121
Ga32 -0.00027 -0.00038 -0.00209
Zn1 -0.00084 -0.00084 0.00078
Zn2 -0.01677 0.00692 -0.01040
Zn3 -0.00280 -0.00042 0.00146
Zn4 -0.00248 0.00001 -0.00003
Zn5 0.00121 -0.00084 0.00022
Zn6 0.00479 0.00347 -0.00306
Zn7 -0.00082 0.00016 -0.00020
Zn8 0.00128 0.00100 -0.00021
Zn9 -0.00085 0.00198 0.00240
Zn10 0.00009 0.00083 0.00117
Zn11 -0.00133 -0.00090 0.00282
Zn12 0.00353 -0.00209 0.00065

Ga7 moved by 0.01500 0.00000 0.00002
Co1 0.03817 -0.01156 0.01530
Co2 -0.00295 -0.00003 -0.00308
Co3 -0.00114 0.00149 -0.00081
Co4 0.00075 -0.00225 0.00067
Ga1 0.00136 0.00152 -0.00150
Ga2 -0.00151 0.00044 -0.00012
Ga3 -0.00143 0.00018 0.00008
Ga4 -0.00047 -0.00072 0.00037
Ga5 0.01017 -0.02999 -0.00204
Ga6 0.00783 0.00424 0.02074
Ga7 -0.10590 0.03923 -0.02474
Ga8 0.00278 -0.00197 0.00251
Ga9 -0.00749 0.00032 0.00020
Ga10 -0.00022 0.00029 0.00106
Ga11 0.00331 -0.00026 -0.00112
Ga12 0.01424 0.00025 -0.00584
Ga13 0.00118 0.00296 0.00899
Ga14 -0.00072 -0.00180 -0.00041
Ga15 -0.00105 -0.00070 -0.00197
Ga16 -0.00098 0.00006 0.00047
Ga17 0.00118 -0.00078 -0.00069
Ga18 0.00078 0.00243 0.00136
Ga19 -0.00086 0.00027 -0.00128
Ga20 -0.00012 0.00016 0.00052
Ga21 -0.00195 -0.00329 -0.00151
Ga22 -0.00040 0.00122 0.00073
Ga23 -0.00016 0.00006 -0.00258
Ga24 0.00425 -0.00206 0.00128
Ga25 -0.00118 0.00052 0.00221
Ga26 -0.00017 -0.00031 -0.00153
Ga27 0.00124 0.00070 -0.00116
Ga28 0.00083 -0.00399 0.00371
Ga29 0.00045 0.00000 0.00131
Ga30 0.00151 0.00025 -0.00021
Ga31 -0.00029 -0.00038 0.00057
Ga32 -0.00057 -0.00068 -0.00114
Zn1 0.00020 -0.00043 0.00005
Zn2 0.00063 0.00034 -0.00163
Zn3 0.01008 -0.01125 -0.01374
Zn4 -0.00073 0.00074 -0.00061
Zn5 0.01858 0.01142 -0.00069
Zn6 0.00723 0.00084 0.00012
Zn7 -0.00103 0.00011 -0.00022
Zn8 0.00226 0.00062 -0.00004
Zn9 -0.00137 0.00126 0.00219
Zn10 0.00086 0.00061 0.00100
Zn11 0.00103 0.00007 0.00340
Zn12 0.00177 -0.00018 -0.00022

Ga7 moved by -0.01500 0.00000 -0.00002
Co1 -0.03708 0.01445 -0.01409
Co2 -0.00345 0.00009 -0.00113
Co3 -0.00035 0.00149 -0.00126
Co4 0.00072 -0.00147 0.00375
Ga1 0.00096 0.00123 -0.00258
Ga2 -0.00225 0.00024 0.00106
Ga3 -0.00050 -0.00012 -0.00020
Ga4 -0.00072 -0.00126 -0.00039
Ga5 -0.01172 0.03397 0.00102
Ga6 -0.00844 -0.00307 -0.02312
Ga7 0.10052 -0.04236 0.02134
Ga8 0.00191 -0.00054 -0.00082
Ga9 0.00592 0.00210 0.00060
Ga10 0.00009 0.00004 0.00085
Ga11 -0.00015 0.00001 -0.00147
Ga12 -0.01350 -0.00220 0.00628
Ga13 -0.00056 -0.00173 -0.00823
Ga14 0.00033 -0.00015 0.00085
Ga15 -0.00030 -0.00022 -0.00129
Ga16 -0.00149 0.00046 -0.00004
Ga17 0.00194 -0.00044 -0.00057
Ga18 -0.00081 -0.00094 -0.00081
Ga19 0.00021 0.00149 -0.00117
Ga20 -0.00084 -0.00073 -0.00005
Ga21 -0.00134 0.00466 -0.00033
Ga22 -0.00112 -0.00082 0.00088
Ga23 -0.00047 0.00058 -0.00259
Ga24 0.00197 -0.00266 0.00162
Ga25 -0.00020 -0.00095 -0.00001
Ga26 -0.00163 0.00093 0.00009
Ga27 0.00119 0.00111 -0.00085
Ga28 0.00055 0.00186 -0.00229
Ga29 -0.00039 -0.00221 -0.00011
Ga30 0.00086 0.00047 -0.00016
Ga31 0.00004 -0.00106 0.00069
Ga32 0.00009 0.00031 -0.00128
Zn1 0.00002 -0.00028 0.00050
Zn2 0.00252 0.00007 -0.00003
Zn3 -0.00861 0.00878 0.01599
Zn4 -0.00311 0.00004 0.00070
Zn5 -0.01612 -0.01232 0.00214
Zn6 -0.00542 -0.00135 0.00054
Zn7 -0.00054 0.00040 0.00046
Zn8 0.00093 0.00040 -0.00038
Zn9 -0.00106 0.00178 0.00256
Zn10 -0.00084 0.00069 0.00212
Zn11 0.00023 -0.00051 0.00233
Zn12 0.00199 -0.00028 -0.00112

Ga7 moved by 0.00072 0.01498 -0.00013
Co1 -0.01906 0.01143 -0.00644
Co2 -0.00396 0.00009 -0.00258
Co3 -0.00029 0.00125 -0.00208
Co4 0.00097 -0.00142 0.00247
Ga1 0.00128 0.00141 -0.00287
Ga2 -0.00177 0.00003 0.00037
Ga3 -0.00070 -0.00029 -0.00001
Ga4 -0.00090 -0.00158 0.00013
Ga5 -0.02605 0.04612 0.00310
Ga6 0.00211 -0.00086 0.00786
Ga7 0.03526 -0.09645 0.00933
Ga8 0.00056 -0.00108 -0.00111
Ga9 0.00143 0.02946 -0.02238
Ga10 -0.00025 0.00059 0.00083
Ga11 0.00137 -0.00074 -0.00027
Ga12 -0.00227 -0.00676 0.00202
Ga13 0.00004 -0.00160 0.00089
Ga14 -0.00038 -0.00088 0.00026
Ga15 -0.00092 -0.00028 -0.00155
Ga16 -0.00106 0.00013 0.00030
Ga17 0.00149 -0.00021 -0.00060
Ga18 0.00143 0.00244 0.00093
Ga19 -0.00032 0.00077 -0.00102
Ga20 0.00006 -0.00013 0.00057
Ga21 -0.00326 0.00521 -0.00082
Ga22 0.00034 0.00304 0.00111
Ga23 0.00004 0.00065 -0.00271
Ga24 0.00313 -0.00124 0.00115
Ga25 0.00008 -0.00038 0.00006
Ga26 -0.00071 0.00039 -0.00092
Ga27 0.00121 0.00045 -0.00079
Ga28 0.00019 0.00003 -0.00074
Ga29 -0.00001 -0.00108 0.00099
Ga30 0.00166 0.00082 0.00024
Ga31 -0.00008 -0.00150 0.00079
Ga32 -0.00072 0.00009 -0.00117
Zn1 0.00025 -0.00002 0.00042
Zn2 0.00116 0.00087 -0.00167
Zn3 -0.00567 -0.00032 0.00786
Zn4 -0.00231 0.00087 -0.00151
Zn5 0.01077 0.00240 0.00014
Zn6 0.00437 0.00296 0.00154
Zn7 -0.00068 0.00086 0.00037
Zn8 0.00136 0.00054 -0.00008
Zn9 -0.00108 0.00134 0.00304
Zn10 -0.00007 0.00244 0.00165
Zn11 0.00083 -0.00003 0.00330
Zn12 0.00114 0.00019 -0.00043

Ga7 moved by -0.00072 -0.01498 0.00013
Co1 0.01840 -0.00720 0.00652
Co2 -0.00245 -0.00001 -0.00167
Co3 -0.00124 0.00186 0.00004
Co4 0.00048 -0.00230 0.00195
Ga1 0.00104 0.00135 -0.00121
Ga2 -0.00197 0.00065 0.00055
Ga3 -0.00125 0.00036 -0.00010
Ga4 -0.00028 -0.00040 -0.00017
Ga5 0.02282 -0.04057 -0.00398
Ga6 -0.00271 0.00228 -0.00975
Ga7 -0.03675 0.09147 -0.01335
Ga8 0.00417 -0.00146 0.00285
Ga9 -0.00315 -0.02846 0.02456
Ga10 0.00012 -0.00027 0.00107
Ga11 0.00180 0.00048 -0.00234
Ga12 0.00354 0.00485 -0.00206
Ga13 0.00057 0.00283 -0.00027
Ga14 0.00001 -0.00107 0.00020
Ga15 -0.00044 -0.00064 -0.00170
Ga16 -0.00140 0.00041 0.00012
Ga17 0.00162 -0.00103 -0.00068
Ga18 -0.00146 -0.00094 -0.00039
Ga19 -0.00032 0.00098 -0.00144
Ga20 -0.00101 -0.00043 -0.00009
Ga21 0.00000 -0.00391 -0.00103
Ga22 -0.00186 -0.00262 0.00049
Ga23 -0.00067 -0.00002 -0.00247
Ga24 0.00309 -0.00346 0.00174
Ga25 -0.00144 -0.00005 0.00214
Ga26 -0.00107 0.00023 -0.00052
Ga27 0.00122 0.00135 -0.00123
Ga28 0.00117 -0.00211 0.00212
Ga29 0.00005 -0.00110 0.00023
Ga30 0.00072 -0.00010 -0.00061
Ga31 -0.00018 0.00008 0.00048
Ga32 0.00022 -0.00046 -0.00124
Zn1 -0.00004 -0.00070 0.00014
Zn2 0.00199 -0.00047 0.00005
Zn3 0.00683 -0.00168 -0.00515
Zn4 -0.00154 -0.00010 0.00159
Zn5 -0.00883 -0.00385 0.00136
Zn6 -0.00257 -0.00331 -0.00092
Zn7 -0.00088 -0.00036 -0.00012
Zn8 0.00183 0.00049 -0.00036
Zn9 -0.00136 0.00169 0.00172
Zn10 0.00010 -0.00122 0.00142
Zn11 0.00042 -0.00041 0.00241
Zn12 0.00263 -0.00065 -0.00091

Ga7 moved by 0.00148 0.00497 0.01407
Co1 0.01146 -0.00144 0.00712
Co2 -0.00355 -0.00017 -0.00306
Co3 -0.00068 0.00373 -0.00083
Co4 0.00173 -0.00309 0.00046
Ga1 0.00125 0.00160 -0.00179
Ga2 -0.00271 -0.00100 0.00392
Ga3 -0.00097 -0.00011 0.00011
Ga4 -0.00045 -0.00080 -0.00001
Ga5 -0.00825 0.01453 -0.00329
Ga6 0.01890 0.00994 0.03824
Ga7 -0.01909 -0.01805 -0.07123
Ga8 0.00383 -0.00381 0.00152
Ga9 -0.00378 -0.01222 0.00384
Ga10 0.00003 0.00050 0.00118
Ga11 0.00177 -0.00030 -0.00106
Ga12 -0.00375 -0.00174 0.00488
Ga13 0.00454 0.00426 0.01090
Ga14 -0.00059 -0.00130 0.00091
Ga15 -0.00124 -0.00086 -0.00309
Ga16 -0.00120 0.00043 0.00047
Ga17 0.00147 -0.00035 -0.00069
Ga18 0.00151 0.00150 0.00074
Ga19 -0.00073 0.00053 -0.00126
Ga20 0.00013 -0.00025 -0.00005
Ga21 -0.00239 0.00127 -0.00144
Ga22 -0.00018 0.00023 0.00070
Ga23 0.00005 0.00027 -0.00260
Ga24 0.00290 -0.00240 0.00131
Ga25 -0.00006 -0.00077 0.00098
Ga26 -0.00170 0.00065 0.00070
Ga27 0.00106 0.00109 -0.00114
Ga28 0.00102 -0.00220 0.00252
Ga29 0.00002 -0.00218 0.00105
Ga30 0.00137 0.00036 -0.00014
Ga31 -0.00021 -0.00143 0.00064
Ga32 -0.00051 -0.00035 -0.00109
Zn1 0.00006 -0.00015 0.00061
Zn2 -0.00028 0.00145 -0.00207
Zn3 -0.01145 0.00498 0.00798
Zn4 -0.00221 -0.00036 -0.00004
Zn5 0.00609 0.00103 -0.00183
Zn6 0.00441 0.00183 -0.00156
Zn7 -0.00080 0.00058 0.00021
Zn8 0.00147 0.00077 -0.00033
Zn9 -0.00113 0.00161 0.00278
Zn10 0.00008 0.00154 0.00153
Zn11 0.00137 0.00007 0.00372
Zn12 0.00137 0.00058 -0.00042

Ga7 moved by -0.00148 -0.00497 -0.01407
Co1 -0.01236 0.00544 -0.00731
Co2 -0.00286 0.00025 -0.00119
Co3 -0.00081 -0.00072 -0.00124
Co4 -0.00026 -0.00061 0.00400
Ga1 0.00108 0.00116 -0.00229
Ga2 -0.00101 0.00169 -0.00301
Ga3 -0.00097 0.00017 -0.00022
Ga4 -0.00074 -0.00117 -0.00003
Ga5 0.00673 -0.01137 0.00203
Ga6 -0.02109 -0.00926 -0.04285
Ga7 0.01729 0.01544 0.07156
Ga8 0.00091 0.00126 0.00022
Ga9 0.00211 0.01444 -0.00309
Ga10 -0.00016 -0.00016 0.00072
Ga11 0.00139 0.00003 -0.00152
Ga12 0.00482 -0.00027 -0.00491
Ga13 -0.00370 -0.00290 -0.00975
Ga14 0.00019 -0.00067 -0.00047
Ga15 -0.00013 -0.00005 -0.00019
Ga16 -0.00125 0.00012 -0.00004
Ga17 0.00164 -0.00089 -0.00058
Ga18 -0.00154 0.00001 -0.00018
Ga19 0.00008 0.00122 -0.00120
Ga20 -0.00107 -0.00032 0.00052
Ga21 -0.00090 0.00011 -0.00039
Ga22 -0.00131 0.00018 0.00090
Ga23 -0.00068 0.00038 -0.00257
Ga24 0.00329 -0.00231 0.00159
Ga25 -0.00132 0.00033 0.00122
Ga26 -0.00007 -0.00003 -0.00209
Ga27 0.00137 0.00071 -0.00088
Ga28 0.00035 0.00011 -0.00114
Ga29 0.00004 -0.00003 0.00015
Ga30 0.00101 0.00037 -0.00023
Ga31 -0.00005 -0.00001 0.00062
Ga32 0.00001 -0.00003 -0.00133
Zn1 0.00017 -0.00056 -0.00006
Zn2 0.00343 -0.00104 0.00044
Zn3 0.01302 -0.00726 -0.00537
Zn4 -0.00164 0.00114 0.00014
Zn5 -0.00444 -0.00254 0.00325
Zn6 -0.00243 -0.00212 0.00222
Zn7 -0.00075 -0.00007 0.00004
Zn8 0.00173 0.00026 -0.00010
Zn9 -0.00130 0.00142 0.00196
Zn10 -0.00007 -0.00026 0.00157
Zn11 -0.00012 -0.00049 0.00200
Zn12 0.00240 -0.00105 -0.00093

Ga8 moved by 0.01500 0.00000 0.00002
Co1 -0.00037 0.00122 0.00041
Co2 -0.00322 0.00062 -0.00303
Co3 0.00016 0.00203 -0.00124
Co4 0.00113 -0.00148 0.00215
Ga1 -0.00113 -0.00195 0.00584
Ga2 0.00227 0.00144 0.00122
Ga3 -0.00174 -0.00082 0.00093
Ga4 0.01773 0.01170 -0.02329
Ga5 0.00278 0.00306 0.01663
Ga6 0.00426 -0.01329 0.00027
Ga7 -0.00098 -0.00365 0.00083
Ga8 -0.07894 -0.01774 -0.00913
Ga9 -0.00101 0.00090 0.00100
Ga10 0.00027 0.00025 0.00127
Ga11 0.00164 -0.00027 -0.00132
Ga12 0.00141 -0.00050 -0.00020
Ga13 0.00017 0.00041 0.00010
Ga14 -0.00050 -0.00068 -0.00030
Ga15 -0.00017 -0.00029 -0.00109
Ga16 -0.00119 -0.00006 0.00100
Ga17 0.00079 -0.00029 -0.00167
Ga18 0.00056 0.00182 0.00053
Ga19 0.00050 0.00158 -0.00150
Ga20 -0.00027 -0.00022 0.00052
Ga21 -0.00155 0.00088 -0.00068
Ga22 0.00237 -0.00117 -0.00088
Ga23 -0.00023 -0.00260 -0.00424
Ga24 0.00281 -0.00266 0.00110
Ga25 -0.00010 -0.00018 0.00017
Ga26 -0.00059 -0.00049 -0.00078
Ga27 0.00144 0.00086 -0.00052
Ga28 0.00077 -0.00088 0.00045
Ga29 -0.00013 -0.00084 0.00031
Ga30 0.00134 -0.00013 -0.00007
Ga31 -0.00030 -0.00040 0.00105
Ga32 -0.00031 -0.00043 -0.00161
Zn1 0.00092 0.00062 0.00080
Zn2 0.00304 0.01540 0.00976
Zn3 0.00062 0.00081 0.00091
Zn4 0.03450 -0.00482 0.00186
Zn5 0.00481 0.00019 -0.00549
Zn6 0.00117 0.00028 0.00026
Zn7 -0.00087 0.00018 -0.00022
Zn8 0.00157 0.00036 -0.00125
Zn9 0.00153 0.01107 0.00510
Zn10 -0.00005 0.00124 0.00149
Zn11 0.00098 -0.00064 0.00317
Zn12 0.00211 -0.00043 -0.00062

Ga8 moved by -0.01500 0.00000 -0.00002
Co1 -0.00063 0.00294 -0.00045
Co2 -0.00318 -0.00053 -0.00122
Co3 -0.00165 0.00100 -0.00080
Co4 0.00033 -0.00222 0.00228
Ga1 0.00353 0.00474 -0.01006
Ga2 -0.00605 -0.00080 -0.00033
Ga3 -0.00020 0.00087 -0.00103
Ga4 -0.01837 -0.01308 0.02228
Ga5 -0.00441 0.00022 -0.01737
Ga6 -0.00501 0.01427 -0.00226
Ga7 -0.00185 -0.00002 -0.00348
Ga8 0.08562 0.01447 0.01151
Ga9 -0.00065 0.00133 -0.00003
Ga10 -0.00040 0.00009 0.00064
Ga11 0.00153 0.00001 -0.00128
Ga12 -0.00016 -0.00147 0.00017
Ga13 0.00049 0.00082 0.00058
Ga14 0.00011 -0.00125 0.00071
Ga15 -0.00119 -0.00066 -0.00216
Ga16 -0.00127 0.00058 -0.00057
Ga17 0.00234 -0.00092 0.00038
Ga18 -0.00058 -0.00030 0.00004
Ga19 -0.00114 0.00017 -0.00097
Ga20 -0.00071 -0.00034 -0.00003
Ga21 -0.00172 0.00048 -0.00115
Ga22 -0.00386 0.00165 0.00256
Ga23 -0.00042 0.00330 -0.00090
Ga24 0.00338 -0.00204 0.00181
Ga25 -0.00126 -0.00028 0.00201
Ga26 -0.00120 0.00111 -0.00066
Ga27 0.00100 0.00095 -0.00150
Ga28 0.00059 -0.00121 0.00092
Ga29 0.00017 -0.00136 0.00090
Ga30 0.00103 0.00087 -0.00029
Ga31 0.00004 -0.00103 0.00021
Ga32 -0.00018 0.00005 -0.00080
Zn1 -0.00069 -0.00132 -0.00027
Zn2 0.00029 -0.01523 -0.01154
Zn3 0.00049 -0.00294 0.00187
Zn4 -0.04064 0.00607 -0.00197
Zn5 -0.00329 -0.00177 0.00739
Zn6 0.00085 -0.00054 0.00040
Zn7 -0.00069 0.00034 0.00045
Zn8 0.00162 0.00067 0.00084
Zn9 -0.00399 -0.00790 -0.00030
Zn10 0.00006 0.00004 0.00163
Zn11 0.00026 0.00018 0.00255
Zn12 0.00166 -0.00001 -0.00072

Ga8 moved by 0.00072 0.01498 -0.00013
Co1 0.00020 0.00355 -0.00052
Co2 -0.00402 0.00063 -0.00062
Co3 0.00109 0.00435 0.00282
Co4 0.00164 -0.00194 0.00233
Ga1 -0.00108 0.00262 -0.01216
Ga2 -0.00114 0.00075 0.00156
Ga3 -0.00185 0.00044 0.00003
Ga4 0.01394 0.00365 -0.01355
Ga5 0.00259 0.00146 0.00810
Ga6 -0.01492 0.02479 -0.00255
Ga7 -0.00210 -0.00169 -0.00392
Ga8 -0.01801 -0.07673 -0.01323
Ga9 -0.00082 0.00155 0.00051
Ga10 0.00007 -0.00005 0.00094
Ga11 0.00147 -0.00028 -0.00121
Ga12 0.00004 -0.00126 -0.00070
Ga13 0.00007 0.00069 0.00043
Ga14 -0.00029 -0.00054 0.00064
Ga15 -0.00095 -0.00097 -0.00199
Ga16 -0.00085 0.00072 0.00066
Ga17 0.00151 0.00094 -0.00049
Ga18 -0.00052 0.00006 -0.00061
Ga19 0.00002 0.00142 -0.00151
Ga20 -0.00015 -0.00052 -0.00026
Ga21 -0.00179 0.00048 -0.00087
Ga22 -0.00220 0.00073 0.00122
Ga23 0.00151 0.00198 -0.00046
Ga24 0.00329 -0.00177 0.00233
Ga25 0.00033 0.00007 0.00096
Ga26 -0.00056 0.00088 -0.00064
Ga27 0.00133 0.00118 -0.00086
Ga28 0.00046 -0.00105 0.00052
Ga29 -0.00026 -0.00076 0.00078
Ga30 0.00135 0.00013 -0.00057
Ga31 0.00030 -0.00110 0.00086
Ga32 -0.00018 -0.00018 -0.00081
Zn1 0.00023 -0.00031 0.00109
Zn2 0.01734 0.02557 0.02227
Zn3 0.00130 0.00008 0.00069
Zn4 -0.00725 -0.00309 0.00065
Zn5 0.00209 -0.00152 -0.00017
Zn6 0.00078 0.00006 0.00036
Zn7 -0.00098 0.00030 -0.00007
Zn8 0.00182 0.00046 -0.00166
Zn9 0.00278 0.01396 0.00628
Zn10 -0.00001 -0.00021 0.00159
Zn11 0.00056 -0.00097 0.00273
Zn12 0.00181 0.00144 -0.00093

Ga8 moved by -0.00072 -0.01498 0.00013
Co1 -0.00118 0.00058 0.00052
Co2 -0.00237 -0.00056 -0.00361
Co3 -0.00255 -0.00136 -0.00488
Co4 -0.00018 -0.00176 0.00209
Ga1 0.00337 0.00008 0.00794
Ga2 -0.00265 -0.00004 -0.00063
Ga3 -0.00009 -0.00038 -0.00014
Ga4 -0.01487 -0.00573 0.01324
Ga5 -0.00419 0.00161 -0.00923
Ga6 0.01505 -0.02484 0.00050
Ga7 -0.00070 -0.00195 0.00128
Ga8 0.02181 0.07609 0.01641
Ga9 -0.00083 0.00071 0.00043
Ga10 -0.00020 0.00038 0.00097
Ga11 0.00170 0.00004 -0.00139
Ga12 0.00118 -0.00073 0.00071
Ga13 0.00058 0.00054 0.00025
Ga14 -0.00009 -0.00140 -0.00023
Ga15 -0.00041 0.00002 -0.00126
Ga16 -0.00161 -0.00018 -0.00024
Ga17 0.00163 -0.00212 -0.00080
Ga18 0.00048 0.00143 0.00116
Ga19 -0.00070 0.00040 -0.00096
Ga20 -0.00082 -0.00005 0.00074
Ga21 -0.00148 0.00089 -0.00094
Ga22 0.00073 -0.00036 0.00037
Ga23 -0.00208 -0.00135 -0.00468
Ga24 0.00288 -0.00290 0.00058
Ga25 -0.00171 -0.00053 0.00123
Ga26 -0.00122 -0.00025 -0.00080
Ga27 0.00111 0.00063 -0.00114
Ga28 0.00089 -0.00103 0.00084
Ga29 0.00031 -0.00145 0.00042
Ga30 0.00102 0.00060 0.00020
Ga31 -0.00056 -0.00033 0.00041
Ga32 -0.00031 -0.00020 -0.00159
Zn1 -0.00001 -0.00040 -0.00054
Zn2 -0.01489 -0.02623 -0.02505
Zn3 -0.00020 -0.00216 0.00208
Zn4 0.00358 0.00377 -0.00053
Zn5 -0.00033 0.00008 0.00164
Zn6 0.00124 -0.00034 0.00030
Zn7 -0.00059 0.00021 0.00032
Zn8 0.00138 0.00056 0.00122
Zn9 -0.00483 -0.01012 -0.00130
Zn10 0.00003 0.00148 0.00152
Zn11 0.00068 0.00051 0.00297
Zn12 0.00199 -0.00189 -0.00041

Ga8 moved by 0.00148 0.00497 0.01407
Co1 -0.00102 0.00229 0.00060
Co2 -0.00442 0.00135 -0.00500
Co3 0.00104 0.00503 0.00320
Co4 0.00071 -0.00099 0.00191
Ga1 0.00626 -0.00371 0.00803
Ga2 -0.00062 0.00206 0.00085
Ga3 0.00070 0.00121 -0.00054
Ga4 -0.01602 -0.00905 0.00734
Ga5 0.01692 0.00775 0.03754
Ga6 -0.00629 0.00905 -0.00342
Ga7 -0.00004 -0.00389 -0.00086
Ga8 -0.02096 -0.04182 -0.08816
Ga9 -0.00015 0.00054 0.00080
Ga10 0.00021 0.00062 0.00119
Ga11 0.00118 -0.00063 -0.00059
Ga12 0.00100 -0.00136 0.00126
Ga13 0.00054 0.00002 -0.00012
Ga14 -0.00028 -0.00074 0.00093
Ga15 -0.00058 -0.00032 -0.00186
Ga16 -0.00166 0.00058 0.00009
Ga17 0.00192 0.00005 -0.00123
Ga18 -0.00052 0.00078 0.00017
Ga19 0.00006 0.00096 -0.00125
Ga20 0.00000 -0.00038 -0.00017
Ga21 -0.00153 0.00105 -0.00055
Ga22 -0.00200 0.00163 0.00276
Ga23 0.00107 -0.00171 -0.00320
Ga24 0.00347 -0.00244 0.00183
Ga25 -0.00070 0.00119 0.00283
Ga26 -0.00113 -0.00018 -0.00035
Ga27 0.00166 0.00121 -0.00101
Ga28 0.00050 -0.00128 0.00089
Ga29 -0.00008 -0.00129 0.00074
Ga30 0.00128 0.00025 0.00004
Ga31 -0.00035 -0.00107 0.00052
Ga32 -0.00046 -0.00025 -0.00136
Zn1 0.00063 0.00019 0.00213
Zn2 0.01686 0.02980 0.01969
Zn3 0.00010 -0.00049 0.00156
Zn4 0.00336 -0.00184 -0.00329
Zn5 -0.00551 -0.00290 0.00588
Zn6 0.00066 -0.00041 0.00056
Zn7 -0.00120 0.00071 -0.00072
Zn8 0.00084 0.00078 0.00298
Zn9 0.00187 0.00942 0.00302
Zn10 -0.00016 -0.00037 0.00182
Zn11 0.00073 -0.00109 0.00312
Zn12 0.00213 -0.00028 -0.00062

Ga8 moved by -0.00148 -0.00497 -0.01407
Co1 0.00004 0.00187 -0.00063
Co2 -0.00197 -0.00127 0.00071
Co3 -0.00252 -0.00202 -0.00523
Co4 0.00076 -0.00271 0.00251
Ga1 -0.00417 0.00677 -0.01245
Ga2 -0.00315 -0.00138 0.00009
Ga3 -0.00260 -0.00115 0.00043
Ga4 0.01505 0.00724 -0.00727
Ga5 -0.01717 -0.00428 -0.03621
Ga6 0.00561 -0.00776 0.00147
Ga7 -0.00278 0.00019 -0.00183
Ga8 0.02512 0.04005 0.08836
Ga9 -0.00150 0.00170 0.00014
Ga10 -0.00032 -0.00029 0.00072
Ga11 0.00198 0.00038 -0.00199
Ga12 0.00022 -0.00067 -0.00125
Ga13 0.00012 0.00121 0.00080
Ga14 -0.00007 -0.00121 -0.00051
Ga15 -0.00077 -0.00061 -0.00139
Ga16 -0.00079 -0.00004 0.00034
Ga17 0.00120 -0.00126 -0.00005
Ga18 0.00048 0.00072 0.00038
Ga19 -0.00072 0.00079 -0.00120
Ga20 -0.00097 -0.00022 0.00063
Ga21 -0.00174 0.00033 -0.00128
Ga22 0.00053 -0.00122 -0.00114
Ga23 -0.00168 0.00230 -0.00199
Ga24 0.00271 -0.00225 0.00107
Ga25 -0.00070 -0.00160 -0.00060
Ga26 -0.00065 0.00082 -0.00106
Ga27 0.00076 0.00058 -0.00098
Ga28 0.00085 -0.00081 0.00049
Ga29 0.00012 -0.00090 0.00045
Ga30 0.00108 0.00050 -0.00040
Ga31 0.00007 -0.00038 0.00074
Ga32 -0.00005 -0.00012 -0.00106
Zn1 -0.00041 -0.00089 -0.00160
Zn2 -0.01442 -0.03095 -0.02209
Zn3 0.00101 -0.00159 0.00121
Zn4 -0.00698 0.00264 0.00348
Zn5 0.00697 0.00130 -0.00423
Zn6 0.00135 0.00014 0.00010
Zn7 -0.00037 -0.00021 0.00093
Zn8 0.00234 0.00025 -0.00343
Zn9 -0.00419 -0.00611 0.00165
Zn10 0.00017 0.00166 0.00129
Zn11 0.00050 0.00065 0.00260
Zn12 0.00166 -0.00017 -0.00073

Ga9 moved by 0.01500 0.00000 0.00002
Co1 0.02593 0.01301 -0.00285
Co2 -0.00092 0.00220 -0.00576
Co3 0.00025 0.00397 -0.00038
Co4 0.00127 -0.00216 0.00125
Ga1 0.00129 0.00164 -0.00180
Ga2 -0.00198 0.00031 -0.00027
Ga3 -0.00112 -0.00012 0.00100
Ga4 -0.00062 -0.00115 0.00057
Ga5 -0.00047 0.00155 -0.00056
Ga6 0.00092 0.00072 -0.00104
Ga7 -0.00813 0.00063 -0.00459
Ga8 0.00216 -0.00124 0.00158
Ga9 -0.08727 -0.01137 0.03659
Ga10 -0.00047 -0.00005 0.00109
Ga11 0.00730 0.00435 -0.02742
Ga12 0.00507 -0.00155 -0.00017
Ga13 0.00096 0.00555 0.00287
Ga14 -0.00021 -0.00080 0.00054
Ga15 -0.00031 -0.00026 -0.00168
Ga16 -0.00125 0.00020 0.00046
Ga17 0.00157 -0.00040 -0.00032
Ga18 0.00055 0.00149 0.00100
Ga19 -0.00002 0.00079 -0.00088
Ga20 -0.00034 -0.00081 -0.00003
Ga21 0.01738 -0.01772 -0.02359
Ga22 -0.00069 0.00019 0.00050
Ga23 -0.00034 0.00007 -0.00257
Ga24 0.00299 -0.00163 0.00178
Ga25 -0.00096 -0.00051 0.00155
Ga26 -0.00074 -0.00040 -0.00105
Ga27 0.00148 0.00096 -0.00110
Ga28 0.01011 -0.00207 0.00614
Ga29 0.00071 -0.00128 0.00162
Ga30 0.00140 0.00052 -0.00075
Ga31 -0.00012 0.00037 0.00053
Ga32 -0.00025 -0.00032 -0.00137
Zn1 -0.00005 -0.00064 0.00019
Zn2 0.00152 0.00018 -0.00052
Zn3 0.00024 -0.00068 -0.00078
Zn4 -0.00161 0.00038 0.00033
Zn5 0.00103 0.00052 -0.00017
Zn6 0.01820 -0.00018 0.01108
Zn7 -0.00088 0.00007 0.00032
Zn8 0.00254 0.00010 0.00040
Zn9 -0.00140 0.00106 0.00224
Zn10 0.00184 0.00438 0.00434
Zn11 0.00087 0.00005 0.00257
Zn12 0.00254 0.00010 -0.00088

Ga9 moved by -0.01500 0.00000 -0.00002
Co1 -0.02530 -0.00776 0.00230
Co2 -0.00549 -0.00213 0.00156
Co3 -0.00172 -0.00094 -0.00167
Co4 0.00020 -0.00157 0.00316
Ga1 0.00103 0.00109 -0.00228
Ga2 -0.00175 0.00037 0.00119
Ga3 -0.00082 0.00017 -0.00113
Ga4 -0.00056 -0.00082 -0.00061
Ga5 -0.00105 0.00169 -0.00046
Ga6 -0.00159 0.00052 -0.00096
Ga7 0.00527 -0.00446 0.00206
Ga8 0.00252 -0.00129 0.00011
Ga9 0.08358 0.01319 -0.03360
Ga10 0.00033 0.00039 0.00081
Ga11 -0.00378 -0.00458 0.02477
Ga12 -0.00381 -0.00033 0.00018
Ga13 -0.00031 -0.00424 -0.00217
Ga14 -0.00017 -0.00115 -0.00010
Ga15 -0.00104 -0.00065 -0.00156
Ga16 -0.00122 0.00034 -0.00004
Ga17 0.00155 -0.00081 -0.00095
Ga18 -0.00058 0.00002 -0.00046
Ga19 -0.00063 0.00098 -0.00156
Ga20 -0.00063 0.00024 0.00051
Ga21 -0.02000 0.01842 0.02085
Ga22 -0.00080 0.00021 0.00110
Ga23 -0.00030 0.00057 -0.00259
Ga24 0.00321 -0.00306 0.00109
Ga25 -0.00042 0.00007 0.00065
Ga26 -0.00106 0.00103 -0.00038
Ga27 0.00096 0.00084 -0.00089
Ga28 -0.00847 -0.00011 -0.00451
Ga29 -0.00064 -0.00091 -0.00042
Ga30 0.00097 0.00021 0.00038
Ga31 -0.00016 -0.00179 0.00074
Ga32 -0.00024 -0.00004 -0.00104
Zn1 0.00026 -0.00006 0.00036
Zn2 0.00165 0.00022 -0.00109
Zn3 0.00085 -0.00142 0.00354
Zn4 -0.00224 0.00040 -0.00025
Zn5 0.00070 -0.00197 0.00167
Zn6 -0.01709 0.00005 -0.01129
Zn7 -0.00069 0.00044 -0.00007
Zn8 0.00065 0.00093 -0.00084
Zn9 -0.00104 0.00198 0.00252
Zn10 -0.00178 -0.00319 -0.00130
Zn11 0.00038 -0.00049 0.00315
Zn12 0.00123 -0.00056 -0.00045

Ga9 moved by 0.00072 0.01498 -0.00013
Co1 0.01211 0.00979 -0.00095
Co2 -0.00191 0.00120 -0.00367
Co3 0.00010 0.00394 -0.00068
Co4 0.00103 -0.00236 0.00124
Ga1 0.00132 0.00126 -0.00176
Ga2 -0.00194 0.00026 0.00001
Ga3 -0.00083 0.00047 -0.00046
Ga4 -0.00071 -0.00086 -0.00013
Ga5 -0.00026 0.00095 0.00000
Ga6 0.00031 0.00052 -0.00143
Ga7 -0.00254 0.02792 -0.02649
Ga8 0.00211 -0.00084 0.00014
Ga9 -0.01797 -0.06356 0.02959
Ga10 -0.00080 0.00103 -0.00014
Ga11 0.00671 0.00150 -0.02030
Ga12 0.00119 0.00157 0.00156
Ga13 0.00324 0.00583 0.00470
Ga14 0.00004 -0.00052 -0.00035
Ga15 -0.00018 -0.00041 -0.00154
Ga16 -0.00162 0.00019 0.00151
Ga17 0.00167 -0.00027 -0.00012
Ga18 -0.00008 0.00117 0.00124
Ga19 -0.00055 0.00113 -0.00070
Ga20 -0.00073 -0.00005 0.00046
Ga21 -0.01396 0.00260 0.00803
Ga22 0.00000 -0.00021 0.00056
Ga23 -0.00042 0.00061 -0.00241
Ga24 0.00341 -0.00264 0.00096
Ga25 -0.00093 0.00008 0.00123
Ga26 -0.00104 0.00041 -0.00007
Ga27 0.00116 0.00163 -0.00111
Ga28 0.00142 -0.00350 0.00064
Ga29 -0.00062 0.00214 -0.00135
Ga30 0.00219 0.00085 -0.00055
Ga31 -0.00027 0.00032 0.00160
Ga32 -0.00015 -0.00081 -0.00077
Zn1 0.00004 -0.00017 0.00012
Zn2 0.00172 0.00032 -0.00075
Zn3 0.00042 -0.00051 0.00025
Zn4 -0.00169 0.00076 -0.00017
Zn5 0.00078 -0.00020 0.00066
Zn6 -0.00099 -0.00161 -0.00249
Zn7 -0.00080 0.00032 0.00015
Zn8 0.00174 0.00018 -0.00035
Zn9 -0.00125 0.00118 0.00212
Zn10 0.00673 0.00865 0.00964
Zn11 0.00049 -0.00040 0.00274
Zn12 0.00232 0.00013 -0.00040

Ga9 moved by -0.00072 -0.01498 0.00013
Co1 -0.01236 -0.00543 0.00073
Co2 -0.00450 -0.00113 -0.00054
Co3 -0.00162 -0.00098 -0.00139
Co4 0.00044 -0.00133 0.00317
Ga1 0.00101 0.00147 -0.00232
Ga2 -0.00180 0.00043 0.00091
Ga3 -0.00110 -0.00041 0.00033
Ga4 -0.00047 -0.00112 0.00010
Ga5 -0.00124 0.00233 -0.00103
Ga6 -0.00099 0.00070 -0.00059
Ga7 -0.00021 -0.03031 0.02260
Ga8 0.00257 -0.00169 0.00157
Ga9 0.01544 0.06451 -0.02652
Ga10 0.00068 -0.00073 0.00206
Ga11 -0.00345 -0.00145 0.01741
Ga12 0.00000 -0.00348 -0.00157
Ga13 -0.00252 -0.00448 -0.00386
Ga14 -0.00041 -0.00143 0.00078
Ga15 -0.00118 -0.00050 -0.00172
Ga16 -0.00084 0.00036 -0.00109
Ga17 0.00144 -0.00094 -0.00114
Ga18 0.00005 0.00035 -0.00069
Ga19 -0.00009 0.00064 -0.00174
Ga20 -0.00022 -0.00052 0.00003
Ga21 0.01085 -0.00110 -0.00995
Ga22 -0.00150 0.00063 0.00107
Ga23 -0.00022 0.00004 -0.00276
Ga24 0.00280 -0.00207 0.00193
Ga25 -0.00043 -0.00054 0.00096
Ga26 -0.00072 0.00021 -0.00136
Ga27 0.00127 0.00017 -0.00089
Ga28 -0.00011 0.00140 0.00069
Ga29 0.00077 -0.00459 0.00257
Ga30 0.00016 -0.00013 0.00019
Ga31 0.00000 -0.00174 -0.00034
Ga32 -0.00035 0.00044 -0.00164
Zn1 0.00018 -0.00054 0.00045
Zn2 0.00144 0.00009 -0.00087
Zn3 0.00066 -0.00159 0.00251
Zn4 -0.00215 0.00002 0.00025
Zn5 0.00094 -0.00124 0.00084
Zn6 0.00311 0.00125 0.00320
Zn7 -0.00077 0.00019 0.00008
Zn8 0.00145 0.00082 -0.00006
Zn9 -0.00118 0.00186 0.00264
Zn10 -0.00703 -0.00782 -0.00707
Zn11 0.00076 -0.00003 0.00299
Zn12 0.00145 -0.00059 -0.00094

Ga9 moved by 0.00148 0.00497 0.01407
Co1 -0.00381 0.00241 0.00629
Co2 -0.00044 0.00159 -0.00350
Co3 -0.00057 0.00064 -0.00052
Co4 0.00127 -0.00195 0.00313
Ga1 0.00126 0.00114 -0.00109
Ga2 -0.00210 0.00038 0.00112
Ga3 -0.00121 0.00025 0.00108
Ga4 -0.00040 -0.00084 -0.00030
Ga5 -0.00113 0.00216 -0.00025
Ga6 0.00006 0.00033 0.00061
Ga7 -0.00255 -0.01394 0.00159
Ga8 0.00274 -0.00111 0.00095
Ga9 0.02063 0.00358 -0.12091
Ga10 -0.00006 -0.00047 0.00017
Ga11 -0.02128 -0.01530 0.06996
Ga12 0.00196 -0.00151 0.00016
Ga13 0.00186 0.00496 0.00122
Ga14 0.00021 -0.00065 0.00015
Ga15 -0.00045 -0.00051 -0.00108
Ga16 -0.00114 0.00021 0.00203
Ga17 0.00121 -0.00061 -0.00029
Ga18 0.00025 0.00120 0.00261
Ga19 0.00018 0.00085 -0.00088
Ga20 -0.00103 -0.00027 0.00053
Ga21 -0.02282 0.01176 0.01155
Ga22 -0.00110 -0.00001 0.00110
Ga23 -0.00045 0.00033 -0.00251
Ga24 0.00433 -0.00343 0.00162
Ga25 -0.00042 -0.00011 0.00127
Ga26 -0.00140 0.00160 -0.00080
Ga27 0.00143 0.00118 -0.00120
Ga28 0.00346 -0.00327 0.00028
Ga29 -0.00022 0.00143 -0.00077
Ga30 0.00050 -0.00071 -0.00088
Ga31 0.00048 -0.00063 0.00033
Ga32 0.00023 0.00003 -0.00140
Zn1 0.00010 -0.00060 0.00018
Zn2 0.00159 0.00004 -0.00027
Zn3 -0.00128 -0.00126 0.00282
Zn4 -0.00224 0.00030 -0.00015
Zn5 0.00108 -0.00078 0.00116
Zn6 0.01346 -0.00238 0.00830
Zn7 -0.00089 0.00024 -0.00028
Zn8 0.00195 0.00146 -0.00080
Zn9 -0.00095 0.00119 0.00234
Zn10 0.00573 0.01145 0.01100
Zn11 0.00087 -0.00036 0.00325
Zn12 0.00112 0.00000 0.00109

Ga9 moved by -0.00148 -0.00497 -0.01407
Co1 0.00261 0.00158 -0.00624
Co2 -0.00594 -0.00151 -0.00070
Co3 -0.00092 0.00240 -0.00154
Co4 0.00020 -0.00173 0.00129
Ga1 0.00106 0.00159 -0.00298
Ga2 -0.00164 0.00031 -0.00019
Ga3 -0.00072 -0.00020 -0.00118
Ga4 -0.00078 -0.00113 0.00027
Ga5 -0.00040 0.00107 -0.00077
Ga6 -0.00075 0.00091 -0.00266
Ga7 -0.00026 0.01030 -0.00411
Ga8 0.00195 -0.00143 0.00075
Ga9 -0.02060 0.00079 0.11953
Ga10 -0.00007 0.00080 0.00174
Ga11 0.02318 0.01398 -0.06958
Ga12 -0.00074 -0.00049 -0.00017
Ga13 -0.00121 -0.00363 -0.00049
Ga14 -0.00059 -0.00130 0.00029
Ga15 -0.00090 -0.00039 -0.00217
Ga16 -0.00132 0.00035 -0.00157
Ga17 0.00190 -0.00060 -0.00095
Ga18 -0.00032 0.00031 -0.00211
Ga19 -0.00085 0.00091 -0.00157
Ga20 0.00008 -0.00028 -0.00004
Ga21 0.02028 -0.01070 -0.01361
Ga22 -0.00038 0.00040 0.00050
Ga23 -0.00018 0.00033 -0.00265
Ga24 0.00183 -0.00127 0.00126
Ga25 -0.00096 -0.00035 0.00093
Ga26 -0.00036 -0.00099 -0.00064
Ga27 0.00099 0.00062 -0.00080
Ga28 -0.00206 0.00114 0.00109
Ga29 0.00029 -0.00365 0.00200
Ga30 0.00190 0.00147 0.00051
Ga31 -0.00074 -0.00080 0.00097
Ga32 -0.00072 -0.00040 -0.00100
Zn1 0.00012 -0.00012 0.00038
Zn2 0.00158 0.00037 -0.00134
Zn3 0.00240 -0.00083 -0.00007
Zn4 -0.00161 0.00049 0.00024
Zn5 0.00062 -0.00067 0.00034
Zn6 -0.01202 0.00227 -0.00785
Zn7 -0.00067 0.00026 0.00052
Zn8 0.00125 -0.00044 0.00040
Zn9 -0.00147 0.00185 0.00241
Zn10 -0.00608 -0.01101 -0.00841
Zn11 0.00038 -0.00009 0.00247
Zn12 0.00268 -0.00047 -0.00248

Ga10 moved by 0.01500 0.00000 0.00002
Co1 0.00007 0.00173 0.00127
Co2 0.03044 0.01940 0.00785
Co3 0.00236 0.00351 0.00240
Co4 0.00209 -0.00034 0.00142
Ga1 0.00208 0.00212 0.00187
Ga2 -0.00095 -0.00007 0.00051
Ga3 -0.00761 0.00014 0.00042
Ga4 -0.00033 -0.00061 -0.00070
Ga5 -0.00062 0.00140 -0.00052
Ga6 -0.00055 0.00063 -0.00124
Ga7 -0.00157 -0.00200 -0.00116
Ga8 0.00267 -0.00114 0.00105
Ga9 -0.00123 0.00040 0.00077
Ga10 -0.09639 -0.02640 -0.05218
Ga11 0.00545 0.00009 -0.00044
Ga12 0.00127 -0.00101 0.00011
Ga13 -0.00020 0.00006 0.00028
Ga14 0.00008 0.00894 -0.00515
Ga15 -0.00049 0.00009 -0.00147
Ga16 -0.00097 0.00101 0.00036
Ga17 0.00204 -0.00110 -0.00130
Ga18 0.00020 0.00078 -0.00001
Ga19 -0.00084 0.00079 -0.00087
Ga20 -0.00102 -0.00183 0.00052
Ga21 -0.00156 0.00058 -0.00100
Ga22 0.00007 -0.00062 -0.00027
Ga23 -0.00002 -0.00005 -0.00279
Ga24 0.00377 -0.00210 0.00037
Ga25 -0.00048 -0.00049 0.00054
Ga26 -0.00112 -0.00007 -0.00147
Ga27 0.00164 0.00001 -0.00090
Ga28 0.00049 0.00547 -0.00194
Ga29 0.01292 0.00364 0.03912
Ga30 0.01834 -0.00174 -0.00620
Ga31 0.00043 0.00183 0.00124
Ga32 0.00037 0.00010 -0.00101
Zn1 0.01353 -0.01369 0.02035
Zn2 0.00092 0.00067 -0.00161
Zn3 0.00073 -0.00100 0.00085
Zn4 -0.00179 0.00082 0.00018
Zn5 0.00065 -0.00119 0.00060
Zn6 0.00122 -0.00035 0.00037
Zn7 -0.00065 0.00088 0.00092
Zn8 0.01411 -0.00243 -0.00592
Zn9 -0.00146 0.00170 0.00214
Zn10 -0.00023 0.00187 0.00080
Zn11 0.00046 -0.00024 0.00309
Zn12 0.00166 -0.00017 -0.00128

Ga10 moved by -0.01500 0.00000 -0.00002
Co1 -0.00104 0.00242 -0.00129
Co2 -0.03495 -0.01767 -0.01113
Co3 -0.00386 -0.00053 -0.00449
Co4 -0.00065 -0.00340 0.00299
Ga1 0.00026 0.00061 -0.00594
Ga2 -0.00279 0.00077 0.00039
Ga3 0.00575 -0.00025 -0.00068
Ga4 -0.00084 -0.00136 0.00065
Ga5 -0.00090 0.00186 -0.00051
Ga6 -0.00012 0.00060 -0.00079
Ga7 -0.00126 -0.00165 -0.00152
Ga8 0.00201 -0.00138 0.00065
Ga9 -0.00043 0.00185 0.00017
Ga10 0.09380 0.02579 0.05290
Ga11 -0.00229 -0.00030 -0.00217
Ga12 -0.00004 -0.00096 -0.00011
Ga13 0.00084 0.00116 0.00040
Ga14 -0.00047 -0.01106 0.00572
Ga15 -0.00087 -0.00101 -0.00176
Ga16 -0.00149 -0.00049 0.00008
Ga17 0.00109 -0.00012 0.00003
Ga18 -0.00023 0.00074 0.00056
Ga19 0.00019 0.00098 -0.00157
Ga20 0.00007 0.00125 -0.00003
Ga21 -0.00173 0.00077 -0.00081
Ga22 -0.00158 0.00102 0.00188
Ga23 -0.00062 0.00070 -0.00237
Ga24 0.00242 -0.00260 0.00253
Ga25 -0.00089 0.00003 0.00165
Ga26 -0.00069 0.00072 0.00002
Ga27 0.00080 0.00183 -0.00111
Ga28 0.00083 -0.00751 0.00333
Ga29 -0.01260 -0.00588 -0.03853
Ga30 -0.01542 0.00240 0.00554
Ga31 -0.00068 -0.00325 0.00002
Ga32 -0.00084 -0.00047 -0.00139
Zn1 -0.01296 0.01255 -0.01909
Zn2 0.00227 -0.00026 -0.00001
Zn3 0.00037 -0.00111 0.00192
Zn4 -0.00205 -0.00003 -0.00009
Zn5 0.00106 -0.00027 0.00089
Zn6 0.00078 0.00009 0.00028
Zn7 -0.00090 -0.00037 -0.00068
Zn8 -0.01152 0.00355 0.00598
Zn9 -0.00097 0.00134 0.00262
Zn10 0.00024 -0.00060 0.00230
Zn11 0.00077 -0.00020 0.00263
Zn12 0.00212 -0.00029 -0.00007

Ga10 moved by 0.00072 0.01498 -0.00013
Co1 -0.00008 0.00068 0.00107
Co2 0.01990 0.01652 0.00364
Co3 0.00140 0.00384 0.00118
Co4 0.00046 -0.00277 0.00189
Ga1 0.00243 0.00134 -0.00029
Ga2 -0.00148 0.00015 0.00028
Ga3 -0.00559 0.02203 0.02206
Ga4 -0.00102 -0.00112 0.00027
Ga5 -0.00122 0.00151 -0.00041
Ga6 -0.00045 0.00096 -0.00121
Ga7 -0.00129 -0.00141 -0.00114
Ga8 0.00243 -0.00147 0.00141
Ga9 -0.00106 0.00198 -0.00048
Ga10 -0.03075 -0.06296 -0.02091
Ga11 0.00189 0.00233 -0.00281
Ga12 0.00085 -0.00021 0.00049
Ga13 0.00074 0.00125 0.00072
Ga14 0.00736 0.00948 -0.00885
Ga15 -0.00059 -0.00053 -0.00144
Ga16 -0.00094 -0.00048 -0.00023
Ga17 0.00135 -0.00038 -0.00052
Ga18 0.00036 0.00103 0.00061
Ga19 0.00036 0.00090 -0.00194
Ga20 -0.00026 -0.00065 0.00049
Ga21 -0.00131 0.00122 -0.00239
Ga22 0.00002 -0.00007 0.00120
Ga23 -0.00014 -0.00001 -0.00259
Ga24 0.00253 -0.00248 0.00211
Ga25 -0.00155 -0.00019 0.00275
Ga26 -0.00170 0.00175 -0.00106
Ga27 0.00055 0.00634 0.00026
Ga28 0.00411 0.00830 -0.00548
Ga29 0.00518 -0.00390 0.01281
Ga30 0.00179 -0.00365 0.00009
Ga31 0.00003 0.00110 0.00144
Ga32 0.00030 -0.00032 -0.00218
Zn1 -0.00984 0.00053 -0.00890
Zn2 0.00180 0.00039 -0.00077
Zn3 0.00034 -0.00125 0.00128
Zn4 -0.00177 0.00028 -0.00028
Zn5 0.00097 -0.00018 0.00111
Zn6 0.00054 -0.00022 0.00013
Zn7 0.00029 0.00103 0.00090
Zn8 0.00209 -0.00342 0.00081
Zn9 -0.00126 0.00134 0.00233
Zn10 0.00013 0.00106 0.00054
Zn11 0.00052 -0.00013 0.00298
Zn12 0.00158 0.00045 -0.00098

Ga10 moved by -0.00072 -0.01498 0.00013
Co1 -0.00087 0.00349 -0.00109
Co2 -0.02511 -0.01600 -0.00745
Co3 -0.00291 -0.00083 -0.00324
Co4 0.00095 -0.00103 0.00255
Ga1 -0.00011 0.00140 -0.00375
Ga2 -0.00224 0.00054 0.00066
Ga3 0.00351 -0.02118 -0.02120
Ga4 -0.00015 -0.00086 -0.00031
Ga5 -0.00029 0.00174 -0.00063
Ga6 -0.00022 0.00028 -0.00081
Ga7 -0.00152 -0.00224 -0.00153
Ga8 0.00225 -0.00105 0.00029
Ga9 -0.00058 0.00027 0.00142
Ga10 0.02945 0.06233 0.02056
Ga11 0.00127 -0.00250 0.00019
Ga12 0.00037 -0.00178 -0.00049
Ga13 -0.00008 -0.00001 -0.00003
Ga14 -0.00818 -0.01191 0.00980
Ga15 -0.00077 -0.00038 -0.00183
Ga16 -0.00153 0.00105 0.00066
Ga17 0.00176 -0.00085 -0.00076
Ga18 -0.00040 0.00049 -0.00007
Ga19 -0.00101 0.00087 -0.00050
Ga20 -0.00067 0.00008 -0.00001
Ga21 -0.00197 0.00014 0.00056
Ga22 -0.00152 0.00045 0.00038
Ga23 -0.00050 0.00066 -0.00258
Ga24 0.00366 -0.00222 0.00080
Ga25 0.00018 -0.00025 -0.00060
Ga26 -0.00005 -0.00113 -0.00038
Ga27 0.00195 -0.00497 -0.00223
Ga28 -0.00264 -0.01009 0.00661
Ga29 -0.00487 0.00192 -0.01116
Ga30 0.00049 0.00436 -0.00041
Ga31 -0.00025 -0.00252 -0.00016
Ga32 -0.00080 0.00000 -0.00024
Zn1 0.01021 -0.00115 0.00958
Zn2 0.00137 0.00001 -0.00084
Zn3 0.00076 -0.00085 0.00149
Zn4 -0.00208 0.00050 0.00037
Zn5 0.00074 -0.00128 0.00039
Zn6 0.00147 -0.00005 0.00052
Zn7 -0.00186 -0.00053 -0.00066
Zn8 0.00118 0.00438 -0.00125
Zn9 -0.00117 0.00170 0.00243
Zn10 -0.00012 0.00022 0.00258
Zn11 0.00073 -0.00032 0.00274
Zn12 0.00220 -0.00091 -0.00038

Ga10 moved by 0.00148 0.00497 0.01407
Co1 -0.00092 0.00089 0.00115
Co2 0.02363 0.01447 0.01040
Co3 -0.00121 0.00230 0.00063
Co4 0.00151 0.00114 0.00181
Ga1 0.00469 0.00242 0.00151
Ga2 -0.00163 -0.00010 0.00223
Ga3 -0.00613 0.02746 0.01938
Ga4 -0.00152 -0.00031 0.00208
Ga5 -0.00119 0.00176 -0.00044
Ga6 -0.00081 0.00055 -0.00070
Ga7 -0.00128 -0.00182 -0.00099
Ga8 0.00268 -0.00134 0.00126
Ga9 -0.00080 0.00029 -0.00024
Ga10 -0.06647 -0.04164 -0.13110
Ga11 0.00174 0.00214 -0.00220
Ga12 0.00099 -0.00050 0.00032
Ga13 0.00030 0.00032 -0.00018
Ga14 -0.00181 -0.00678 0.00314
Ga15 -0.00052 -0.00025 -0.00122
Ga16 -0.00131 -0.00064 0.00029
Ga17 0.00133 -0.00173 -0.00079
Ga18 0.00012 0.00113 0.00079
Ga19 0.00010 0.00066 -0.00141
Ga20 -0.00083 -0.00043 0.00031
Ga21 -0.00131 0.00058 -0.00006
Ga22 -0.00036 -0.00086 0.00045
Ga23 0.00035 0.00036 -0.00228
Ga24 0.00221 -0.00245 0.00320
Ga25 -0.00163 0.00105 0.00132
Ga26 -0.00182 0.00040 -0.00128
Ga27 0.00180 0.00108 -0.00117
Ga28 0.00099 -0.00109 -0.00209
Ga29 0.03806 0.00783 0.07691
Ga30 -0.00081 0.00053 -0.00207
Ga31 0.00012 0.00103 0.00189
Ga32 0.00064 -0.00030 -0.00143
Zn1 0.01407 -0.01219 0.01132
Zn2 0.00093 0.00073 -0.00109
Zn3 0.00071 -0.00070 0.00100
Zn4 -0.00176 0.00029 -0.00034
Zn5 0.00079 -0.00086 0.00074
Zn6 0.00075 -0.00011 0.00026
Zn7 -0.00013 0.00071 -0.00024
Zn8 -0.00387 0.00149 0.00367
Zn9 -0.00140 0.00140 0.00218
Zn10 -0.00100 0.00143 0.00014
Zn11 0.00062 -0.00043 0.00338
Zn12 0.00142 0.00009 -0.00045

Ga10 moved by -0.00148 -0.00497 -0.01407
Co1 -0.00006 0.00325 -0.00118
Co2 -0.02907 -0.01390 -0.01460
Co3 -0.00028 0.00068 -0.00275
Co4 -0.00005 -0.00484 0.00260
Ga1 -0.00232 0.00033 -0.00553
Ga2 -0.00209 0.00077 -0.00129
Ga3 0.00401 -0.02608 -0.01874
Ga4 0.00035 -0.00166 -0.00207
Ga5 -0.00030 0.00150 -0.00059
Ga6 0.00015 0.00069 -0.00133
Ga7 -0.00153 -0.00183 -0.00168
Ga8 0.00198 -0.00118 0.00044
Ga9 -0.00084 0.00193 0.00119
Ga10 0.06784 0.04084 0.13675
Ga11 0.00142 -0.00234 -0.00043
Ga12 0.00025 -0.00149 -0.00032
Ga13 0.00036 0.00092 0.00086
Ga14 0.00143 0.00485 -0.00281
Ga15 -0.00082 -0.00067 -0.00200
Ga16 -0.00115 0.00117 0.00012
Ga17 0.00179 0.00047 -0.00049
Ga18 -0.00015 0.00038 -0.00025
Ga19 -0.00076 0.00111 -0.00102
Ga20 -0.00016 -0.00012 0.00014
Ga21 -0.00196 0.00080 -0.00177
Ga22 -0.00115 0.00123 0.00110
Ga23 -0.00098 0.00027 -0.00289
Ga24 0.00402 -0.00224 -0.00031
Ga25 0.00024 -0.00149 0.00086
Ga26 0.00002 0.00021 -0.00016
Ga27 0.00065 0.00074 -0.00081
Ga28 0.00032 -0.00107 0.00349
Ga29 -0.04042 -0.01029 -0.08020
Ga30 0.00312 0.00021 0.00174
Ga31 -0.00038 -0.00244 -0.00062
Ga32 -0.00112 -0.00008 -0.00097
Zn1 -0.01349 0.01113 -0.01063
Zn2 0.00224 -0.00032 -0.00050
Zn3 0.00039 -0.00140 0.00176
Zn4 -0.00208 0.00050 0.00042
Zn5 0.00090 -0.00059 0.00076
Zn6 0.00126 -0.00016 0.00041
Zn7 -0.00143 -0.00020 0.00048
Zn8 0.00691 -0.00051 -0.00412
Zn9 -0.00103 0.00164 0.00257
Zn10 0.00101 -0.00015 0.00296
Zn11 0.00061 -0.00001 0.00235
Zn12 0.00235 -0.00054 -0.00092

Ga11 moved by 0.01500 0.00000 0.00002
Co1 0.00206 0.00465 -0.00433
Co2 0.01739 0.00884 -0.00468
Co3 -0.00038 0.00121 -0.00227
Co4 0.00243 0.00014 0.00288
Ga1 0.00150 0.00145 -0.00439
Ga2 -0.00186 0.00037 0.00118
Ga3 0.01653 -0.00460 0.01106
Ga4 -0.00024 -0.00186 0.00004
Ga5 -0.00091 0.00180 -0.00058
Ga6 -0.00031 0.00057 -0.00037
Ga7 0.00032 -0.00212 -0.00121
Ga8 0.00239 -0.00139 0.00047
Ga9 0.00453 0.00567 -0.02528
Ga10 0.00380 0.00025 0.00066
Ga11 -0.07890 -0.00898 0.03604
Ga12 -0.00013 -0.00136 0.00054
Ga13 0.00059 0.00110 -0.00046
Ga14 0.00004 -0.00089 -0.00001
Ga15 -0.00062 -0.00033 -0.00168
Ga16 -0.00182 0.00966 0.00514
Ga17 0.00201 -0.00019 -0.00221
Ga18 -0.00013 0.00090 0.00019
Ga19 0.00003 0.00172 -0.00169
Ga20 -0.00028 -0.00016 -0.00006
Ga21 -0.00161 0.00197 -0.00091
Ga22 -0.00068 -0.00017 0.00093
Ga23 -0.00070 -0.00023 -0.00302
Ga24 0.00314 -0.00240 0.00126
Ga25 -0.00050 -0.00020 0.00103
Ga26 0.00010 0.00021 0.00027
Ga27 0.00126 0.00049 -0.00052
Ga28 0.01088 -0.00239 0.00568
Ga29 0.00004 -0.00213 -0.00016
Ga30 0.00166 0.00682 0.00268
Ga31 0.01914 -0.02152 -0.02292
Ga32 -0.00064 0.00051 -0.00110
Zn1 0.00036 0.00094 -0.00035
Zn2 0.00179 0.00005 -0.00062
Zn3 0.00048 -0.00082 0.00161
Zn4 -0.00200 0.00064 -0.00018
Zn5 0.00088 -0.00084 0.00074
Zn6 0.00116 -0.00068 0.00149
Zn7 -0.00080 0.00014 0.00026
Zn8 -0.00378 0.00124 -0.00179
Zn9 -0.00069 0.00148 0.00201
Zn10 -0.00014 0.00095 0.00230
Zn11 0.00062 -0.00037 0.00266
Zn12 0.00197 -0.00014 -0.00033

Ga11 moved by -0.01500 0.00000 -0.00002
Co1 -0.00302 -0.00047 0.00428
Co2 -0.02533 -0.00977 0.00113
Co3 -0.00112 0.00183 0.00023
Co4 -0.00098 -0.00382 0.00152
Ga1 0.00081 0.00129 0.00032
Ga2 -0.00188 0.00031 -0.00026
Ga3 -0.01777 0.00456 -0.01048
Ga4 -0.00094 -0.00013 -0.00009
Ga5 -0.00060 0.00146 -0.00044
Ga6 -0.00036 0.00067 -0.00165
Ga7 -0.00313 -0.00153 -0.00146
Ga8 0.00228 -0.00114 0.00123
Ga9 -0.00654 -0.00345 0.02625
Ga10 -0.00395 0.00001 0.00123
Ga11 0.08418 0.00891 -0.04070
Ga12 0.00136 -0.00063 -0.00054
Ga13 0.00007 0.00013 0.00115
Ga14 -0.00041 -0.00106 0.00045
Ga15 -0.00074 -0.00059 -0.00156
Ga16 -0.00066 -0.00903 -0.00465
Ga17 0.00112 -0.00100 0.00096
Ga18 0.00010 0.00061 0.00037
Ga19 -0.00070 0.00004 -0.00076
Ga20 -0.00067 -0.00041 0.00053
Ga21 -0.00165 -0.00060 -0.00093
Ga22 -0.00081 0.00056 0.00068
Ga23 0.00006 0.00088 -0.00214
Ga24 0.00306 -0.00230 0.00164
Ga25 -0.00087 -0.00025 0.00117
Ga26 -0.00188 0.00040 -0.00170
Ga27 0.00118 0.00130 -0.00148
Ga28 -0.00978 0.00037 -0.00452
Ga29 0.00002 -0.00008 0.00135
Ga30 0.00075 -0.00617 -0.00305
Ga31 -0.01998 0.02079 0.02509
Ga32 0.00013 -0.00089 -0.00128
Zn1 -0.00016 -0.00166 0.00091
Zn2 0.00138 0.00036 -0.00099
Zn3 0.00061 -0.00128 0.00117
Zn4 -0.00185 0.00014 0.00027
Zn5 0.00083 -0.00062 0.00077
Zn6 0.00084 0.00043 -0.00084
Zn7 -0.00077 0.00038 -0.00002
Zn8 0.00694 -0.00003 0.00123
Zn9 -0.00174 0.00156 0.00276
Zn10 0.00017 0.00031 0.00081
Zn11 0.00062 -0.00006 0.00306
Zn12 0.00180 -0.00032 -0.00101

Ga11 moved by 0.00072 0.01498 -0.00013
Co1 0.00120 0.00323 -0.00180
Co2 0.00738 0.00718 -0.00495
Co3 -0.00028 0.00110 -0.00222
Co4 0.00096 -0.00145 0.00328
Ga1 0.00139 0.00147 -0.00329
Ga2 -0.00229 0.00074 0.00006
Ga3 -0.00099 -0.00420 -0.00190
Ga4 -0.00071 -0.00114 -0.00077
Ga5 -0.00040 0.00192 -0.00119
Ga6 -0.00023 0.00099 -0.00074
Ga7 -0.00146 -0.00244 -0.00129
Ga8 0.00220 -0.00142 0.00036
Ga9 0.00411 0.00246 -0.01781
Ga10 0.00032 0.00258 0.00245
Ga11 -0.01125 -0.06450 0.02246
Ga12 -0.00008 -0.00010 -0.00105
Ga13 0.00114 0.00120 -0.00011
Ga14 0.00029 -0.00089 0.00054
Ga15 -0.00074 -0.00013 -0.00147
Ga16 0.00579 0.01184 0.00941
Ga17 0.00187 -0.00084 -0.00108
Ga18 0.00020 0.00053 0.00056
Ga19 -0.00028 0.00141 -0.00079
Ga20 -0.00022 0.00004 0.00081
Ga21 -0.00141 0.00184 -0.00021
Ga22 -0.00070 0.00071 0.00097
Ga23 -0.00034 0.00011 -0.00287
Ga24 0.00311 -0.00284 0.00190
Ga25 -0.00062 0.00049 0.00109
Ga26 -0.00126 0.00225 -0.00322
Ga27 0.00093 0.00151 -0.00112
Ga28 0.00122 -0.00365 0.00037
Ga29 -0.00035 -0.00111 0.00160
Ga30 0.00498 0.00879 0.00563
Ga31 -0.01564 0.00338 0.01225
Ga32 0.00029 -0.00011 -0.00171
Zn1 0.00019 0.00068 0.00000
Zn2 0.00190 0.00043 -0.00092
Zn3 0.00051 -0.00092 0.00139
Zn4 -0.00177 0.00020 -0.00020
Zn5 0.00063 -0.00075 0.00049
Zn6 0.00119 -0.00014 -0.00004
Zn7 -0.00067 0.00037 -0.00010
Zn8 -0.00103 0.02676 -0.02233
Zn9 -0.00089 0.00167 0.00226
Zn10 -0.00034 0.00099 0.00277
Zn11 0.00070 0.00013 0.00318
Zn12 0.00148 -0.00035 -0.00065

Ga11 moved by -0.00072 -0.01498 0.00013
Co1 -0.00214 0.00093 0.00176
Co2 -0.01434 -0.00725 0.00093
Co3 -0.00123 0.00189 0.00016
Co4 0.00053 -0.00218 0.00116
Ga1 0.00094 0.00128 -0.00079
Ga2 -0.00146 -0.00005 0.00085
Ga3 -0.00103 0.00436 0.00174
Ga4 -0.00047 -0.00084 0.00074
Ga5 -0.00111 0.00133 0.00017
Ga6 -0.00045 0.00025 -0.00128
Ga7 -0.00135 -0.00119 -0.00140
Ga8 0.00247 -0.00110 0.00134
Ga9 -0.00587 -0.00051 0.01903
Ga10 -0.00042 -0.00231 -0.00055
Ga11 0.01517 0.06564 -0.02720
Ga12 0.00130 -0.00188 0.00103
Ga13 -0.00048 0.00004 0.00080
Ga14 -0.00066 -0.00111 -0.00009
Ga15 -0.00062 -0.00080 -0.00179
Ga16 -0.00788 -0.01086 -0.00848
Ga17 0.00127 -0.00037 -0.00015
Ga18 -0.00023 0.00098 0.00000
Ga19 -0.00038 0.00036 -0.00165
Ga20 -0.00072 -0.00061 -0.00035
Ga21 -0.00186 -0.00048 -0.00162
Ga22 -0.00080 -0.00031 0.00064
Ga23 -0.00030 0.00054 -0.00230
Ga24 0.00310 -0.00186 0.00100
Ga25 -0.00074 -0.00093 0.00111
Ga26 -0.00055 -0.00148 0.00176
Ga27 0.00148 0.00031 -0.00089
Ga28 0.00019 0.00157 0.00105
Ga29 0.00040 -0.00108 -0.00041
Ga30 -0.00276 -0.00835 -0.00621
Ga31 0.01508 -0.00494 -0.01080
Ga32 -0.00082 -0.00024 -0.00069
Zn1 0.00000 -0.00141 0.00057
Zn2 0.00127 -0.00002 -0.00069
Zn3 0.00059 -0.00119 0.00139
Zn4 -0.00207 0.00058 0.00029
Zn5 0.00108 -0.00071 0.00100
Zn6 0.00081 -0.00012 0.00070
Zn7 -0.00089 0.00014 0.00035
Zn8 0.00426 -0.02694 0.02310
Zn9 -0.00154 0.00137 0.00250
Zn10 0.00036 0.00028 0.00033
Zn11 0.00054 -0.00057 0.00255
Zn12 0.00230 -0.00011 -0.00070

Ga11 moved by 0.00148 0.00497 0.01407
Co1 0.00222 0.00324 -0.00103
Co2 -0.00872 -0.00122 0.00459
Co3 -0.00030 0.00223 -0.00050
Co4 0.00086 -0.00385 0.00231
Ga1 0.00016 0.00005 0.00047
Ga2 -0.00146 0.00054 0.00051
Ga3 0.01119 -0.00536 0.01031
Ga4 -0.00075 -0.00106 0.00171
Ga5 -0.00016 0.00178 -0.00048
Ga6 -0.00038 0.00094 -0.00080
Ga7 -0.00112 -0.00109 -0.00144
Ga8 0.00228 -0.00123 0.00133
Ga9 -0.02276 -0.01335 0.06893
Ga10 0.00120 -0.00047 0.00096
Ga11 0.02603 -0.00307 -0.12581
Ga12 0.00088 -0.00196 -0.00064
Ga13 -0.00003 -0.00006 -0.00070
Ga14 -0.00068 -0.00017 0.00057
Ga15 -0.00054 0.00016 -0.00107
Ga16 0.00373 0.01508 0.01247
Ga17 0.00137 -0.00115 -0.00156
Ga18 -0.00033 0.00096 0.00060
Ga19 -0.00079 0.00132 0.00024
Ga20 -0.00073 -0.00035 0.00093
Ga21 -0.00074 0.00063 -0.00115
Ga22 -0.00079 0.00038 0.00114
Ga23 -0.00046 -0.00022 -0.00215
Ga24 0.00324 -0.00219 0.00142
Ga25 -0.00076 -0.00004 0.00099
Ga26 -0.00105 0.00245 -0.00222
Ga27 0.00148 0.00097 -0.00108
Ga28 0.00302 -0.00300 0.00009
Ga29 -0.00025 0.00031 0.00049
Ga30 0.00292 0.00688 0.00119
Ga31 -0.02317 0.01390 0.01577
Ga32 0.00137 -0.00101 -0.00121
Zn1 0.00000 -0.00027 0.00087
Zn2 0.00148 0.00019 -0.00104
Zn3 0.00054 -0.00099 0.00181
Zn4 -0.00171 0.00018 0.00036
Zn5 0.00076 -0.00081 0.00067
Zn6 0.00105 -0.00026 0.00143
Zn7 -0.00092 0.00009 -0.00044
Zn8 0.00133 -0.01121 0.00344
Zn9 -0.00105 0.00165 0.00213
Zn10 -0.00008 0.00063 0.00319
Zn11 0.00066 0.00013 0.00307
Zn12 0.00194 -0.00030 -0.00069

Ga11 moved by -0.00148 -0.00497 -0.01407
Co1 -0.00322 0.00092 0.00099
Co2 0.00251 0.00144 -0.00892
Co3 -0.00120 0.00074 -0.00157
Co4 0.00060 0.00010 0.00211
Ga1 0.00214 0.00266 -0.00453
Ga2 -0.00228 0.00016 0.00041
Ga3 -0.01261 0.00527 -0.01019
Ga4 -0.00041 -0.00092 -0.00172
Ga5 -0.00135 0.00147 -0.00053
Ga6 -0.00029 0.00029 -0.00122
Ga7 -0.00170 -0.00255 -0.00125
Ga8 0.00240 -0.00128 0.00037
Ga9 0.02240 0.01670 -0.07095
Ga10 -0.00132 0.00080 0.00094
Ga11 -0.02433 0.00074 0.12536
Ga12 0.00035 -0.00003 0.00063
Ga13 0.00066 0.00127 0.00139
Ga14 0.00032 -0.00176 -0.00013
Ga15 -0.00081 -0.00108 -0.00216
Ga16 -0.00578 -0.01375 -0.01153
Ga17 0.00178 -0.00005 0.00032
Ga18 0.00029 0.00057 -0.00003
Ga19 0.00012 0.00047 -0.00261
Ga20 -0.00023 -0.00021 -0.00045
Ga21 -0.00253 0.00073 -0.00071
Ga22 -0.00072 0.00002 0.00046
Ga23 -0.00018 0.00088 -0.00300
Ga24 0.00297 -0.00252 0.00148
Ga25 -0.00060 -0.00041 0.00120
Ga26 -0.00073 -0.00180 0.00075
Ga27 0.00096 0.00084 -0.00092
Ga28 -0.00170 0.00094 0.00129
Ga29 0.00029 -0.00251 0.00073
Ga30 -0.00059 -0.00632 -0.00160
Ga31 0.02208 -0.01494 -0.01419
Ga32 -0.00184 0.00064 -0.00119
Zn1 0.00023 -0.00045 -0.00031
Zn2 0.00169 0.00022 -0.00058
Zn3 0.00055 -0.00111 0.00096
Zn4 -0.00214 0.00060 -0.00027
Zn5 0.00094 -0.00067 0.00083
Zn6 0.00093 0.00002 -0.00080
Zn7 -0.00065 0.00044 0.00067
Zn8 0.00185 0.01221 -0.00402
Zn9 -0.00139 0.00138 0.00264
Zn10 0.00011 0.00060 -0.00012
Zn11 0.00059 -0.00058 0.00265
Zn12 0.00185 -0.00016 -0.00065

Ga12 moved by 0.01500 0.00000 0.00002
Co1 0.03950 0.02098 0.00878
Co2 -0.00250 -0.00060 -0.00112
Co3 0.00050 0.00291 -0.00142
Co4 0.00304 0.00024 0.00600
Ga1 0.00084 0.00129 -0.00254
Ga2 -0.00162 0.00061 0.00039
Ga3 -0.00045 -0.00009 -0.00037
Ga4 -0.00024 -0.00098 -0.00019
Ga5 -0.00038 0.01314 -0.00639
Ga6 -0.00013 0.00131 -0.00143
Ga7 0.01274 -0.00547 -0.00630
Ga8 0.00312 -0.00187 0.00141
Ga9 0.00362 0.00147 0.00131
Ga10 0.00059 0.00038 0.00120
Ga11 0.00084 -0.00077 -0.00071
Ga12 -0.10290 -0.03226 -0.05375
Ga13 0.01534 -0.00247 -0.00714
Ga14 0.00002 -0.00116 0.00041
Ga15 -0.00083 -0.00048 -0.00185
Ga16 -0.00139 0.00168 -0.00082
Ga17 0.00166 -0.00023 -0.00050
Ga18 0.00087 0.00071 0.00034
Ga19 -0.00040 0.00113 -0.00170
Ga20 0.00010 -0.00142 -0.00055
Ga21 -0.00086 0.00389 -0.00050
Ga22 -0.00146 -0.00107 0.00096
Ga23 -0.00018 0.00013 -0.00265
Ga24 0.00361 -0.00259 0.00144
Ga25 -0.00003 -0.00055 0.00132
Ga26 0.01336 0.00927 0.03961
Ga27 0.00132 0.00054 -0.00127
Ga28 0.00139 0.00643 -0.00175
Ga29 -0.00037 -0.00204 0.00003
Ga30 0.00066 0.00026 -0.00024
Ga31 -0.00017 -0.00084 0.00049
Ga32 0.00045 0.00001 -0.00218
Zn1 -0.00011 -0.00037 0.00050
Zn2 0.00159 0.00072 -0.00045
Zn3 0.00175 -0.00031 0.00396
Zn4 -0.00221 0.00074 -0.00094
Zn5 0.01295 -0.01610 0.02100
Zn6 -0.00527 0.00110 0.00100
Zn7 -0.00046 0.00037 0.00095
Zn8 0.00126 0.00010 -0.00026
Zn9 -0.00126 0.00198 0.00253
Zn10 -0.00018 0.00123 0.00170
Zn11 0.00044 -0.00057 0.00249
Zn12 0.00183 -0.00035 -0.00079

Ga12 moved by -0.01500 0.00000 -0.00002
Co1 -0.04312 -0.01868 -0.00980
Co2 -0.00389 0.00068 -0.00311
Co3 -0.00199 0.00012 -0.00062
Co4 -0.00154 -0.00392 -0.00153
Ga1 0.00149 0.00144 -0.00153
Ga2 -0.00211 0.00007 0.00053
Ga3 -0.00149 0.00015 0.00025
Ga4 -0.00094 -0.00099 0.00016
Ga5 -0.00114 -0.00968 0.00524
Ga6 -0.00055 -0.00009 -0.00059
Ga7 -0.01500 0.00175 0.00319
Ga8 0.00155 -0.00067 0.00031
Ga9 -0.00526 0.00068 -0.00035
Ga10 -0.00073 -0.00005 0.00070
Ga11 0.00234 0.00053 -0.00188
Ga12 0.10729 0.03128 0.05476
Ga13 -0.01522 0.00382 0.00819
Ga14 -0.00040 -0.00080 0.00002
Ga15 -0.00053 -0.00043 -0.00140
Ga16 -0.00107 -0.00113 0.00125
Ga17 0.00146 -0.00099 -0.00076
Ga18 -0.00090 0.00081 0.00020
Ga19 -0.00026 0.00063 -0.00074
Ga20 -0.00104 0.00084 0.00102
Ga21 -0.00244 -0.00254 -0.00134
Ga22 -0.00004 0.00148 0.00062
Ga23 -0.00045 0.00051 -0.00252
Ga24 0.00257 -0.00211 0.00145
Ga25 -0.00136 0.00009 0.00088
Ga26 -0.01537 -0.00854 -0.04038
Ga27 0.00110 0.00127 -0.00074
Ga28 -0.00001 -0.00859 0.00313
Ga29 0.00045 -0.00019 0.00118
Ga30 0.00171 0.00048 -0.00013
Ga31 -0.00009 -0.00058 0.00075
Ga32 -0.00094 -0.00038 -0.00023
Zn1 0.00033 -0.00035 0.00006
Zn2 0.00157 -0.00032 -0.00115
Zn3 -0.00067 -0.00180 -0.00119
Zn4 -0.00165 0.00004 0.00104
Zn5 -0.01155 0.01508 -0.02019
Zn6 0.00722 -0.00118 -0.00019
Zn7 -0.00111 0.00014 -0.00070
Zn8 0.00194 0.00093 -0.00017
Zn9 -0.00117 0.00106 0.00221
Zn10 0.00020 0.00007 0.00141
Zn11 0.00081 0.00013 0.00323
Zn12 0.00195 -0.00010 -0.00056

Ga12 moved by 0.00072 0.01498 -0.00013
Co1 0.02247 0.01811 0.00520
Co2 -0.00295 -0.00139 -0.00063
Co3 -0.00143 0.00136 -0.00154
Co4 0.00241 -0.00004 0.00384
Ga1 0.00105 0.00121 -0.00219
Ga2 -0.00166 0.00000 0.00054
Ga3 -0.00114 -0.00020 -0.00040
Ga4 -0.00071 -0.00071 0.00011
Ga5 0.00676 0.01373 -0.00934
Ga6 -0.00067 0.00070 -0.00082
Ga7 0.00051 -0.00786 -0.00045
Ga8 0.00285 -0.00157 0.00054
Ga9 -0.00120 0.00363 -0.00085
Ga10 -0.00006 0.00096 0.00121
Ga11 0.00118 0.00075 -0.00257
Ga12 -0.03512 -0.06666 -0.02635
Ga13 0.00080 -0.00314 0.00073
Ga14 -0.00055 -0.00097 0.00064
Ga15 -0.00076 -0.00045 -0.00193
Ga16 -0.00149 0.00084 -0.00074
Ga17 0.00189 -0.00044 -0.00008
Ga18 -0.00021 0.00065 -0.00041
Ga19 -0.00091 0.00145 -0.00179
Ga20 0.00047 -0.00084 0.00028
Ga21 -0.00080 0.00251 0.00002
Ga22 -0.00015 0.00014 0.00136
Ga23 -0.00021 0.00082 -0.00260
Ga24 0.00388 -0.00212 0.00009
Ga25 -0.00112 0.00268 0.00242
Ga26 0.00812 0.00008 0.01863
Ga27 0.00034 0.00091 0.00029
Ga28 0.00489 0.00755 -0.00503
Ga29 -0.00038 0.00021 0.00028
Ga30 0.00156 0.00110 0.00011
Ga31 0.00017 -0.00029 -0.00073
Ga32 -0.00069 -0.00032 -0.00049
Zn1 0.00026 0.00013 0.00055
Zn2 0.00178 0.00003 -0.00105
Zn3 0.00164 -0.00106 0.00287
Zn4 -0.00195 0.00054 0.00001
Zn5 -0.01048 0.00116 -0.01005
Zn6 -0.00216 0.02352 0.02335
Zn7 0.00021 0.00085 0.00080
Zn8 0.00158 0.00075 -0.00025
Zn9 -0.00117 0.00131 0.00268
Zn10 0.00007 0.00082 0.00145
Zn11 0.00097 -0.00023 0.00299
Zn12 0.00212 -0.00021 -0.00070

Ga12 moved by -0.00072 -0.01498 0.00013
Co1 -0.02449 -0.01422 -0.00552
Co2 -0.00346 0.00144 -0.00359
Co3 -0.00003 0.00174 -0.00052
Co4 -0.00091 -0.00366 0.00060
Ga1 0.00128 0.00152 -0.00187
Ga2 -0.00207 0.00069 0.00038
Ga3 -0.00080 0.00027 0.00028
Ga4 -0.00047 -0.00127 -0.00015
Ga5 -0.00779 -0.00991 0.00780
Ga6 -0.00002 0.00053 -0.00119
Ga7 -0.00336 0.00425 -0.00222
Ga8 0.00181 -0.00094 0.00115
Ga9 -0.00040 -0.00146 0.00181
Ga10 -0.00007 -0.00063 0.00069
Ga11 0.00199 -0.00100 -0.00002
Ga12 0.03732 0.06586 0.02852
Ga13 -0.00007 0.00438 -0.00010
Ga14 0.00016 -0.00098 -0.00019
Ga15 -0.00060 -0.00046 -0.00131
Ga16 -0.00098 -0.00031 0.00116
Ga17 0.00123 -0.00078 -0.00118
Ga18 0.00017 0.00087 0.00097
Ga19 0.00025 0.00032 -0.00066
Ga20 -0.00143 0.00028 0.00021
Ga21 -0.00254 -0.00117 -0.00187
Ga22 -0.00136 0.00026 0.00024
Ga23 -0.00043 -0.00018 -0.00257
Ga24 0.00233 -0.00260 0.00282
Ga25 -0.00029 -0.00294 -0.00023
Ga26 -0.01008 0.00020 -0.02032
Ga27 0.00211 0.00088 -0.00228
Ga28 -0.00367 -0.00989 0.00662
Ga29 0.00042 -0.00240 0.00092
Ga30 0.00081 -0.00039 -0.00049
Ga31 -0.00042 -0.00112 0.00199
Ga32 0.00021 -0.00005 -0.00192
Zn1 -0.00004 -0.00086 0.00001
Zn2 0.00138 0.00038 -0.00057
Zn3 -0.00053 -0.00104 -0.00011
Zn4 -0.00189 0.00024 0.00008
Zn5 0.01196 -0.00272 0.01136
Zn6 0.00426 -0.02475 -0.02382
Zn7 -0.00177 -0.00033 -0.00055
Zn8 0.00162 0.00028 -0.00018
Zn9 -0.00125 0.00172 0.00209
Zn10 -0.00003 0.00041 0.00164
Zn11 0.00028 -0.00021 0.00272
Zn12 0.00166 -0.00024 -0.00065

Ga12 moved by 0.00148 0.00497 0.01407
Co1 0.02801 0.01651 0.01188
Co2 -0.00369 -0.00109 -0.00095
Co3 -0.00046 0.00473 -0.00126
Co4 -0.00096 -0.00198 0.00210
Ga1 0.00130 0.00156 -0.00218
Ga2 -0.00169 0.00008 0.00079
Ga3 -0.00119 0.00011 -0.00046
Ga4 -0.00108 -0.00120 0.00017
Ga5 -0.00148 -0.00295 0.00127
Ga6 -0.00108 0.00099 0.00058
Ga7 -0.00526 -0.00186 0.00330
Ga8 0.00239 -0.00205 0.00229
Ga9 -0.00076 0.00347 -0.00022
Ga10 0.00009 0.00090 0.00120
Ga11 0.00189 -0.00088 -0.00201
Ga12 -0.07191 -0.04987 -0.13576
Ga13 -0.00295 0.00097 -0.00036
Ga14 -0.00049 -0.00085 0.00057
Ga15 -0.00089 -0.00061 -0.00179
Ga16 -0.00214 0.00061 -0.00123
Ga17 0.00177 -0.00062 0.00009
Ga18 -0.00032 0.00011 0.00010
Ga19 -0.00083 0.00107 -0.00129
Ga20 -0.00037 -0.00149 -0.00032
Ga21 -0.00073 0.00266 0.00019
Ga22 -0.00153 0.00013 0.00106
Ga23 -0.00006 0.00017 -0.00257
Ga24 0.00402 -0.00201 0.00114
Ga25 0.00016 -0.00121 0.00091
Ga26 0.04198 0.01857 0.08087
Ga27 0.00044 0.00191 -0.00099
Ga28 0.00120 -0.00112 -0.00192
Ga29 -0.00083 -0.00095 0.00023
Ga30 0.00126 0.00028 -0.00043
Ga31 -0.00002 -0.00117 0.00189
Ga32 -0.00121 -0.00043 0.00082
Zn1 0.00007 -0.00027 0.00028
Zn2 0.00176 0.00020 -0.00079
Zn3 0.00314 0.00025 0.00413
Zn4 -0.00259 0.00060 -0.00016
Zn5 0.01415 -0.01465 0.01235
Zn6 -0.00275 0.02828 0.02023
Zn7 -0.00004 0.00077 -0.00015
Zn8 0.00154 0.00053 0.00008
Zn9 -0.00117 0.00154 0.00270
Zn10 0.00040 0.00053 0.00126
Zn11 0.00113 -0.00020 0.00304
Zn12 0.00175 -0.00006 -0.00068

Ga12 moved by -0.00148 -0.00497 -0.01407
Co1 -0.02976 -0.01268 -0.01180
Co2 -0.00270 0.00117 -0.00327
Co3 -0.00102 -0.00172 -0.00080
Co4 0.00246 -0.00169 0.00240
Ga1 0.00103 0.00117 -0.00187
Ga2 -0.00204 0.00060 0.00015
Ga3 -0.00076 -0.00004 0.00033
Ga4 -0.00009 -0.00078 -0.00020
Ga5 -0.00005 0.00613 -0.00216
Ga6 0.00039 0.00022 -0.00262
Ga7 0.00257 -0.00173 -0.00594
Ga8 0.00226 -0.00046 -0.00060
Ga9 -0.00091 -0.00125 0.00120
Ga10 -0.00023 -0.00057 0.00069
Ga11 0.00127 0.00065 -0.00060
Ga12 0.07136 0.04839 0.13179
Ga13 0.00363 0.00025 0.00101
Ga14 0.00009 -0.00112 -0.00013
Ga15 -0.00048 -0.00031 -0.00146
Ga16 -0.00030 -0.00007 0.00168
Ga17 0.00133 -0.00060 -0.00137
Ga18 0.00029 0.00141 0.00042
Ga19 0.00021 0.00070 -0.00113
Ga20 -0.00056 0.00096 0.00083
Ga21 -0.00255 -0.00132 -0.00202
Ga22 0.00006 0.00024 0.00056
Ga23 -0.00056 0.00048 -0.00260
Ga24 0.00217 -0.00268 0.00176
Ga25 -0.00155 0.00076 0.00129
Ga26 -0.04115 -0.01709 -0.07774
Ga27 0.00199 -0.00012 -0.00102
Ga28 0.00020 -0.00089 0.00326
Ga29 0.00090 -0.00125 0.00098
Ga30 0.00109 0.00044 0.00006
Ga31 -0.00025 -0.00027 -0.00063
Ga32 0.00067 0.00006 -0.00322
Zn1 0.00016 -0.00046 0.00027
Zn2 0.00140 0.00019 -0.00082
Zn3 -0.00206 -0.00236 -0.00139
Zn4 -0.00125 0.00019 0.00022
Zn5 -0.01279 0.01358 -0.01099
Zn6 0.00490 -0.03001 -0.02039
Zn7 -0.00153 -0.00027 0.00040
Zn8 0.00165 0.00049 -0.00050
Zn9 -0.00126 0.00151 0.00204
Zn10 -0.00039 0.00075 0.00185
Zn11 0.00012 -0.00023 0.00269
Zn12 0.00203 -0.00038 -0.00066

Ga13 moved by 0.01500 0.00000 0.00002
Co1 0.01057 -0.01226 -0.01677
Co2 -0.00393 -0.00046 -0.00247
Co3 -0.00131 0.00076 -0.00134
Co4 0.01002 -0.01285 -0.01357
Ga1 0.00107 0.00150 -0.00198
Ga2 -0.00164 0.00044 0.00063
Ga3 -0.00126 0.00029 0.00029
Ga4 -0.00053 -0.00078 0.00013
Ga5 -0.00056 0.00061 -0.00036
Ga6 -0.00041 0.00089 -0.00068
Ga7 -0.00049 -0.00208 0.00308
Ga8 0.00218 -0.00151 0.00118
Ga9 -0.00017 0.00400 0.00105
Ga10 -0.00058 0.00061 0.00083
Ga11 0.00184 0.00066 -0.00197
Ga12 0.01610 -0.00135 -0.00514
Ga13 -0.05775 0.03157 0.04360
Ga14 -0.00045 -0.00288 -0.00086
Ga15 -0.00085 -0.00101 -0.00346
Ga16 -0.00129 0.00284 -0.00467
Ga17 0.00131 -0.00088 -0.00067
Ga18 -0.00035 0.00030 0.00020
Ga19 -0.00044 0.00063 -0.00092
Ga20 -0.00020 -0.00041 0.00010
Ga21 -0.00202 -0.00103 -0.00186
Ga22 -0.00097 0.00032 0.00109
Ga23 -0.00024 0.00034 -0.00240
Ga24 0.00335 -0.00187 0.00145
Ga25 -0.00045 0.00066 -0.00021
Ga26 0.01772 0.00054 -0.00618
Ga27 0.00140 0.00438 -0.00012
Ga28 0.00051 -0.00744 0.00095
Ga29 -0.00028 -0.00082 0.00046
Ga30 0.00194 0.00104 -0.00032
Ga31 0.00013 -0.00178 0.00087
Ga32 0.00174 -0.00017 0.00413
Zn1 0.00058 0.00005 0.00077
Zn2 0.00152 -0.00015 -0.00109
Zn3 0.00075 -0.00120 0.00050
Zn4 -0.00175 0.00010 0.00002
Zn5 0.00075 0.00087 -0.00289
Zn6 0.00131 -0.00046 0.00055
Zn7 -0.00012 -0.00526 0.00123
Zn8 0.00174 0.00077 -0.00036
Zn9 -0.00133 0.00171 0.00236
Zn10 0.00029 0.00151 0.00204
Zn11 0.00061 -0.00044 0.00323
Zn12 0.00195 -0.00028 -0.00044

Ga13 moved by -0.01500 0.00000 -0.00002
Co1 -0.01173 0.01600 0.01623
Co2 -0.00245 0.00052 -0.00174
Co3 -0.00018 0.00226 -0.00072
Co4 -0.00845 0.00953 0.01857
Ga1 0.00125 0.00123 -0.00209
Ga2 -0.00210 0.00024 0.00030
Ga3 -0.00067 -0.00022 -0.00040
Ga4 -0.00064 -0.00119 -0.00017
Ga5 -0.00096 0.00266 -0.00068
Ga6 -0.00028 0.00034 -0.00136
Ga7 -0.00224 -0.00155 -0.00574
Ga8 0.00250 -0.00101 0.00052
Ga9 -0.00144 -0.00173 -0.00007
Ga10 0.00046 -0.00026 0.00109
Ga11 0.00133 -0.00091 -0.00062
Ga12 -0.01445 -0.00067 0.00486
Ga13 0.05864 -0.03034 -0.04307
Ga14 0.00006 0.00089 0.00130
Ga15 -0.00054 0.00010 0.00019
Ga16 -0.00113 -0.00228 0.00511
Ga17 0.00181 -0.00034 -0.00058
Ga18 0.00033 0.00122 0.00037
Ga19 -0.00021 0.00114 -0.00153
Ga20 -0.00070 -0.00019 0.00037
Ga21 -0.00123 0.00242 0.00002
Ga22 -0.00052 0.00008 0.00052
Ga23 -0.00039 0.00031 -0.00276
Ga24 0.00286 -0.00283 0.00144
Ga25 -0.00092 -0.00110 0.00239
Ga26 -0.02008 0.00012 0.00506
Ga27 0.00097 -0.00260 -0.00191
Ga28 0.00081 0.00530 0.00043
Ga29 0.00033 -0.00140 0.00072
Ga30 0.00043 -0.00030 -0.00005
Ga31 -0.00039 0.00032 0.00039
Ga32 -0.00229 -0.00021 -0.00653
Zn1 -0.00036 -0.00076 -0.00021
Zn2 0.00164 0.00057 -0.00051
Zn3 0.00036 -0.00091 0.00229
Zn4 -0.00210 0.00069 0.00006
Zn5 0.00092 -0.00234 0.00437
Zn6 0.00066 0.00021 0.00012
Zn7 -0.00143 0.00585 -0.00098
Zn8 0.00145 0.00026 -0.00006
Zn9 -0.00110 0.00133 0.00240
Zn10 -0.00027 -0.00024 0.00107
Zn11 0.00064 -0.00001 0.00250
Zn12 0.00182 -0.00018 -0.00091

Ga13 moved by 0.00072 0.01498 -0.00013
Co1 -0.01328 0.03342 0.02776
Co2 -0.00352 -0.00233 -0.00078
Co3 -0.00146 0.00032 0.00017
Co4 -0.01208 0.02344 0.02911
Ga1 0.00120 0.00173 -0.00195
Ga2 -0.00217 0.00028 0.00033
Ga3 -0.00146 0.00031 -0.00035
Ga4 -0.00055 -0.00073 -0.00015
Ga5 -0.00118 0.00132 -0.00031
Ga6 -0.00038 0.00036 -0.00144
Ga7 0.00092 -0.00411 0.00319
Ga8 0.00213 -0.00119 0.00022
Ga9 0.00401 0.00611 0.00277
Ga10 -0.00063 0.00083 0.00045
Ga11 0.00208 0.00046 -0.00227
Ga12 -0.00179 -0.00459 0.00176
Ga13 0.02803 -0.07776 -0.07028
Ga14 0.00023 0.00091 0.00134
Ga15 -0.00044 -0.00020 0.00032
Ga16 -0.00066 0.00006 -0.00241
Ga17 0.00140 -0.00060 -0.00071
Ga18 0.00025 0.00078 -0.00003
Ga19 -0.00007 0.00075 -0.00165
Ga20 -0.00213 0.00056 0.00187
Ga21 -0.00124 0.00295 -0.00045
Ga22 -0.00120 0.00052 0.00047
Ga23 -0.00028 0.00072 -0.00297
Ga24 0.00319 -0.00179 0.00133
Ga25 -0.00017 0.00050 -0.00049
Ga26 -0.00281 -0.00392 0.00131
Ga27 0.00722 0.00792 0.00241
Ga28 -0.00469 0.00785 -0.00039
Ga29 -0.00030 -0.00036 0.00037
Ga30 0.00182 0.00122 -0.00004
Ga31 -0.00039 -0.00098 0.00098
Ga32 0.00150 -0.00282 0.00270
Zn1 0.00031 -0.00019 0.00087
Zn2 0.00182 0.00007 -0.00131
Zn3 0.00066 -0.00087 0.00302
Zn4 -0.00209 0.00046 -0.00009
Zn5 0.00072 -0.00138 -0.00034
Zn6 -0.00058 0.00026 0.00135
Zn7 -0.00508 0.00645 -0.00187
Zn8 0.00181 0.00082 -0.00031
Zn9 -0.00125 0.00162 0.00239
Zn10 0.00020 0.00121 0.00217
Zn11 0.00059 -0.00015 0.00258
Zn12 0.00181 -0.00023 -0.00062

Ga13 moved by -0.00072 -0.01498 0.00013
Co1 0.01311 -0.03023 -0.02968
Co2 -0.00286 0.00237 -0.00344
Co3 -0.00005 0.00271 -0.00222
Co4 0.01297 -0.02671 -0.02331
Ga1 0.00112 0.00101 -0.00211
Ga2 -0.00156 0.00042 0.00060
Ga3 -0.00047 -0.00026 0.00025
Ga4 -0.00062 -0.00126 0.00012
Ga5 -0.00034 0.00193 -0.00071
Ga6 -0.00030 0.00086 -0.00058
Ga7 -0.00368 0.00049 -0.00581
Ga8 0.00255 -0.00133 0.00146
Ga9 -0.00578 -0.00397 -0.00192
Ga10 0.00051 -0.00051 0.00143
Ga11 0.00107 -0.00072 -0.00031
Ga12 0.00290 0.00264 -0.00174
Ga13 -0.02769 0.07947 0.07142
Ga14 -0.00062 -0.00288 -0.00088
Ga15 -0.00093 -0.00071 -0.00357
Ga16 -0.00176 0.00054 0.00275
Ga17 0.00172 -0.00062 -0.00055
Ga18 -0.00028 0.00073 0.00059
Ga19 -0.00059 0.00101 -0.00078
Ga20 0.00118 -0.00112 -0.00138
Ga21 -0.00203 -0.00158 -0.00138
Ga22 -0.00029 -0.00012 0.00112
Ga23 -0.00035 -0.00007 -0.00220
Ga24 0.00301 -0.00291 0.00156
Ga25 -0.00120 -0.00094 0.00265
Ga26 0.00118 0.00450 -0.00278
Ga27 -0.00461 -0.00590 -0.00421
Ga28 0.00625 -0.01018 0.00181
Ga29 0.00036 -0.00184 0.00083
Ga30 0.00055 -0.00050 -0.00033
Ga31 0.00015 -0.00045 0.00026
Ga32 -0.00206 0.00243 -0.00519
Zn1 -0.00009 -0.00053 -0.00033
Zn2 0.00134 0.00034 -0.00030
Zn3 0.00044 -0.00123 -0.00025
Zn4 -0.00176 0.00033 0.00018
Zn5 0.00095 -0.00013 0.00192
Zn6 0.00260 -0.00054 -0.00070
Zn7 0.00333 -0.00573 0.00209
Zn8 0.00139 0.00021 -0.00012
Zn9 -0.00118 0.00142 0.00238
Zn10 -0.00018 0.00006 0.00094
Zn11 0.00065 -0.00029 0.00315
Zn12 0.00197 -0.00023 -0.00072

Ga13 moved by 0.00148 0.00497 0.01407
Co1 -0.01999 0.04284 0.05245
Co2 -0.00352 -0.00184 -0.00056
Co3 -0.00098 -0.00009 0.00030
Co4 -0.02022 0.03317 0.05664
Ga1 0.00125 0.00151 -0.00222
Ga2 -0.00187 0.00025 0.00079
Ga3 -0.00104 -0.00016 -0.00009
Ga4 -0.00084 -0.00092 -0.00029
Ga5 -0.00071 0.00165 -0.00058
Ga6 -0.00082 0.00082 -0.00132
Ga7 0.00738 -0.00240 0.00971
Ga8 0.00203 -0.00117 0.00021
Ga9 0.00319 0.00688 0.00052
Ga10 -0.00035 0.00078 0.00014
Ga11 0.00102 -0.00026 -0.00251
Ga12 -0.00613 -0.00148 0.00002
Ga13 0.04570 -0.09255 -0.14607
Ga14 0.00052 0.00204 0.00217
Ga15 -0.00060 0.00002 0.00156
Ga16 -0.00555 -0.00440 0.00574
Ga17 0.00197 -0.00013 -0.00071
Ga18 -0.00012 0.00049 0.00000
Ga19 -0.00081 0.00069 -0.00134
Ga20 -0.00330 0.00102 0.00230
Ga21 -0.00126 0.00370 0.00075
Ga22 -0.00093 0.00001 0.00077
Ga23 -0.00053 0.00026 -0.00255
Ga24 0.00325 -0.00166 0.00136
Ga25 -0.00117 -0.00034 -0.00023
Ga26 -0.00792 -0.00065 -0.00112
Ga27 0.00640 0.00943 -0.00080
Ga28 -0.00154 0.00262 -0.00114
Ga29 -0.00022 -0.00040 0.00008
Ga30 0.00130 0.00101 -0.00025
Ga31 -0.00007 -0.00051 0.00104
Ga32 0.00961 -0.00130 0.00995
Zn1 0.00018 -0.00053 0.00085
Zn2 0.00179 0.00005 -0.00096
Zn3 0.00054 -0.00093 0.00354
Zn4 -0.00191 0.00073 -0.00020
Zn5 -0.00218 -0.00447 0.00556
Zn6 -0.00121 0.00038 0.00167
Zn7 -0.00295 0.00317 -0.00159
Zn8 0.00169 0.00101 -0.00035
Zn9 -0.00130 0.00169 0.00236
Zn10 0.00003 0.00079 0.00225
Zn11 0.00041 -0.00023 0.00237
Zn12 0.00180 -0.00055 -0.00023

Ga13 moved by -0.00148 -0.00497 -0.01407
Co1 0.02089 -0.04188 -0.05595
Co2 -0.00288 0.00194 -0.00365
Co3 -0.00049 0.00309 -0.00236
Co4 0.01984 -0.03427 -0.04854
Ga1 0.00107 0.00122 -0.00184
Ga2 -0.00187 0.00045 0.00012
Ga3 -0.00090 0.00022 -0.00003
Ga4 -0.00033 -0.00105 0.00025
Ga5 -0.00081 0.00161 -0.00045
Ga6 0.00016 0.00042 -0.00066
Ga7 -0.01048 -0.00131 -0.01285
Ga8 0.00265 -0.00136 0.00150
Ga9 -0.00491 -0.00476 0.00042
Ga10 0.00022 -0.00044 0.00177
Ga11 0.00216 0.00002 -0.00010
Ga12 0.00731 -0.00049 0.00006
Ga13 -0.04514 0.09427 0.14655
Ga14 -0.00091 -0.00397 -0.00172
Ga15 -0.00076 -0.00091 -0.00477
Ga16 0.00300 0.00487 -0.00522
Ga17 0.00115 -0.00108 -0.00056
Ga18 0.00008 0.00102 0.00055
Ga19 0.00016 0.00108 -0.00111
Ga20 0.00230 -0.00154 -0.00179
Ga21 -0.00201 -0.00237 -0.00260
Ga22 -0.00056 0.00039 0.00083
Ga23 -0.00010 0.00039 -0.00262
Ga24 0.00295 -0.00305 0.00153
Ga25 -0.00021 -0.00013 0.00244
Ga26 0.00622 0.00126 -0.00042
Ga27 -0.00385 -0.00741 -0.00118
Ga28 0.00287 -0.00463 0.00252
Ga29 0.00028 -0.00181 0.00112
Ga30 0.00107 -0.00028 -0.00012
Ga31 -0.00018 -0.00093 0.00022
Ga32 -0.00982 0.00100 -0.01192
Zn1 0.00004 -0.00020 -0.00029
Zn2 0.00138 0.00036 -0.00065
Zn3 0.00055 -0.00120 -0.00079
Zn4 -0.00193 0.00005 0.00030
Zn5 0.00398 0.00308 -0.00416
Zn6 0.00325 -0.00067 -0.00104
Zn7 0.00140 -0.00271 0.00183
Zn8 0.00150 0.00002 -0.00008
Zn9 -0.00113 0.00135 0.00239
Zn10 -0.00001 0.00049 0.00086
Zn11 0.00083 -0.00022 0.00332
Zn12 0.00197 0.00009 -0.00111

Ga14 moved by 0.01500 0.00000 0.00002
Co1 -0.00017 0.00197 -0.00038
Co2 -0.00271 -0.00200 -0.00251
Co3 -0.00038 0.00160 -0.00152
Co4 0.00065 -0.00014 0.00454
Ga1 0.00132 0.00153 -0.00140
Ga2 0.00280 0.00398 0.01817
Ga3 -0.00033 0.00093 0.00043
Ga4 -0.00099 -0.00131 -0.00062
Ga5 -0.00049 0.00207 -0.00026
Ga6 0.00065 0.00066 -0.00189
Ga7 -0.00193 -0.00200 -0.00164
Ga8 0.00202 -0.00135 0.00080
Ga9 -0.00084 0.00136 0.00082
Ga10 0.00018 0.00799 -0.00358
Ga11 0.00180 0.00035 -0.00202
Ga12 0.00082 -0.00136 -0.00020
Ga13 0.00006 0.00107 0.00099
Ga14 -0.05916 0.01632 0.00370
Ga15 -0.00507 -0.00103 -0.00209
Ga16 -0.00078 0.00152 0.00031
Ga17 0.00178 -0.00054 -0.00080
Ga18 0.00042 0.00038 0.00046
Ga19 -0.00046 0.00069 -0.00125
Ga20 0.01799 0.00989 -0.00303
Ga21 -0.00172 0.00030 -0.00099
Ga22 -0.00070 -0.00004 0.00065
Ga23 -0.00041 0.00075 -0.00239
Ga24 0.00311 -0.00236 0.00129
Ga25 -0.00078 -0.00019 0.00224
Ga26 -0.00063 0.00189 -0.00023
Ga27 0.02252 -0.01484 -0.02183
Ga28 0.00106 -0.00072 0.00042
Ga29 -0.00021 -0.00092 0.00075
Ga30 0.00133 -0.00036 0.00024
Ga31 -0.00066 -0.00101 0.00099
Ga32 0.00104 -0.00158 -0.00185
Zn1 0.00599 -0.00098 0.00135
Zn2 0.00415 0.00036 -0.00171
Zn3 0.00035 -0.00112 0.00094
Zn4 -0.00200 -0.00058 -0.00119
Zn5 0.00076 -0.00070 0.00096
Zn6 0.00115 0.00001 0.00048
Zn7 -0.00129 0.00099 0.00555
Zn8 0.00946 -0.02280 0.00052
Zn9 -0.00125 0.00144 0.00236
Zn10 0.00016 0.00069 0.00149
Zn11 -0.00003 -0.00078 0.00355
Zn12 0.00141 -0.00003 -0.00058

Ga14 moved by -0.01500 0.00000 -0.00002
Co1 -0.00079 0.00218 0.00037
Co2 -0.00366 0.00208 -0.00170
Co3 -0.00112 0.00143 -0.00055
Co4 0.00091 -0.00338 -0.00006
Ga1 0.00100 0.00122 -0.00264
Ga2 -0.00658 -0.00321 -0.01687
Ga3 -0.00161 -0.00086 -0.00054
Ga4 -0.00018 -0.00070 0.00056
Ga5 -0.00102 0.00119 -0.00076
Ga6 -0.00129 0.00058 -0.00015
Ga7 -0.00088 -0.00166 -0.00104
Ga8 0.00264 -0.00118 0.00090
Ga9 -0.00080 0.00090 0.00013
Ga10 -0.00037 -0.00743 0.00537
Ga11 0.00136 -0.00057 -0.00058
Ga12 0.00040 -0.00063 0.00020
Ga13 0.00058 0.00017 -0.00028
Ga14 0.05827 -0.01835 -0.00278
Ga15 0.00367 0.00023 -0.00125
Ga16 -0.00169 -0.00095 0.00011
Ga17 0.00134 -0.00069 -0.00047
Ga18 -0.00044 0.00114 0.00009
Ga19 -0.00019 0.00108 -0.00119
Ga20 -0.01964 -0.01110 0.00360
Ga21 -0.00156 0.00106 -0.00084
Ga22 -0.00080 0.00044 0.00097
Ga23 -0.00022 -0.00009 -0.00278
Ga24 0.00309 -0.00234 0.00160
Ga25 -0.00058 -0.00027 -0.00003
Ga26 -0.00115 -0.00126 -0.00119
Ga27 -0.01944 0.01594 0.01895
Ga28 0.00030 -0.00137 0.00097
Ga29 0.00026 -0.00129 0.00045
Ga30 0.00104 0.00108 -0.00062
Ga31 0.00041 -0.00042 0.00026
Ga32 -0.00149 0.00126 -0.00055
Zn1 -0.00547 0.00037 -0.00077
Zn2 -0.00093 0.00004 0.00015
Zn3 0.00074 -0.00099 0.00184
Zn4 -0.00183 0.00138 0.00128
Zn5 0.00095 -0.00076 0.00054
Zn6 0.00085 -0.00027 0.00018
Zn7 -0.00023 -0.00048 -0.00532
Zn8 -0.00615 0.02442 -0.00096
Zn9 -0.00118 0.00160 0.00240
Zn10 -0.00014 0.00058 0.00162
Zn11 0.00126 0.00033 0.00216
Zn12 0.00238 -0.00042 -0.00077

Ga14 moved by 0.00072 0.01498 -0.00013
Co1 -0.00078 0.00168 -0.00063
Co2 -0.00182 0.00348 -0.00261
Co3 -0.00028 0.00264 -0.00221
Co4 0.00362 0.03834 0.01478
Ga1 0.00072 0.00170 -0.00235
Ga2 0.00101 -0.00016 0.00837
Ga3 -0.00046 0.00264 0.00008
Ga4 0.00016 -0.00041 0.00113
Ga5 -0.00044 0.00254 0.00006
Ga6 0.00027 0.00024 -0.00234
Ga7 -0.00225 -0.00170 -0.00165
Ga8 0.00261 -0.00086 0.00091
Ga9 -0.00065 0.00158 0.00066
Ga10 0.01022 0.01095 -0.01040
Ga11 0.00167 0.00003 -0.00055
Ga12 0.00044 -0.00099 0.00015
Ga13 -0.00155 0.00260 0.00301
Ga14 0.01519 -0.13853 -0.01295
Ga15 -0.00504 0.01137 -0.01631
Ga16 -0.00005 0.00284 -0.00142
Ga17 0.00226 0.00047 -0.00021
Ga18 -0.00014 0.00002 0.00126
Ga19 -0.00005 0.00111 -0.00089
Ga20 0.01435 0.00366 -0.00204
Ga21 -0.00187 0.00064 -0.00131
Ga22 -0.00102 0.00045 0.00094
Ga23 -0.00038 0.00039 -0.00241
Ga24 0.00313 -0.00275 0.00094
Ga25 0.00042 0.00080 0.00084
Ga26 0.00159 0.00250 0.00040
Ga27 -0.01631 0.00390 0.01244
Ga28 0.00092 -0.00114 0.00106
Ga29 0.00020 -0.00083 0.00005
Ga30 0.00020 0.00001 -0.00034
Ga31 -0.00079 -0.00065 0.00025
Ga32 -0.00302 0.00428 -0.00227
Zn1 0.00010 0.00050 0.00057
Zn2 0.00208 0.00054 -0.00038
Zn3 0.00055 -0.00108 0.00166
Zn4 -0.00252 0.00025 -0.00041
Zn5 0.00076 -0.00078 0.00106
Zn6 0.00098 0.00002 0.00034
Zn7 0.00188 -0.00013 0.00678
Zn8 -0.02669 0.04607 -0.00183
Zn9 -0.00144 0.00238 0.00327
Zn10 -0.00011 0.00034 0.00152
Zn11 0.00034 -0.00035 0.00324
Zn12 0.00197 -0.00060 -0.00025

Ga14 moved by -0.00072 -0.01498 0.00013
Co1 -0.00019 0.00247 0.00060
Co2 -0.00452 -0.00334 -0.00163
Co3 -0.00121 0.00036 0.00016
Co4 -0.00249 -0.04532 -0.01150
Ga1 0.00160 0.00106 -0.00170
Ga2 -0.00488 0.00069 -0.00768
Ga3 -0.00144 -0.00252 -0.00019
Ga4 -0.00133 -0.00161 -0.00117
Ga5 -0.00108 0.00071 -0.00109
Ga6 -0.00094 0.00099 0.00030
Ga7 -0.00056 -0.00195 -0.00102
Ga8 0.00206 -0.00168 0.00078
Ga9 -0.00099 0.00066 0.00029
Ga10 -0.00991 -0.01018 0.01178
Ga11 0.00147 -0.00023 -0.00207
Ga12 0.00079 -0.00098 -0.00014
Ga13 0.00222 -0.00144 -0.00238
Ga14 -0.01382 0.13753 0.01495
Ga15 0.00377 -0.01276 0.01371
Ga16 -0.00243 -0.00237 0.00186
Ga17 0.00086 -0.00169 -0.00107
Ga18 0.00013 0.00150 -0.00070
Ga19 -0.00061 0.00063 -0.00154
Ga20 -0.01572 -0.00424 0.00255
Ga21 -0.00142 0.00073 -0.00052
Ga22 -0.00048 -0.00005 0.00066
Ga23 -0.00025 0.00028 -0.00276
Ga24 0.00306 -0.00195 0.00195
Ga25 -0.00180 -0.00124 0.00134
Ga26 -0.00344 -0.00193 -0.00186
Ga27 0.01895 -0.00196 -0.01460
Ga28 0.00043 -0.00097 0.00033
Ga29 -0.00013 -0.00137 0.00114
Ga30 0.00215 0.00071 -0.00001
Ga31 0.00054 -0.00080 0.00101
Ga32 0.00259 -0.00469 -0.00011
Zn1 0.00011 -0.00123 -0.00001
Zn2 0.00108 -0.00014 -0.00125
Zn3 0.00055 -0.00103 0.00112
Zn4 -0.00133 0.00056 0.00052
Zn5 0.00094 -0.00068 0.00044
Zn6 0.00103 -0.00030 0.00031
Zn7 -0.00345 0.00070 -0.00657
Zn8 0.02823 -0.04260 0.00134
Zn9 -0.00099 0.00068 0.00149
Zn10 0.00013 0.00094 0.00158
Zn11 0.00090 -0.00010 0.00247
Zn12 0.00179 0.00015 -0.00111

Ga14 moved by 0.00148 0.00497 0.01407
Co1 -0.00075 0.00292 -0.00110
Co2 -0.00091 0.00177 -0.00179
Co3 -0.00071 0.00230 -0.00122
Co4 0.00474 0.02015 0.01218
Ga1 0.00109 0.00159 -0.00168
Ga2 0.01943 0.00882 0.03863
Ga3 -0.00025 0.00101 -0.00012
Ga4 -0.00123 0.00123 0.00130
Ga5 -0.00055 0.00212 -0.00115
Ga6 -0.00169 -0.00011 0.00224
Ga7 -0.00232 -0.00173 -0.00073
Ga8 0.00192 -0.00069 0.00149
Ga9 -0.00047 0.00075 0.00065
Ga10 -0.00184 -0.00418 0.00348
Ga11 0.00142 0.00026 -0.00085
Ga12 0.00076 -0.00064 0.00023
Ga13 -0.00133 0.00240 0.00295
Ga14 0.00195 -0.05849 -0.07646
Ga15 -0.00182 -0.01058 -0.00067
Ga16 -0.00058 0.00207 -0.00057
Ga17 0.00183 -0.00057 -0.00009
Ga18 -0.00026 0.00133 0.00049
Ga19 -0.00020 0.00059 -0.00081
Ga20 0.00502 0.00139 -0.00395
Ga21 -0.00179 0.00017 -0.00057
Ga22 -0.00072 0.00033 0.00088
Ga23 -0.00025 0.00031 -0.00285
Ga24 0.00299 -0.00239 0.00143
Ga25 -0.00046 0.00079 0.00055
Ga26 0.00074 0.00305 0.00020
Ga27 -0.02425 0.01181 0.01406
Ga28 0.00047 -0.00176 0.00106
Ga29 -0.00012 -0.00232 0.00218
Ga30 0.00066 0.00039 -0.00033
Ga31 -0.00002 -0.00110 0.00035
Ga32 -0.00202 0.00102 -0.00196
Zn1 0.00028 0.00035 -0.00172
Zn2 0.00117 0.00079 -0.00044
Zn3 -0.00002 -0.00108 0.00073
Zn4 -0.00219 -0.00067 -0.00096
Zn5 0.00073 -0.00035 0.00046
Zn6 0.00121 -0.00016 0.00022
Zn7 0.00537 0.00213 0.01221
Zn8 -0.00669 0.01326 -0.00441
Zn9 -0.00137 0.00192 0.00270
Zn10 0.00011 0.00055 0.00158
Zn11 0.00057 -0.00051 0.00286
Zn12 0.00233 -0.00023 -0.00067

Ga14 moved by -0.00148 -0.00497 -0.01407
Co1 -0.00021 0.00124 0.00108
Co2 -0.00545 -0.00172 -0.00243
Co3 -0.00079 0.00072 -0.00085
Co4 -0.00337 -0.02498 -0.00786
Ga1 0.00124 0.00116 -0.00238
Ga2 -0.02176 -0.00779 -0.03539
Ga3 -0.00168 -0.00095 0.00001
Ga4 0.00007 -0.00323 -0.00135
Ga5 -0.00095 0.00114 0.00014
Ga6 0.00100 0.00134 -0.00424
Ga7 -0.00048 -0.00192 -0.00194
Ga8 0.00275 -0.00183 0.00022
Ga9 -0.00119 0.00150 0.00030
Ga10 0.00169 0.00449 -0.00145
Ga11 0.00175 -0.00051 -0.00176
Ga12 0.00047 -0.00134 -0.00023
Ga13 0.00200 -0.00123 -0.00228
Ga14 -0.00421 0.05810 0.07546
Ga15 0.00044 0.00956 -0.00261
Ga16 -0.00189 -0.00155 0.00101
Ga17 0.00128 -0.00065 -0.00118
Ga18 0.00024 0.00019 0.00006
Ga19 -0.00045 0.00116 -0.00162
Ga20 -0.00588 -0.00188 0.00451
Ga21 -0.00149 0.00120 -0.00126
Ga22 -0.00078 0.00008 0.00073
Ga23 -0.00037 0.00034 -0.00230
Ga24 0.00321 -0.00230 0.00147
Ga25 -0.00089 -0.00126 0.00165
Ga26 -0.00255 -0.00246 -0.00164
Ga27 0.02749 -0.01032 -0.01630
Ga28 0.00090 -0.00032 0.00031
Ga29 0.00018 0.00013 -0.00099
Ga30 0.00170 0.00033 -0.00004
Ga31 -0.00024 -0.00035 0.00092
Ga32 0.00152 -0.00137 -0.00045
Zn1 -0.00008 -0.00108 0.00228
Zn2 0.00200 -0.00039 -0.00118
Zn3 0.00111 -0.00102 0.00204
Zn4 -0.00167 0.00146 0.00107
Zn5 0.00098 -0.00111 0.00105
Zn6 0.00079 -0.00012 0.00044
Zn7 -0.00725 -0.00178 -0.01260
Zn8 0.00991 -0.01239 0.00381
Zn9 -0.00106 0.00113 0.00207
Zn10 -0.00009 0.00073 0.00153
Zn11 0.00066 0.00006 0.00286
Zn12 0.00144 -0.00022 -0.00067

Ga15 moved by 0.01500 0.00000 0.00002
Co1 0.00017 0.00202 0.00059
Co2 -0.00331 0.00026 -0.00221
Co3 -0.00023 0.00176 -0.00158
Co4 0.00301 -0.00120 0.00370
Ga1 0.00114 0.00152 -0.00219
Ga2 0.00085 0.00484 0.00190
Ga3 -0.00103 -0.00018 -0.00005
Ga4 -0.00069 -0.00101 -0.00041
Ga5 -0.00066 0.00143 -0.00066
Ga6 0.00016 -0.00607 -0.00458
Ga7 -0.00179 -0.00205 -0.00181
Ga8 0.00285 -0.00155 0.00100
Ga9 -0.00046 0.00161 0.00051
Ga10 0.00012 0.00025 0.00107
Ga11 0.00164 -0.00018 -0.00114
Ga12 0.00046 -0.00106 -0.00018
Ga13 0.00017 0.00087 0.00037
Ga14 -0.00455 -0.00524 0.00100
Ga15 -0.04851 0.00376 0.00861
Ga16 -0.00170 0.00533 0.00248
Ga17 -0.00032 0.00021 -0.00097
Ga18 0.00756 0.00919 -0.01253
Ga19 0.00076 0.00088 -0.00181
Ga20 0.00897 -0.00297 0.00383
Ga21 -0.00156 0.00062 -0.00159
Ga22 -0.00055 -0.00004 0.00062
Ga23 -0.00026 0.00036 -0.00261
Ga24 0.00326 -0.00239 0.00168
Ga25 -0.00087 -0.00012 0.00132
Ga26 0.00040 0.00154 0.00142
Ga27 0.00181 0.00085 -0.00189
Ga28 0.00053 -0.00105 0.00063
Ga29 -0.00026 -0.00118 0.00097
Ga30 0.00093 0.00031 -0.00009
Ga31 -0.00021 -0.00078 0.00139
Ga32 0.01140 -0.00848 -0.01892
Zn1 -0.00038 0.00052 -0.00007
Zn2 0.00357 -0.00138 -0.00113
Zn3 0.00122 0.00047 0.00370
Zn4 -0.00137 -0.00054 -0.00022
Zn5 0.00074 -0.00098 0.00087
Zn6 0.00092 -0.00002 0.00155
Zn7 -0.00043 -0.00032 0.00042
Zn8 0.00149 0.00057 -0.00013
Zn9 -0.00134 0.00170 0.00223
Zn10 -0.00030 0.00055 0.00209
Zn11 0.01586 0.00100 0.00609
Zn12 0.00079 -0.00360 0.00671

Ga15 moved by -0.01500 0.00000 -0.00002
Co1 -0.00112 0.00214 -0.00064
Co2 -0.00307 -0.00019 -0.00200
Co3 -0.00125 0.00126 -0.00048
Co4 -0.00132 -0.00251 0.00082
Ga1 0.00119 0.00121 -0.00189
Ga2 -0.00467 -0.00407 -0.00096
Ga3 -0.00091 0.00025 -0.00007
Ga4 -0.00049 -0.00097 0.00037
Ga5 -0.00085 0.00182 -0.00035
Ga6 -0.00071 0.00733 0.00262
Ga7 -0.00104 -0.00160 -0.00086
Ga8 0.00183 -0.00096 0.00070
Ga9 -0.00119 0.00064 0.00045
Ga10 -0.00025 0.00009 0.00084
Ga11 0.00152 -0.00006 -0.00146
Ga12 0.00076 -0.00091 0.00018
Ga13 0.00048 0.00036 0.00034
Ga14 0.00420 0.00319 -0.00049
Ga15 0.04557 -0.00403 -0.01229
Ga16 -0.00069 -0.00478 -0.00206
Ga17 0.00345 -0.00138 -0.00029
Ga18 -0.00766 -0.00791 0.01359
Ga19 -0.00141 0.00084 -0.00064
Ga20 -0.01008 0.00254 -0.00358
Ga21 -0.00172 0.00073 -0.00024
Ga22 -0.00095 0.00043 0.00099
Ga23 -0.00037 0.00030 -0.00256
Ga24 0.00293 -0.00230 0.00122
Ga25 -0.00049 -0.00034 0.00088
Ga26 -0.00219 -0.00092 -0.00284
Ga27 0.00062 0.00094 -0.00010
Ga28 0.00082 -0.00104 0.00075
Ga29 0.00031 -0.00102 0.00023
Ga30 0.00145 0.00043 -0.00028
Ga31 -0.00004 -0.00066 -0.00015
Ga32 -0.01152 0.00773 0.01588
Zn1 0.00061 -0.00123 0.00062
Zn2 -0.00036 0.00183 -0.00049
Zn3 -0.00013 -0.00257 -0.00089
Zn4 -0.00248 0.00134 0.00032
Zn5 0.00097 -0.00047 0.00065
Zn6 0.00109 -0.00025 -0.00090
Zn7 -0.00114 0.00083 -0.00017
Zn8 0.00171 0.00046 -0.00032
Zn9 -0.00107 0.00135 0.00254
Zn10 0.00032 0.00072 0.00103
Zn11 -0.01357 -0.00160 -0.00010
Zn12 0.00292 0.00304 -0.00787

Ga15 moved by 0.00072 0.01498 -0.00013
Co1 -0.00005 0.00247 -0.00004
Co2 -0.00379 -0.00073 -0.00207
Co3 -0.00061 0.00184 -0.00133
Co4 0.00185 0.00028 0.00252
Ga1 0.00152 0.00173 -0.00245
Ga2 0.00824 0.01381 0.00367
Ga3 -0.00117 -0.00047 -0.00021
Ga4 -0.00189 -0.00021 -0.00038
Ga5 -0.00063 0.00190 -0.00041
Ga6 -0.00548 0.00256 0.00854
Ga7 -0.00167 -0.00165 -0.00183
Ga8 0.00253 -0.00177 0.00117
Ga9 -0.00061 0.00119 0.00038
Ga10 0.00048 0.00006 0.00117
Ga11 0.00172 0.00020 -0.00076
Ga12 0.00058 -0.00099 -0.00017
Ga13 -0.00023 0.00090 0.00079
Ga14 -0.00104 0.01116 -0.01497
Ga15 0.00071 -0.04319 0.00225
Ga16 0.00249 0.00848 0.00483
Ga17 0.00049 0.00110 -0.00050
Ga18 0.00620 0.00065 -0.00634
Ga19 0.00151 0.00263 -0.00240
Ga20 -0.00210 -0.00197 -0.00049
Ga21 -0.00137 0.00085 -0.00001
Ga22 -0.00095 -0.00016 0.00103
Ga23 0.00032 0.00070 -0.00273
Ga24 0.00291 -0.00225 0.00131
Ga25 -0.00049 -0.00040 0.00110
Ga26 0.00011 0.00031 0.00012
Ga27 0.00080 0.00133 -0.00258
Ga28 0.00082 -0.00085 0.00056
Ga29 -0.00009 -0.00131 0.00087
Ga30 0.00127 0.00074 -0.00011
Ga31 0.00057 -0.00113 0.00049
Ga32 -0.01215 0.00022 0.00752
Zn1 0.00025 0.00017 0.00026
Zn2 0.00165 0.00091 -0.00086
Zn3 0.00180 -0.00101 0.00269
Zn4 -0.00117 -0.00059 0.00060
Zn5 0.00101 -0.00054 0.00048
Zn6 0.00062 -0.00008 0.00069
Zn7 -0.00085 0.00023 -0.00009
Zn8 0.00156 -0.00034 0.00005
Zn9 -0.00110 0.00034 0.00182
Zn10 -0.00018 0.00071 0.00238
Zn11 -0.00059 -0.00137 0.00284
Zn12 -0.00380 0.00352 -0.00942

Ga15 moved by -0.00072 -0.01498 0.00013
Co1 -0.00091 0.00167 0.00001
Co2 -0.00258 0.00083 -0.00216
Co3 -0.00088 0.00118 -0.00072
Co4 -0.00033 -0.00389 0.00202
Ga1 0.00080 0.00100 -0.00163
Ga2 -0.01157 -0.01221 -0.00249
Ga3 -0.00078 0.00054 0.00008
Ga4 0.00073 -0.00178 0.00031
Ga5 -0.00089 0.00136 -0.00060
Ga6 0.00469 -0.00130 -0.01025
Ga7 -0.00116 -0.00200 -0.00086
Ga8 0.00213 -0.00074 0.00054
Ga9 -0.00104 0.00107 0.00058
Ga10 -0.00063 0.00025 0.00077
Ga11 0.00146 -0.00046 -0.00182
Ga12 0.00065 -0.00100 0.00016
Ga13 0.00087 0.00034 -0.00007
Ga14 0.00058 -0.01263 0.01484
Ga15 -0.00236 0.04081 -0.00581
Ga16 -0.00507 -0.00822 -0.00466
Ga17 0.00269 -0.00235 -0.00076
Ga18 -0.00627 0.00101 0.00700
Ga19 -0.00224 -0.00087 -0.00004
Ga20 0.00118 0.00137 0.00100
Ga21 -0.00191 0.00051 -0.00183
Ga22 -0.00054 0.00056 0.00058
Ga23 -0.00094 -0.00008 -0.00243
Ga24 0.00329 -0.00245 0.00157
Ga25 -0.00088 -0.00006 0.00109
Ga26 -0.00188 0.00032 -0.00153
Ga27 0.00162 0.00046 0.00060
Ga28 0.00053 -0.00123 0.00081
Ga29 0.00014 -0.00090 0.00033
Ga30 0.00110 -0.00001 -0.00026
Ga31 -0.00083 -0.00031 0.00077
Ga32 0.01171 -0.00047 -0.00996
Zn1 -0.00001 -0.00087 0.00027
Zn2 0.00153 -0.00051 -0.00077
Zn3 -0.00069 -0.00111 0.00008
Zn4 -0.00268 0.00136 -0.00052
Zn5 0.00070 -0.00091 0.00102
Zn6 0.00139 -0.00018 -0.00002
Zn7 -0.00071 0.00028 0.00034
Zn8 0.00165 0.00137 -0.00050
Zn9 -0.00133 0.00270 0.00295
Zn10 0.00020 0.00057 0.00074
Zn11 0.00174 0.00094 0.00286
Zn12 0.00772 -0.00398 0.00836

Ga15 moved by 0.00148 0.00497 0.01407
Co1 -0.00023 0.00180 -0.00010
Co2 -0.00393 -0.00066 -0.00171
Co3 -0.00069 0.00216 -0.00049
Co4 0.00736 0.00064 0.03899
Ga1 0.00174 0.00217 -0.00193
Ga2 0.00409 0.00872 0.00066
Ga3 -0.00105 -0.00030 -0.00003
Ga4 -0.00152 -0.00158 0.00013
Ga5 -0.00062 0.00305 0.00014
Ga6 -0.00783 0.01212 0.01338
Ga7 -0.00187 -0.00171 -0.00298
Ga8 0.00296 -0.00185 0.00081
Ga9 -0.00078 0.00128 0.00097
Ga10 0.00026 0.00032 0.00134
Ga11 0.00158 0.00015 -0.00061
Ga12 0.00038 -0.00127 -0.00011
Ga13 -0.00158 0.00265 0.00311
Ga14 -0.00122 -0.01139 0.00135
Ga15 0.00621 -0.01156 -0.10733
Ga16 0.00376 0.01157 0.00385
Ga17 0.00081 -0.00141 -0.00072
Ga18 -0.01155 -0.00591 0.01362
Ga19 0.00053 0.00035 -0.00165
Ga20 0.00584 -0.00354 0.00105
Ga21 -0.00252 0.00017 -0.00157
Ga22 -0.00099 0.00013 0.00089
Ga23 -0.00034 0.00098 -0.00212
Ga24 0.00343 -0.00307 0.00197
Ga25 -0.00022 -0.00011 0.00179
Ga26 0.00291 0.00199 0.00170
Ga27 -0.00105 -0.00034 0.00187
Ga28 0.00054 -0.00117 0.00058
Ga29 -0.00036 -0.00132 0.00047
Ga30 0.00115 0.00063 -0.00016
Ga31 0.00110 -0.00196 0.00060
Ga32 -0.02176 0.00893 0.00886
Zn1 -0.00054 -0.00051 -0.00012
Zn2 0.00126 0.00164 -0.00003
Zn3 0.00210 0.00014 0.00387
Zn4 -0.00168 -0.00060 0.00027
Zn5 0.00090 -0.00074 0.00101
Zn6 0.00115 0.00000 -0.00076
Zn7 -0.00006 -0.00134 0.00095
Zn8 0.00126 0.00077 0.00002
Zn9 -0.00134 0.00100 0.00221
Zn10 0.00037 0.00063 0.00101
Zn11 0.00362 -0.00080 0.00359
Zn12 0.00843 -0.01086 0.01138

Ga15 moved by -0.00148 -0.00497 -0.01407
Co1 -0.00076 0.00233 0.00004
Co2 -0.00245 0.00073 -0.00252
Co3 -0.00081 0.00086 -0.00156
Co4 -0.00640 -0.00438 -0.03792
Ga1 0.00059 0.00059 -0.00213
Ga2 -0.00778 -0.00778 0.00018
Ga3 -0.00089 0.00036 -0.00009
Ga4 0.00036 -0.00039 -0.00015
Ga5 -0.00089 0.00021 -0.00113
Ga6 0.00680 -0.01035 -0.01475
Ga7 -0.00100 -0.00193 0.00031
Ga8 0.00173 -0.00071 0.00089
Ga9 -0.00087 0.00098 -0.00001
Ga10 -0.00040 0.00001 0.00056
Ga11 0.00160 -0.00038 -0.00198
Ga12 0.00086 -0.00071 0.00011
Ga13 0.00225 -0.00145 -0.00251
Ga14 0.00086 0.00954 -0.00085
Ga15 -0.00702 0.01098 0.10698
Ga16 -0.00637 -0.01144 -0.00355
Ga17 0.00230 0.00019 -0.00056
Ga18 0.01126 0.00721 -0.01283
Ga19 -0.00119 0.00143 -0.00080
Ga20 -0.00691 0.00302 -0.00054
Ga21 -0.00075 0.00118 -0.00024
Ga22 -0.00051 0.00027 0.00071
Ga23 -0.00029 -0.00031 -0.00305
Ga24 0.00277 -0.00163 0.00093
Ga25 -0.00114 -0.00034 0.00040
Ga26 -0.00477 -0.00140 -0.00319
Ga27 0.00351 0.00217 -0.00389
Ga28 0.00082 -0.00091 0.00080
Ga29 0.00042 -0.00089 0.00072
Ga30 0.00121 0.00010 -0.00021
Ga31 -0.00136 0.00053 0.00066
Ga32 0.02196 -0.00956 -0.01161
Zn1 0.00076 -0.00021 0.00067
Zn2 0.00193 -0.00124 -0.00158
Zn3 -0.00101 -0.00226 -0.00110
Zn4 -0.00217 0.00139 -0.00018
Zn5 0.00080 -0.00072 0.00049
Zn6 0.00085 -0.00026 0.00141
Zn7 -0.00153 0.00188 -0.00076
Zn8 0.00194 0.00026 -0.00046
Zn9 -0.00109 0.00204 0.00254
Zn10 -0.00036 0.00064 0.00212
Zn11 -0.00237 0.00034 0.00207
Zn12 -0.00450 0.01004 -0.01245

Ga16 moved by 0.01500 0.00000 0.00002
Co1 -0.00023 0.00246 0.00107
Co2 -0.00230 -0.00267 -0.00163
Co3 -0.00107 0.00112 -0.00098
Co4 0.00277 0.00265 -0.00150
Ga1 0.00091 0.00185 -0.00313
Ga2 -0.00171 0.00028 0.00029
Ga3 0.00844 -0.01914 -0.00345
Ga4 -0.00028 0.00002 -0.00059
Ga5 -0.00035 0.00188 -0.00054
Ga6 0.00011 0.00046 -0.00076
Ga7 -0.00115 -0.00168 -0.00139
Ga8 0.00237 -0.00089 0.00026
Ga9 -0.00084 0.00074 0.00071
Ga10 0.00020 0.00045 0.00074
Ga11 0.00105 0.00670 0.00136
Ga12 0.00045 -0.00124 -0.00087
Ga13 0.00022 0.00111 -0.00438
Ga14 0.00028 0.00018 0.00045
Ga15 -0.00122 0.00339 0.00247
Ga16 -0.05452 0.01081 -0.01453
Ga17 0.00072 -0.00111 0.01022
Ga18 -0.00021 0.00124 0.00007
Ga19 0.00355 -0.00016 -0.01115
Ga20 0.00026 -0.00146 -0.00018
Ga21 -0.00169 0.00102 -0.00111
Ga22 -0.00003 0.00038 -0.00010
Ga23 -0.00190 -0.00021 -0.00098
Ga24 0.00336 -0.00230 0.00108
Ga25 -0.00078 -0.00051 0.00116
Ga26 0.00882 -0.01150 0.01543
Ga27 0.00187 0.00069 -0.00076
Ga28 0.00059 -0.00146 0.00078
Ga29 -0.00028 -0.00112 0.00073
Ga30 0.00155 0.00079 -0.00022
Ga31 0.01514 -0.00049 0.00295
Ga32 0.01194 0.00572 -0.00098
Zn1 0.00010 -0.00105 0.00018
Zn2 0.00131 0.00010 -0.00065
Zn3 0.00066 -0.00098 0.00155
Zn4 -0.00184 0.00053 0.00054
Zn5 0.00032 -0.00079 0.00094
Zn6 0.00104 -0.00031 0.00053
Zn7 -0.00086 0.00094 -0.00032
Zn8 0.00155 0.00099 -0.00028
Zn9 -0.00137 0.00211 0.00269
Zn10 0.00024 0.00059 0.00146
Zn11 0.00033 0.00000 0.00267
Zn12 0.00248 -0.00012 0.00017

Ga16 moved by -0.01500 0.00000 -0.00002
Co1 -0.00075 0.00168 -0.00111
Co2 -0.00410 0.00271 -0.00259
Co3 -0.00041 0.00190 -0.00107
Co4 -0.00156 -0.00638 0.00593
Ga1 0.00142 0.00086 -0.00092
Ga2 -0.00203 0.00041 0.00063
Ga3 -0.01046 0.01878 0.00333
Ga4 -0.00090 -0.00200 0.00057
Ga5 -0.00117 0.00138 -0.00051
Ga6 -0.00078 0.00079 -0.00126
Ga7 -0.00166 -0.00199 -0.00128
Ga8 0.00229 -0.00165 0.00146
Ga9 -0.00081 0.00151 0.00024
Ga10 -0.00032 -0.00012 0.00116
Ga11 0.00220 -0.00711 -0.00405
Ga12 0.00077 -0.00073 0.00088
Ga13 0.00038 0.00010 0.00505
Ga14 -0.00063 -0.00215 -0.00001
Ga15 -0.00020 -0.00431 -0.00572
Ga16 0.05350 -0.00976 0.01512
Ga17 0.00227 -0.00012 -0.01143
Ga18 0.00019 0.00026 0.00049
Ga19 -0.00440 0.00186 0.00920
Ga20 -0.00120 0.00088 0.00066
Ga21 -0.00159 0.00035 -0.00072
Ga22 -0.00146 0.00002 0.00172
Ga23 0.00129 0.00087 -0.00418
Ga24 0.00283 -0.00241 0.00180
Ga25 -0.00060 0.00006 0.00103
Ga26 -0.01078 0.01250 -0.01741
Ga27 0.00056 0.00110 -0.00124
Ga28 0.00077 -0.00063 0.00057
Ga29 0.00034 -0.00109 0.00046
Ga30 0.00084 -0.00005 -0.00015
Ga31 -0.01630 -0.00128 -0.00179
Ga32 -0.01214 -0.00580 -0.00143
Zn1 0.00011 0.00032 0.00038
Zn2 0.00187 0.00031 -0.00096
Zn3 0.00044 -0.00112 0.00123
Zn4 -0.00201 0.00025 -0.00046
Zn5 0.00139 -0.00067 0.00056
Zn6 0.00097 0.00005 0.00012
Zn7 -0.00072 -0.00043 0.00057
Zn8 0.00164 0.00002 -0.00015
Zn9 -0.00106 0.00092 0.00208
Zn10 -0.00023 0.00068 0.00166
Zn11 0.00092 -0.00043 0.00306
Zn12 0.00130 -0.00034 -0.00152

Ga16 moved by 0.00072 0.01498 -0.00013
Co1 -0.00036 0.00329 0.00142
Co2 -0.00027 0.00111 -0.00221
Co3 -0.00065 0.00071 -0.00100
Co4 0.00487 0.03446 -0.01111
Ga1 0.00160 0.00175 -0.00246
Ga2 -0.00117 -0.00018 -0.00054
Ga3 -0.02224 0.03622 0.00061
Ga4 -0.00049 0.00095 -0.00068
Ga5 -0.00101 0.00127 -0.00068
Ga6 -0.00035 0.00069 -0.00096
Ga7 -0.00160 -0.00195 -0.00111
Ga8 0.00201 -0.00079 0.00102
Ga9 -0.00090 0.00101 0.00044
Ga10 0.00071 -0.00063 0.00018
Ga11 0.01065 0.01088 0.00895
Ga12 0.00203 -0.00048 0.00001
Ga13 0.00293 0.00023 -0.00501
Ga14 0.00109 0.00167 0.00113
Ga15 0.00439 0.00804 0.00756
Ga16 0.00573 -0.11738 0.02908
Ga17 -0.00099 0.00145 -0.01581
Ga18 -0.00112 0.00096 0.00028
Ga19 -0.00025 0.00049 -0.00287
Ga20 -0.00412 0.00469 0.00079
Ga21 -0.00172 0.00055 -0.00058
Ga22 -0.00036 0.00023 0.00054
Ga23 -0.00043 0.00098 -0.00131
Ga24 0.00309 -0.00210 0.00118
Ga25 -0.00104 -0.00016 0.00098
Ga26 -0.01649 0.00225 -0.01519
Ga27 0.00276 0.00229 -0.00175
Ga28 0.00018 -0.00119 0.00113
Ga29 -0.00015 -0.00033 0.00069
Ga30 0.00194 0.00059 -0.00068
Ga31 0.00222 0.00247 0.00177
Ga32 0.00800 0.00122 -0.00134
Zn1 -0.00053 -0.00008 0.00046
Zn2 0.00120 0.00005 -0.00087
Zn3 0.00053 -0.00109 0.00118
Zn4 -0.00224 0.00062 0.00020
Zn5 0.00083 -0.00013 0.00060
Zn6 0.00104 0.00023 0.00056
Zn7 -0.00179 0.00150 -0.00100
Zn8 0.00151 0.00168 0.00016
Zn9 -0.00175 0.00169 0.00261
Zn10 0.00013 0.00040 0.00169
Zn11 -0.00062 0.00023 0.00246
Zn12 0.00321 -0.00036 -0.00052

Ga16 moved by -0.00072 -0.01498 0.00013
Co1 -0.00061 0.00088 -0.00145
Co2 -0.00617 -0.00109 -0.00201
Co3 -0.00083 0.00230 -0.00108
Co4 -0.00284 -0.03543 0.01417
Ga1 0.00072 0.00097 -0.00161
Ga2 -0.00256 0.00083 0.00145
Ga3 0.02162 -0.03807 -0.00074
Ga4 -0.00071 -0.00300 0.00068
Ga5 -0.00051 0.00197 -0.00034
Ga6 -0.00031 0.00053 -0.00106
Ga7 -0.00122 -0.00170 -0.00157
Ga8 0.00265 -0.00174 0.00067
Ga9 -0.00075 0.00123 0.00051
Ga10 -0.00083 0.00095 0.00173
Ga11 -0.00784 -0.01161 -0.01210
Ga12 -0.00079 -0.00150 0.00000
Ga13 -0.00227 0.00096 0.00568
Ga14 -0.00142 -0.00358 -0.00069
Ga15 -0.00558 -0.00862 -0.01045
Ga16 -0.00982 0.11731 -0.02683
Ga17 0.00416 -0.00255 0.01465
Ga18 0.00110 0.00054 0.00024
Ga19 -0.00037 0.00126 0.00037
Ga20 0.00309 -0.00520 -0.00030
Ga21 -0.00156 0.00082 -0.00125
Ga22 -0.00112 0.00017 0.00106
Ga23 -0.00022 -0.00036 -0.00385
Ga24 0.00312 -0.00260 0.00172
Ga25 -0.00034 -0.00029 0.00121
Ga26 0.01447 -0.00170 0.01348
Ga27 -0.00028 -0.00044 -0.00029
Ga28 0.00118 -0.00090 0.00024
Ga29 0.00020 -0.00187 0.00052
Ga30 0.00044 0.00016 0.00032
Ga31 -0.00252 -0.00392 -0.00049
Ga32 -0.00830 -0.00157 -0.00106
Zn1 0.00073 -0.00063 0.00010
Zn2 0.00197 0.00035 -0.00074
Zn3 0.00056 -0.00101 0.00159
Zn4 -0.00162 0.00017 -0.00011
Zn5 0.00088 -0.00133 0.00091
Zn6 0.00096 -0.00049 0.00011
Zn7 0.00021 -0.00094 0.00121
Zn8 0.00167 -0.00070 -0.00058
Zn9 -0.00067 0.00134 0.00215
Zn10 -0.00011 0.00087 0.00143
Zn11 0.00185 -0.00066 0.00325
Zn12 0.00057 -0.00011 -0.00083

Ga16 moved by 0.00148 0.00497 0.01407
Co1 0.00004 0.00230 0.00083
Co2 -0.00429 -0.00118 -0.00129
Co3 -0.00077 0.00080 -0.00178
Co4 -0.00219 -0.00018 0.00587
Ga1 0.00089 0.00177 -0.00269
Ga2 -0.00181 0.00055 0.00040
Ga3 -0.00775 0.00679 -0.00543
Ga4 -0.00022 -0.00078 0.00034
Ga5 -0.00099 0.00137 -0.00010
Ga6 -0.00050 0.00049 -0.00061
Ga7 -0.00121 -0.00178 -0.00106
Ga8 0.00296 -0.00069 0.00052
Ga9 -0.00061 0.00227 0.00180
Ga10 0.00034 -0.00050 0.00090
Ga11 0.00900 0.01208 0.01081
Ga12 0.00008 -0.00169 -0.00112
Ga13 -0.00339 -0.00160 0.00489
Ga14 0.00036 -0.00157 0.00029
Ga15 0.00312 0.00718 0.00372
Ga16 -0.01673 -0.01091 -0.05954
Ga17 0.01041 -0.00984 0.01929
Ga18 -0.00062 0.00242 0.00308
Ga19 -0.00992 0.00035 0.00673
Ga20 -0.00158 0.00084 -0.00063
Ga21 -0.00135 0.00074 -0.00131
Ga22 -0.00074 -0.00048 0.00089
Ga23 -0.00007 0.00092 -0.00349
Ga24 0.00295 -0.00202 0.00151
Ga25 -0.00069 -0.00042 0.00107
Ga26 0.01397 -0.01122 0.01058
Ga27 0.00114 0.00103 -0.00043
Ga28 0.00025 -0.00114 0.00053
Ga29 -0.00016 -0.00067 0.00031
Ga30 0.00207 0.00124 0.00007
Ga31 0.00227 -0.00054 -0.00159
Ga32 0.00248 0.00079 -0.00301
Zn1 -0.00038 -0.00025 0.00035
Zn2 0.00145 0.00019 -0.00088
Zn3 0.00065 -0.00142 0.00157
Zn4 -0.00174 0.00034 0.00032
Zn5 0.00082 -0.00065 0.00076
Zn6 0.00092 0.00008 0.00030
Zn7 -0.00052 0.00066 0.00050
Zn8 0.00091 0.00037 -0.00018
Zn9 -0.00101 0.00243 0.00137
Zn10 -0.00008 0.00078 0.00191
Zn11 -0.00030 0.00005 0.00261
Zn12 0.00255 0.00071 0.00101

Ga16 moved by -0.00148 -0.00497 -0.01407
Co1 -0.00101 0.00185 -0.00090
Co2 -0.00210 0.00124 -0.00294
Co3 -0.00072 0.00222 -0.00028
Co4 0.00362 -0.00375 -0.00142
Ga1 0.00145 0.00098 -0.00138
Ga2 -0.00193 0.00011 0.00052
Ga3 0.00583 -0.00663 0.00547
Ga4 -0.00097 -0.00122 -0.00037
Ga5 -0.00053 0.00189 -0.00093
Ga6 -0.00018 0.00072 -0.00142
Ga7 -0.00161 -0.00187 -0.00161
Ga8 0.00170 -0.00184 0.00118
Ga9 -0.00103 -0.00004 -0.00091
Ga10 -0.00047 0.00083 0.00101
Ga11 -0.00624 -0.01310 -0.01388
Ga12 0.00112 -0.00027 0.00112
Ga13 0.00412 0.00286 -0.00427
Ga14 -0.00074 -0.00040 0.00015
Ga15 -0.00437 -0.00775 -0.00681
Ga16 0.01478 0.01246 0.05910
Ga17 -0.00686 0.00799 -0.01964
Ga18 0.00057 -0.00089 -0.00249
Ga19 0.00887 0.00128 -0.00891
Ga20 0.00063 -0.00143 0.00109
Ga21 -0.00191 0.00063 -0.00051
Ga22 -0.00074 0.00089 0.00072
Ga23 -0.00056 -0.00025 -0.00167
Ga24 0.00326 -0.00269 0.00139
Ga25 -0.00068 -0.00004 0.00113
Ga26 -0.01607 0.01220 -0.01217
Ga27 0.00129 0.00076 -0.00158
Ga28 0.00113 -0.00094 0.00085
Ga29 0.00020 -0.00153 0.00087
Ga30 0.00032 -0.00050 -0.00045
Ga31 -0.00251 -0.00091 0.00292
Ga32 -0.00298 -0.00117 0.00058
Zn1 0.00059 -0.00047 0.00020
Zn2 0.00173 0.00021 -0.00073
Zn3 0.00045 -0.00068 0.00120
Zn4 -0.00212 0.00046 -0.00024
Zn5 0.00090 -0.00081 0.00075
Zn6 0.00107 -0.00033 0.00037
Zn7 -0.00104 -0.00015 -0.00026
Zn8 0.00229 0.00067 -0.00024
Zn9 -0.00141 0.00061 0.00339
Zn10 0.00010 0.00047 0.00119
Zn11 0.00154 -0.00047 0.00312
Zn12 0.00125 -0.00118 -0.00233

Ga17 moved by 0.01500 0.00000 0.00002
Co1 -0.00037 0.00189 -0.00007
Co2 -0.00176 0.00015 -0.00248
Co3 -0.00089 0.00152 -0.00048
Co4 0.00230 -0.00152 0.00251
Ga1 0.00316 0.00103 -0.00325
Ga2 -0.00162 0.00079 0.00000
Ga3 -0.00122 -0.00031 -0.00153
Ga4 -0.00035 0.01278 0.00168
Ga5 -0.00081 0.00166 -0.00065
Ga6 0.00008 0.00006 -0.00136
Ga7 -0.00179 -0.00188 -0.00135
Ga8 0.00155 -0.00126 0.00133
Ga9 -0.00081 0.00124 0.00007
Ga10 0.00041 -0.00007 0.00073
Ga11 0.00202 0.00015 -0.00168
Ga12 0.00071 -0.00066 0.00011
Ga13 0.00008 0.00047 0.00085
Ga14 0.00003 -0.00028 0.00025
Ga15 -0.00257 -0.00148 -0.00185
Ga16 -0.00193 -0.00220 0.01034
Ga17 -0.08645 -0.01733 -0.02471
Ga18 0.00185 -0.00278 -0.00034
Ga19 0.03550 -0.00687 0.00106
Ga20 -0.00059 0.00012 0.00016
Ga21 -0.00168 0.00052 -0.00087
Ga22 -0.00082 0.00037 0.00124
Ga23 0.03290 -0.01022 0.01748
Ga24 0.00270 -0.00248 0.00042
Ga25 -0.00065 -0.00020 0.00109
Ga26 -0.00104 0.00034 -0.00146
Ga27 0.00155 0.00119 -0.00148
Ga28 0.00026 -0.00120 0.00097
Ga29 0.00014 -0.00097 0.00074
Ga30 0.00106 0.00053 -0.00002
Ga31 0.00225 -0.00122 -0.00024
Ga32 0.00084 -0.00004 -0.00121
Zn1 0.00002 -0.00072 0.00016
Zn2 0.00145 -0.00045 -0.00110
Zn3 0.00071 -0.00075 0.00142
Zn4 -0.00222 -0.00094 0.00099
Zn5 0.00078 -0.00077 0.00075
Zn6 0.00117 -0.00018 0.00046
Zn7 -0.00068 0.00014 0.00027
Zn8 0.00259 0.00106 0.00043
Zn9 0.00605 0.00887 -0.01270
Zn10 -0.00001 0.00032 0.00074
Zn11 0.00028 0.00201 0.00240
Zn12 0.00580 0.01955 0.01016

Ga17 moved by -0.01500 0.00000 -0.00002
Co1 -0.00059 0.00227 0.00005
Co2 -0.00459 -0.00007 -0.00172
Co3 -0.00059 0.00148 -0.00155
Co4 -0.00086 -0.00221 0.00192
Ga1 -0.00086 0.00166 -0.00084
Ga2 -0.00212 -0.00009 0.00091
Ga3 -0.00079 0.00046 0.00152
Ga4 -0.00066 -0.01479 -0.00169
Ga5 -0.00070 0.00158 -0.00037
Ga6 -0.00076 0.00118 -0.00066
Ga7 -0.00103 -0.00178 -0.00130
Ga8 0.00311 -0.00122 0.00039
Ga9 -0.00083 0.00102 0.00088
Ga10 -0.00054 0.00038 0.00116
Ga11 0.00114 -0.00040 -0.00094
Ga12 0.00051 -0.00132 -0.00011
Ga13 0.00058 0.00075 -0.00017
Ga14 -0.00041 -0.00166 0.00019
Ga15 0.00120 0.00055 -0.00138
Ga16 -0.00038 0.00275 -0.01004
Ga17 0.09019 0.01603 0.02184
Ga18 -0.00192 0.00436 0.00091
Ga19 -0.03814 0.00918 -0.00372
Ga20 -0.00038 -0.00069 0.00032
Ga21 -0.00159 0.00086 -0.00096
Ga22 -0.00070 0.00004 0.00038
Ga23 -0.03212 0.01034 -0.02142
Ga24 0.00352 -0.00224 0.00247
Ga25 -0.00073 -0.00024 0.00110
Ga26 -0.00076 0.00029 0.00001
Ga27 0.00089 0.00063 -0.00053
Ga28 0.00110 -0.00089 0.00038
Ga29 -0.00008 -0.00125 0.00045
Ga30 0.00131 0.00019 -0.00038
Ga31 -0.00255 -0.00022 0.00145
Ga32 -0.00134 -0.00030 -0.00120
Zn1 0.00019 -0.00001 0.00040
Zn2 0.00173 0.00082 -0.00052
Zn3 0.00039 -0.00137 0.00136
Zn4 -0.00163 0.00172 -0.00088
Zn5 0.00093 -0.00069 0.00075
Zn6 0.00084 -0.00008 0.00020
Zn7 -0.00089 0.00038 -0.00003
Zn8 0.00062 -0.00005 -0.00088
Zn9 -0.00858 -0.00608 0.01790
Zn10 0.00004 0.00094 0.00237
Zn11 0.00095 -0.00246 0.00331
Zn12 -0.00215 -0.01973 -0.01133

Ga17 moved by 0.00072 0.01498 -0.00013
Co1 0.00005 0.00229 0.00033
Co2 -0.00225 0.00046 -0.00235
Co3 -0.00102 0.00179 -0.00022
Co4 0.00016 0.00016 0.00125
Ga1 -0.00202 0.00198 -0.00089
Ga2 -0.00076 -0.00034 0.00069
Ga3 -0.00317 0.00023 0.01018
Ga4 0.01303 0.03599 0.00186
Ga5 -0.00043 0.00074 0.00042
Ga6 0.00087 0.00049 -0.00129
Ga7 -0.00161 -0.00140 -0.00118
Ga8 0.00262 0.00022 0.00101
Ga9 -0.00062 0.00144 0.00031
Ga10 -0.00053 0.00040 -0.00026
Ga11 0.00202 -0.00037 -0.00185
Ga12 0.00100 -0.00082 -0.00010
Ga13 0.00004 0.00064 0.00090
Ga14 -0.00008 0.00012 -0.00013
Ga15 0.00002 0.00122 -0.00318
Ga16 -0.00188 0.00216 -0.00969
Ga17 -0.01898 -0.07464 -0.00542
Ga18 -0.00288 0.00225 0.00189
Ga19 -0.00652 -0.00285 -0.00138
Ga20 -0.00062 -0.00052 0.00013
Ga21 -0.00228 0.00143 -0.00203
Ga22 -0.00160 0.00054 -0.00016
Ga23 -0.00684 -0.00381 -0.00487
Ga24 0.00370 -0.00191 0.00169
Ga25 -0.00042 -0.00041 0.00094
Ga26 -0.00042 0.00092 -0.00045
Ga27 0.00132 0.00127 -0.00119
Ga28 0.00067 -0.00134 0.00092
Ga29 0.00048 -0.00142 0.00064
Ga30 0.00048 0.00018 -0.00060
Ga31 -0.00028 -0.00057 0.00145
Ga32 -0.00010 0.00085 -0.00220
Zn1 0.00000 -0.00020 -0.00003
Zn2 0.00124 0.00081 -0.00086
Zn3 -0.00020 -0.00201 0.00088
Zn4 -0.00298 0.00318 -0.00072
Zn5 0.00092 -0.00067 0.00070
Zn6 0.00110 -0.00043 0.00074
Zn7 -0.00084 0.00016 -0.00012
Zn8 0.00195 0.00097 -0.00141
Zn9 0.00747 0.00423 -0.00866
Zn10 0.00014 0.00050 0.00282
Zn11 0.00182 0.00121 0.00271
Zn12 0.01821 0.02488 0.01877

Ga17 moved by -0.00072 -0.01498 0.00013
Co1 -0.00102 0.00186 -0.00037
Co2 -0.00412 -0.00038 -0.00187
Co3 -0.00046 0.00122 -0.00185
Co4 0.00128 -0.00384 0.00310
Ga1 0.00437 0.00077 -0.00318
Ga2 -0.00298 0.00098 0.00024
Ga3 0.00129 -0.00017 -0.01062
Ga4 -0.01501 -0.04020 -0.00210
Ga5 -0.00109 0.00251 -0.00144
Ga6 -0.00156 0.00071 -0.00075
Ga7 -0.00123 -0.00223 -0.00149
Ga8 0.00204 -0.00280 0.00069
Ga9 -0.00103 0.00080 0.00063
Ga10 0.00039 -0.00007 0.00218
Ga11 0.00113 0.00012 -0.00076
Ga12 0.00023 -0.00116 0.00010
Ga13 0.00061 0.00060 -0.00021
Ga14 -0.00026 -0.00208 0.00057
Ga15 -0.00139 -0.00203 -0.00010
Ga16 -0.00064 -0.00175 0.01002
Ga17 0.02241 0.07443 0.00363
Ga18 0.00275 -0.00065 -0.00127
Ga19 0.00599 0.00446 -0.00104
Ga20 -0.00033 -0.00005 0.00034
Ga21 -0.00099 -0.00005 0.00023
Ga22 0.00009 -0.00013 0.00179
Ga23 0.00606 0.00462 -0.00041
Ga24 0.00250 -0.00279 0.00120
Ga25 -0.00094 -0.00005 0.00126
Ga26 -0.00136 -0.00029 -0.00099
Ga27 0.00111 0.00054 -0.00082
Ga28 0.00069 -0.00075 0.00044
Ga29 -0.00042 -0.00078 0.00055
Ga30 0.00189 0.00054 0.00022
Ga31 0.00004 -0.00085 -0.00017
Ga32 -0.00039 -0.00120 -0.00023
Zn1 0.00020 -0.00053 0.00059
Zn2 0.00193 -0.00041 -0.00076
Zn3 0.00129 -0.00009 0.00189
Zn4 -0.00088 -0.00241 0.00081
Zn5 0.00078 -0.00078 0.00081
Zn6 0.00092 0.00016 -0.00010
Zn7 -0.00073 0.00034 0.00036
Zn8 0.00123 0.00004 0.00096
Zn9 -0.01005 -0.00110 0.01364
Zn10 -0.00013 0.00078 0.00030
Zn11 -0.00058 -0.00163 0.00302
Zn12 -0.01361 -0.02422 -0.01906

Ga17 moved by 0.00148 0.00497 0.01407
Co1 0.00028 0.00236 -0.00028
Co2 -0.00245 0.00005 -0.00101
Co3 -0.00119 0.00119 0.00056
Co4 0.00056 -0.00122 0.00360
Ga1 -0.00020 0.00180 -0.00081
Ga2 -0.00117 -0.00096 0.00083
Ga3 -0.00660 0.01275 0.01817
Ga4 0.00623 0.01396 -0.00253
Ga5 -0.00079 0.00219 -0.00026
Ga6 0.00041 0.00021 -0.00158
Ga7 -0.00156 -0.00165 -0.00135
Ga8 0.00141 -0.00056 0.00039
Ga9 -0.00046 0.00171 0.00051
Ga10 -0.00081 0.00038 0.00041
Ga11 0.00026 -0.00056 -0.00220
Ga12 0.00088 -0.00041 0.00051
Ga13 0.00017 0.00053 0.00052
Ga14 -0.00029 -0.00014 0.00052
Ga15 -0.00093 0.00013 -0.00225
Ga16 0.00844 -0.01360 0.02095
Ga17 -0.03486 -0.03081 -0.07495
Ga18 -0.00206 0.00195 -0.00045
Ga19 0.00253 0.00039 -0.00437
Ga20 -0.00056 -0.00002 0.00013
Ga21 -0.00189 0.00119 -0.00134
Ga22 -0.00037 -0.00028 0.00236
Ga23 0.02057 -0.00720 0.00789
Ga24 0.00244 -0.00292 0.00089
Ga25 -0.00047 -0.00035 0.00137
Ga26 -0.00128 -0.00011 -0.00158
Ga27 0.00145 0.00093 -0.00130
Ga28 0.00050 -0.00124 0.00049
Ga29 0.00079 -0.00170 0.00072
Ga30 0.00051 -0.00004 -0.00067
Ga31 0.00014 -0.00019 0.00066
Ga32 -0.00070 -0.00127 -0.00070
Zn1 0.00020 -0.00024 0.00005
Zn2 0.00086 0.00024 -0.00046
Zn3 0.00015 -0.00146 0.00098
Zn4 -0.00165 0.00003 -0.00044
Zn5 0.00129 -0.00059 0.00069
Zn6 0.00119 -0.00068 0.00036
Zn7 -0.00100 0.00030 0.00003
Zn8 0.00227 0.00130 -0.00134
Zn9 -0.00990 -0.00569 0.01367
Zn10 -0.00053 0.00007 0.00339
Zn11 0.00031 0.00084 0.00332
Zn12 0.01787 0.02941 0.01587

Ga17 moved by -0.00148 -0.00497 -0.01407
Co1 -0.00125 0.00181 0.00026
Co2 -0.00391 0.00001 -0.00323
Co3 -0.00030 0.00180 -0.00255
Co4 0.00090 -0.00251 0.00082
Ga1 0.00250 0.00095 -0.00325
Ga2 -0.00256 0.00164 0.00009
Ga3 0.00497 -0.01345 -0.01943
Ga4 -0.00748 -0.01617 0.00264
Ga5 -0.00072 0.00106 -0.00075
Ga6 -0.00107 0.00101 -0.00043
Ga7 -0.00126 -0.00200 -0.00131
Ga8 0.00327 -0.00193 0.00132
Ga9 -0.00119 0.00054 0.00042
Ga10 0.00067 -0.00002 0.00152
Ga11 0.00287 0.00030 -0.00047
Ga12 0.00036 -0.00160 -0.00051
Ga13 0.00049 0.00069 0.00017
Ga14 -0.00007 -0.00181 -0.00008
Ga15 -0.00044 -0.00105 -0.00100
Ga16 -0.01133 0.01477 -0.02143
Ga17 0.03709 0.02914 0.07484
Ga18 0.00202 -0.00038 0.00104
Ga19 -0.00298 0.00130 0.00193
Ga20 -0.00040 -0.00054 0.00035
Ga21 -0.00135 0.00022 -0.00046
Ga22 -0.00114 0.00069 -0.00074
Ga23 -0.02075 0.00769 -0.01305
Ga24 0.00378 -0.00180 0.00201
Ga25 -0.00088 -0.00010 0.00082
Ga26 -0.00048 0.00071 0.00015
Ga27 0.00098 0.00088 -0.00070
Ga28 0.00086 -0.00084 0.00088
Ga29 -0.00074 -0.00050 0.00048
Ga30 0.00186 0.00077 0.00028
Ga31 -0.00042 -0.00126 0.00059
Ga32 0.00021 0.00091 -0.00170
Zn1 0.00001 -0.00047 0.00050
Zn2 0.00230 0.00017 -0.00116
Zn3 0.00094 -0.00066 0.00180
Zn4 -0.00219 0.00075 0.00052
Zn5 0.00041 -0.00088 0.00080
Zn6 0.00083 0.00041 0.00028
Zn7 -0.00058 0.00021 0.00021
Zn8 0.00089 -0.00031 0.00087
Zn9 0.00716 0.00848 -0.00870
Zn10 0.00055 0.00119 -0.00030
Zn11 0.00091 -0.00126 0.00239
Zn12 -0.01336 -0.02854 -0.01669

Ga18 moved by 0.01500 0.00000 0.00002
Co1 -0.00023 0.00185 -0.00075
Co2 -0.00311 -0.00102 -0.00283
Co3 -0.00021 0.00161 -0.00012
Co4 0.00070 -0.00206 0.00319
Ga1 0.00177 0.00252 -0.00159
Ga2 -0.00273 -0.00043 0.00133
Ga3 -0.00038 -0.00013 0.00001
Ga4 -0.00041 -0.00073 -0.00007
Ga5 -0.00050 0.00255 -0.00040
Ga6 -0.00159 0.01472 0.00006
Ga7 -0.00061 -0.00040 -0.00029
Ga8 0.00290 -0.00179 0.00045
Ga9 -0.00027 0.00103 0.00075
Ga10 0.00015 0.00054 0.00094
Ga11 0.00147 0.00009 -0.00170
Ga12 0.00149 -0.00122 -0.00034
Ga13 -0.00001 0.00090 0.00018
Ga14 0.00024 -0.00114 -0.00003
Ga15 0.00703 0.00541 -0.01685
Ga16 -0.00143 -0.00083 -0.00001
Ga17 0.00345 -0.00357 -0.00199
Ga18 -0.06895 -0.01687 -0.01917
Ga19 0.00275 0.02052 0.01121
Ga20 -0.00065 -0.00021 0.00117
Ga21 0.00241 0.00182 -0.00119
Ga22 -0.00095 0.00045 0.00057
Ga23 0.00004 0.00261 -0.00371
Ga24 0.00422 -0.00202 0.00061
Ga25 -0.00025 0.00015 0.00044
Ga26 -0.00068 0.00053 -0.00077
Ga27 0.00122 0.00119 -0.00079
Ga28 0.00053 -0.00120 0.00133
Ga29 -0.00072 -0.00062 -0.00034
Ga30 0.00115 0.00036 -0.00014
Ga31 0.00009 -0.00160 0.00076
Ga32 -0.00015 -0.00053 -0.00155
Zn1 -0.00026 -0.00022 0.00025
Zn2 0.00127 -0.00030 0.00033
Zn3 0.00130 -0.00174 0.00039
Zn4 -0.00207 -0.00034 -0.00041
Zn5 0.00060 -0.00087 0.00075
Zn6 -0.00094 -0.00194 -0.00300
Zn7 -0.00095 -0.00005 0.00010
Zn8 0.00096 0.00060 0.00004
Zn9 -0.00269 0.00067 0.00223
Zn10 0.00173 -0.00341 0.01082
Zn11 0.02287 -0.00788 0.01969
Zn12 0.03037 -0.00704 0.00042

Ga18 moved by -0.01500 0.00000 -0.00002
Co1 -0.00076 0.00227 0.00069
Co2 -0.00327 0.00108 -0.00142
Co3 -0.00125 0.00145 -0.00196
Co4 0.00074 -0.00165 0.00120
Ga1 0.00056 0.00025 -0.00247
Ga2 -0.00101 0.00113 -0.00043
Ga3 -0.00155 0.00019 -0.00014
Ga4 -0.00075 -0.00126 0.00004
Ga5 -0.00102 0.00069 -0.00062
Ga6 0.00079 -0.01348 -0.00212
Ga7 -0.00220 -0.00323 -0.00237
Ga8 0.00177 -0.00073 0.00126
Ga9 -0.00140 0.00121 0.00020
Ga10 -0.00028 -0.00021 0.00096
Ga11 0.00169 -0.00034 -0.00091
Ga12 -0.00028 -0.00075 0.00033
Ga13 0.00067 0.00034 0.00052
Ga14 -0.00062 -0.00082 0.00048
Ga15 -0.00821 -0.00606 0.01307
Ga16 -0.00103 0.00138 0.00043
Ga17 -0.00032 0.00227 0.00069
Ga18 0.06791 0.01858 0.02140
Ga19 -0.00326 -0.01902 -0.01385
Ga20 -0.00027 -0.00036 -0.00069
Ga21 -0.00565 -0.00045 -0.00057
Ga22 -0.00054 -0.00006 0.00103
Ga23 -0.00066 -0.00199 -0.00146
Ga24 0.00198 -0.00270 0.00227
Ga25 -0.00113 -0.00061 0.00176
Ga26 -0.00112 0.00009 -0.00066
Ga27 0.00122 0.00060 -0.00123
Ga28 0.00084 -0.00088 0.00006
Ga29 0.00080 -0.00161 0.00157
Ga30 0.00122 0.00037 -0.00022
Ga31 -0.00034 0.00016 0.00051
Ga32 -0.00037 0.00017 -0.00086
Zn1 0.00048 -0.00048 0.00031
Zn2 0.00190 0.00069 -0.00196
Zn3 -0.00018 -0.00029 0.00241
Zn4 -0.00178 0.00113 0.00049
Zn5 0.00112 -0.00058 0.00076
Zn6 0.00307 0.00158 0.00351
Zn7 -0.00062 0.00056 0.00014
Zn8 0.00223 0.00043 -0.00047
Zn9 0.00026 0.00236 0.00252
Zn10 -0.00184 0.00465 -0.00755
Zn11 -0.02262 0.00781 -0.01495
Zn12 -0.02492 0.00613 -0.00173

Ga18 moved by 0.00072 0.01498 -0.00013
Co1 -0.00051 0.00223 -0.00047
Co2 -0.00339 -0.00072 -0.00283
Co3 -0.00116 0.00278 -0.00148
Co4 -0.00017 -0.00165 0.00249
Ga1 0.00121 0.00167 -0.00301
Ga2 -0.00202 0.00064 0.00105
Ga3 -0.00096 0.00041 0.00053
Ga4 0.00015 -0.00140 -0.00034
Ga5 -0.00095 0.00284 -0.00009
Ga6 0.01397 0.04054 0.00182
Ga7 0.00032 -0.00015 -0.00124
Ga8 0.00343 -0.00200 0.00100
Ga9 -0.00007 0.00148 0.00073
Ga10 -0.00004 0.00044 0.00125
Ga11 0.00172 -0.00034 -0.00104
Ga12 0.00061 -0.00110 -0.00066
Ga13 -0.00014 0.00068 0.00009
Ga14 -0.00055 -0.00171 0.00110
Ga15 0.00838 -0.00084 -0.01018
Ga16 -0.00075 0.00043 0.00181
Ga17 -0.00186 0.00083 0.00033
Ga18 -0.02095 -0.07661 -0.01376
Ga19 0.01683 0.02867 0.02339
Ga20 -0.00139 -0.00068 -0.00064
Ga21 -0.00192 0.00034 -0.00022
Ga22 -0.00061 0.00014 0.00076
Ga23 0.00072 0.00239 -0.00294
Ga24 0.00385 -0.00187 0.00035
Ga25 -0.00100 0.00027 0.00111
Ga26 -0.00049 0.00036 -0.00083
Ga27 0.00115 0.00061 -0.00101
Ga28 0.00073 -0.00095 0.00132
Ga29 0.00051 -0.00078 0.00091
Ga30 0.00114 0.00051 0.00031
Ga31 -0.00119 -0.00182 -0.00111
Ga32 -0.00059 0.00063 -0.00107
Zn1 0.00037 -0.00034 0.00021
Zn2 0.00083 0.00230 -0.00246
Zn3 -0.00193 -0.00067 0.00230
Zn4 -0.00242 0.00102 -0.00007
Zn5 0.00069 -0.00078 0.00065
Zn6 -0.00139 0.00233 0.01326
Zn7 -0.00065 0.00012 -0.00002
Zn8 0.00166 0.00044 -0.00003
Zn9 -0.00112 0.00326 0.00074
Zn10 -0.00431 0.00382 -0.01007
Zn11 -0.00434 -0.00470 -0.00066
Zn12 -0.00141 -0.00304 -0.00128

Ga18 moved by -0.00072 -0.01498 0.00013
Co1 -0.00046 0.00190 0.00043
Co2 -0.00301 0.00079 -0.00139
Co3 -0.00032 0.00021 -0.00053
Co4 0.00162 -0.00207 0.00191
Ga1 0.00114 0.00109 -0.00105
Ga2 -0.00174 0.00010 -0.00013
Ga3 -0.00099 -0.00033 -0.00062
Ga4 -0.00130 -0.00057 0.00031
Ga5 -0.00059 0.00042 -0.00092
Ga6 -0.01375 -0.03701 -0.00374
Ga7 -0.00311 -0.00349 -0.00143
Ga8 0.00126 -0.00049 0.00068
Ga9 -0.00158 0.00076 0.00022
Ga10 -0.00011 -0.00013 0.00066
Ga11 0.00145 0.00010 -0.00155
Ga12 0.00062 -0.00086 0.00067
Ga13 0.00080 0.00056 0.00060
Ga14 0.00018 -0.00025 -0.00067
Ga15 -0.00967 -0.00018 0.00687
Ga16 -0.00171 0.00013 -0.00140
Ga17 0.00509 -0.00213 -0.00165
Ga18 0.02065 0.07704 0.01488
Ga19 -0.01832 -0.02796 -0.02706
Ga20 0.00044 0.00011 0.00111
Ga21 -0.00137 0.00102 -0.00163
Ga22 -0.00089 0.00025 0.00086
Ga23 -0.00138 -0.00175 -0.00224
Ga24 0.00233 -0.00283 0.00257
Ga25 -0.00038 -0.00072 0.00109
Ga26 -0.00129 0.00026 -0.00060
Ga27 0.00127 0.00120 -0.00100
Ga28 0.00062 -0.00113 0.00006
Ga29 -0.00046 -0.00143 0.00030
Ga30 0.00124 0.00022 -0.00068
Ga31 0.00094 0.00038 0.00239
Ga32 0.00009 -0.00100 -0.00133
Zn1 -0.00014 -0.00038 0.00036
Zn2 0.00234 -0.00192 0.00085
Zn3 0.00301 -0.00143 0.00046
Zn4 -0.00142 -0.00027 0.00015
Zn5 0.00103 -0.00066 0.00086
Zn6 0.00333 -0.00264 -0.01228
Zn7 -0.00091 0.00040 0.00026
Zn8 0.00155 0.00058 -0.00040
Zn9 -0.00128 -0.00026 0.00402
Zn10 0.00442 -0.00247 0.01342
Zn11 0.00566 0.00416 0.00644
Zn12 0.00509 0.00268 -0.00011

Ga18 moved by 0.00148 0.00497 0.01407
Co1 -0.00066 0.00180 0.00071
Co2 -0.00304 -0.00104 -0.00319
Co3 -0.00114 0.00223 0.00010
Co4 0.00020 -0.00199 0.00388
Ga1 0.00108 0.00258 -0.00230
Ga2 -0.00251 0.00118 0.00061
Ga3 -0.00062 0.00040 0.00052
Ga4 0.00054 -0.00085 -0.00015
Ga5 -0.00102 0.00257 -0.00034
Ga6 0.00446 0.01326 -0.00511
Ga7 0.00027 -0.00056 -0.00104
Ga8 0.00297 -0.00240 0.00104
Ga9 0.00018 0.00215 0.00260
Ga10 -0.00030 0.00062 0.00149
Ga11 0.00152 0.00008 -0.00102
Ga12 0.00075 -0.00171 -0.00018
Ga13 0.00007 0.00037 0.00009
Ga14 -0.00009 -0.00032 0.00036
Ga15 -0.00920 -0.00553 0.01070
Ga16 -0.00129 0.00030 0.00350
Ga17 0.00000 0.00111 -0.00164
Ga18 -0.03089 -0.03914 -0.09012
Ga19 0.01705 0.03505 0.02158
Ga20 -0.00086 -0.00080 0.00203
Ga21 -0.00246 0.00099 0.00059
Ga22 -0.00071 0.00021 0.00064
Ga23 -0.00033 0.00102 -0.00256
Ga24 0.00214 -0.00424 0.00146
Ga25 -0.00076 -0.00030 0.00077
Ga26 -0.00102 -0.00003 -0.00087
Ga27 0.00140 0.00078 -0.00056
Ga28 0.00079 -0.00114 0.00087
Ga29 -0.00105 -0.00064 0.00032
Ga30 0.00094 0.00033 -0.00009
Ga31 -0.00155 -0.00160 -0.00069
Ga32 0.00106 -0.00102 -0.00172
Zn1 0.00070 0.00006 -0.00034
Zn2 0.00165 0.00007 -0.00176
Zn3 -0.00005 -0.00068 0.00158
Zn4 -0.00236 0.00060 -0.00029
Zn5 0.00074 -0.00088 0.00081
Zn6 -0.00569 0.01616 0.02819
Zn7 -0.00091 0.00030 0.00012
Zn8 0.00138 0.00017 -0.00029
Zn9 -0.00175 0.00216 0.00151
Zn10 0.01025 -0.01281 0.02005
Zn11 0.01743 -0.00790 0.01218
Zn12 0.00269 -0.00095 -0.00404

Ga18 moved by -0.00148 -0.00497 -0.01407
Co1 -0.00036 0.00232 -0.00076
Co2 -0.00336 0.00109 -0.00105
Co3 -0.00035 0.00079 -0.00218
Co4 0.00126 -0.00170 0.00042
Ga1 0.00127 0.00020 -0.00178
Ga2 -0.00125 -0.00053 0.00031
Ga3 -0.00132 -0.00033 -0.00061
Ga4 -0.00173 -0.00111 0.00011
Ga5 -0.00051 0.00068 -0.00069
Ga6 -0.00511 -0.01192 0.00293
Ga7 -0.00304 -0.00305 -0.00158
Ga8 0.00170 -0.00012 0.00066
Ga9 -0.00178 0.00013 -0.00158
Ga10 0.00017 -0.00031 0.00042
Ga11 0.00162 -0.00034 -0.00158
Ga12 0.00048 -0.00028 0.00019
Ga13 0.00059 0.00087 0.00061
Ga14 -0.00028 -0.00164 0.00006
Ga15 0.00817 0.00483 -0.01420
Ga16 -0.00117 0.00027 -0.00312
Ga17 0.00316 -0.00240 0.00036
Ga18 0.03217 0.04145 0.08972
Ga19 -0.01865 -0.03492 -0.02489
Ga20 -0.00010 0.00023 -0.00155
Ga21 -0.00081 0.00036 -0.00241
Ga22 -0.00078 0.00018 0.00097
Ga23 -0.00028 -0.00036 -0.00260
Ga24 0.00406 -0.00047 0.00143
Ga25 -0.00062 -0.00015 0.00143
Ga26 -0.00077 0.00066 -0.00056
Ga27 0.00102 0.00102 -0.00145
Ga28 0.00059 -0.00095 0.00055
Ga29 0.00109 -0.00157 0.00088
Ga30 0.00144 0.00041 -0.00028
Ga31 0.00131 0.00012 0.00198
Ga32 -0.00159 0.00067 -0.00073
Zn1 -0.00047 -0.00078 0.00090
Zn2 0.00150 0.00032 0.00015
Zn3 0.00116 -0.00142 0.00116
Zn4 -0.00148 0.00018 0.00038
Zn5 0.00097 -0.00057 0.00071
Zn6 0.00724 -0.01549 -0.02582
Zn7 -0.00065 0.00022 0.00011
Zn8 0.00182 0.00086 -0.00015
Zn9 -0.00067 0.00087 0.00325
Zn10 -0.00988 0.01347 -0.01624
Zn11 -0.01665 0.00764 -0.00654
Zn12 0.00089 0.00055 0.00267

Ga19 moved by 0.01500 0.00000 0.00002
Co1 -0.00022 0.00214 -0.00006
Co2 -0.00313 0.00078 -0.00165
Co3 -0.00091 0.00185 -0.00139
Co4 0.00063 -0.00261 0.00185
Ga1 0.00231 0.00611 -0.00034
Ga2 -0.00192 0.00004 0.00062
Ga3 0.00008 0.00110 0.00004
Ga4 0.00044 -0.00498 -0.00159
Ga5 -0.00063 0.00180 0.00040
Ga6 -0.00039 -0.00021 -0.00045
Ga7 -0.00195 -0.00180 -0.00172
Ga8 0.00316 -0.00093 0.00106
Ga9 -0.00052 0.00089 0.00108
Ga10 -0.00059 0.00088 0.00121
Ga11 0.00195 -0.00010 -0.00182
Ga12 0.00054 -0.00157 -0.00034
Ga13 0.00021 0.00087 -0.00025
Ga14 -0.00032 -0.00069 0.00027
Ga15 0.00039 0.00140 -0.00147
Ga16 0.00284 0.00007 -0.01036
Ga17 0.03939 -0.00892 0.00137
Ga18 0.00292 0.01848 0.01290
Ga19 -0.07341 -0.02104 -0.00631
Ga20 -0.00035 -0.00026 0.00043
Ga21 -0.00148 0.00090 -0.00071
Ga22 -0.00207 -0.00019 0.00212
Ga23 0.01582 0.01484 -0.02422
Ga24 0.00308 -0.00214 0.00063
Ga25 -0.00081 -0.00027 0.00093
Ga26 0.00036 0.00105 -0.00137
Ga27 0.00129 0.00024 -0.00028
Ga28 0.00060 -0.00124 -0.00004
Ga29 0.00034 -0.00086 0.00036
Ga30 0.00143 0.00013 -0.00013
Ga31 0.00286 0.00302 0.01810
Ga32 -0.00023 -0.00214 0.00103
Zn1 0.00017 -0.00012 0.00015
Zn2 0.00242 0.00070 -0.00098
Zn3 0.00082 -0.00123 0.00134
Zn4 -0.00249 0.00000 -0.00027
Zn5 0.00117 -0.00063 0.00098
Zn6 0.00125 -0.00035 -0.00021
Zn7 -0.00066 0.00030 -0.00008
Zn8 0.00146 0.00013 -0.00087
Zn9 -0.00238 -0.00055 0.00609
Zn10 0.00034 0.00171 0.00255
Zn11 0.00282 -0.00694 0.00178
Zn12 0.00336 0.00037 -0.00040

Ga19 moved by -0.01500 0.00000 -0.00002
Co1 -0.00074 0.00201 0.00001
Co2 -0.00323 -0.00074 -0.00261
Co3 -0.00058 0.00115 -0.00064
Co4 0.00087 -0.00111 0.00257
Ga1 0.00006 -0.00335 -0.00375
Ga2 -0.00183 0.00066 0.00030
Ga3 -0.00201 -0.00107 -0.00022
Ga4 -0.00158 0.00296 0.00152
Ga5 -0.00088 0.00145 -0.00142
Ga6 -0.00026 0.00144 -0.00157
Ga7 -0.00088 -0.00185 -0.00095
Ga8 0.00152 -0.00158 0.00063
Ga9 -0.00113 0.00136 -0.00012
Ga10 0.00045 -0.00054 0.00069
Ga11 0.00121 -0.00015 -0.00076
Ga12 0.00069 -0.00041 0.00034
Ga13 0.00044 0.00035 0.00095
Ga14 -0.00005 -0.00126 0.00017
Ga15 -0.00179 -0.00225 -0.00179
Ga16 -0.00511 0.00053 0.01032
Ga17 -0.03424 0.00711 -0.00241
Ga18 -0.00309 -0.01670 -0.01214
Ga19 0.07088 0.02379 0.00323
Ga20 -0.00063 -0.00031 0.00005
Ga21 -0.00181 0.00047 -0.00111
Ga22 0.00056 0.00060 -0.00053
Ga23 -0.01699 -0.01488 0.01995
Ga24 0.00313 -0.00257 0.00222
Ga25 -0.00057 -0.00018 0.00126
Ga26 -0.00216 -0.00044 -0.00005
Ga27 0.00115 0.00158 -0.00173
Ga28 0.00075 -0.00085 0.00143
Ga29 -0.00029 -0.00135 0.00084
Ga30 0.00094 0.00060 -0.00024
Ga31 -0.00295 -0.00453 -0.01704
Ga32 -0.00026 0.00179 -0.00344
Zn1 0.00004 -0.00060 0.00040
Zn2 0.00075 -0.00031 -0.00065
Zn3 0.00027 -0.00086 0.00144
Zn4 -0.00139 0.00079 0.00036
Zn5 0.00054 -0.00083 0.00053
Zn6 0.00077 0.00008 0.00085
Zn7 -0.00090 0.00021 0.00032
Zn8 0.00175 0.00090 0.00043
Zn9 -0.00006 0.00353 -0.00124
Zn10 -0.00032 -0.00043 0.00056
Zn11 -0.00155 0.00661 0.00393
Zn12 0.00047 -0.00078 -0.00091

Ga19 moved by 0.00072 0.01498 -0.00013
Co1 -0.00011 0.00198 0.00052
Co2 -0.00174 0.00359 0.00164
Co3 -0.00115 0.00171 -0.00020
Co4 0.00248 -0.00051 0.00187
Ga1 0.00092 0.00471 0.00032
Ga2 -0.00258 0.00251 -0.00004
Ga3 -0.00322 0.00053 0.00038
Ga4 -0.00019 0.00167 0.00116
Ga5 -0.00052 0.00149 -0.00051
Ga6 -0.00075 -0.00085 -0.00116
Ga7 -0.00204 -0.00189 -0.00163
Ga8 0.00309 -0.00079 0.00071
Ga9 -0.00091 0.00136 0.00039
Ga10 -0.00018 0.00021 0.00073
Ga11 0.00244 0.00036 -0.00114
Ga12 0.00087 -0.00046 -0.00005
Ga13 0.00006 0.00051 0.00017
Ga14 -0.00039 -0.00071 -0.00015
Ga15 -0.00060 0.00138 -0.00280
Ga16 -0.00199 -0.00007 -0.00060
Ga17 -0.00477 -0.00418 0.00098
Ga18 0.02013 0.02957 0.02677
Ga19 -0.02596 -0.06746 -0.01774
Ga20 -0.00041 0.00087 -0.00030
Ga21 -0.00189 0.00063 -0.00081
Ga22 -0.00148 0.00041 0.00096
Ga23 0.01722 0.00928 -0.01904
Ga24 0.00331 -0.00231 -0.00062
Ga25 -0.00072 -0.00057 0.00125
Ga26 -0.00094 0.00008 -0.00126
Ga27 0.00143 0.00141 -0.00100
Ga28 0.00046 -0.00108 -0.00015
Ga29 0.00054 -0.00127 0.00057
Ga30 0.00127 -0.00013 -0.00016
Ga31 0.00416 0.00025 0.01049
Ga32 -0.00078 -0.00055 -0.00305
Zn1 0.00003 -0.00048 0.00054
Zn2 0.00139 0.00047 -0.00136
Zn3 0.00073 -0.00106 0.00155
Zn4 -0.00275 0.00000 0.00027
Zn5 0.00086 -0.00070 0.00075
Zn6 0.00104 -0.00102 -0.00038
Zn7 -0.00095 0.00027 -0.00003
Zn8 0.00237 0.00047 0.00035
Zn9 -0.00218 0.00342 -0.00237
Zn10 -0.00016 0.00050 0.00270
Zn11 -0.00858 0.01699 0.00137
Zn12 0.00314 -0.00053 0.00010

Ga19 moved by -0.00072 -0.01498 0.00013
Co1 -0.00086 0.00215 -0.00057
Co2 -0.00470 -0.00352 -0.00591
Co3 -0.00034 0.00132 -0.00185
Co4 -0.00101 -0.00318 0.00252
Ga1 0.00135 -0.00227 -0.00448
Ga2 -0.00117 -0.00187 0.00097
Ga3 0.00127 -0.00049 -0.00050
Ga4 -0.00103 -0.00362 -0.00121
Ga5 -0.00098 0.00176 -0.00050
Ga6 0.00008 0.00207 -0.00085
Ga7 -0.00078 -0.00173 -0.00104
Ga8 0.00160 -0.00177 0.00100
Ga9 -0.00074 0.00090 0.00055
Ga10 0.00006 0.00011 0.00117
Ga11 0.00072 -0.00060 -0.00145
Ga12 0.00037 -0.00152 0.00004
Ga13 0.00058 0.00072 0.00051
Ga14 0.00002 -0.00122 0.00059
Ga15 -0.00076 -0.00229 -0.00043
Ga16 -0.00053 0.00061 0.00109
Ga17 0.00778 0.00310 -0.00229
Ga18 -0.01936 -0.02687 -0.02499
Ga19 0.02560 0.06720 0.01346
Ga20 -0.00054 -0.00143 0.00077
Ga21 -0.00139 0.00072 -0.00100
Ga22 -0.00001 -0.00002 0.00064
Ga23 -0.01830 -0.00863 0.01437
Ga24 0.00289 -0.00239 0.00352
Ga25 -0.00066 0.00010 0.00094
Ga26 -0.00082 0.00054 -0.00018
Ga27 0.00100 0.00040 -0.00100
Ga28 0.00089 -0.00102 0.00151
Ga29 -0.00048 -0.00094 0.00063
Ga30 0.00110 0.00086 -0.00020
Ga31 -0.00437 -0.00150 -0.00916
Ga32 0.00030 0.00015 0.00064
Zn1 0.00019 -0.00021 0.00003
Zn2 0.00178 -0.00003 -0.00025
Zn3 0.00037 -0.00100 0.00124
Zn4 -0.00111 0.00077 -0.00016
Zn5 0.00084 -0.00076 0.00077
Zn6 0.00099 0.00075 0.00102
Zn7 -0.00061 0.00024 0.00026
Zn8 0.00083 0.00054 -0.00081
Zn9 -0.00021 -0.00043 0.00726
Zn10 0.00017 0.00077 0.00042
Zn11 0.00931 -0.01653 0.00435
Zn12 0.00068 0.00005 -0.00146

Ga19 moved by 0.00148 0.00497 0.01407
Co1 -0.00085 0.00230 -0.00031
Co2 -0.00166 0.00287 0.00125
Co3 -0.00126 0.00212 -0.00278
Co4 0.00003 -0.00216 0.00289
Ga1 0.00191 0.00233 -0.00145
Ga2 -0.00202 0.00085 0.00048
Ga3 -0.00214 0.00030 0.00095
Ga4 -0.00045 -0.00237 -0.00065
Ga5 -0.00079 0.00178 -0.00063
Ga6 -0.00106 -0.00139 -0.00034
Ga7 -0.00171 -0.00164 -0.00156
Ga8 0.00240 -0.00131 0.00091
Ga9 -0.00050 0.00166 0.00064
Ga10 0.00018 -0.00045 0.00091
Ga11 0.00148 0.00045 0.00001
Ga12 0.00024 -0.00137 0.00009
Ga13 0.00051 0.00017 0.00025
Ga14 -0.00029 -0.00056 0.00039
Ga15 -0.00111 -0.00079 -0.00199
Ga16 -0.01057 -0.00080 0.00817
Ga17 0.00465 -0.00278 -0.00328
Ga18 0.01899 0.03575 0.02414
Ga19 -0.01908 -0.03903 -0.09076
Ga20 -0.00097 -0.00025 0.00036
Ga21 -0.00169 0.00100 -0.00024
Ga22 0.00063 0.00090 -0.00013
Ga23 -0.01334 -0.00829 0.00255
Ga24 0.00313 -0.00188 0.00451
Ga25 -0.00113 -0.00101 0.00217
Ga26 -0.00041 0.00057 0.00014
Ga27 0.00204 0.00051 -0.00095
Ga28 0.00032 -0.00056 -0.00011
Ga29 -0.00009 -0.00080 0.00104
Ga30 0.00124 -0.00011 0.00025
Ga31 0.01793 0.01020 0.04158
Ga32 0.00098 -0.00248 0.00021
Zn1 0.00037 -0.00112 0.00035
Zn2 0.00118 0.00039 -0.00089
Zn3 0.00092 -0.00050 0.00160
Zn4 -0.00142 0.00100 0.00013
Zn5 0.00047 -0.00044 0.00062
Zn6 0.00140 -0.00075 -0.00052
Zn7 -0.00099 0.00027 0.00023
Zn8 0.00174 0.00055 0.00036
Zn9 0.00118 -0.00148 0.00583
Zn10 0.00069 0.00112 0.00411
Zn11 -0.00438 0.00657 -0.00002
Zn12 0.00328 0.00068 -0.00053

Ga19 moved by -0.00148 -0.00497 -0.01407
Co1 -0.00015 0.00182 0.00024
Co2 -0.00474 -0.00281 -0.00553
Co3 -0.00021 0.00089 0.00079
Co4 0.00145 -0.00155 0.00150
Ga1 0.00041 0.00032 -0.00257
Ga2 -0.00173 -0.00018 0.00045
Ga3 0.00019 -0.00024 -0.00110
Ga4 -0.00075 0.00043 0.00063
Ga5 -0.00072 0.00149 -0.00039
Ga6 0.00037 0.00260 -0.00166
Ga7 -0.00110 -0.00199 -0.00110
Ga8 0.00227 -0.00120 0.00080
Ga9 -0.00114 0.00060 0.00031
Ga10 -0.00030 0.00078 0.00099
Ga11 0.00172 -0.00074 -0.00265
Ga12 0.00099 -0.00062 -0.00012
Ga13 0.00013 0.00105 0.00045
Ga14 -0.00007 -0.00140 0.00003
Ga15 -0.00025 -0.00014 -0.00125
Ga16 0.00843 0.00144 -0.00795
Ga17 -0.00178 0.00155 0.00191
Ga18 -0.01818 -0.03256 -0.02276
Ga19 0.01876 0.03990 0.09064
Ga20 0.00002 -0.00034 0.00013
Ga21 -0.00161 0.00038 -0.00158
Ga22 -0.00215 -0.00052 0.00172
Ga23 0.01263 0.00885 -0.00788
Ga24 0.00312 -0.00284 -0.00159
Ga25 -0.00024 0.00056 0.00001
Ga26 -0.00135 0.00009 -0.00159
Ga27 0.00039 0.00130 -0.00105
Ga28 0.00104 -0.00152 0.00152
Ga29 0.00012 -0.00141 0.00017
Ga30 0.00114 0.00083 -0.00063
Ga31 -0.01950 -0.01220 -0.04305
Ga32 -0.00149 0.00218 -0.00259
Zn1 -0.00015 0.00042 0.00021
Zn2 0.00199 0.00002 -0.00072
Zn3 0.00018 -0.00157 0.00117
Zn4 -0.00242 -0.00020 -0.00002
Zn5 0.00124 -0.00101 0.00088
Zn6 0.00062 0.00050 0.00118
Zn7 -0.00057 0.00024 0.00000
Zn8 0.00146 0.00047 -0.00079
Zn9 -0.00351 0.00437 -0.00098
Zn10 -0.00068 0.00015 -0.00096
Zn11 0.00560 -0.00704 0.00567
Zn12 0.00052 -0.00115 -0.00085

Ga20 moved by 0.01500 0.00000 0.00002
Co1 0.00016 0.00241 0.00099
Co2 -0.00257 -0.00010 -0.00280
Co3 -0.00060 0.00121 -0.00062
Co4 0.02554 -0.01148 -0.00746
Ga1 0.00099 0.00116 -0.00195
Ga2 0.00066 -0.00189 -0.00123
Ga3 -0.00034 -0.00022 0.00006
Ga4 -0.00053 -0.00097 0.00011
Ga5 -0.00055 0.00114 -0.00052
Ga6 0.00008 0.00167 -0.00070
Ga7 -0.00105 -0.00131 -0.00091
Ga8 0.00256 -0.00093 0.00122
Ga9 -0.00068 0.00086 -0.00004
Ga10 -0.00062 0.00039 0.00057
Ga11 0.00178 0.00012 -0.00168
Ga12 0.00118 -0.00008 -0.00028
Ga13 0.00059 -0.00109 -0.00209
Ga14 0.01900 0.01350 -0.00102
Ga15 0.00896 -0.00256 0.00503
Ga16 -0.00050 -0.00338 0.00024
Ga17 0.00145 -0.00074 -0.00066
Ga18 -0.00021 -0.00015 0.00021
Ga19 -0.00018 0.00094 -0.00179
Ga20 -0.08830 0.01397 0.01898
Ga21 -0.00121 0.00111 -0.00086
Ga22 -0.00106 0.00033 0.00079
Ga23 0.00032 0.00055 -0.00283
Ga24 0.00299 -0.00243 0.00134
Ga25 -0.00059 -0.00006 0.00056
Ga26 -0.00748 -0.00263 -0.00289
Ga27 0.01221 -0.00102 0.00676
Ga28 0.00087 -0.00034 0.00104
Ga29 0.00036 -0.00155 0.00018
Ga30 0.00090 -0.00039 -0.00019
Ga31 0.00011 -0.00047 0.00111
Ga32 0.01215 0.00888 0.00087
Zn1 0.00540 -0.01858 0.00208
Zn2 0.00086 -0.00247 -0.00549
Zn3 0.00069 -0.00097 0.00148
Zn4 -0.00178 0.00044 0.00044
Zn5 0.00102 -0.00063 0.00040
Zn6 0.00120 -0.00015 0.00044
Zn7 -0.00017 0.00195 -0.00478
Zn8 0.00184 0.00105 -0.00035
Zn9 -0.00125 0.00123 0.00222
Zn10 -0.00021 0.00025 0.00220
Zn11 0.00527 0.00454 -0.00863
Zn12 0.00073 -0.00111 0.00045

Ga20 moved by -0.01500 0.00000 -0.00002
Co1 -0.00112 0.00173 -0.00104
Co2 -0.00381 0.00013 -0.00140
Co3 -0.00088 0.00181 -0.00145
Co4 -0.02246 0.00680 0.01090
Ga1 0.00134 0.00158 -0.00211
Ga2 -0.00438 0.00258 0.00217
Ga3 -0.00160 0.00027 -0.00017
Ga4 -0.00065 -0.00099 -0.00015
Ga5 -0.00096 0.00211 -0.00049
Ga6 -0.00075 -0.00044 -0.00131
Ga7 -0.00177 -0.00235 -0.00175
Ga8 0.00212 -0.00159 0.00047
Ga9 -0.00097 0.00139 0.00098
Ga10 0.00046 -0.00007 0.00133
Ga11 0.00139 -0.00035 -0.00093
Ga12 0.00004 -0.00191 0.00028
Ga13 0.00009 0.00228 0.00273
Ga14 -0.01862 -0.01479 0.00132
Ga15 -0.01007 0.00152 -0.00800
Ga16 -0.00196 0.00391 0.00017
Ga17 0.00166 -0.00047 -0.00060
Ga18 0.00017 0.00166 0.00033
Ga19 -0.00047 0.00083 -0.00067
Ga20 0.08573 -0.01397 -0.01739
Ga21 -0.00207 0.00026 -0.00099
Ga22 -0.00044 0.00007 0.00081
Ga23 -0.00096 0.00011 -0.00233
Ga24 0.00321 -0.00227 0.00156
Ga25 -0.00078 -0.00039 0.00163
Ga26 0.00567 0.00342 0.00161
Ga27 -0.01031 0.00290 -0.00928
Ga28 0.00049 -0.00174 0.00032
Ga29 -0.00031 -0.00067 0.00101
Ga30 0.00148 0.00111 -0.00019
Ga31 -0.00035 -0.00095 0.00016
Ga32 -0.01315 -0.00980 -0.00336
Zn1 -0.00520 0.01829 -0.00149
Zn2 0.00239 0.00281 0.00377
Zn3 0.00041 -0.00114 0.00130
Zn4 -0.00207 0.00035 -0.00035
Zn5 0.00069 -0.00083 0.00111
Zn6 0.00080 -0.00012 0.00023
Zn7 -0.00140 -0.00144 0.00500
Zn8 0.00136 -0.00002 -0.00008
Zn9 -0.00117 0.00181 0.00254
Zn10 0.00023 0.00103 0.00091
Zn11 -0.00410 -0.00511 0.01466
Zn12 0.00303 0.00065 -0.00178

Ga20 moved by 0.00072 0.01498 -0.00013
Co1 -0.00048 0.00204 0.00062
Co2 -0.00330 -0.00005 -0.00116
Co3 -0.00075 0.00176 -0.00115
Co4 -0.00833 0.00404 0.00282
Ga1 0.00052 0.00170 -0.00182
Ga2 -0.00353 0.00108 0.00157
Ga3 -0.00085 0.00112 0.00015
Ga4 -0.00056 -0.00170 0.00007
Ga5 -0.00085 0.00191 -0.00042
Ga6 -0.00046 0.00058 -0.00130
Ga7 -0.00095 -0.00168 -0.00137
Ga8 0.00242 -0.00148 0.00086
Ga9 -0.00134 0.00137 0.00041
Ga10 -0.00163 -0.00011 0.00104
Ga11 0.00171 0.00021 -0.00153
Ga12 -0.00047 -0.00147 -0.00101
Ga13 0.00022 0.00137 0.00128
Ga14 0.01138 0.00318 -0.00040
Ga15 -0.00301 -0.00208 -0.00398
Ga16 -0.00235 0.00506 -0.00020
Ga17 0.00195 -0.00087 -0.00031
Ga18 0.00005 0.00032 -0.00015
Ga19 -0.00029 0.00203 -0.00162
Ga20 0.00988 -0.08590 -0.02098
Ga21 -0.00116 0.00107 -0.00117
Ga22 -0.00067 0.00010 0.00119
Ga23 -0.00021 0.00038 -0.00304
Ga24 0.00330 -0.00241 0.00137
Ga25 -0.00088 0.00018 0.00130
Ga26 -0.00036 0.01939 0.02112
Ga27 0.00055 -0.00163 -0.00199
Ga28 0.00084 -0.00066 0.00023
Ga29 -0.00028 -0.00099 0.00059
Ga30 0.00132 0.00065 -0.00077
Ga31 0.00156 0.00037 0.00098
Ga32 0.00768 0.01019 0.00091
Zn1 -0.01635 0.03248 -0.00417
Zn2 -0.00045 0.00386 0.01266
Zn3 0.00079 -0.00072 0.00180
Zn4 -0.00172 0.00013 -0.00016
Zn5 0.00065 -0.00050 0.00124
Zn6 0.00103 -0.00029 0.00012
Zn7 -0.00137 -0.00113 -0.00062
Zn8 0.00227 0.00283 -0.00086
Zn9 -0.00131 0.00142 0.00257
Zn10 -0.00028 0.00072 0.00148
Zn11 0.00463 0.00243 -0.00629
Zn12 0.00143 -0.00034 0.00006

Ga20 moved by -0.00072 -0.01498 0.00013
Co1 -0.00049 0.00211 -0.00065
Co2 -0.00311 0.00016 -0.00307
Co3 -0.00073 0.00126 -0.00091
Co4 0.00996 -0.00773 0.00154
Ga1 0.00179 0.00106 -0.00224
Ga2 -0.00022 -0.00041 -0.00064
Ga3 -0.00106 -0.00107 -0.00026
Ga4 -0.00062 -0.00027 -0.00010
Ga5 -0.00068 0.00134 -0.00061
Ga6 -0.00024 0.00064 -0.00071
Ga7 -0.00187 -0.00198 -0.00131
Ga8 0.00228 -0.00104 0.00084
Ga9 -0.00031 0.00088 0.00053
Ga10 0.00150 0.00045 0.00088
Ga11 0.00144 -0.00044 -0.00109
Ga12 0.00171 -0.00052 0.00102
Ga13 0.00042 -0.00015 -0.00060
Ga14 -0.01144 -0.00510 0.00081
Ga15 0.00163 0.00122 0.00072
Ga16 -0.00009 -0.00458 0.00065
Ga17 0.00116 -0.00034 -0.00095
Ga18 -0.00007 0.00120 0.00072
Ga19 -0.00035 -0.00029 -0.00084
Ga20 -0.00945 0.08427 0.02199
Ga21 -0.00210 0.00031 -0.00066
Ga22 -0.00082 0.00029 0.00041
Ga23 -0.00042 0.00026 -0.00213
Ga24 0.00290 -0.00229 0.00151
Ga25 -0.00048 -0.00063 0.00089
Ga26 -0.00135 -0.01939 -0.02351
Ga27 0.00189 0.00345 0.00002
Ga28 0.00052 -0.00143 0.00115
Ga29 0.00034 -0.00122 0.00060
Ga30 0.00103 0.00008 0.00040
Ga31 -0.00183 -0.00189 0.00030
Ga32 -0.00871 -0.01084 -0.00337
Zn1 0.01541 -0.03142 0.00458
Zn2 0.00356 -0.00334 -0.01388
Zn3 0.00030 -0.00138 0.00098
Zn4 -0.00212 0.00064 0.00024
Zn5 0.00106 -0.00097 0.00028
Zn6 0.00098 0.00003 0.00053
Zn7 -0.00022 0.00163 0.00088
Zn8 0.00090 -0.00180 0.00043
Zn9 -0.00112 0.00161 0.00220
Zn10 0.00029 0.00056 0.00163
Zn11 -0.00348 -0.00282 0.01219
Zn12 0.00234 -0.00013 -0.00140

Ga20 moved by 0.00148 0.00497 0.01407
Co1 -0.00001 0.00186 -0.00002
Co2 -0.00385 -0.00009 -0.00120
Co3 -0.00116 0.00202 -0.00145
Co4 -0.01156 0.00045 0.00852
Ga1 0.00093 0.00184 -0.00185
Ga2 -0.00377 0.00085 0.00230
Ga3 -0.00102 0.00043 0.00005
Ga4 -0.00077 -0.00181 0.00005
Ga5 -0.00100 0.00133 -0.00015
Ga6 0.00067 0.00089 0.00072
Ga7 -0.00094 -0.00144 -0.00172
Ga8 0.00264 -0.00178 0.00064
Ga9 -0.00124 0.00140 0.00065
Ga10 -0.00037 0.00031 0.00093
Ga11 0.00137 0.00057 -0.00088
Ga12 -0.00043 -0.00103 -0.00088
Ga13 0.00019 0.00226 0.00197
Ga14 0.00199 -0.00051 -0.00327
Ga15 0.00284 -0.00204 -0.00114
Ga16 -0.00194 0.00210 -0.00093
Ga17 0.00161 -0.00081 -0.00059
Ga18 0.00086 -0.00031 0.00214
Ga19 -0.00013 0.00076 -0.00113
Ga20 0.01301 -0.04855 -0.07083
Ga21 -0.00154 0.00073 -0.00086
Ga22 -0.00109 0.00036 0.00134
Ga23 -0.00022 0.00013 -0.00276
Ga24 0.00327 -0.00215 0.00133
Ga25 0.00047 -0.00070 0.00206
Ga26 -0.00035 0.02816 0.02147
Ga27 0.00845 -0.00318 0.00841
Ga28 0.00099 -0.00083 0.00076
Ga29 0.00006 -0.00119 0.00060
Ga30 0.00132 0.00017 -0.00012
Ga31 0.00117 -0.00027 0.00087
Ga32 0.00287 0.00722 -0.00421
Zn1 -0.00528 0.00846 -0.00529
Zn2 -0.00206 0.01252 0.01947
Zn3 0.00051 -0.00055 0.00154
Zn4 -0.00183 -0.00003 -0.00043
Zn5 0.00076 -0.00046 0.00140
Zn6 0.00104 -0.00062 0.00011
Zn7 -0.00195 -0.00254 0.00447
Zn8 0.00169 0.00140 -0.00047
Zn9 -0.00132 0.00173 0.00241
Zn10 -0.00023 0.00073 0.00179
Zn11 -0.00703 -0.00790 0.01515
Zn12 0.00237 0.00011 -0.00094

Ga20 moved by -0.00148 -0.00497 -0.01407
Co1 -0.00096 0.00230 0.00000
Co2 -0.00252 0.00015 -0.00302
Co3 -0.00032 0.00101 -0.00060
Co4 0.01338 -0.00424 -0.00417
Ga1 0.00139 0.00091 -0.00221
Ga2 0.00004 -0.00016 -0.00136
Ga3 -0.00092 -0.00037 -0.00017
Ga4 -0.00041 -0.00017 -0.00009
Ga5 -0.00052 0.00193 -0.00088
Ga6 -0.00136 0.00033 -0.00274
Ga7 -0.00185 -0.00221 -0.00093
Ga8 0.00204 -0.00072 0.00108
Ga9 -0.00041 0.00085 0.00030
Ga10 0.00025 0.00001 0.00099
Ga11 0.00180 -0.00080 -0.00172
Ga12 0.00167 -0.00099 0.00087
Ga13 0.00047 -0.00106 -0.00128
Ga14 -0.00248 -0.00152 0.00372
Ga15 -0.00416 0.00111 -0.00213
Ga16 -0.00052 -0.00155 0.00136
Ga17 0.00152 -0.00041 -0.00067
Ga18 -0.00088 0.00182 -0.00157
Ga19 -0.00053 0.00100 -0.00132
Ga20 -0.01341 0.04892 0.07084
Ga21 -0.00173 0.00065 -0.00098
Ga22 -0.00041 0.00004 0.00026
Ga23 -0.00040 0.00053 -0.00240
Ga24 0.00292 -0.00255 0.00155
Ga25 -0.00185 0.00027 0.00010
Ga26 -0.00130 -0.02892 -0.02392
Ga27 -0.00636 0.00512 -0.01055
Ga28 0.00037 -0.00125 0.00062
Ga29 -0.00001 -0.00103 0.00058
Ga30 0.00105 0.00055 -0.00025
Ga31 -0.00143 -0.00118 0.00039
Ga32 -0.00341 -0.00761 0.00194
Zn1 0.00553 -0.00931 0.00578
Zn2 0.00488 -0.01117 -0.01978
Zn3 0.00057 -0.00155 0.00127
Zn4 -0.00201 0.00082 0.00051
Zn5 0.00095 -0.00101 0.00011
Zn6 0.00096 0.00036 0.00054
Zn7 0.00044 0.00312 -0.00433
Zn8 0.00150 -0.00037 0.00005
Zn9 -0.00112 0.00130 0.00236
Zn10 0.00025 0.00054 0.00133
Zn11 0.00788 0.00711 -0.00907
Zn12 0.00139 -0.00057 -0.00039

Ga21 moved by 0.01500 0.00000 0.00002
Co1 0.00162 0.00503 0.00213
Co2 -0.00277 0.00039 -0.00246
Co3 0.00039 -0.00050 -0.00167
Co4 0.00092 -0.00171 0.00157
Ga1 0.00112 0.00134 -0.00202
Ga2 -0.00222 0.00016 0.00078
Ga3 -0.00096 -0.00008 -0.00012
Ga4 -0.00080 -0.00062 0.00031
Ga5 -0.00093 0.00076 0.00001
Ga6 -0.00074 -0.00025 -0.00038
Ga7 -0.00172 -0.00346 -0.00153
Ga8 0.00242 -0.00142 0.00100
Ga9 0.01755 -0.01202 -0.01923
Ga10 0.00002 0.00049 0.00118
Ga11 0.00160 0.00012 -0.00044
Ga12 0.00141 -0.00016 0.00059
Ga13 -0.00006 0.00102 0.00063
Ga14 -0.00026 -0.00119 0.00015
Ga15 -0.00060 -0.00019 -0.00267
Ga16 -0.00128 0.00019 0.00054
Ga17 0.00151 -0.00127 -0.00070
Ga18 0.00399 0.00030 -0.00088
Ga19 -0.00015 0.00063 -0.00119
Ga20 -0.00005 0.00016 0.00014
Ga21 -0.06736 0.01948 -0.00522
Ga22 -0.00040 0.00159 0.00104
Ga23 -0.00057 0.00002 -0.00327
Ga24 0.01559 -0.03085 0.00282
Ga25 0.00006 0.00020 0.00061
Ga26 -0.00082 -0.00002 -0.00127
Ga27 0.00106 0.00112 -0.00040
Ga28 0.00004 -0.00088 0.00603
Ga29 -0.00073 0.00443 -0.00232
Ga30 0.00126 -0.00003 -0.00019
Ga31 0.00020 -0.00042 0.00083
Ga32 -0.00039 -0.00044 -0.00105
Zn1 0.00043 -0.00018 0.00033
Zn2 0.00140 0.00047 -0.00081
Zn3 -0.00328 0.00103 -0.00079
Zn4 -0.00193 0.00046 -0.00031
Zn5 0.00157 0.00032 0.00061
Zn6 0.01802 0.00702 0.00018
Zn7 -0.00057 0.00049 -0.00013
Zn8 0.00155 0.00058 -0.00030
Zn9 -0.00142 0.00230 0.00315
Zn10 0.00857 0.00242 0.00376
Zn11 0.00059 -0.00005 0.00296
Zn12 0.00711 0.00320 0.01797

Ga21 moved by -0.01500 0.00000 -0.00002
Co1 -0.00272 -0.00110 -0.00227
Co2 -0.00360 -0.00032 -0.00173
Co3 -0.00186 0.00352 -0.00039
Co4 0.00053 -0.00200 0.00285
Ga1 0.00121 0.00138 -0.00205
Ga2 -0.00155 0.00053 0.00016
Ga3 -0.00098 0.00014 -0.00001
Ga4 -0.00036 -0.00136 -0.00035
Ga5 -0.00059 0.00249 -0.00105
Ga6 0.00007 0.00148 -0.00163
Ga7 -0.00111 -0.00022 -0.00115
Ga8 0.00226 -0.00111 0.00069
Ga9 -0.01982 0.01495 0.02108
Ga10 -0.00015 -0.00015 0.00073
Ga11 0.00156 -0.00035 -0.00218
Ga12 -0.00017 -0.00184 -0.00060
Ga13 0.00073 0.00019 0.00004
Ga14 -0.00011 -0.00075 0.00029
Ga15 -0.00075 -0.00070 -0.00059
Ga16 -0.00118 0.00034 -0.00012
Ga17 0.00160 0.00002 -0.00058
Ga18 -0.00407 0.00125 0.00140
Ga19 -0.00048 0.00114 -0.00125
Ga20 -0.00091 -0.00073 0.00035
Ga21 0.06477 -0.01751 0.00284
Ga22 -0.00111 -0.00122 0.00056
Ga23 -0.00006 0.00065 -0.00187
Ga24 -0.00943 0.02530 0.00010
Ga25 -0.00143 -0.00067 0.00158
Ga26 -0.00097 0.00065 -0.00017
Ga27 0.00138 0.00068 -0.00161
Ga28 0.00127 -0.00122 -0.00466
Ga29 0.00088 -0.00683 0.00360
Ga30 0.00109 0.00076 -0.00016
Ga31 -0.00048 -0.00102 0.00042
Ga32 -0.00010 0.00008 -0.00135
Zn1 -0.00021 -0.00053 0.00023
Zn2 0.00177 -0.00007 -0.00081
Zn3 0.00433 -0.00328 0.00366
Zn4 -0.00192 0.00033 0.00039
Zn5 0.00015 -0.00180 0.00089
Zn6 -0.01533 -0.00675 0.00045
Zn7 -0.00099 0.00002 0.00037
Zn8 0.00165 0.00045 -0.00014
Zn9 -0.00101 0.00072 0.00160
Zn10 -0.00919 -0.00139 -0.00071
Zn11 0.00063 -0.00039 0.00276
Zn12 -0.00321 -0.00373 -0.01963

Ga21 moved by 0.00072 0.01498 -0.00013
Co1 0.00435 0.03928 0.01574
Co2 -0.00290 0.00112 -0.00370
Co3 0.00282 0.00378 -0.00174
Co4 0.00013 -0.00194 0.00169
Ga1 0.00119 0.00154 -0.00088
Ga2 -0.00148 0.00017 0.00073
Ga3 -0.00151 0.00018 -0.00004
Ga4 -0.00055 -0.00081 -0.00005
Ga5 -0.00140 0.00185 -0.00082
Ga6 -0.00013 0.00045 -0.00064
Ga7 -0.00541 0.00286 -0.00199
Ga8 0.00254 -0.00148 0.00129
Ga9 -0.01789 0.00318 0.01234
Ga10 -0.00016 0.00073 0.00065
Ga11 0.00287 0.00097 -0.00182
Ga12 0.00389 0.00077 0.00122
Ga13 -0.00142 0.00304 0.00295
Ga14 -0.00057 -0.00102 -0.00028
Ga15 -0.00072 -0.00028 -0.00225
Ga16 -0.00089 0.00011 0.00032
Ga17 0.00139 0.00011 -0.00037
Ga18 0.00132 0.00034 0.00057
Ga19 -0.00011 0.00081 -0.00089
Ga20 -0.00003 0.00010 0.00011
Ga21 0.01269 -0.12947 -0.02028
Ga22 -0.00043 0.00154 0.00092
Ga23 0.00024 0.00125 -0.00118
Ga24 -0.02897 0.04110 -0.00024
Ga25 -0.00044 -0.00063 0.00168
Ga26 -0.00110 0.00054 -0.00092
Ga27 0.00114 0.00116 -0.00091
Ga28 0.00322 -0.00148 0.00808
Ga29 0.00800 0.00592 -0.00721
Ga30 0.00051 -0.00006 0.00014
Ga31 0.00006 0.00015 0.00119
Ga32 -0.00115 -0.00003 -0.00122
Zn1 0.00026 -0.00054 0.00045
Zn2 0.00131 0.00005 -0.00028
Zn3 0.00001 0.01571 -0.01650
Zn4 -0.00123 0.00079 0.00041
Zn5 0.00174 0.00106 -0.00002
Zn6 0.01231 0.00349 -0.00012
Zn7 -0.00046 0.00018 0.00038
Zn8 0.00202 0.00037 -0.00064
Zn9 -0.00093 0.00145 0.00188
Zn10 0.00074 0.00238 0.00225
Zn11 0.00043 -0.00025 0.00255
Zn12 0.00469 -0.00055 0.00749

Ga21 moved by -0.00072 -0.01498 0.00013
Co1 -0.00494 -0.03250 -0.01445
Co2 -0.00348 -0.00102 -0.00054
Co3 -0.00435 -0.00085 -0.00030
Co4 0.00133 -0.00176 0.00273
Ga1 0.00114 0.00116 -0.00319
Ga2 -0.00225 0.00053 0.00020
Ga3 -0.00043 -0.00012 -0.00006
Ga4 -0.00062 -0.00117 0.00001
Ga5 -0.00013 0.00142 -0.00020
Ga6 -0.00054 0.00079 -0.00137
Ga7 0.00254 -0.00646 -0.00070
Ga8 0.00214 -0.00105 0.00041
Ga9 0.01605 -0.00101 -0.01124
Ga10 0.00002 -0.00041 0.00126
Ga11 0.00030 -0.00122 -0.00077
Ga12 -0.00260 -0.00269 -0.00119
Ga13 0.00206 -0.00174 -0.00220
Ga14 0.00019 -0.00094 0.00072
Ga15 -0.00064 -0.00062 -0.00099
Ga16 -0.00156 0.00043 0.00011
Ga17 0.00174 -0.00135 -0.00091
Ga18 -0.00134 0.00118 0.00001
Ga19 -0.00055 0.00095 -0.00154
Ga20 -0.00092 -0.00067 0.00038
Ga21 -0.01808 0.12996 0.01697
Ga22 -0.00109 -0.00118 0.00068
Ga23 -0.00088 -0.00058 -0.00398
Ga24 0.03697 -0.04807 0.00325
Ga25 -0.00091 0.00015 0.00052
Ga26 -0.00069 0.00008 -0.00053
Ga27 0.00129 0.00064 -0.00110
Ga28 -0.00186 -0.00068 -0.00668
Ga29 -0.00824 -0.00847 0.00875
Ga30 0.00188 0.00078 -0.00053
Ga31 -0.00033 -0.00157 0.00008
Ga32 0.00066 -0.00035 -0.00119
Zn1 -0.00004 -0.00017 0.00011
Zn2 0.00186 0.00036 -0.00135
Zn3 0.00115 -0.01703 0.01845
Zn4 -0.00262 -0.00001 -0.00032
Zn5 -0.00001 -0.00249 0.00152
Zn6 -0.00999 -0.00376 0.00077
Zn7 -0.00111 0.00034 -0.00015
Zn8 0.00117 0.00066 0.00021
Zn9 -0.00151 0.00158 0.00288
Zn10 -0.00077 -0.00110 0.00085
Zn11 0.00081 -0.00019 0.00318
Zn12 -0.00078 0.00022 -0.00857

Ga21 moved by 0.00148 0.00497 0.01407
Co1 0.00517 0.02855 0.01275
Co2 -0.00353 0.00132 -0.00241
Co3 0.00180 0.00192 -0.00080
Co4 0.00001 -0.00131 0.00079
Ga1 0.00121 0.00130 -0.00158
Ga2 -0.00164 0.00049 0.00021
Ga3 -0.00124 0.00033 -0.00006
Ga4 -0.00049 -0.00113 -0.00011
Ga5 -0.00077 0.00154 -0.00070
Ga6 0.00014 -0.00008 -0.00061
Ga7 -0.00330 -0.00030 -0.00209
Ga8 0.00263 -0.00132 0.00134
Ga9 -0.02622 0.01041 0.01427
Ga10 -0.00018 -0.00099 0.00223
Ga11 0.00201 0.00093 -0.00186
Ga12 0.00216 0.00054 0.00121
Ga13 -0.00117 0.00196 0.00284
Ga14 -0.00040 -0.00138 0.00053
Ga15 -0.00132 0.00051 -0.00284
Ga16 -0.00132 0.00053 -0.00023
Ga17 0.00154 -0.00151 -0.00063
Ga18 0.00047 0.00127 0.00158
Ga19 -0.00004 0.00092 -0.00049
Ga20 -0.00023 -0.00036 0.00032
Ga21 -0.00477 -0.05989 -0.08823
Ga22 -0.00062 0.00110 0.00097
Ga23 -0.00096 0.00272 -0.00117
Ga24 -0.00594 0.00962 -0.00187
Ga25 -0.00082 0.00003 0.00141
Ga26 -0.00080 0.00011 -0.00065
Ga27 0.00120 0.00062 -0.00057
Ga28 0.00764 0.00050 0.01428
Ga29 -0.00102 -0.00344 0.00287
Ga30 0.00112 0.00043 -0.00013
Ga31 0.00014 0.00013 0.00002
Ga32 -0.00090 -0.00015 -0.00059
Zn1 0.00011 -0.00035 0.00030
Zn2 0.00174 0.00104 -0.00104
Zn3 -0.00145 -0.01020 0.00281
Zn4 -0.00171 0.00031 0.00013
Zn5 0.00122 0.00012 0.00014
Zn6 0.00755 0.00215 -0.00185
Zn7 -0.00078 -0.00010 0.00026
Zn8 0.00159 0.00052 -0.00020
Zn9 -0.00055 0.00136 0.00249
Zn10 0.00172 0.00217 -0.00001
Zn11 -0.00131 -0.00056 0.00572
Zn12 0.02228 0.00761 0.04124

Ga21 moved by -0.00148 -0.00497 -0.01407
Co1 -0.00602 -0.02286 -0.01247
Co2 -0.00284 -0.00123 -0.00177
Co3 -0.00331 0.00114 -0.00125
Co4 0.00143 -0.00241 0.00361
Ga1 0.00111 0.00141 -0.00251
Ga2 -0.00209 0.00019 0.00071
Ga3 -0.00069 -0.00027 -0.00008
Ga4 -0.00069 -0.00085 0.00007
Ga5 -0.00075 0.00172 -0.00034
Ga6 -0.00081 0.00131 -0.00141
Ga7 0.00049 -0.00336 -0.00060
Ga8 0.00204 -0.00120 0.00036
Ga9 0.02380 -0.00790 -0.01309
Ga10 0.00005 0.00132 -0.00031
Ga11 0.00113 -0.00115 -0.00075
Ga12 -0.00091 -0.00250 -0.00120
Ga13 0.00182 -0.00069 -0.00212
Ga14 0.00001 -0.00058 -0.00009
Ga15 -0.00004 -0.00141 -0.00043
Ga16 -0.00116 0.00000 0.00064
Ga17 0.00157 0.00025 -0.00067
Ga18 -0.00048 0.00025 -0.00100
Ga19 -0.00058 0.00083 -0.00196
Ga20 -0.00072 -0.00019 0.00015
Ga21 0.00337 0.05934 0.08803
Ga22 -0.00088 -0.00071 0.00063
Ga23 0.00031 -0.00204 -0.00398
Ga24 0.01206 -0.01411 0.00490
Ga25 -0.00057 -0.00049 0.00078
Ga26 -0.00098 0.00050 -0.00079
Ga27 0.00124 0.00118 -0.00143
Ga28 -0.00598 -0.00251 -0.01229
Ga29 0.00109 0.00125 -0.00176
Ga30 0.00126 0.00031 -0.00023
Ga31 -0.00041 -0.00157 0.00121
Ga32 0.00039 -0.00022 -0.00179
Zn1 0.00011 -0.00036 0.00026
Zn2 0.00143 -0.00063 -0.00059
Zn3 0.00257 0.00819 0.00004
Zn4 -0.00214 0.00047 -0.00004
Zn5 0.00051 -0.00156 0.00135
Zn6 -0.00559 -0.00245 0.00242
Zn7 -0.00078 0.00061 -0.00001
Zn8 0.00160 0.00051 -0.00024
Zn9 -0.00188 0.00166 0.00225
Zn10 -0.00174 -0.00088 0.00313
Zn11 0.00254 0.00012 0.00001
Zn12 -0.01991 -0.00843 -0.04536

Ga22 moved by 0.01500 0.00000 0.00002
Co1 0.00002 0.00105 -0.00046
Co2 -0.00258 0.00046 -0.00088
Co3 0.02328 -0.00815 -0.00895
Co4 0.00114 -0.00266 0.00297
Ga1 0.00120 0.00062 -0.00176
Ga2 -0.00173 0.00060 0.00044
Ga3 -0.00085 -0.00069 0.00006
Ga4 -0.00021 -0.00022 -0.00008
Ga5 0.01845 0.01502 -0.00073
Ga6 -0.00023 0.00045 -0.00077
Ga7 -0.00105 -0.00075 -0.00115
Ga8 0.00545 -0.00289 -0.00026
Ga9 -0.00077 0.00186 -0.00017
Ga10 0.00076 0.00090 0.00103
Ga11 0.00165 -0.00008 -0.00136
Ga12 -0.00008 -0.00036 -0.00099
Ga13 0.00009 0.00017 0.00033
Ga14 -0.00014 -0.00125 0.00034
Ga15 -0.00048 -0.00068 -0.00182
Ga16 -0.00053 0.00061 0.00002
Ga17 0.00151 -0.00145 0.00010
Ga18 -0.00022 0.00090 0.00028
Ga19 -0.00164 0.00022 0.00062
Ga20 -0.00078 -0.00020 -0.00012
Ga21 -0.00129 0.00099 -0.00093
Ga22 -0.08578 0.02355 0.00855
Ga23 0.00004 0.00451 -0.01056
Ga24 0.01123 0.00043 0.00352
Ga25 0.01820 -0.00240 0.01385
Ga26 -0.00080 0.00003 -0.00071
Ga27 0.00138 0.00108 -0.00134
Ga28 0.00069 -0.00066 0.00086
Ga29 -0.00768 -0.00432 -0.00208
Ga30 0.00170 -0.00156 -0.00290
Ga31 -0.00005 -0.00077 0.00109
Ga32 -0.00056 0.00002 -0.00125
Zn1 0.00013 -0.00034 -0.00004
Zn2 0.00180 0.00015 -0.00075
Zn3 0.00016 -0.00110 0.00166
Zn4 -0.00299 -0.00315 -0.00539
Zn5 0.00741 -0.01830 0.00100
Zn6 0.00150 -0.00008 0.00019
Zn7 -0.00039 0.00175 -0.00472
Zn8 0.00176 0.00094 0.00030
Zn9 0.00740 -0.00092 0.00958
Zn10 0.00054 -0.00255 0.00171
Zn11 0.00117 -0.00022 0.00247
Zn12 0.00217 -0.00057 -0.00078

Ga22 moved by -0.01500 0.00000 -0.00002
Co1 -0.00098 0.00315 0.00042
Co2 -0.00381 -0.00037 -0.00332
Co3 -0.02643 0.01214 0.00792
Co4 0.00032 -0.00105 0.00145
Ga1 0.00113 0.00212 -0.00231
Ga2 -0.00200 0.00009 0.00049
Ga3 -0.00108 0.00076 -0.00017
Ga4 -0.00096 -0.00175 0.00004
Ga5 -0.02074 -0.01241 -0.00019
Ga6 -0.00046 0.00076 -0.00125
Ga7 -0.00177 -0.00292 -0.00151
Ga8 -0.00078 0.00035 0.00193
Ga9 -0.00089 0.00038 0.00113
Ga10 -0.00089 -0.00057 0.00087
Ga11 0.00152 -0.00017 -0.00124
Ga12 0.00134 -0.00162 0.00100
Ga13 0.00055 0.00106 0.00037
Ga14 -0.00024 -0.00069 0.00009
Ga15 -0.00088 -0.00024 -0.00142
Ga16 -0.00195 -0.00008 0.00041
Ga17 0.00162 0.00023 -0.00133
Ga18 0.00020 0.00060 0.00027
Ga19 0.00100 0.00154 -0.00308
Ga20 -0.00017 -0.00037 0.00060
Ga21 -0.00200 0.00037 -0.00091
Ga22 0.08588 -0.02328 -0.00843
Ga23 -0.00059 -0.00378 0.00517
Ga24 -0.00483 -0.00492 -0.00058
Ga25 -0.01870 0.00186 -0.01085
Ga26 -0.00099 0.00059 -0.00073
Ga27 0.00105 0.00072 -0.00068
Ga28 0.00067 -0.00143 0.00053
Ga29 0.00775 0.00192 0.00313
Ga30 0.00065 0.00232 0.00258
Ga31 -0.00020 -0.00067 0.00018
Ga32 0.00007 -0.00038 -0.00116
Zn1 0.00008 -0.00036 0.00060
Zn2 0.00137 0.00025 -0.00087
Zn3 0.00093 -0.00100 0.00111
Zn4 -0.00094 0.00400 0.00560
Zn5 -0.00564 0.01637 0.00046
Zn6 0.00050 -0.00018 0.00047
Zn7 -0.00117 -0.00124 0.00499
Zn8 0.00143 0.00008 -0.00074
Zn9 -0.01012 0.00411 -0.00513
Zn10 -0.00052 0.00382 0.00140
Zn11 0.00008 -0.00023 0.00325
Zn12 0.00159 0.00010 -0.00055

Ga22 moved by 0.00072 0.01498 -0.00013
Co1 -0.00083 0.00220 0.00058
Co2 -0.00350 0.00006 -0.00149
Co3 -0.01170 0.00750 0.00038
Co4 0.00090 -0.00140 0.00225
Ga1 0.00143 0.00111 -0.00176
Ga2 -0.00220 0.00041 0.00062
Ga3 -0.00151 0.00009 -0.00034
Ga4 -0.00044 -0.00086 -0.00049
Ga5 0.00998 0.00576 -0.00096
Ga6 -0.00043 0.00030 -0.00069
Ga7 -0.00035 0.00098 -0.00239
Ga8 0.00109 -0.00071 0.00221
Ga9 -0.00082 0.00072 0.00038
Ga10 -0.00084 -0.00003 0.00002
Ga11 0.00122 0.00041 -0.00126
Ga12 -0.00069 -0.00097 0.00003
Ga13 0.00044 0.00090 0.00002
Ga14 -0.00041 -0.00073 0.00029
Ga15 -0.00090 -0.00081 -0.00156
Ga16 -0.00101 0.00030 -0.00056
Ga17 0.00172 -0.00032 -0.00126
Ga18 0.00023 0.00070 0.00029
Ga19 -0.00079 0.00110 -0.00042
Ga20 -0.00037 -0.00038 0.00041
Ga21 -0.00022 0.00203 -0.00057
Ga22 0.01807 -0.07766 -0.02510
Ga23 0.00189 0.00354 -0.00999
Ga24 0.00465 0.00339 0.00270
Ga25 -0.00136 -0.00330 -0.00097
Ga26 -0.00098 0.00018 -0.00043
Ga27 0.00055 0.00117 -0.00066
Ga28 0.00082 -0.00077 0.00041
Ga29 0.00130 0.02396 0.02397
Ga30 0.00056 0.00111 0.00046
Ga31 0.00015 -0.00043 0.00075
Ga32 -0.00028 -0.00028 -0.00121
Zn1 0.00004 -0.00031 0.00067
Zn2 0.00173 -0.00001 -0.00115
Zn3 0.00035 -0.00117 0.00156
Zn4 -0.00393 0.00295 0.01409
Zn5 -0.01315 0.02480 -0.00122
Zn6 0.00100 0.00061 0.00034
Zn7 -0.00109 -0.00110 -0.00085
Zn8 0.00201 0.00068 -0.00042
Zn9 -0.00421 -0.00024 0.00052
Zn10 -0.00092 0.00458 0.00132
Zn11 0.00067 -0.00017 0.00257
Zn12 0.00212 0.00013 -0.00111

Ga22 moved by -0.00072 -0.01498 0.00013
Co1 -0.00011 0.00192 -0.00059
Co2 -0.00288 0.00002 -0.00272
Co3 0.00999 -0.00450 -0.00234
Co4 0.00055 -0.00232 0.00216
Ga1 0.00090 0.00161 -0.00231
Ga2 -0.00155 0.00026 0.00029
Ga3 -0.00043 -0.00003 0.00022
Ga4 -0.00071 -0.00111 0.00044
Ga5 -0.01176 -0.00251 -0.00004
Ga6 -0.00025 0.00092 -0.00134
Ga7 -0.00243 -0.00466 -0.00029
Ga8 0.00359 -0.00179 -0.00053
Ga9 -0.00082 0.00150 0.00058
Ga10 0.00070 0.00037 0.00189
Ga11 0.00194 -0.00065 -0.00134
Ga12 0.00193 -0.00102 -0.00003
Ga13 0.00023 0.00032 0.00068
Ga14 0.00005 -0.00123 0.00015
Ga15 -0.00046 -0.00009 -0.00169
Ga16 -0.00146 0.00023 0.00098
Ga17 0.00139 -0.00090 0.00000
Ga18 -0.00027 0.00081 0.00026
Ga19 0.00014 0.00068 -0.00204
Ga20 -0.00060 -0.00019 0.00007
Ga21 -0.00306 -0.00059 -0.00128
Ga22 -0.02043 0.07860 0.02616
Ga23 -0.00244 -0.00292 0.00465
Ga24 0.00177 -0.00797 0.00022
Ga25 -0.00007 0.00284 0.00311
Ga26 -0.00081 0.00045 -0.00100
Ga27 0.00188 0.00063 -0.00135
Ga28 0.00054 -0.00133 0.00097
Ga29 -0.00133 -0.02525 -0.02171
Ga30 0.00182 -0.00039 -0.00083
Ga31 -0.00041 -0.00100 0.00051
Ga32 -0.00021 -0.00008 -0.00118
Zn1 0.00018 -0.00040 -0.00013
Zn2 0.00144 0.00042 -0.00046
Zn3 0.00075 -0.00094 0.00121
Zn4 0.00015 -0.00223 -0.01438
Zn5 0.01586 -0.02769 0.00273
Zn6 0.00099 -0.00087 0.00031
Zn7 -0.00046 0.00163 0.00106
Zn8 0.00118 0.00035 0.00000
Zn9 0.00181 0.00322 0.00425
Zn10 0.00093 -0.00327 0.00176
Zn11 0.00057 -0.00027 0.00315
Zn12 0.00165 -0.00057 -0.00024

Ga22 moved by 0.00148 0.00497 0.01407
Co1 -0.00091 0.00127 0.00083
Co2 -0.00256 -0.00001 -0.00243
Co3 -0.01302 0.00355 0.00648
Co4 0.00044 -0.00129 0.00188
Ga1 0.00154 0.00166 -0.00269
Ga2 -0.00192 0.00051 0.00046
Ga3 -0.00105 0.00006 -0.00060
Ga4 0.00065 -0.00027 0.00115
Ga5 0.00170 0.00227 -0.00406
Ga6 -0.00045 -0.00013 -0.00068
Ga7 -0.00110 -0.00051 -0.00186
Ga8 0.00055 -0.00072 0.00316
Ga9 -0.00110 0.00082 0.00079
Ga10 -0.00127 0.00061 0.00029
Ga11 0.00159 0.00022 -0.00102
Ga12 0.00028 -0.00041 -0.00002
Ga13 0.00061 0.00036 0.00029
Ga14 -0.00041 -0.00078 0.00030
Ga15 -0.00091 -0.00037 -0.00160
Ga16 -0.00197 0.00011 0.00019
Ga17 0.00201 -0.00150 0.00104
Ga18 -0.00017 0.00071 0.00015
Ga19 0.00066 0.00097 -0.00189
Ga20 -0.00047 0.00006 0.00068
Ga21 -0.00092 0.00125 -0.00069
Ga22 0.00630 -0.04926 -0.06802
Ga23 -0.00524 -0.00649 0.00472
Ga24 0.00310 0.00148 -0.00095
Ga25 0.01128 -0.00407 0.01167
Ga26 -0.00102 0.00000 -0.00079
Ga27 0.00213 0.00082 0.00044
Ga28 0.00088 -0.00091 0.00077
Ga29 0.00090 0.03024 0.02130
Ga30 0.00061 0.00234 0.00154
Ga31 0.00026 -0.00057 0.00036
Ga32 -0.00037 -0.00030 -0.00123
Zn1 0.00009 -0.00005 0.00059
Zn2 0.00211 -0.00004 -0.00137
Zn3 0.00046 -0.00091 0.00181
Zn4 -0.00517 0.01289 0.02151
Zn5 -0.00474 0.00732 -0.00361
Zn6 0.00123 -0.00006 0.00030
Zn7 -0.00209 -0.00238 0.00486
Zn8 0.00192 0.00055 -0.00053
Zn9 0.00279 -0.00065 0.00352
Zn10 -0.00018 0.00227 0.00099
Zn11 0.00101 -0.00036 0.00266
Zn12 0.00196 -0.00033 -0.00068

Ga22 moved by -0.00148 -0.00497 -0.01407
Co1 -0.00006 0.00290 -0.00086
Co2 -0.00381 0.00008 -0.00181
Co3 0.01117 -0.00047 -0.00845
Co4 0.00101 -0.00243 0.00254
Ga1 0.00078 0.00108 -0.00141
Ga2 -0.00184 0.00015 0.00043
Ga3 -0.00086 0.00000 0.00050
Ga4 -0.00181 -0.00170 -0.00119
Ga5 -0.00310 0.00106 0.00303
Ga6 -0.00022 0.00136 -0.00134
Ga7 -0.00171 -0.00315 -0.00081
Ga8 0.00411 -0.00180 -0.00147
Ga9 -0.00055 0.00140 0.00016
Ga10 0.00113 -0.00024 0.00164
Ga11 0.00157 -0.00045 -0.00158
Ga12 0.00094 -0.00157 0.00003
Ga13 0.00004 0.00087 0.00040
Ga14 0.00004 -0.00118 0.00014
Ga15 -0.00044 -0.00054 -0.00166
Ga16 -0.00052 0.00044 0.00024
Ga17 0.00110 0.00029 -0.00233
Ga18 0.00013 0.00080 0.00041
Ga19 -0.00131 0.00078 -0.00056
Ga20 -0.00048 -0.00063 -0.00019
Ga21 -0.00237 0.00012 -0.00114
Ga22 -0.00841 0.04890 0.07024
Ga23 0.00488 0.00736 -0.01010
Ga24 0.00314 -0.00616 0.00375
Ga25 -0.01217 0.00345 -0.00932
Ga26 -0.00076 0.00062 -0.00064
Ga27 0.00030 0.00096 -0.00240
Ga28 0.00047 -0.00118 0.00061
Ga29 -0.00097 -0.03102 -0.01932
Ga30 0.00175 -0.00158 -0.00190
Ga31 -0.00052 -0.00087 0.00089
Ga32 -0.00013 -0.00007 -0.00117
Zn1 0.00013 -0.00065 -0.00005
Zn2 0.00106 0.00045 -0.00024
Zn3 0.00063 -0.00121 0.00097
Zn4 0.00172 -0.01303 -0.02288
Zn5 0.00644 -0.00873 0.00520
Zn6 0.00078 -0.00020 0.00036
Zn7 0.00047 0.00282 -0.00451
Zn8 0.00126 0.00047 0.00009
Zn9 -0.00530 0.00372 0.00124
Zn10 0.00021 -0.00100 0.00213
Zn11 0.00023 -0.00009 0.00305
Zn12 0.00183 -0.00012 -0.00066

Ga23 moved by 0.01500 0.00000 0.00002
Co1 -0.00057 0.00197 0.00012
Co2 -0.00214 0.00069 -0.00233
Co3 0.00338 0.00204 0.00155
Co4 0.00028 -0.00216 0.00274
Ga1 0.00132 -0.00239 -0.00726
Ga2 -0.00170 0.00054 0.00059
Ga3 -0.00020 0.00012 0.00148
Ga4 0.00242 0.00005 0.00148
Ga5 -0.00143 0.00143 -0.00003
Ga6 0.00012 0.00003 -0.00159
Ga7 -0.00125 -0.00148 -0.00108
Ga8 0.00242 0.00058 0.00168
Ga9 -0.00084 0.00102 0.00037
Ga10 0.00023 0.00034 0.00157
Ga11 0.00120 -0.00012 -0.00141
Ga12 0.00075 -0.00088 0.00021
Ga13 0.00040 0.00064 0.00010
Ga14 -0.00029 -0.00104 0.00032
Ga15 -0.00062 0.00018 -0.00188
Ga16 -0.00283 0.00024 0.00066
Ga17 0.03336 -0.00813 0.02017
Ga18 0.00031 0.00180 -0.00015
Ga19 0.01635 0.01800 -0.02317
Ga20 0.00016 -0.00021 0.00023
Ga21 -0.00189 0.00125 -0.00176
Ga22 -0.00046 0.00226 -0.00527
Ga23 -0.07414 -0.01635 -0.00873
Ga24 0.00816 -0.00045 0.01468
Ga25 0.00059 -0.00009 0.00111
Ga26 -0.00102 -0.00001 -0.00105
Ga27 0.00122 0.00090 -0.00077
Ga28 0.00068 -0.00085 0.00057
Ga29 -0.00017 -0.00142 -0.00010
Ga30 0.00127 0.00041 -0.00063
Ga31 -0.00044 -0.00065 -0.00161
Ga32 0.00027 -0.00015 -0.00093
Zn1 0.00014 -0.00014 0.00042
Zn2 0.00147 0.00081 -0.00066
Zn3 0.00055 -0.00173 0.00128
Zn4 -0.00148 0.01298 0.00164
Zn5 0.00112 -0.00079 0.00051
Zn6 0.00091 0.00007 0.00049
Zn7 -0.00091 -0.00005 -0.00019
Zn8 0.00177 0.00095 0.00070
Zn9 0.00678 -0.00077 0.00412
Zn10 0.00057 -0.00045 0.00146
Zn11 0.00031 0.00065 0.00263
Zn12 0.00388 -0.00961 -0.00229

Ga23 moved by -0.01500 0.00000 -0.00002
Co1 -0.00039 0.00220 -0.00015
Co2 -0.00421 -0.00061 -0.00186
Co3 -0.00488 0.00097 -0.00354
Co4 0.00117 -0.00157 0.00168
Ga1 0.00088 0.00514 0.00321
Ga2 -0.00202 0.00012 0.00032
Ga3 -0.00173 -0.00004 -0.00164
Ga4 -0.00353 -0.00211 -0.00152
Ga5 -0.00008 0.00180 -0.00097
Ga6 -0.00078 0.00120 -0.00044
Ga7 -0.00156 -0.00218 -0.00158
Ga8 0.00224 -0.00302 0.00004
Ga9 -0.00080 0.00123 0.00059
Ga10 -0.00037 -0.00001 0.00033
Ga11 0.00196 -0.00011 -0.00120
Ga12 0.00048 -0.00110 -0.00022
Ga13 0.00025 0.00058 0.00059
Ga14 -0.00009 -0.00092 0.00013
Ga15 -0.00074 -0.00107 -0.00138
Ga16 0.00035 0.00029 -0.00021
Ga17 -0.03166 0.00752 -0.02262
Ga18 -0.00039 -0.00026 0.00070
Ga19 -0.01645 -0.01556 0.01981
Ga20 -0.00112 -0.00036 0.00023
Ga21 -0.00138 0.00011 -0.00007
Ga22 -0.00108 -0.00192 0.00703
Ga23 0.07385 0.01575 0.00495
Ga24 -0.00205 -0.00416 -0.01148
Ga25 -0.00196 -0.00035 0.00108
Ga26 -0.00077 0.00063 -0.00039
Ga27 0.00121 0.00091 -0.00123
Ga28 0.00068 -0.00123 0.00081
Ga29 0.00022 -0.00079 0.00131
Ga30 0.00110 0.00032 0.00025
Ga31 0.00020 -0.00076 0.00289
Ga32 -0.00077 -0.00021 -0.00148
Zn1 0.00008 -0.00058 0.00013
Zn2 0.00170 -0.00041 -0.00097
Zn3 0.00055 -0.00038 0.00150
Zn4 -0.00222 -0.01230 -0.00153
Zn5 0.00060 -0.00065 0.00097
Zn6 0.00111 -0.00033 0.00017
Zn7 -0.00065 0.00057 0.00042
Zn8 0.00144 0.00006 -0.00118
Zn9 -0.00874 0.00370 0.00080
Zn10 -0.00053 0.00175 0.00167
Zn11 0.00092 -0.00110 0.00308
Zn12 -0.00005 0.00926 0.00096

Ga23 moved by 0.00072 0.01498 -0.00013
Co1 -0.00103 0.00287 -0.00074
Co2 -0.00201 0.00089 -0.00357
Co3 -0.00254 0.00195 -0.00179
Co4 0.00065 -0.00267 0.00293
Ga1 -0.00279 0.00359 0.00917
Ga2 -0.00195 -0.00013 -0.00007
Ga3 -0.00011 -0.00024 0.00101
Ga4 0.00120 -0.00098 0.00076
Ga5 -0.00212 0.00167 -0.00083
Ga6 -0.00079 0.00206 -0.00157
Ga7 -0.00166 -0.00146 -0.00147
Ga8 -0.00057 0.00060 -0.00155
Ga9 -0.00108 0.00142 0.00039
Ga10 -0.00043 -0.00014 0.00118
Ga11 0.00102 -0.00031 -0.00177
Ga12 0.00043 -0.00049 -0.00031
Ga13 0.00035 0.00102 0.00012
Ga14 0.00023 -0.00096 0.00015
Ga15 -0.00064 -0.00001 -0.00110
Ga16 -0.00186 0.00096 0.00068
Ga17 -0.00729 -0.00478 -0.00519
Ga18 0.00233 0.00278 0.00006
Ga19 0.01573 0.00993 -0.01616
Ga20 -0.00022 -0.00023 -0.00002
Ga21 -0.00196 0.00164 0.00127
Ga22 0.00342 0.00333 -0.00832
Ga23 -0.01950 -0.06600 0.00988
Ga24 0.00559 -0.00205 0.01062
Ga25 -0.00096 -0.00051 0.00132
Ga26 -0.00122 0.00071 -0.00119
Ga27 0.00149 0.00101 -0.00093
Ga28 0.00080 -0.00103 0.00081
Ga29 0.00078 -0.00104 0.00077
Ga30 0.00116 0.00032 -0.00036
Ga31 -0.00018 -0.00080 -0.00046
Ga32 0.00038 -0.00051 -0.00127
Zn1 -0.00002 -0.00058 0.00013
Zn2 0.00187 -0.00018 -0.00090
Zn3 0.00041 -0.00068 0.00085
Zn4 0.00961 0.03297 0.00098
Zn5 0.00135 0.00139 -0.00089
Zn6 0.00098 -0.00040 -0.00006
Zn7 -0.00070 0.00030 -0.00016
Zn8 0.00166 0.00053 0.00076
Zn9 0.00350 -0.00037 0.00344
Zn10 -0.00035 0.00102 0.00206
Zn11 0.00178 0.00110 0.00264
Zn12 -0.00474 0.01251 -0.00130

Ga23 moved by -0.00072 -0.01498 0.00013
Co1 0.00005 0.00125 0.00070
Co2 -0.00436 -0.00083 -0.00069
Co3 0.00105 0.00106 -0.00027
Co4 0.00080 -0.00107 0.00147
Ga1 0.00519 -0.00095 -0.01360
Ga2 -0.00178 0.00080 0.00099
Ga3 -0.00183 0.00030 -0.00114
Ga4 -0.00234 -0.00101 -0.00079
Ga5 0.00060 0.00156 -0.00019
Ga6 0.00014 -0.00079 -0.00045
Ga7 -0.00116 -0.00219 -0.00119
Ga8 0.00529 -0.00310 0.00326
Ga9 -0.00058 0.00084 0.00056
Ga10 0.00028 0.00047 0.00073
Ga11 0.00215 0.00006 -0.00083
Ga12 0.00080 -0.00151 0.00031
Ga13 0.00031 0.00022 0.00057
Ga14 -0.00060 -0.00102 0.00028
Ga15 -0.00071 -0.00087 -0.00215
Ga16 -0.00060 -0.00042 -0.00025
Ga17 0.01047 0.00347 0.00398
Ga18 -0.00233 -0.00124 0.00050
Ga19 -0.01595 -0.00819 0.01325
Ga20 -0.00073 -0.00034 0.00049
Ga21 -0.00131 -0.00029 -0.00309
Ga22 -0.00506 -0.00291 0.01017
Ga23 0.01957 0.06850 -0.01437
Ga24 0.00059 -0.00281 -0.00769
Ga25 -0.00041 0.00005 0.00087
Ga26 -0.00056 -0.00008 -0.00024
Ga27 0.00094 0.00080 -0.00107
Ga28 0.00056 -0.00106 0.00057
Ga29 -0.00071 -0.00115 0.00043
Ga30 0.00121 0.00041 -0.00001
Ga31 -0.00010 -0.00065 0.00174
Ga32 -0.00086 0.00014 -0.00114
Zn1 0.00023 -0.00015 0.00044
Zn2 0.00129 0.00058 -0.00074
Zn3 0.00069 -0.00140 0.00192
Zn4 -0.01427 -0.03420 -0.00103
Zn5 0.00039 -0.00290 0.00245
Zn6 0.00103 0.00013 0.00072
Zn7 -0.00086 0.00021 0.00041
Zn8 0.00155 0.00048 -0.00120
Zn9 -0.00599 0.00340 0.00129
Zn10 0.00037 0.00026 0.00106
Zn11 -0.00055 -0.00152 0.00307
Zn12 0.00809 -0.01235 -0.00011

Ga23 moved by 0.00148 0.00497 0.01407
Co1 -0.00075 0.00248 -0.00013
Co2 -0.00258 -0.00037 -0.00363
Co3 0.00012 0.00111 0.00211
Co4 0.00130 -0.00204 0.00231
Ga1 -0.00226 0.00971 0.01248
Ga2 -0.00158 -0.00014 0.00056
Ga3 0.00006 -0.00021 0.00170
Ga4 0.00185 -0.00063 -0.00009
Ga5 -0.00046 0.00215 -0.00023
Ga6 -0.00068 0.00091 -0.00135
Ga7 -0.00147 -0.00179 -0.00134
Ga8 -0.00020 0.00156 -0.00105
Ga9 -0.00090 0.00138 0.00044
Ga10 -0.00035 0.00009 0.00141
Ga11 0.00094 -0.00044 -0.00091
Ga12 0.00050 -0.00084 -0.00006
Ga13 0.00051 0.00038 0.00040
Ga14 0.00012 -0.00082 -0.00015
Ga15 -0.00069 -0.00040 -0.00095
Ga16 -0.00007 0.00160 -0.00106
Ga17 0.01938 -0.00541 0.00920
Ga18 -0.00028 0.00123 0.00040
Ga19 -0.01445 -0.00928 0.00478
Ga20 -0.00058 -0.00068 0.00014
Ga21 -0.00245 0.00243 0.00074
Ga22 -0.00685 -0.00516 0.00779
Ga23 -0.01962 -0.01213 -0.07336
Ga24 0.01930 0.00584 0.03014
Ga25 -0.00085 -0.00057 0.00261
Ga26 -0.00124 0.00025 -0.00050
Ga27 0.00189 0.00092 -0.00087
Ga28 0.00078 -0.00104 0.00083
Ga29 0.00010 -0.00091 0.00235
Ga30 0.00159 -0.00005 -0.00083
Ga31 -0.00086 -0.00169 0.00367
Ga32 -0.00006 -0.00051 -0.00111
Zn1 -0.00001 -0.00083 0.00021
Zn2 0.00144 -0.00054 -0.00107
Zn3 0.00047 -0.00091 0.00123
Zn4 0.00307 0.01330 -0.00397
Zn5 0.00062 -0.00051 0.00105
Zn6 0.00094 -0.00019 0.00031
Zn7 -0.00118 0.00073 -0.00004
Zn8 0.00255 0.00060 0.00046
Zn9 0.00208 0.00099 0.00296
Zn10 -0.00055 0.00054 0.00244
Zn11 0.00090 0.00009 0.00310
Zn12 0.00042 -0.00019 -0.00308

Ga23 moved by -0.00148 -0.00497 -0.01407
Co1 -0.00022 0.00166 0.00010
Co2 -0.00379 0.00043 -0.00068
Co3 -0.00163 0.00190 -0.00413
Co4 0.00017 -0.00169 0.00208
Ga1 0.00487 -0.00762 -0.01734
Ga2 -0.00215 0.00083 0.00035
Ga3 -0.00198 0.00027 -0.00184
Ga4 -0.00303 -0.00136 0.00007
Ga5 -0.00105 0.00110 -0.00081
Ga6 -0.00001 0.00033 -0.00067
Ga7 -0.00134 -0.00187 -0.00133
Ga8 0.00487 -0.00407 0.00275
Ga9 -0.00075 0.00088 0.00050
Ga10 0.00023 0.00024 0.00051
Ga11 0.00221 0.00017 -0.00169
Ga12 0.00072 -0.00116 0.00006
Ga13 0.00015 0.00085 0.00029
Ga14 -0.00050 -0.00114 0.00058
Ga15 -0.00067 -0.00051 -0.00229
Ga16 -0.00240 -0.00107 0.00148
Ga17 -0.01667 0.00440 -0.01050
Ga18 0.00023 0.00028 0.00016
Ga19 0.01391 0.01118 -0.00707
Ga20 -0.00038 0.00011 0.00033
Ga21 -0.00087 -0.00102 -0.00257
Ga22 0.00513 0.00532 -0.00604
Ga23 0.01826 0.01304 0.06687
Ga24 -0.01199 -0.00999 -0.02540
Ga25 -0.00051 0.00009 -0.00039
Ga26 -0.00053 0.00039 -0.00092
Ga27 0.00053 0.00089 -0.00112
Ga28 0.00058 -0.00106 0.00054
Ga29 -0.00008 -0.00128 -0.00113
Ga30 0.00077 0.00078 0.00045
Ga31 0.00057 0.00023 -0.00244
Ga32 -0.00044 0.00015 -0.00130
Zn1 0.00024 0.00013 0.00036
Zn2 0.00173 0.00094 -0.00055
Zn3 0.00062 -0.00119 0.00153
Zn4 -0.00696 -0.01264 0.00426
Zn5 0.00109 -0.00095 0.00046
Zn6 0.00107 -0.00008 0.00035
Zn7 -0.00038 -0.00021 0.00028
Zn8 0.00061 0.00043 -0.00087
Zn9 -0.00450 0.00203 0.00175
Zn10 0.00057 0.00074 0.00069
Zn11 0.00035 -0.00053 0.00261
Zn12 0.00337 -0.00032 0.00169

Ga24 moved by 0.01500 0.00000 0.00002
Co1 -0.00068 0.00234 0.00000
Co2 -0.00312 -0.00061 -0.00354
Co3 0.03578 -0.01372 0.01408
Co4 0.00079 -0.00193 0.00129
Ga1 0.00087 0.00144 -0.00187
Ga2 -0.00174 0.00018 0.00054
Ga3 -0.00069 0.00047 -0.00005
Ga4 -0.00024 -0.00090 0.00076
Ga5 0.00027 -0.00146 -0.00157
Ga6 -0.00069 0.00035 -0.00088
Ga7 -0.00027 -0.00187 -0.00164
Ga8 0.00205 -0.00103 0.00121
Ga9 -0.00094 0.00145 0.00172
Ga10 0.00059 -0.00044 0.00013
Ga11 0.00162 -0.00011 -0.00116
Ga12 0.00113 -0.00024 0.00067
Ga13 0.00057 0.00069 0.00045
Ga14 -0.00018 -0.00094 0.00009
Ga15 -0.00052 -0.00064 -0.00122
Ga16 -0.00097 0.00024 0.00003
Ga17 0.00113 0.00001 -0.00154
Ga18 0.00111 0.00145 -0.00111
Ga19 -0.00035 0.00109 -0.00127
Ga20 -0.00059 -0.00007 0.00037
Ga21 0.01085 -0.03250 0.00002
Ga22 0.00719 0.00114 -0.00043
Ga23 0.00481 0.00271 0.01262
Ga24 -0.09838 0.04604 -0.01299
Ga25 -0.00779 -0.00107 0.00073
Ga26 -0.00107 0.00019 -0.00074
Ga27 0.00247 0.00096 -0.00091
Ga28 0.00027 -0.00137 0.00033
Ga29 0.01376 -0.00011 -0.00477
Ga30 0.00230 0.00171 0.00802
Ga31 -0.00063 -0.00141 0.00022
Ga32 0.00023 -0.00006 -0.00135
Zn1 0.00030 -0.00056 0.00053
Zn2 0.00116 0.00031 -0.00100
Zn3 0.00076 -0.00129 0.00108
Zn4 -0.00142 0.00111 0.00065
Zn5 0.00102 -0.00129 0.00032
Zn6 0.00150 -0.00015 0.00074
Zn7 -0.00064 -0.00134 0.00224
Zn8 0.00134 0.00018 -0.00034
Zn9 0.00699 -0.00995 -0.01404
Zn10 0.01739 0.01215 -0.00013
Zn11 0.00048 -0.00017 0.00340
Zn12 0.00216 -0.00101 0.00033

Ga24 moved by -0.01500 0.00000 -0.00002
Co1 -0.00029 0.00178 -0.00004
Co2 -0.00326 0.00067 -0.00068
Co3 -0.03519 0.01534 -0.01498
Co4 0.00066 -0.00179 0.00312
Ga1 0.00145 0.00127 -0.00222
Ga2 -0.00200 0.00051 0.00038
Ga3 -0.00125 -0.00041 -0.00007
Ga4 -0.00091 -0.00107 -0.00078
Ga5 -0.00178 0.00472 0.00053
Ga6 0.00001 0.00086 -0.00114
Ga7 -0.00254 -0.00180 -0.00103
Ga8 0.00262 -0.00148 0.00050
Ga9 -0.00072 0.00082 -0.00075
Ga10 -0.00074 0.00077 0.00178
Ga11 0.00155 -0.00013 -0.00145
Ga12 0.00010 -0.00175 -0.00066
Ga13 0.00008 0.00054 0.00024
Ga14 -0.00020 -0.00101 0.00035
Ga15 -0.00084 -0.00026 -0.00203
Ga16 -0.00149 0.00030 0.00040
Ga17 0.00196 -0.00122 0.00023
Ga18 -0.00113 0.00006 0.00166
Ga19 -0.00030 0.00066 -0.00115
Ga20 -0.00036 -0.00050 0.00011
Ga21 -0.01417 0.03468 -0.00188
Ga22 -0.00888 -0.00096 0.00204
Ga23 -0.00539 -0.00211 -0.01801
Ga24 0.10209 -0.05012 0.01523
Ga25 0.00649 0.00079 0.00134
Ga26 -0.00071 0.00044 -0.00070
Ga27 -0.00004 0.00084 -0.00109
Ga28 0.00109 -0.00073 0.00105
Ga29 -0.01419 -0.00208 0.00638
Ga30 0.00004 -0.00100 -0.00832
Ga31 0.00037 -0.00002 0.00105
Ga32 -0.00073 -0.00031 -0.00105
Zn1 -0.00008 -0.00016 0.00003
Zn2 0.00201 0.00009 -0.00062
Zn3 0.00032 -0.00081 0.00169
Zn4 -0.00243 -0.00035 -0.00057
Zn5 0.00070 -0.00017 0.00119
Zn6 0.00050 -0.00011 -0.00008
Zn7 -0.00091 0.00182 -0.00196
Zn8 0.00186 0.00085 -0.00010
Zn9 -0.00911 0.01260 0.01826
Zn10 -0.01663 -0.01036 0.00315
Zn11 0.00075 -0.00027 0.00233
Zn12 0.00163 0.00054 -0.00169

Ga24 moved by 0.00072 0.01498 -0.00013
Co1 -0.00082 0.00256 -0.00082
Co2 -0.00297 0.00074 -0.00163
Co3 -0.02244 0.01348 -0.00784
Co4 0.00021 -0.00178 0.00194
Ga1 0.00067 0.00159 -0.00233
Ga2 -0.00162 0.00004 0.00050
Ga3 -0.00068 0.00020 -0.00023
Ga4 -0.00024 -0.00110 0.00045
Ga5 -0.00153 0.00641 -0.00088
Ga6 -0.00027 0.00069 -0.00106
Ga7 -0.00105 -0.00075 -0.00182
Ga8 0.00201 -0.00069 0.00060
Ga9 -0.00011 0.00084 -0.00057
Ga10 0.00023 -0.00002 0.00081
Ga11 0.00153 -0.00061 -0.00095
Ga12 0.00039 -0.00069 0.00032
Ga13 0.00082 0.00116 0.00085
Ga14 -0.00020 -0.00137 0.00030
Ga15 -0.00071 -0.00036 -0.00241
Ga16 -0.00116 0.00052 0.00047
Ga17 0.00142 -0.00015 -0.00141
Ga18 0.00039 0.00124 -0.00201
Ga19 -0.00011 0.00094 -0.00078
Ga20 -0.00057 -0.00033 0.00049
Ga21 -0.03000 0.04616 -0.00150
Ga22 0.00217 0.00575 0.00256
Ga23 0.00166 0.00079 0.00601
Ga24 0.04712 -0.10266 0.01494
Ga25 0.00163 0.02670 -0.01928
Ga26 -0.00104 0.00036 -0.00080
Ga27 0.00090 0.00035 -0.00020
Ga28 0.00079 -0.00017 0.00134
Ga29 -0.00227 -0.00635 0.00202
Ga30 0.00079 -0.00197 -0.00058
Ga31 -0.00006 -0.00041 0.00068
Ga32 -0.00003 0.00002 -0.00105
Zn1 0.00011 -0.00048 -0.00003
Zn2 0.00150 0.00027 -0.00093
Zn3 0.00074 -0.00134 0.00201
Zn4 -0.00149 0.00119 0.00002
Zn5 0.00094 -0.00030 0.00059
Zn6 0.00191 0.00159 0.00068
Zn7 -0.00105 0.00100 -0.00061
Zn8 0.00118 0.00051 -0.00039
Zn9 -0.00835 0.00369 0.01066
Zn10 0.00875 0.00333 0.00063
Zn11 0.00053 -0.00051 0.00259
Zn12 0.00040 -0.00010 -0.00140

Ga24 moved by -0.00072 -0.01498 0.00013
Co1 -0.00021 0.00167 0.00079
Co2 -0.00341 -0.00066 -0.00257
Co3 0.02137 -0.01041 0.00593
Co4 0.00125 -0.00194 0.00247
Ga1 0.00165 0.00112 -0.00175
Ga2 -0.00211 0.00064 0.00042
Ga3 -0.00125 -0.00014 0.00011
Ga4 -0.00093 -0.00088 -0.00049
Ga5 0.00002 -0.00322 -0.00015
Ga6 -0.00041 0.00053 -0.00096
Ga7 -0.00175 -0.00293 -0.00085
Ga8 0.00265 -0.00185 0.00110
Ga9 -0.00153 0.00145 0.00153
Ga10 -0.00036 0.00034 0.00109
Ga11 0.00163 0.00036 -0.00167
Ga12 0.00082 -0.00129 -0.00032
Ga13 -0.00016 0.00007 -0.00017
Ga14 -0.00017 -0.00058 0.00013
Ga15 -0.00064 -0.00053 -0.00084
Ga16 -0.00131 0.00001 -0.00004
Ga17 0.00167 -0.00107 0.00015
Ga18 -0.00042 0.00026 0.00254
Ga19 -0.00055 0.00082 -0.00165
Ga20 -0.00040 -0.00024 0.00000
Ga21 0.02493 -0.04250 -0.00038
Ga22 -0.00389 -0.00547 -0.00101
Ga23 -0.00227 -0.00001 -0.01119
Ga24 -0.03956 0.09672 -0.01292
Ga25 -0.00305 -0.02833 0.02260
Ga26 -0.00074 0.00027 -0.00064
Ga27 0.00154 0.00144 -0.00183
Ga28 0.00056 -0.00192 0.00004
Ga29 0.00241 0.00423 -0.00088
Ga30 0.00154 0.00270 0.00015
Ga31 -0.00020 -0.00102 0.00060
Ga32 -0.00046 -0.00037 -0.00136
Zn1 0.00011 -0.00024 0.00059
Zn2 0.00167 0.00012 -0.00070
Zn3 0.00034 -0.00075 0.00076
Zn4 -0.00237 -0.00042 0.00006
Zn5 0.00079 -0.00123 0.00089
Zn6 0.00009 -0.00184 -0.00001
Zn7 -0.00052 -0.00049 0.00086
Zn8 0.00201 0.00051 -0.00004
Zn9 0.00603 -0.00056 -0.00601
Zn10 -0.00857 -0.00206 0.00247
Zn11 0.00071 0.00008 0.00311
Zn12 0.00341 -0.00039 0.00007

Ga24 moved by 0.00148 0.00497 0.01407
Co1 -0.00085 0.00493 0.00012
Co2 -0.00263 -0.00132 -0.00360
Co3 0.00810 -0.00036 0.00488
Co4 0.00075 -0.00203 0.00208
Ga1 -0.00011 0.00135 -0.00360
Ga2 -0.00211 0.00039 0.00036
Ga3 -0.00079 0.00006 -0.00075
Ga4 0.00003 -0.00073 0.00069
Ga5 -0.00151 0.00208 -0.00111
Ga6 -0.00039 0.00084 -0.00112
Ga7 -0.00135 -0.00175 -0.00155
Ga8 0.00187 -0.00022 0.00091
Ga9 -0.00028 0.00058 0.00055
Ga10 -0.00093 0.00073 0.00248
Ga11 0.00139 0.00015 -0.00133
Ga12 0.00058 -0.00212 0.00030
Ga13 0.00051 0.00069 0.00047
Ga14 -0.00034 -0.00157 0.00039
Ga15 -0.00046 -0.00056 -0.00131
Ga16 -0.00152 0.00011 0.00045
Ga17 0.00051 -0.00013 -0.00153
Ga18 -0.00058 -0.00003 -0.00013
Ga19 -0.00100 -0.00095 0.00270
Ga20 -0.00062 -0.00034 0.00026
Ga21 -0.00839 0.01079 -0.00401
Ga22 0.00284 0.00318 -0.00163
Ga23 0.01253 0.00862 0.02426
Ga24 -0.00380 -0.01763 -0.05317
Ga25 -0.00377 -0.01265 0.00449
Ga26 -0.00081 0.00032 -0.00041
Ga27 0.00147 0.00065 -0.00109
Ga28 0.00077 -0.00067 0.00092
Ga29 -0.00305 -0.00172 0.00452
Ga30 0.00559 0.00265 0.01009
Ga31 -0.00004 -0.00053 0.00160
Ga32 -0.00002 -0.00017 -0.00134
Zn1 0.00026 -0.00034 0.00017
Zn2 0.00194 0.00000 -0.00112
Zn3 0.00126 -0.00083 0.00195
Zn4 -0.00142 0.00039 -0.00045
Zn5 0.00119 -0.00026 0.00085
Zn6 0.00149 -0.00029 0.00035
Zn7 -0.00064 -0.00026 0.00135
Zn8 0.00116 0.00026 -0.00034
Zn9 -0.01498 0.00958 0.01062
Zn10 0.00399 0.00193 -0.00086
Zn11 0.00109 -0.00038 0.00240
Zn12 0.00309 -0.00242 0.00024

Ga24 moved by -0.00148 -0.00497 -0.01407
Co1 -0.00012 -0.00077 -0.00017
Co2 -0.00374 0.00143 -0.00056
Co3 -0.00959 0.00329 -0.00709
Co4 0.00070 -0.00170 0.00233
Ga1 0.00242 0.00139 -0.00047
Ga2 -0.00163 0.00029 0.00055
Ga3 -0.00114 0.00000 0.00063
Ga4 -0.00119 -0.00124 -0.00072
Ga5 -0.00002 0.00120 0.00008
Ga6 -0.00028 0.00040 -0.00092
Ga7 -0.00146 -0.00193 -0.00112
Ga8 0.00280 -0.00232 0.00078
Ga9 -0.00137 0.00168 0.00041
Ga10 0.00080 -0.00041 -0.00054
Ga11 0.00177 -0.00040 -0.00127
Ga12 0.00065 0.00012 -0.00030
Ga13 0.00014 0.00054 0.00021
Ga14 -0.00004 -0.00039 0.00004
Ga15 -0.00089 -0.00033 -0.00194
Ga16 -0.00093 0.00042 -0.00004
Ga17 0.00260 -0.00109 0.00025
Ga18 0.00054 0.00154 0.00070
Ga19 0.00037 0.00273 -0.00519
Ga20 -0.00034 -0.00023 0.00022
Ga21 0.00519 -0.00960 0.00204
Ga22 -0.00438 -0.00282 0.00324
Ga23 -0.01420 -0.00856 -0.03128
Ga24 0.01046 0.01414 0.05836
Ga25 0.00239 0.01219 -0.00248
Ga26 -0.00097 0.00031 -0.00102
Ga27 0.00096 0.00114 -0.00091
Ga28 0.00060 -0.00140 0.00047
Ga29 0.00298 -0.00052 -0.00336
Ga30 -0.00304 -0.00187 -0.01005
Ga31 -0.00023 -0.00091 -0.00034
Ga32 -0.00047 -0.00019 -0.00105
Zn1 -0.00004 -0.00037 0.00038
Zn2 0.00123 0.00040 -0.00051
Zn3 -0.00017 -0.00128 0.00081
Zn4 -0.00243 0.00039 0.00054
Zn5 0.00052 -0.00121 0.00065
Zn6 0.00053 0.00004 0.00030
Zn7 -0.00093 0.00078 -0.00111
Zn8 0.00202 0.00076 -0.00011
Zn9 0.01314 -0.00680 -0.00610
Zn10 -0.00406 -0.00072 0.00393
Zn11 0.00014 -0.00006 0.00331
Zn12 0.00073 0.00194 -0.00157

Ga25 moved by 0.01500 0.00000 0.00002
Co1 0.00031 0.00439 0.00024
Co2 -0.00284 -0.00035 -0.00336
Co3 0.02247 0.01176 -0.00377
Co4 0.00260 0.00034 -0.00139
Ga1 0.00156 0.00153 -0.00225
Ga2 -0.00160 0.00045 0.00081
Ga3 -0.00095 -0.00040 0.00006
Ga4 -0.00054 -0.00092 -0.00029
Ga5 0.02286 -0.02100 -0.02574
Ga6 -0.00043 0.00028 -0.00119
Ga7 -0.00190 -0.00103 -0.00090
Ga8 0.00291 -0.00027 0.00045
Ga9 -0.00110 0.00089 0.00088
Ga10 0.00013 -0.00072 0.00025
Ga11 0.00177 -0.00007 -0.00142
Ga12 0.00128 -0.00142 0.00100
Ga13 0.00057 0.00111 -0.00037
Ga14 -0.00030 0.00014 0.00007
Ga15 -0.00087 -0.00025 -0.00119
Ga16 -0.00133 -0.00008 0.00034
Ga17 0.00159 -0.00034 -0.00051
Ga18 0.00043 0.00043 0.00027
Ga19 -0.00044 0.00086 -0.00168
Ga20 -0.00038 -0.00048 0.00154
Ga21 -0.00090 0.00088 -0.00120
Ga22 0.01728 -0.00117 0.01148
Ga23 0.00096 -0.00001 -0.00277
Ga24 -0.00404 0.00018 -0.00194
Ga25 -0.08474 -0.00892 0.04215
Ga26 -0.00130 -0.00042 -0.00045
Ga27 0.00643 0.00506 -0.02724
Ga28 0.00068 -0.00121 0.00095
Ga29 0.00478 -0.00164 -0.00005
Ga30 0.00209 0.00630 0.00339
Ga31 -0.00039 -0.00040 0.00071
Ga32 0.00105 -0.00083 -0.00076
Zn1 0.00016 -0.00002 0.00083
Zn2 0.00156 0.00045 -0.00069
Zn3 0.00061 -0.00143 0.00125
Zn4 -0.00148 0.00096 -0.00019
Zn5 0.00184 0.00543 0.00435
Zn6 0.00105 -0.00012 0.00035
Zn7 0.00572 -0.00099 0.00395
Zn8 0.00156 0.00026 -0.00061
Zn9 -0.00106 0.00143 0.00044
Zn10 -0.00004 0.00183 0.00094
Zn11 0.00062 -0.00025 0.00361
Zn12 0.00174 -0.00023 -0.00032

Ga25 moved by -0.01500 0.00000 -0.00002
Co1 -0.00126 -0.00025 -0.00026
Co2 -0.00355 0.00040 -0.00088
Co3 -0.02247 -0.00772 0.00114
Co4 -0.00117 -0.00406 0.00582
Ga1 0.00076 0.00121 -0.00182
Ga2 -0.00213 0.00024 0.00011
Ga3 -0.00099 0.00047 -0.00018
Ga4 -0.00063 -0.00106 0.00025
Ga5 -0.02355 0.02340 0.02370
Ga6 -0.00025 0.00095 -0.00082
Ga7 -0.00092 -0.00261 -0.00180
Ga8 0.00176 -0.00225 0.00127
Ga9 -0.00056 0.00137 0.00007
Ga10 -0.00028 0.00104 0.00166
Ga11 0.00140 -0.00017 -0.00117
Ga12 -0.00004 -0.00055 -0.00100
Ga13 0.00009 0.00012 0.00105
Ga14 -0.00010 -0.00209 0.00038
Ga15 -0.00049 -0.00067 -0.00206
Ga16 -0.00114 0.00062 0.00008
Ga17 0.00152 -0.00087 -0.00075
Ga18 -0.00046 0.00108 0.00028
Ga19 -0.00021 0.00092 -0.00078
Ga20 -0.00057 -0.00010 -0.00105
Ga21 -0.00238 0.00048 -0.00064
Ga22 -0.01962 0.00169 -0.01068
Ga23 -0.00158 0.00066 -0.00238
Ga24 0.01023 -0.00505 0.00496
Ga25 0.08133 0.00831 -0.03770
Ga26 -0.00049 0.00105 -0.00099
Ga27 -0.00364 -0.00324 0.02519
Ga28 0.00067 -0.00088 0.00043
Ga29 -0.00468 -0.00046 0.00125
Ga30 0.00027 -0.00547 -0.00373
Ga31 0.00014 -0.00103 0.00056
Ga32 -0.00154 0.00045 -0.00165
Zn1 0.00005 -0.00069 -0.00028
Zn2 0.00161 -0.00004 -0.00093
Zn3 0.00047 -0.00068 0.00152
Zn4 -0.00236 -0.00018 0.00026
Zn5 -0.00010 -0.00700 -0.00292
Zn6 0.00097 -0.00015 0.00031
Zn7 -0.00712 0.00144 -0.00355
Zn8 0.00164 0.00076 0.00017
Zn9 -0.00135 0.00159 0.00431
Zn10 0.00008 -0.00054 0.00217
Zn11 0.00061 -0.00019 0.00211
Zn12 0.00203 -0.00023 -0.00102

Ga25 moved by 0.00072 0.01498 -0.00013
Co1 0.00034 0.00434 0.00016
Co2 -0.00278 -0.00085 -0.00352
Co3 0.01152 0.00865 -0.00340
Co4 0.00221 -0.00080 0.00049
Ga1 0.00166 0.00175 -0.00203
Ga2 -0.00210 0.00062 0.00092
Ga3 -0.00095 0.00069 0.00004
Ga4 -0.00048 -0.00128 -0.00035
Ga5 -0.01677 0.00489 0.01067
Ga6 -0.00058 0.00107 -0.00036
Ga7 -0.00070 -0.00199 -0.00191
Ga8 0.00242 -0.00091 0.00218
Ga9 -0.00113 0.00143 0.00053
Ga10 -0.00030 0.00015 0.00229
Ga11 0.00161 0.00059 -0.00137
Ga12 0.00035 0.00170 -0.00194
Ga13 0.00122 0.00132 -0.00012
Ga14 -0.00017 0.00011 0.00095
Ga15 -0.00058 -0.00062 -0.00144
Ga16 -0.00152 0.00033 0.00002
Ga17 0.00158 -0.00077 -0.00070
Ga18 0.00039 0.00121 -0.00001
Ga19 -0.00038 0.00054 -0.00197
Ga20 -0.00030 0.00009 -0.00038
Ga21 -0.00115 0.00029 -0.00056
Ga22 -0.00205 -0.00288 -0.00145
Ga23 -0.00012 0.00002 -0.00287
Ga24 0.00189 0.02591 -0.02217
Ga25 -0.01414 -0.06249 0.02469
Ga26 -0.00171 0.00098 -0.00149
Ga27 0.00578 0.00140 -0.01784
Ga28 0.00079 -0.00080 0.00062
Ga29 0.00006 0.00186 0.00212
Ga30 0.00490 0.00654 0.00606
Ga31 0.00021 -0.00046 0.00035
Ga32 0.00001 -0.00052 -0.00132
Zn1 -0.00005 -0.00029 0.00159
Zn2 0.00155 0.00019 -0.00046
Zn3 0.00059 -0.00150 0.00124
Zn4 -0.00177 0.00063 0.00025
Zn5 0.00711 0.00750 0.00811
Zn6 0.00164 -0.00010 0.00024
Zn7 -0.00037 -0.00168 -0.00001
Zn8 0.00156 0.00011 0.00008
Zn9 -0.00147 0.00177 0.00102
Zn10 -0.00011 0.00137 0.00157
Zn11 0.00057 -0.00030 0.00267
Zn12 0.00171 0.00018 -0.00119

Ga25 moved by -0.00072 -0.01498 0.00013
Co1 -0.00134 -0.00025 -0.00021
Co2 -0.00359 0.00095 -0.00069
Co3 -0.01233 -0.00545 0.00114
Co4 -0.00078 -0.00292 0.00394
Ga1 0.00067 0.00099 -0.00204
Ga2 -0.00163 0.00007 0.00000
Ga3 -0.00098 -0.00062 -0.00015
Ga4 -0.00068 -0.00070 0.00032
Ga5 0.01553 -0.00150 -0.01185
Ga6 -0.00010 0.00015 -0.00166
Ga7 -0.00211 -0.00168 -0.00077
Ga8 0.00225 -0.00162 -0.00048
Ga9 -0.00051 0.00081 0.00042
Ga10 0.00019 0.00017 -0.00037
Ga11 0.00155 -0.00084 -0.00124
Ga12 0.00093 -0.00385 0.00197
Ga13 -0.00058 -0.00010 0.00082
Ga14 -0.00022 -0.00206 -0.00050
Ga15 -0.00078 -0.00029 -0.00182
Ga16 -0.00094 0.00021 0.00041
Ga17 0.00153 -0.00044 -0.00056
Ga18 -0.00042 0.00030 0.00056
Ga19 -0.00028 0.00123 -0.00049
Ga20 -0.00065 -0.00067 0.00085
Ga21 -0.00210 0.00110 -0.00129
Ga22 0.00066 0.00320 0.00312
Ga23 -0.00050 0.00063 -0.00230
Ga24 0.00436 -0.02942 0.02396
Ga25 0.01180 0.06079 -0.02048
Ga26 -0.00007 -0.00037 0.00007
Ga27 -0.00322 0.00066 0.01551
Ga28 0.00056 -0.00128 0.00074
Ga29 -0.00003 -0.00401 -0.00093
Ga30 -0.00242 -0.00565 -0.00623
Ga31 -0.00048 -0.00097 0.00090
Ga32 -0.00050 0.00013 -0.00107
Zn1 0.00027 -0.00042 -0.00103
Zn2 0.00162 0.00022 -0.00116
Zn3 0.00049 -0.00061 0.00154
Zn4 -0.00208 0.00015 -0.00019
Zn5 -0.00575 -0.00939 -0.00708
Zn6 0.00036 -0.00016 0.00043
Zn7 -0.00123 0.00219 0.00022
Zn8 0.00164 0.00092 -0.00052
Zn9 -0.00097 0.00126 0.00375
Zn10 0.00013 -0.00008 0.00154
Zn11 0.00067 -0.00014 0.00305
Zn12 0.00207 -0.00064 -0.00015

Ga25 moved by 0.00148 0.00497 0.01407
Co1 -0.00016 0.00132 0.00032
Co2 -0.00267 0.00015 -0.00148
Co3 -0.00617 0.00104 0.00563
Co4 0.00351 -0.00046 0.00034
Ga1 0.00131 0.00118 -0.00167
Ga2 -0.00143 0.00040 0.00069
Ga3 -0.00118 0.00024 0.00015
Ga4 -0.00037 -0.00119 0.00080
Ga5 -0.02400 0.01513 0.01186
Ga6 -0.00039 0.00090 -0.00074
Ga7 -0.00018 -0.00284 -0.00136
Ga8 0.00156 -0.00114 0.00306
Ga9 -0.00053 0.00131 0.00061
Ga10 -0.00064 0.00168 0.00105
Ga11 0.00154 0.00011 -0.00142
Ga12 0.00078 0.00111 -0.00120
Ga13 -0.00056 -0.00052 -0.00058
Ga14 0.00088 -0.00082 -0.00010
Ga15 -0.00046 -0.00050 -0.00085
Ga16 -0.00127 0.00015 0.00016
Ga17 0.00156 -0.00078 -0.00032
Ga18 -0.00046 0.00091 -0.00010
Ga19 -0.00051 0.00093 -0.00047
Ga20 -0.00090 0.00004 0.00111
Ga21 -0.00188 0.00114 -0.00066
Ga22 0.01164 -0.00323 0.01099
Ga23 -0.00014 0.00042 -0.00129
Ga24 0.00180 -0.01258 0.00404
Ga25 0.02672 -0.00212 -0.12109
Ga26 -0.00095 -0.00074 -0.00126
Ga27 -0.02191 -0.01321 0.07092
Ga28 0.00058 -0.00108 0.00018
Ga29 0.00149 -0.00174 0.00046
Ga30 0.00354 0.00604 0.00163
Ga31 0.00042 -0.00072 0.00060
Ga32 0.00013 0.00055 -0.00144
Zn1 -0.00012 -0.00045 0.00195
Zn2 0.00121 0.00015 -0.00043
Zn3 0.00057 -0.00128 0.00135
Zn4 -0.00146 0.00017 0.00093
Zn5 0.00505 0.01056 0.00919
Zn6 0.00084 -0.00013 0.00057
Zn7 0.00061 -0.00145 0.00009
Zn8 0.00174 0.00041 -0.00037
Zn9 -0.00229 0.00057 0.00424
Zn10 0.00021 0.00062 0.00214
Zn11 0.00066 -0.00014 0.00247
Zn12 0.00229 -0.00013 -0.00074

Ga25 moved by -0.00148 -0.00497 -0.01407
Co1 -0.00082 0.00285 -0.00036
Co2 -0.00370 -0.00003 -0.00274
Co3 0.00446 0.00182 -0.00757
Co4 -0.00206 -0.00325 0.00410
Ga1 0.00102 0.00157 -0.00241
Ga2 -0.00232 0.00029 0.00022
Ga3 -0.00075 -0.00017 -0.00026
Ga4 -0.00079 -0.00080 -0.00085
Ga5 0.02326 -0.01222 -0.01306
Ga6 -0.00030 0.00034 -0.00127
Ga7 -0.00266 -0.00082 -0.00133
Ga8 0.00313 -0.00140 -0.00143
Ga9 -0.00112 0.00093 0.00033
Ga10 0.00053 -0.00137 0.00084
Ga11 0.00162 -0.00036 -0.00118
Ga12 0.00045 -0.00312 0.00123
Ga13 0.00125 0.00178 0.00127
Ga14 -0.00126 -0.00114 0.00057
Ga15 -0.00090 -0.00042 -0.00240
Ga16 -0.00118 0.00040 0.00027
Ga17 0.00155 -0.00043 -0.00095
Ga18 0.00043 0.00060 0.00065
Ga19 -0.00015 0.00084 -0.00198
Ga20 -0.00003 -0.00064 -0.00061
Ga21 -0.00141 0.00023 -0.00117
Ga22 -0.01372 0.00379 -0.00962
Ga23 -0.00050 0.00024 -0.00391
Ga24 0.00440 0.00786 -0.00100
Ga25 -0.02648 0.00363 0.12079
Ga26 -0.00084 0.00138 -0.00018
Ga27 0.02302 0.01395 -0.06987
Ga28 0.00077 -0.00101 0.00120
Ga29 -0.00144 -0.00047 0.00073
Ga30 -0.00113 -0.00516 -0.00194
Ga31 -0.00069 -0.00071 0.00066
Ga32 -0.00062 -0.00092 -0.00093
Zn1 0.00034 -0.00023 -0.00136
Zn2 0.00195 0.00025 -0.00117
Zn3 0.00053 -0.00082 0.00142
Zn4 -0.00242 0.00061 -0.00089
Zn5 -0.00369 -0.01276 -0.00810
Zn6 0.00117 -0.00014 0.00008
Zn7 -0.00214 0.00193 0.00014
Zn8 0.00145 0.00061 -0.00007
Zn9 -0.00012 0.00248 0.00050
Zn10 -0.00020 0.00066 0.00097
Zn11 0.00057 -0.00031 0.00326
Zn12 0.00149 -0.00034 -0.00061

Ga26 moved by 0.01500 0.00000 0.00002
Co1 0.00277 0.00426 0.00366
Co2 -0.00166 0.00151 -0.00268
Co3 -0.00032 0.00124 0.00008
Co4 0.03885 0.01730 0.01671
Ga1 0.00120 0.00208 -0.00182
Ga2 -0.00177 0.00001 0.00047
Ga3 -0.00167 -0.00064 -0.00022
Ga4 -0.00044 -0.00087 -0.00042
Ga5 -0.00097 0.00136 -0.00037
Ga6 -0.00020 -0.00011 -0.00099
Ga7 -0.00068 -0.00169 -0.00233
Ga8 0.00264 -0.00095 0.00045
Ga9 -0.00067 0.00095 -0.00004
Ga10 -0.00029 -0.00065 0.00028
Ga11 0.00258 -0.00053 -0.00144
Ga12 0.01511 0.00776 0.03945
Ga13 0.01957 -0.00241 -0.00833
Ga14 0.00007 0.00154 0.00106
Ga15 0.00062 0.00051 0.00200
Ga16 0.00866 -0.01572 0.02109
Ga17 0.00141 -0.00013 -0.00122
Ga18 0.00021 0.00114 -0.00001
Ga19 0.00093 0.00077 -0.00082
Ga20 -0.00702 0.00048 0.00108
Ga21 -0.00156 0.00048 -0.00076
Ga22 -0.00066 0.00011 0.00068
Ga23 -0.00044 0.00000 -0.00284
Ga24 0.00292 -0.00249 0.00160
Ga25 -0.00109 -0.00103 0.00135
Ga26 -0.10537 -0.02517 -0.05838
Ga27 0.00518 0.00072 -0.00020
Ga28 0.00089 -0.00097 0.00153
Ga29 0.00054 -0.00096 0.00088
Ga30 0.00095 -0.00026 -0.00045
Ga31 -0.00140 0.00678 -0.00277
Ga32 0.01514 -0.00357 -0.00910
Zn1 0.00039 0.00008 0.00044
Zn2 0.00204 -0.00025 -0.00154
Zn3 0.00036 -0.00099 0.00118
Zn4 -0.00174 0.00067 -0.00025
Zn5 0.00056 0.00047 0.00013
Zn6 0.00164 -0.00082 -0.00051
Zn7 -0.00066 0.00752 -0.00277
Zn8 0.00183 0.00053 -0.00014
Zn9 -0.00142 0.00128 0.00230
Zn10 -0.00010 0.00027 0.00164
Zn11 0.00087 0.00028 0.00305
Zn12 0.00219 0.00010 -0.00071

Ga26 moved by -0.01500 0.00000 -0.00002
Co1 -0.00377 -0.00014 -0.00372
Co2 -0.00473 -0.00144 -0.00154
Co3 -0.00117 0.00175 -0.00212
Co4 -0.03505 -0.01947 -0.01090
Ga1 0.00112 0.00065 -0.00225
Ga2 -0.00198 0.00068 0.00046
Ga3 -0.00025 0.00070 0.00012
Ga4 -0.00073 -0.00111 0.00038
Ga5 -0.00056 0.00187 -0.00063
Ga6 -0.00048 0.00134 -0.00104
Ga7 -0.00214 -0.00196 -0.00034
Ga8 0.00203 -0.00158 0.00124
Ga9 -0.00099 0.00128 0.00099
Ga10 0.00014 0.00099 0.00162
Ga11 0.00060 0.00029 -0.00116
Ga12 -0.01362 -0.00986 -0.04011
Ga13 -0.01823 0.00354 0.00862
Ga14 -0.00044 -0.00348 -0.00062
Ga15 -0.00196 -0.00143 -0.00523
Ga16 -0.01093 0.01589 -0.02008
Ga17 0.00170 -0.00108 -0.00006
Ga18 -0.00023 0.00037 0.00057
Ga19 -0.00159 0.00100 -0.00165
Ga20 0.00613 -0.00122 -0.00078
Ga21 -0.00172 0.00089 -0.00107
Ga22 -0.00084 0.00029 0.00092
Ga23 -0.00019 0.00065 -0.00234
Ga24 0.00327 -0.00221 0.00130
Ga25 -0.00029 0.00058 0.00083
Ga26 0.10070 0.02498 0.05560
Ga27 -0.00276 0.00113 -0.00180
Ga28 0.00047 -0.00113 -0.00016
Ga29 -0.00048 -0.00124 0.00031
Ga30 0.00142 0.00099 0.00008
Ga31 0.00116 -0.00840 0.00412
Ga32 -0.01626 0.00335 0.00725
Zn1 -0.00017 -0.00081 0.00012
Zn2 0.00113 0.00067 -0.00007
Zn3 0.00073 -0.00111 0.00160
Zn4 -0.00210 0.00011 0.00033
Zn5 0.00114 -0.00193 0.00137
Zn6 0.00037 0.00056 0.00117
Zn7 -0.00094 -0.00692 0.00299
Zn8 0.00137 0.00049 -0.00028
Zn9 -0.00100 0.00176 0.00246
Zn10 0.00012 0.00100 0.00147
Zn11 0.00039 -0.00073 0.00265
Zn12 0.00158 -0.00056 -0.00062

Ga26 moved by 0.00072 0.01498 -0.00013
Co1 0.00100 0.00422 0.00225
Co2 -0.00365 -0.00086 -0.00236
Co3 -0.00027 0.00077 -0.00001
Co4 0.02076 0.01171 0.00877
Ga1 0.00117 0.00155 -0.00245
Ga2 -0.00168 0.00048 0.00007
Ga3 0.00019 -0.00073 -0.00006
Ga4 -0.00067 -0.00120 0.00024
Ga5 -0.00056 0.00213 -0.00155
Ga6 0.00029 0.00047 -0.00091
Ga7 -0.00199 -0.00170 -0.00101
Ga8 0.00156 -0.00066 0.00017
Ga9 -0.00154 0.00127 0.00184
Ga10 -0.00045 0.00157 0.00055
Ga11 0.00153 0.00170 0.00031
Ga12 0.00989 -0.00088 0.01951
Ga13 0.00143 -0.00377 0.00043
Ga14 0.00141 0.00130 0.00228
Ga15 0.00059 -0.00047 0.00023
Ga16 -0.01276 0.00214 -0.01091
Ga17 0.00158 0.00000 -0.00130
Ga18 0.00022 0.00081 -0.00014
Ga19 0.00049 0.00062 -0.00094
Ga20 -0.00388 0.01962 0.02433
Ga21 -0.00196 0.00092 -0.00118
Ga22 -0.00103 0.00007 0.00055
Ga23 -0.00064 0.00072 -0.00278
Ga24 0.00297 -0.00231 0.00145
Ga25 -0.00144 0.00044 -0.00019
Ga26 -0.03077 -0.05412 -0.03306
Ga27 0.00118 0.00355 -0.00262
Ga28 0.00145 -0.00063 0.00159
Ga29 0.00020 -0.00089 0.00122
Ga30 0.00163 0.00119 0.00041
Ga31 0.00507 0.00563 -0.00483
Ga32 0.00030 -0.00686 0.00005
Zn1 -0.00031 -0.00030 0.00000
Zn2 0.00133 -0.00034 -0.00110
Zn3 0.00059 -0.00114 0.00120
Zn4 -0.00172 0.00091 0.00037
Zn5 0.00081 0.00004 0.00007
Zn6 0.00148 -0.00026 0.00049
Zn7 0.00280 0.00986 -0.00609
Zn8 0.00210 0.00091 -0.00107
Zn9 -0.00110 0.00154 0.00209
Zn10 0.00003 0.00113 0.00190
Zn11 0.00031 0.00006 0.00269
Zn12 0.00203 -0.00021 -0.00047

Ga26 moved by -0.00072 -0.01498 0.00013
Co1 -0.00200 -0.00009 -0.00230
Co2 -0.00277 0.00088 -0.00183
Co3 -0.00120 0.00226 -0.00205
Co4 -0.01850 -0.01528 -0.00401
Ga1 0.00115 0.00120 -0.00163
Ga2 -0.00206 0.00021 0.00086
Ga3 -0.00211 0.00080 -0.00005
Ga4 -0.00050 -0.00078 -0.00027
Ga5 -0.00096 0.00110 0.00053
Ga6 -0.00097 0.00076 -0.00111
Ga7 -0.00083 -0.00194 -0.00166
Ga8 0.00312 -0.00188 0.00153
Ga9 -0.00013 0.00100 -0.00091
Ga10 0.00035 -0.00126 0.00134
Ga11 0.00165 -0.00208 -0.00290
Ga12 -0.00850 -0.00075 -0.01926
Ga13 -0.00089 0.00499 0.00032
Ga14 -0.00175 -0.00323 -0.00179
Ga15 -0.00195 -0.00045 -0.00346
Ga16 0.01054 -0.00151 0.01154
Ga17 0.00153 -0.00123 0.00004
Ga18 -0.00024 0.00070 0.00069
Ga19 -0.00113 0.00115 -0.00150
Ga20 0.00282 -0.01955 -0.02290
Ga21 -0.00131 0.00045 -0.00067
Ga22 -0.00047 0.00033 0.00106
Ga23 0.00001 -0.00008 -0.00238
Ga24 0.00323 -0.00240 0.00145
Ga25 0.00006 -0.00089 0.00237
Ga26 0.02803 0.05368 0.02977
Ga27 0.00123 -0.00169 0.00060
Ga28 -0.00010 -0.00149 -0.00021
Ga29 -0.00015 -0.00133 -0.00002
Ga30 0.00073 -0.00045 -0.00077
Ga31 -0.00562 -0.00742 0.00640
Ga32 -0.00073 0.00647 -0.00248
Zn1 0.00053 -0.00037 0.00057
Zn2 0.00185 0.00074 -0.00053
Zn3 0.00050 -0.00096 0.00157
Zn4 -0.00212 -0.00013 -0.00029
Zn5 0.00090 -0.00149 0.00144
Zn6 0.00053 -0.00003 0.00015
Zn7 -0.00417 -0.00899 0.00610
Zn8 0.00108 0.00012 0.00063
Zn9 -0.00133 0.00150 0.00266
Zn10 -0.00002 0.00014 0.00121
Zn11 0.00094 -0.00051 0.00302
Zn12 0.00174 -0.00025 -0.00088

Ga26 moved by 0.00148 0.00497 0.01407
Co1 -0.00127 0.00322 0.00197
Co2 -0.00277 0.00241 -0.00263
Co3 -0.00112 0.00032 -0.00011
Co4 0.03435 0.01421 0.01806
Ga1 0.00137 0.00108 -0.00161
Ga2 -0.00174 0.00056 0.00057
Ga3 -0.00209 -0.00030 0.00000
Ga4 -0.00063 -0.00097 -0.00003
Ga5 -0.00077 0.00072 0.00142
Ga6 0.00028 0.00097 -0.00022
Ga7 -0.00228 -0.00191 0.00021
Ga8 0.00204 -0.00095 0.00092
Ga9 -0.00137 0.00179 0.00062
Ga10 -0.00092 0.00027 0.00038
Ga11 0.00257 -0.00192 -0.00152
Ga12 0.04112 0.01648 0.07699
Ga13 -0.00304 0.00109 -0.00088
Ga14 0.00081 0.00105 0.00147
Ga15 0.00187 0.00034 0.00131
Ga16 0.01130 -0.01476 0.01305
Ga17 0.00085 -0.00008 -0.00180
Ga18 0.00003 0.00071 0.00000
Ga19 -0.00056 0.00030 0.00001
Ga20 -0.00436 0.02828 0.02414
Ga21 -0.00224 0.00059 -0.00081
Ga22 -0.00082 0.00041 0.00054
Ga23 -0.00074 0.00000 -0.00228
Ga24 0.00302 -0.00242 0.00180
Ga25 -0.00072 -0.00083 0.00040
Ga26 -0.07193 -0.04817 -0.14423
Ga27 0.00071 0.00383 -0.00249
Ga28 0.00114 -0.00099 0.00037
Ga29 0.00041 -0.00057 0.00106
Ga30 0.00135 0.00036 -0.00049
Ga31 -0.00113 -0.00359 0.00367
Ga32 -0.00710 -0.00175 0.00526
Zn1 -0.00003 -0.00102 0.00011
Zn2 0.00140 -0.00127 -0.00130
Zn3 0.00069 -0.00110 0.00142
Zn4 -0.00187 0.00069 0.00040
Zn5 0.00001 0.00028 -0.00043
Zn6 0.00115 -0.00114 -0.00013
Zn7 -0.00043 0.00022 -0.00236
Zn8 0.00241 0.00095 -0.00044
Zn9 -0.00130 0.00177 0.00206
Zn10 0.00002 0.00060 0.00183
Zn11 0.00005 0.00021 0.00420
Zn12 0.00225 0.00004 -0.00046

Ga26 moved by -0.00148 -0.00497 -0.01407
Co1 0.00030 0.00089 -0.00206
Co2 -0.00362 -0.00232 -0.00158
Co3 -0.00036 0.00268 -0.00196
Co4 -0.03166 -0.01742 -0.01347
Ga1 0.00096 0.00165 -0.00244
Ga2 -0.00201 0.00012 0.00037
Ga3 0.00014 0.00037 -0.00012
Ga4 -0.00056 -0.00100 0.00000
Ga5 -0.00073 0.00256 -0.00243
Ga6 -0.00097 0.00024 -0.00179
Ga7 -0.00049 -0.00174 -0.00290
Ga8 0.00262 -0.00157 0.00076
Ga9 -0.00031 0.00048 0.00033
Ga10 0.00078 0.00005 0.00153
Ga11 0.00059 0.00168 -0.00108
Ga12 -0.04249 -0.01931 -0.08153
Ga13 0.00363 0.00015 0.00161
Ga14 -0.00118 -0.00297 -0.00103
Ga15 -0.00319 -0.00122 -0.00450
Ga16 -0.01344 0.01488 -0.01245
Ga17 0.00224 -0.00113 0.00053
Ga18 -0.00005 0.00082 0.00055
Ga19 -0.00006 0.00144 -0.00244
Ga20 0.00323 -0.02741 -0.02264
Ga21 -0.00101 0.00079 -0.00103
Ga22 -0.00067 -0.00002 0.00108
Ga23 0.00011 0.00065 -0.00290
Ga24 0.00318 -0.00228 0.00110
Ga25 -0.00066 0.00037 0.00180
Ga26 0.07160 0.04821 0.14607
Ga27 0.00173 -0.00199 0.00044
Ga28 0.00023 -0.00111 0.00101
Ga29 -0.00035 -0.00165 0.00014
Ga30 0.00103 0.00038 0.00012
Ga31 0.00086 0.00218 -0.00248
Ga32 0.00641 0.00129 -0.00768
Zn1 0.00026 0.00030 0.00044
Zn2 0.00178 0.00165 -0.00034
Zn3 0.00041 -0.00099 0.00136
Zn4 -0.00197 0.00010 -0.00033
Zn5 0.00169 -0.00174 0.00192
Zn6 0.00084 0.00084 0.00075
Zn7 -0.00119 0.00022 0.00261
Zn8 0.00078 0.00007 0.00001
Zn9 -0.00112 0.00128 0.00269
Zn10 -0.00002 0.00068 0.00128
Zn11 0.00118 -0.00064 0.00157
Zn12 0.00153 -0.00050 -0.00088

Ga27 moved by 0.01500 0.00000 0.00002
Co1 -0.00017 0.00193 -0.00113
Co2 -0.00182 0.00233 -0.00123
Co3 0.00182 0.00380 -0.00469
Co4 0.01551 0.00514 0.00054
Ga1 0.00101 0.00054 -0.00236
Ga2 -0.00149 0.00108 0.00020
Ga3 -0.00085 0.00007 -0.00054
Ga4 -0.00064 -0.00137 -0.00013
Ga5 -0.00080 0.00281 -0.00106
Ga6 -0.00060 0.00070 -0.00125
Ga7 -0.00138 -0.00184 -0.00150
Ga8 0.00256 -0.00116 0.00127
Ga9 -0.00057 0.00106 0.00070
Ga10 0.00035 -0.00056 0.00177
Ga11 0.00163 -0.00040 -0.00093
Ga12 0.00073 -0.00189 -0.00053
Ga13 0.00055 0.00652 0.00368
Ga14 0.02044 -0.01948 -0.02240
Ga15 -0.00009 -0.00091 -0.00395
Ga16 -0.00059 0.00174 -0.00046
Ga17 0.00189 -0.00051 -0.00045
Ga18 -0.00001 0.00070 0.00050
Ga19 -0.00026 0.00110 -0.00042
Ga20 0.01106 -0.00148 0.00762
Ga21 -0.00180 0.00062 -0.00090
Ga22 -0.00058 -0.00046 0.00200
Ga23 -0.00031 0.00060 -0.00196
Ga24 0.00435 -0.00272 0.00172
Ga25 0.00416 0.00377 -0.02465
Ga26 0.00307 0.00005 -0.00160
Ga27 -0.06696 -0.00546 0.03717
Ga28 0.00037 -0.00154 0.00088
Ga29 -0.00016 -0.00155 0.00121
Ga30 0.00125 0.00111 -0.00080
Ga31 0.00059 -0.00074 0.00003
Ga32 -0.00753 -0.00097 -0.00209
Zn1 0.00186 0.00651 0.00427
Zn2 0.00215 0.00040 -0.00137
Zn3 0.00088 -0.00103 0.00116
Zn4 -0.00197 0.00057 0.00037
Zn5 0.00067 -0.00033 0.00113
Zn6 0.00085 -0.00053 0.00028
Zn7 0.00715 -0.00121 0.00435
Zn8 0.00136 0.00110 0.00002
Zn9 -0.00126 0.00171 0.00258
Zn10 0.00009 0.00059 0.00137
Zn11 0.00139 -0.00021 0.00238
Zn12 0.00210 -0.00020 -0.00079

Ga27 moved by -0.01500 0.00000 -0.00002
Co1 -0.00080 0.00225 0.00112
Co2 -0.00459 -0.00224 -0.00300
Co3 -0.00329 -0.00077 0.00262
Co4 -0.01511 -0.00968 0.00443
Ga1 0.00132 0.00219 -0.00169
Ga2 -0.00225 -0.00040 0.00069
Ga3 -0.00110 0.00000 0.00042
Ga4 -0.00054 -0.00061 0.00009
Ga5 -0.00071 0.00043 0.00001
Ga6 -0.00008 0.00053 -0.00077
Ga7 -0.00143 -0.00182 -0.00117
Ga8 0.00211 -0.00136 0.00043
Ga9 -0.00108 0.00119 0.00024
Ga10 -0.00048 0.00086 0.00013
Ga11 0.00155 0.00015 -0.00167
Ga12 0.00051 -0.00010 0.00052
Ga13 0.00013 -0.00538 -0.00299
Ga14 -0.02153 0.01821 0.02380
Ga15 -0.00129 0.00000 0.00071
Ga16 -0.00189 -0.00122 0.00088
Ga17 0.00123 -0.00070 -0.00081
Ga18 -0.00002 0.00081 0.00006
Ga19 -0.00040 0.00066 -0.00202
Ga20 -0.01147 0.00081 -0.00664
Ga21 -0.00148 0.00075 -0.00093
Ga22 -0.00092 0.00087 -0.00039
Ga23 -0.00032 0.00005 -0.00321
Ga24 0.00185 -0.00197 0.00118
Ga25 -0.00590 -0.00424 0.02687
Ga26 -0.00487 0.00050 0.00016
Ga27 0.07131 0.00727 -0.04105
Ga28 0.00099 -0.00054 0.00048
Ga29 0.00023 -0.00065 -0.00002
Ga30 0.00112 -0.00037 0.00044
Ga31 -0.00085 -0.00069 0.00124
Ga32 0.00699 0.00080 -0.00046
Zn1 -0.00163 -0.00707 -0.00359
Zn2 0.00102 0.00002 -0.00023
Zn3 0.00022 -0.00108 0.00162
Zn4 -0.00188 0.00022 -0.00027
Zn5 0.00104 -0.00113 0.00039
Zn6 0.00115 0.00026 0.00037
Zn7 -0.00898 0.00176 -0.00429
Zn8 0.00183 -0.00006 -0.00043
Zn9 -0.00117 0.00133 0.00218
Zn10 -0.00007 0.00068 0.00174
Zn11 -0.00015 -0.00023 0.00333
Zn12 0.00167 -0.00026 -0.00055

Ga27 moved by 0.00072 0.01498 -0.00013
Co1 0.00005 0.00151 -0.00113
Co2 -0.00235 0.00257 -0.00163
Co3 0.00104 0.00255 -0.00298
Co4 0.01119 0.00439 -0.00008
Ga1 0.00107 0.00081 -0.00247
Ga2 -0.00180 0.00080 0.00121
Ga3 -0.00028 -0.00043 -0.00015
Ga4 -0.00065 -0.00071 0.00043
Ga5 -0.00069 0.00282 0.00016
Ga6 -0.00031 0.00029 -0.00161
Ga7 -0.00161 -0.00227 -0.00096
Ga8 0.00230 -0.00098 0.00111
Ga9 -0.00075 0.00185 0.00052
Ga10 -0.00101 0.00601 -0.00074
Ga11 0.00117 0.00049 -0.00138
Ga12 0.00025 -0.00100 0.00108
Ga13 0.00374 0.00754 0.00660
Ga14 -0.01448 0.00169 0.01112
Ga15 -0.00068 -0.00004 -0.00325
Ga16 -0.00142 0.00171 -0.00015
Ga17 0.00186 -0.00025 -0.00075
Ga18 0.00028 0.00044 0.00024
Ga19 -0.00099 0.00143 -0.00173
Ga20 -0.00200 -0.00277 -0.00286
Ga21 -0.00142 0.00093 -0.00132
Ga22 -0.00056 0.00043 0.00066
Ga23 -0.00033 0.00044 -0.00257
Ga24 0.00322 -0.00292 0.00138
Ga25 0.00390 0.00000 -0.01561
Ga26 -0.00090 0.00293 0.00143
Ga27 -0.00850 -0.06429 0.02149
Ga28 0.00070 -0.00115 0.00057
Ga29 -0.00085 -0.00013 -0.00071
Ga30 0.00225 0.00122 -0.00060
Ga31 0.00022 -0.00202 0.00104
Ga32 -0.00398 0.02750 -0.02481
Zn1 0.00788 0.00930 0.00955
Zn2 0.00175 0.00043 -0.00091
Zn3 0.00075 -0.00081 0.00152
Zn4 -0.00187 0.00013 0.00035
Zn5 0.00044 -0.00047 0.00167
Zn6 0.00093 0.00020 0.00048
Zn7 -0.00043 -0.00181 -0.00006
Zn8 0.00177 -0.00016 -0.00039
Zn9 -0.00112 0.00139 0.00274
Zn10 -0.00022 0.00077 0.00132
Zn11 0.00049 -0.00032 0.00313
Zn12 0.00194 -0.00006 -0.00095

Ga27 moved by -0.00072 -0.01498 0.00013
Co1 -0.00105 0.00261 0.00109
Co2 -0.00401 -0.00243 -0.00257
Co3 -0.00249 0.00047 0.00092
Co4 -0.01036 -0.00834 0.00474
Ga1 0.00126 0.00193 -0.00160
Ga2 -0.00193 -0.00011 -0.00029
Ga3 -0.00165 0.00047 0.00001
Ga4 -0.00052 -0.00127 -0.00046
Ga5 -0.00082 0.00043 -0.00118
Ga6 -0.00037 0.00094 -0.00041
Ga7 -0.00120 -0.00139 -0.00171
Ga8 0.00238 -0.00154 0.00059
Ga9 -0.00090 0.00041 0.00042
Ga10 0.00077 -0.00527 0.00263
Ga11 0.00198 -0.00073 -0.00121
Ga12 0.00096 -0.00098 -0.00108
Ga13 -0.00322 -0.00656 -0.00613
Ga14 0.01392 -0.00380 -0.01057
Ga15 -0.00067 -0.00087 0.00000
Ga16 -0.00107 -0.00119 0.00058
Ga17 0.00125 -0.00097 -0.00051
Ga18 -0.00031 0.00107 0.00032
Ga19 0.00035 0.00034 -0.00073
Ga20 0.00097 0.00227 0.00331
Ga21 -0.00184 0.00045 -0.00050
Ga22 -0.00095 -0.00003 0.00095
Ga23 -0.00030 0.00021 -0.00260
Ga24 0.00299 -0.00177 0.00149
Ga25 -0.00539 -0.00072 0.01813
Ga26 -0.00085 -0.00237 -0.00287
Ga27 0.01160 0.06728 -0.02563
Ga28 0.00066 -0.00094 0.00081
Ga29 0.00090 -0.00206 0.00188
Ga30 0.00014 -0.00048 0.00023
Ga31 -0.00051 0.00058 0.00023
Ga32 0.00361 -0.02906 0.02357
Zn1 -0.00727 -0.00959 -0.00849
Zn2 0.00143 -0.00002 -0.00069
Zn3 0.00033 -0.00130 0.00126
Zn4 -0.00198 0.00065 -0.00026
Zn5 0.00127 -0.00100 -0.00017
Zn6 0.00107 -0.00047 0.00018
Zn7 -0.00110 0.00232 0.00034
Zn8 0.00142 0.00120 -0.00002
Zn9 -0.00131 0.00164 0.00202
Zn10 0.00023 0.00051 0.00178
Zn11 0.00075 -0.00012 0.00259
Zn12 0.00183 -0.00040 -0.00040

Ga27 moved by 0.00148 0.00497 0.01407
Co1 0.00013 0.00259 0.00069
Co2 -0.00272 -0.00075 -0.00210
Co3 0.00190 0.00245 -0.00182
Co4 -0.00424 -0.00230 0.00862
Ga1 0.00136 0.00082 -0.00226
Ga2 -0.00292 0.00070 0.00225
Ga3 -0.00107 0.00016 0.00019
Ga4 -0.00068 -0.00092 -0.00014
Ga5 0.00016 0.00160 -0.00071
Ga6 -0.00029 0.00022 -0.00012
Ga7 -0.00161 -0.00176 -0.00141
Ga8 0.00281 -0.00105 0.00087
Ga9 -0.00087 0.00126 0.00035
Ga10 -0.00022 0.00313 -0.00016
Ga11 0.00190 -0.00007 -0.00137
Ga12 0.00024 0.00016 -0.00007
Ga13 0.00232 0.00643 0.00172
Ga14 -0.02276 0.01231 0.01441
Ga15 -0.00149 -0.00179 0.00113
Ga16 -0.00101 0.00018 0.00083
Ga17 0.00124 -0.00064 -0.00086
Ga18 0.00029 0.00064 0.00071
Ga19 0.00014 0.00105 -0.00134
Ga20 0.00770 -0.00250 0.00904
Ga21 -0.00101 0.00083 -0.00070
Ga22 -0.00100 0.00059 0.00218
Ga23 -0.00010 0.00044 -0.00245
Ga24 0.00333 -0.00181 0.00107
Ga25 -0.02287 -0.01308 0.06992
Ga26 0.00018 -0.00039 -0.00107
Ga27 0.02845 -0.00319 -0.12285
Ga28 0.00053 -0.00125 0.00005
Ga29 0.00007 -0.00206 -0.00035
Ga30 0.00068 -0.00008 -0.00142
Ga31 -0.00055 -0.00014 0.00103
Ga32 -0.00088 -0.01287 0.00242
Zn1 0.00632 0.01272 0.01095
Zn2 0.00220 0.00000 -0.00050
Zn3 0.00059 -0.00091 0.00181
Zn4 -0.00218 0.00044 0.00047
Zn5 0.00069 -0.00092 0.00222
Zn6 0.00108 -0.00008 0.00053
Zn7 0.00131 -0.00138 -0.00033
Zn8 0.00200 -0.00084 -0.00003
Zn9 -0.00131 0.00166 0.00300
Zn10 -0.00041 0.00075 0.00163
Zn11 0.00090 -0.00027 0.00419
Zn12 0.00165 -0.00006 -0.00021

Ga27 moved by -0.00148 -0.00497 -0.01407
Co1 -0.00111 0.00151 -0.00073
Co2 -0.00366 0.00080 -0.00212
Co3 -0.00340 0.00057 -0.00025
Co4 0.00585 -0.00128 -0.00431
Ga1 0.00097 0.00192 -0.00179
Ga2 -0.00084 0.00000 -0.00127
Ga3 -0.00088 -0.00009 -0.00030
Ga4 -0.00048 -0.00106 0.00009
Ga5 -0.00167 0.00165 -0.00034
Ga6 -0.00040 0.00102 -0.00189
Ga7 -0.00119 -0.00189 -0.00126
Ga8 0.00188 -0.00147 0.00083
Ga9 -0.00077 0.00099 0.00059
Ga10 0.00009 -0.00281 0.00202
Ga11 0.00127 -0.00016 -0.00122
Ga12 0.00097 -0.00212 0.00008
Ga13 -0.00171 -0.00536 -0.00109
Ga14 0.02160 -0.01393 -0.01372
Ga15 0.00010 0.00086 -0.00436
Ga16 -0.00145 0.00035 -0.00041
Ga17 0.00188 -0.00058 -0.00041
Ga18 -0.00032 0.00088 -0.00015
Ga19 -0.00080 0.00072 -0.00112
Ga20 -0.00825 0.00181 -0.00838
Ga21 -0.00226 0.00054 -0.00113
Ga22 -0.00052 -0.00016 -0.00059
Ga23 -0.00052 0.00021 -0.00272
Ga24 0.00287 -0.00289 0.00180
Ga25 0.02281 0.01369 -0.07080
Ga26 -0.00197 0.00102 -0.00036
Ga27 -0.02745 0.00306 0.12337
Ga28 0.00082 -0.00082 0.00131
Ga29 -0.00001 -0.00016 0.00153
Ga30 0.00166 0.00078 0.00104
Ga31 0.00031 -0.00129 0.00023
Ga32 0.00038 0.01248 -0.00499
Zn1 -0.00566 -0.01265 -0.00992
Zn2 0.00100 0.00042 -0.00108
Zn3 0.00050 -0.00121 0.00098
Zn4 -0.00166 0.00035 -0.00038
Zn5 0.00102 -0.00058 -0.00075
Zn6 0.00092 -0.00019 0.00012
Zn7 -0.00290 0.00192 0.00057
Zn8 0.00121 0.00186 -0.00040
Zn9 -0.00113 0.00139 0.00176
Zn10 0.00042 0.00052 0.00148
Zn11 0.00035 -0.00019 0.00157
Zn12 0.00212 -0.00041 -0.00114

Ga28 moved by 0.01500 0.00000 0.00002
Co1 0.01066 -0.01316 0.01557
Co2 0.00817 -0.01237 0.01192
Co3 -0.00105 0.00082 -0.00078
Co4 0.00016 -0.00216 0.00256
Ga1 0.00166 0.00107 -0.00098
Ga2 -0.00186 0.00010 0.00046
Ga3 0.00011 -0.00032 -0.00337
Ga4 -0.00043 -0.00074 -0.00079
Ga5 -0.00032 0.00204 -0.00082
Ga6 -0.00046 0.00064 -0.00121
Ga7 -0.00124 -0.00232 -0.00081
Ga8 0.00242 -0.00148 0.00073
Ga9 0.00836 0.00146 0.00222
Ga10 -0.00020 0.00355 0.00012
Ga11 0.01202 -0.00010 0.00022
Ga12 0.00127 0.00323 -0.00103
Ga13 0.00021 -0.00483 -0.00006
Ga14 0.00019 -0.00075 -0.00012
Ga15 -0.00083 -0.00031 -0.00181
Ga16 -0.00132 -0.00022 -0.00006
Ga17 0.00114 -0.00059 -0.00078
Ga18 -0.00017 0.00082 0.00037
Ga19 -0.00040 0.00067 -0.00153
Ga20 -0.00029 -0.00013 0.00049
Ga21 -0.00222 0.00333 0.00547
Ga22 -0.00074 0.00034 0.00096
Ga23 -0.00032 0.00044 -0.00252
Ga24 0.00268 -0.00222 0.00154
Ga25 -0.00068 -0.00011 0.00095
Ga26 -0.00069 0.00110 -0.00052
Ga27 0.00091 0.00093 -0.00114
Ga28 -0.04421 0.02554 -0.03906
Ga29 0.00019 -0.00008 0.00120
Ga30 0.00218 -0.00434 -0.00033
Ga31 -0.00041 0.00266 0.00716
Ga32 -0.00046 0.00003 -0.00119
Zn1 0.00020 -0.00143 0.00096
Zn2 0.00166 0.00033 -0.00111
Zn3 0.00096 -0.00131 0.00194
Zn4 -0.00186 0.00027 0.00003
Zn5 0.00089 -0.00193 0.00155
Zn6 0.00244 -0.00086 -0.00208
Zn7 -0.00032 0.00054 0.00009
Zn8 0.00155 0.00035 -0.00016
Zn9 -0.00133 0.00164 0.00244
Zn10 -0.00039 0.00064 0.00141
Zn11 0.00043 -0.00041 0.00294
Zn12 0.00173 -0.00037 -0.00104

Ga28 moved by -0.01500 0.00000 -0.00002
Co1 -0.01154 0.01774 -0.01612
Co2 -0.01459 0.01204 -0.01557
Co3 -0.00043 0.00220 -0.00128
Co4 0.00129 -0.00156 0.00187
Ga1 0.00067 0.00165 -0.00311
Ga2 -0.00187 0.00059 0.00046
Ga3 -0.00196 0.00039 0.00320
Ga4 -0.00075 -0.00125 0.00076
Ga5 -0.00120 0.00122 -0.00022
Ga6 -0.00022 0.00059 -0.00081
Ga7 -0.00152 -0.00133 -0.00186
Ga8 0.00225 -0.00104 0.00097
Ga9 -0.01022 0.00078 -0.00147
Ga10 0.00014 -0.00318 0.00176
Ga11 -0.00864 -0.00017 -0.00262
Ga12 -0.00013 -0.00522 0.00105
Ga13 0.00050 0.00612 0.00075
Ga14 -0.00057 -0.00120 0.00057
Ga15 -0.00053 -0.00061 -0.00144
Ga16 -0.00114 0.00078 0.00051
Ga17 0.00198 -0.00061 -0.00048
Ga18 0.00014 0.00069 0.00017
Ga19 -0.00025 0.00110 -0.00092
Ga20 -0.00067 -0.00044 -0.00001
Ga21 -0.00099 -0.00195 -0.00735
Ga22 -0.00076 0.00005 0.00063
Ga23 -0.00032 0.00020 -0.00265
Ga24 0.00350 -0.00249 0.00136
Ga25 -0.00070 -0.00034 0.00124
Ga26 -0.00110 -0.00044 -0.00090
Ga27 0.00152 0.00086 -0.00087
Ga28 0.04549 -0.02766 0.04039
Ga29 -0.00012 -0.00215 -0.00001
Ga30 0.00016 0.00499 -0.00004
Ga31 0.00009 -0.00409 -0.00584
Ga32 -0.00003 -0.00038 -0.00121
Zn1 0.00002 0.00073 -0.00040
Zn2 0.00151 0.00007 -0.00049
Zn3 0.00014 -0.00079 0.00085
Zn4 -0.00199 0.00052 0.00006
Zn5 0.00081 0.00046 -0.00005
Zn6 -0.00049 0.00058 0.00276
Zn7 -0.00124 -0.00002 0.00015
Zn8 0.00162 0.00069 -0.00027
Zn9 -0.00110 0.00140 0.00231
Zn10 0.00041 0.00063 0.00168
Zn11 0.00082 -0.00003 0.00278
Zn12 0.00203 -0.00009 -0.00031

Ga28 moved by 0.00072 0.01498 -0.00013
Co1 -0.01328 0.03423 -0.02935
Co2 -0.01409 0.02635 -0.02589
Co3 -0.00120 0.00016 -0.00183
Co4 0.00041 -0.00347 0.00139
Ga1 0.00048 0.00149 -0.00447
Ga2 -0.00184 0.00016 0.00044
Ga3 0.00099 -0.00201 -0.00329
Ga4 -0.00083 -0.00062 0.00026
Ga5 -0.00034 0.00123 -0.00097
Ga6 -0.00033 0.00097 -0.00058
Ga7 -0.00435 -0.00063 -0.00268
Ga8 0.00252 -0.00129 0.00059
Ga9 -0.00136 -0.00127 -0.00080
Ga10 0.00635 0.00910 -0.00281
Ga11 0.00061 -0.00265 -0.00229
Ga12 0.00828 0.00771 -0.00399
Ga13 -0.00615 0.00982 0.00159
Ga14 0.00016 -0.00107 -0.00057
Ga15 -0.00069 -0.00026 -0.00184
Ga16 -0.00165 0.00012 0.00017
Ga17 0.00138 -0.00090 -0.00073
Ga18 -0.00018 0.00085 0.00017
Ga19 -0.00052 0.00087 -0.00068
Ga20 0.00023 0.00008 0.00027
Ga21 -0.00152 0.00040 0.00108
Ga22 -0.00036 0.00047 0.00082
Ga23 -0.00012 0.00033 -0.00260
Ga24 0.00277 -0.00146 0.00155
Ga25 -0.00085 0.00003 0.00100
Ga26 -0.00079 0.00077 -0.00079
Ga27 0.00070 0.00082 -0.00116
Ga28 0.02544 -0.08937 0.07108
Ga29 0.00032 -0.00049 0.00098
Ga30 -0.00451 0.00703 0.00018
Ga31 0.00042 -0.00090 0.00328
Ga32 -0.00088 0.00038 -0.00141
Zn1 0.00049 0.00103 0.00017
Zn2 0.00154 0.00003 -0.00065
Zn3 -0.00009 -0.00112 -0.00036
Zn4 -0.00185 0.00020 0.00026
Zn5 0.00141 0.00075 0.00039
Zn6 0.00262 -0.00154 -0.00217
Zn7 -0.00042 0.00093 0.00003
Zn8 0.00023 0.00118 -0.00076
Zn9 -0.00125 0.00155 0.00228
Zn10 -0.00030 0.00044 0.00161
Zn11 0.00076 -0.00021 0.00312
Zn12 0.00168 -0.00018 -0.00005

Ga28 moved by -0.00072 -0.01498 0.00013
Co1 0.01147 -0.02909 0.02737
Co2 0.00841 -0.02693 0.02328
Co3 -0.00026 0.00283 -0.00020
Co4 0.00104 -0.00019 0.00302
Ga1 0.00183 0.00123 0.00038
Ga2 -0.00191 0.00054 0.00047
Ga3 -0.00288 0.00209 0.00314
Ga4 -0.00034 -0.00136 -0.00029
Ga5 -0.00118 0.00200 -0.00005
Ga6 -0.00035 0.00026 -0.00145
Ga7 0.00154 -0.00301 0.00000
Ga8 0.00217 -0.00123 0.00112
Ga9 -0.00020 0.00351 0.00178
Ga10 -0.00666 -0.00903 0.00490
Ga11 0.00247 0.00244 -0.00035
Ga12 -0.00685 -0.00946 0.00381
Ga13 0.00660 -0.00834 -0.00087
Ga14 -0.00053 -0.00087 0.00100
Ga15 -0.00067 -0.00065 -0.00141
Ga16 -0.00082 0.00042 0.00024
Ga17 0.00174 -0.00032 -0.00053
Ga18 0.00016 0.00066 0.00039
Ga19 -0.00013 0.00090 -0.00174
Ga20 -0.00118 -0.00065 0.00021
Ga21 -0.00169 0.00107 -0.00277
Ga22 -0.00113 -0.00007 0.00078
Ga23 -0.00051 0.00032 -0.00257
Ga24 0.00344 -0.00325 0.00133
Ga25 -0.00052 -0.00048 0.00121
Ga26 -0.00096 -0.00014 -0.00063
Ga27 0.00174 0.00099 -0.00087
Ga28 -0.02392 0.08681 -0.06937
Ga29 -0.00028 -0.00171 0.00019
Ga30 0.00703 -0.00645 -0.00056
Ga31 -0.00076 -0.00063 -0.00214
Ga32 0.00037 -0.00074 -0.00099
Zn1 -0.00026 -0.00172 0.00038
Zn2 0.00163 0.00037 -0.00097
Zn3 0.00118 -0.00098 0.00314
Zn4 -0.00200 0.00059 -0.00017
Zn5 0.00030 -0.00222 0.00111
Zn6 -0.00065 0.00126 0.00285
Zn7 -0.00115 -0.00042 0.00021
Zn8 0.00296 -0.00016 0.00033
Zn9 -0.00117 0.00149 0.00249
Zn10 0.00032 0.00084 0.00151
Zn11 0.00048 -0.00023 0.00261
Zn12 0.00209 -0.00029 -0.00133

Ga28 moved by 0.00148 0.00497 0.01407
Co1 0.01025 -0.02188 0.03575
Co2 0.00705 -0.01995 0.03244
Co3 -0.00066 0.00212 -0.00054
Co4 0.00109 -0.00122 0.00268
Ga1 0.00172 0.00076 -0.00030
Ga2 -0.00216 0.00027 0.00056
Ga3 -0.00718 -0.00195 0.00590
Ga4 -0.00068 -0.00135 -0.00022
Ga5 -0.00073 0.00184 -0.00064
Ga6 -0.00022 0.00075 -0.00129
Ga7 0.00046 -0.00294 0.00032
Ga8 0.00218 -0.00143 0.00102
Ga9 0.00474 0.00010 -0.00062
Ga10 -0.00036 -0.00208 -0.00098
Ga11 0.00695 -0.00154 -0.00245
Ga12 0.00084 -0.00322 -0.00182
Ga13 -0.00152 0.00204 -0.00078
Ga14 -0.00030 -0.00063 0.00021
Ga15 -0.00075 -0.00049 -0.00177
Ga16 -0.00127 0.00058 -0.00014
Ga17 0.00174 -0.00049 -0.00098
Ga18 0.00051 0.00136 0.00015
Ga19 -0.00111 0.00010 -0.00156
Ga20 0.00011 -0.00060 0.00046
Ga21 0.00325 0.00752 0.01040
Ga22 -0.00047 0.00003 0.00099
Ga23 -0.00037 0.00046 -0.00247
Ga24 0.00263 -0.00143 0.00154
Ga25 -0.00049 -0.00019 0.00053
Ga26 -0.00004 0.00134 -0.00142
Ga27 0.00121 0.00075 -0.00167
Ga28 -0.03208 0.03879 -0.09874
Ga29 0.00093 -0.00001 -0.00009
Ga30 0.00021 0.00062 -0.00122
Ga31 0.00591 0.00623 0.01175
Ga32 -0.00074 0.00048 -0.00133
Zn1 0.00014 -0.00154 0.00135
Zn2 0.00169 -0.00006 -0.00077
Zn3 0.00061 -0.00168 0.00241
Zn4 -0.00187 -0.00010 0.00005
Zn5 0.00059 -0.00190 0.00173
Zn6 -0.00413 -0.00119 0.00469
Zn7 -0.00071 0.00045 0.00016
Zn8 0.00279 0.00010 0.00058
Zn9 -0.00129 0.00130 0.00239
Zn10 -0.00010 0.00049 0.00140
Zn11 0.00038 -0.00024 0.00341
Zn12 0.00126 -0.00038 -0.00108

Ga28 moved by -0.00148 -0.00497 -0.01407
Co1 -0.01179 0.02753 -0.03686
Co2 -0.01279 0.01856 -0.03533
Co3 -0.00083 0.00089 -0.00154
Co4 0.00037 -0.00250 0.00177
Ga1 0.00060 0.00196 -0.00380
Ga2 -0.00158 0.00042 0.00036
Ga3 0.00513 0.00193 -0.00592
Ga4 -0.00048 -0.00063 0.00019
Ga5 -0.00080 0.00142 -0.00039
Ga6 -0.00047 0.00049 -0.00072
Ga7 -0.00325 -0.00072 -0.00300
Ga8 0.00250 -0.00110 0.00067
Ga9 -0.00644 0.00218 0.00161
Ga10 0.00031 0.00251 0.00285
Ga11 -0.00375 0.00126 -0.00021
Ga12 0.00030 0.00114 0.00185
Ga13 0.00224 -0.00095 0.00145
Ga14 -0.00007 -0.00133 0.00023
Ga15 -0.00061 -0.00042 -0.00148
Ga16 -0.00118 -0.00004 0.00055
Ga17 0.00138 -0.00073 -0.00029
Ga18 -0.00055 0.00015 0.00041
Ga19 0.00041 0.00165 -0.00091
Ga20 -0.00106 0.00003 0.00001
Ga21 -0.00675 -0.00632 -0.01273
Ga22 -0.00104 0.00037 0.00062
Ga23 -0.00027 0.00019 -0.00270
Ga24 0.00359 -0.00330 0.00137
Ga25 -0.00088 -0.00025 0.00165
Ga26 -0.00171 -0.00069 -0.00003
Ga27 0.00122 0.00104 -0.00033
Ga28 0.03340 -0.04090 0.09996
Ga29 -0.00090 -0.00221 0.00132
Ga30 0.00208 0.00025 0.00085
Ga31 -0.00592 -0.00747 -0.01006
Ga32 0.00023 -0.00082 -0.00108
Zn1 0.00008 0.00083 -0.00079
Zn2 0.00148 0.00046 -0.00085
Zn3 0.00048 -0.00040 0.00039
Zn4 -0.00199 0.00088 0.00003
Zn5 0.00111 0.00043 -0.00023
Zn6 0.00624 0.00098 -0.00412
Zn7 -0.00086 0.00007 0.00008
Zn8 0.00039 0.00093 -0.00101
Zn9 -0.00112 0.00173 0.00237
Zn10 0.00011 0.00079 0.00172
Zn11 0.00087 -0.00019 0.00231
Zn12 0.00254 -0.00008 -0.00024

Ga29 moved by 0.01500 0.00000 0.00002
Co1 0.00113 0.00389 -0.00051
Co2 -0.00054 0.00221 0.00215
Co3 0.03706 0.02043 0.00971
Co4 0.00165 -0.00222 0.00315
Ga1 0.00109 0.00133 -0.00265
Ga2 -0.00189 0.00063 0.00008
Ga3 -0.00033 -0.00082 -0.00104
Ga4 -0.00049 -0.00126 -0.00006
Ga5 -0.00008 0.00460 0.00050
Ga6 -0.00022 0.00044 -0.00105
Ga7 -0.00100 -0.00187 -0.00138
Ga8 0.00219 -0.00154 0.00085
Ga9 -0.00016 0.00039 0.00039
Ga10 0.01256 0.00498 0.04015
Ga11 0.00159 -0.00050 -0.00145
Ga12 0.00022 -0.00139 -0.00074
Ga13 0.00002 0.00031 0.00022
Ga14 -0.00042 -0.00079 0.00001
Ga15 -0.00096 -0.00056 -0.00196
Ga16 -0.00154 0.00010 0.00011
Ga17 0.00167 -0.00016 0.00002
Ga18 -0.00078 0.00126 -0.00096
Ga19 -0.00001 0.00137 -0.00155
Ga20 -0.00015 -0.00061 0.00036
Ga21 -0.00245 0.00888 -0.00487
Ga22 -0.00851 0.00203 0.00211
Ga23 -0.00051 0.00108 -0.00273
Ga24 0.01733 -0.00544 -0.00236
Ga25 0.00404 -0.00042 0.00222
Ga26 -0.00039 0.00046 -0.00042
Ga27 0.00102 0.00004 -0.00063
Ga28 0.00083 -0.00074 0.00154
Ga29 -0.09720 -0.02521 -0.05756
Ga30 0.01675 -0.00164 -0.00913
Ga31 0.00017 -0.00071 0.00055
Ga32 -0.00040 -0.00041 -0.00106
Zn1 -0.00037 0.00059 -0.00038
Zn2 0.00186 0.00001 -0.00089
Zn3 0.00059 -0.00060 0.00178
Zn4 -0.00133 0.00011 -0.00052
Zn5 0.00113 -0.00013 0.00112
Zn6 0.00071 -0.00152 0.00037
Zn7 -0.00106 0.00505 -0.00191
Zn8 0.00243 0.00078 -0.00111
Zn9 0.00008 0.00225 0.00501
Zn10 0.01117 -0.01391 0.02269
Zn11 0.00108 -0.00006 0.00206
Zn12 0.00239 -0.00069 -0.00024

Ga29 moved by -0.01500 0.00000 -0.00002
Co1 -0.00209 0.00027 0.00048
Co2 -0.00582 -0.00211 -0.00633
Co3 -0.04090 -0.01920 -0.01282
Co4 -0.00019 -0.00148 0.00125
Ga1 0.00124 0.00140 -0.00142
Ga2 -0.00186 0.00006 0.00085
Ga3 -0.00161 0.00088 0.00092
Ga4 -0.00068 -0.00071 0.00003
Ga5 -0.00144 -0.00138 -0.00153
Ga6 -0.00044 0.00079 -0.00098
Ga7 -0.00185 -0.00177 -0.00130
Ga8 0.00249 -0.00098 0.00084
Ga9 -0.00151 0.00185 0.00057
Ga10 -0.01296 -0.00460 -0.03763
Ga11 0.00158 0.00026 -0.00115
Ga12 0.00103 -0.00061 0.00075
Ga13 0.00064 0.00093 0.00047
Ga14 0.00005 -0.00114 0.00041
Ga15 -0.00039 -0.00035 -0.00127
Ga16 -0.00093 0.00043 0.00032
Ga17 0.00144 -0.00105 -0.00128
Ga18 0.00074 0.00024 0.00152
Ga19 -0.00064 0.00040 -0.00091
Ga20 -0.00082 0.00004 0.00013
Ga21 -0.00083 -0.00736 0.00294
Ga22 0.00694 -0.00143 -0.00035
Ga23 -0.00012 -0.00043 -0.00243
Ga24 -0.01061 0.00064 0.00486
Ga25 -0.00541 -0.00009 -0.00003
Ga26 -0.00141 0.00015 -0.00101
Ga27 0.00142 0.00177 -0.00137
Ga28 0.00052 -0.00134 -0.00016
Ga29 0.10024 0.02412 0.05977
Ga30 -0.01496 0.00243 0.00919
Ga31 -0.00042 -0.00072 0.00071
Ga32 -0.00008 0.00004 -0.00134
Zn1 0.00059 -0.00131 0.00094
Zn2 0.00131 0.00039 -0.00072
Zn3 0.00050 -0.00150 0.00098
Zn4 -0.00252 0.00067 0.00060
Zn5 0.00058 -0.00132 0.00038
Zn6 0.00129 0.00126 0.00027
Zn7 -0.00049 -0.00460 0.00215
Zn8 0.00078 0.00025 0.00068
Zn9 -0.00253 0.00080 -0.00025
Zn10 -0.01140 0.01558 -0.02027
Zn11 0.00016 -0.00038 0.00366
Zn12 0.00138 0.00022 -0.00109

Ga29 moved by 0.00072 0.01498 -0.00013
Co1 -0.00099 0.00248 -0.00065
Co2 -0.00078 0.00245 0.00034
Co3 0.02228 0.01804 0.00450
Co4 0.00104 -0.00292 0.00331
Ga1 0.00102 0.00129 -0.00219
Ga2 -0.00233 0.00072 0.00001
Ga3 -0.00016 -0.00034 0.00040
Ga4 -0.00002 -0.00088 -0.00012
Ga5 0.00002 0.00407 0.00118
Ga6 -0.00023 0.00080 -0.00108
Ga7 -0.00028 -0.00190 -0.00258
Ga8 0.00260 -0.00094 0.00049
Ga9 -0.00101 0.00463 0.00200
Ga10 0.00481 -0.00287 0.01212
Ga11 0.00056 -0.00011 0.00031
Ga12 -0.00034 0.00035 -0.00025
Ga13 0.00060 0.00133 0.00080
Ga14 -0.00001 -0.00071 -0.00122
Ga15 -0.00078 -0.00067 -0.00178
Ga16 -0.00126 0.00104 0.00039
Ga17 0.00170 -0.00092 -0.00114
Ga18 0.00045 0.00108 0.00055
Ga19 -0.00007 0.00074 -0.00089
Ga20 -0.00090 -0.00016 0.00016
Ga21 0.00415 0.00821 -0.00687
Ga22 -0.00420 0.02459 0.02430
Ga23 -0.00063 0.00043 -0.00240
Ga24 0.00479 -0.00781 0.00238
Ga25 -0.00103 0.00266 -0.00049
Ga26 -0.00073 0.00053 -0.00023
Ga27 0.00076 0.00184 -0.00228
Ga28 0.00172 -0.00046 0.00160
Ga29 -0.02818 -0.05929 -0.02204
Ga30 0.00282 -0.00391 -0.00040
Ga31 -0.00043 -0.00055 0.00063
Ga32 -0.00034 0.00000 -0.00123
Zn1 0.00021 -0.00003 -0.00026
Zn2 0.00168 0.00014 -0.00052
Zn3 0.00050 -0.00139 0.00153
Zn4 -0.00199 0.00008 -0.00021
Zn5 0.00080 -0.00129 0.00006
Zn6 0.00111 -0.00037 0.00054
Zn7 0.00108 0.00629 -0.00435
Zn8 0.00114 0.00049 0.00045
Zn9 -0.00023 0.00163 0.00375
Zn10 -0.01154 0.00187 -0.01034
Zn11 0.00073 0.00011 0.00247
Zn12 0.00186 -0.00040 -0.00075

Ga29 moved by -0.00072 -0.01498 0.00013
Co1 0.00006 0.00174 0.00062
Co2 -0.00558 -0.00236 -0.00454
Co3 -0.02485 -0.01535 -0.00689
Co4 0.00041 -0.00081 0.00110
Ga1 0.00131 0.00144 -0.00187
Ga2 -0.00141 -0.00003 0.00092
Ga3 -0.00178 0.00041 -0.00050
Ga4 -0.00114 -0.00109 0.00008
Ga5 -0.00159 -0.00085 -0.00225
Ga6 -0.00045 0.00043 -0.00094
Ga7 -0.00252 -0.00177 -0.00009
Ga8 0.00209 -0.00157 0.00119
Ga9 -0.00069 -0.00211 -0.00107
Ga10 -0.00519 0.00296 -0.01067
Ga11 0.00260 -0.00015 -0.00287
Ga12 0.00154 -0.00231 0.00026
Ga13 0.00005 -0.00011 -0.00012
Ga14 -0.00036 -0.00123 0.00166
Ga15 -0.00058 -0.00025 -0.00145
Ga16 -0.00120 -0.00050 0.00003
Ga17 0.00141 -0.00030 -0.00012
Ga18 -0.00048 0.00043 0.00000
Ga19 -0.00059 0.00103 -0.00156
Ga20 -0.00006 -0.00040 0.00032
Ga21 -0.00709 -0.00646 0.00465
Ga22 0.00280 -0.02511 -0.02379
Ga23 0.00000 0.00022 -0.00276
Ga24 0.00138 0.00316 0.00052
Ga25 -0.00032 -0.00318 0.00270
Ga26 -0.00105 0.00010 -0.00122
Ga27 0.00168 -0.00004 0.00028
Ga28 -0.00035 -0.00162 -0.00022
Ga29 0.02939 0.05817 0.02554
Ga30 -0.00036 0.00467 -0.00003
Ga31 0.00016 -0.00088 0.00064
Ga32 -0.00015 -0.00036 -0.00117
Zn1 0.00000 -0.00069 0.00082
Zn2 0.00148 0.00026 -0.00108
Zn3 0.00059 -0.00073 0.00125
Zn4 -0.00187 0.00071 0.00032
Zn5 0.00091 -0.00020 0.00143
Zn6 0.00088 0.00011 0.00011
Zn7 -0.00273 -0.00597 0.00476
Zn8 0.00206 0.00053 -0.00089
Zn9 -0.00219 0.00140 0.00099
Zn10 0.01135 -0.00071 0.01325
Zn11 0.00051 -0.00056 0.00325
Zn12 0.00190 -0.00005 -0.00060

Ga29 moved by 0.00148 0.00497 0.01407
Co1 0.00059 0.00503 -0.00053
Co2 -0.00364 0.00051 -0.00070
Co3 0.02875 0.01640 0.01206
Co4 0.00029 -0.00295 0.00308
Ga1 0.00099 0.00111 -0.00240
Ga2 -0.00235 0.00026 0.00075
Ga3 -0.00064 -0.00087 -0.00029
Ga4 0.00013 -0.00092 0.00029
Ga5 -0.00036 0.00338 0.00099
Ga6 0.00011 0.00047 -0.00100
Ga7 -0.00034 -0.00152 -0.00149
Ga8 0.00214 -0.00099 0.00084
Ga9 0.00013 0.00027 0.00015
Ga10 0.04033 0.00992 0.08155
Ga11 0.00053 0.00083 -0.00118
Ga12 -0.00027 -0.00086 -0.00037
Ga13 0.00026 0.00061 0.00006
Ga14 -0.00002 -0.00139 0.00148
Ga15 -0.00038 -0.00030 -0.00194
Ga16 -0.00113 0.00058 -0.00006
Ga17 0.00175 -0.00065 -0.00066
Ga18 -0.00082 0.00123 -0.00005
Ga19 -0.00044 0.00086 -0.00067
Ga20 -0.00098 -0.00026 0.00025
Ga21 -0.00263 -0.00356 0.00210
Ga22 -0.00494 0.02963 0.02142
Ga23 -0.00110 0.00062 -0.00081
Ga24 -0.00037 -0.00273 0.00540
Ga25 -0.00103 0.00218 0.00009
Ga26 -0.00053 0.00097 -0.00030
Ga27 0.00162 -0.00010 -0.00195
Ga28 0.00161 -0.00050 0.00018
Ga29 -0.07342 -0.04300 -0.13904
Ga30 -0.00243 0.00078 -0.00091
Ga31 -0.00053 -0.00053 0.00072
Ga32 -0.00028 -0.00015 -0.00099
Zn1 -0.00075 0.00034 -0.00110
Zn2 0.00163 -0.00015 -0.00057
Zn3 0.00065 -0.00108 0.00160
Zn4 -0.00199 -0.00084 -0.00028
Zn5 0.00092 -0.00113 0.00037
Zn6 0.00040 0.00000 0.00021
Zn7 -0.00058 -0.00010 -0.00163
Zn8 0.00103 0.00047 0.00128
Zn9 0.00130 0.00307 0.00503
Zn10 0.01460 -0.01404 0.01578
Zn11 0.00035 -0.00021 0.00263
Zn12 0.00183 -0.00068 0.00058

Ga29 moved by -0.00148 -0.00497 -0.01407
Co1 -0.00157 -0.00088 0.00048
Co2 -0.00272 -0.00039 -0.00345
Co3 -0.03118 -0.01381 -0.01408
Co4 0.00117 -0.00074 0.00132
Ga1 0.00134 0.00162 -0.00168
Ga2 -0.00137 0.00043 0.00019
Ga3 -0.00126 0.00096 0.00023
Ga4 -0.00130 -0.00105 -0.00032
Ga5 -0.00115 -0.00015 -0.00202
Ga6 -0.00078 0.00076 -0.00102
Ga7 -0.00248 -0.00212 -0.00118
Ga8 0.00255 -0.00152 0.00085
Ga9 -0.00180 0.00196 0.00079
Ga10 -0.03803 -0.00933 -0.07518
Ga11 0.00263 -0.00108 -0.00143
Ga12 0.00150 -0.00112 0.00037
Ga13 0.00038 0.00061 0.00064
Ga14 -0.00037 -0.00059 -0.00103
Ga15 -0.00097 -0.00061 -0.00129
Ga16 -0.00132 -0.00005 0.00048
Ga17 0.00136 -0.00059 -0.00061
Ga18 0.00079 0.00028 0.00057
Ga19 -0.00022 0.00090 -0.00177
Ga20 0.00002 -0.00031 0.00020
Ga21 -0.00064 0.00490 -0.00384
Ga22 0.00361 -0.03066 -0.02063
Ga23 0.00047 0.00000 -0.00439
Ga24 0.00668 -0.00189 -0.00247
Ga25 -0.00036 -0.00265 0.00213
Ga26 -0.00126 -0.00035 -0.00114
Ga27 0.00081 0.00192 -0.00004
Ga28 -0.00025 -0.00160 0.00119
Ga29 0.07214 0.04189 0.13666
Ga30 0.00484 -0.00005 0.00049
Ga31 0.00024 -0.00091 0.00056
Ga32 -0.00022 -0.00022 -0.00141
Zn1 0.00098 -0.00105 0.00167
Zn2 0.00153 0.00056 -0.00104
Zn3 0.00044 -0.00102 0.00115
Zn4 -0.00187 0.00164 0.00037
Zn5 0.00077 -0.00033 0.00113
Zn6 0.00163 -0.00029 0.00047
Zn7 -0.00096 0.00065 0.00186
Zn8 0.00213 0.00056 -0.00170
Zn9 -0.00376 -0.00005 -0.00031
Zn10 -0.01501 0.01578 -0.01290
Zn11 0.00087 -0.00024 0.00311
Zn12 0.00194 0.00022 -0.00194

Ga30 moved by 0.01500 0.00000 0.00002
Co1 -0.00143 0.00156 -0.00062
Co2 0.00592 -0.01067 -0.01271
Co3 0.00801 -0.00938 -0.01654
Co4 -0.00014 -0.00243 0.00192
Ga1 0.00102 0.00104 -0.00368
Ga2 -0.00216 0.00003 0.00126
Ga3 0.00005 0.00003 0.00024
Ga4 -0.00085 -0.00102 -0.00028
Ga5 -0.00113 -0.00012 -0.00151
Ga6 -0.00029 0.00071 -0.00098
Ga7 -0.00108 -0.00137 -0.00134
Ga8 0.00249 -0.00110 0.00088
Ga9 -0.00061 0.00213 -0.00065
Ga10 0.01658 -0.00002 -0.00273
Ga11 0.00201 0.00373 -0.00085
Ga12 0.00009 -0.00060 0.00000
Ga13 0.00109 0.00121 0.00018
Ga14 -0.00004 -0.00198 0.00001
Ga15 -0.00094 -0.00036 -0.00166
Ga16 -0.00088 0.00101 0.00085
Ga17 0.00143 -0.00131 -0.00109
Ga18 -0.00005 0.00071 0.00003
Ga19 -0.00009 0.00096 -0.00121
Ga20 -0.00077 -0.00013 0.00036
Ga21 -0.00156 0.00001 -0.00076
Ga22 -0.00025 -0.00045 0.00039
Ga23 -0.00024 0.00030 -0.00215
Ga24 0.00426 -0.00274 0.00608
Ga25 0.00025 0.00342 0.00221
Ga26 -0.00112 0.00078 -0.00068
Ga27 0.00128 0.00194 -0.00190
Ga28 0.00170 -0.00682 0.00163
Ga29 0.01612 -0.00032 -0.00540
Ga30 -0.05364 0.02496 0.03549
Ga31 -0.00057 -0.00279 -0.00017
Ga32 -0.00023 0.00033 -0.00144
Zn1 -0.00034 0.00212 -0.00485
Zn2 0.00176 0.00012 -0.00076
Zn3 0.00038 -0.00091 0.00149
Zn4 -0.00213 0.00006 -0.00035
Zn5 0.00123 -0.00001 0.00133
Zn6 0.00085 0.00004 0.00081
Zn7 -0.00027 -0.00536 0.00138
Zn8 0.00292 0.00031 0.00484
Zn9 -0.00107 0.00112 0.00124
Zn10 -0.00006 0.00199 -0.00092
Zn11 0.00065 -0.00040 0.00310
Zn12 0.00186 -0.00031 -0.00046

Ga30 moved by -0.01500 0.00000 -0.00002
Co1 0.00046 0.00260 0.00058
Co2 -0.01236 0.01131 0.00914
Co3 -0.00965 0.01206 0.01402
Co4 0.00161 -0.00128 0.00251
Ga1 0.00128 0.00168 -0.00042
Ga2 -0.00157 0.00066 -0.00033
Ga3 -0.00193 0.00003 -0.00036
Ga4 -0.00031 -0.00096 0.00025
Ga5 -0.00036 0.00341 0.00049
Ga6 -0.00038 0.00052 -0.00104
Ga7 -0.00173 -0.00228 -0.00134
Ga8 0.00218 -0.00142 0.00081
Ga9 -0.00104 0.00014 0.00159
Ga10 -0.01718 0.00036 0.00488
Ga11 0.00108 -0.00399 -0.00177
Ga12 0.00114 -0.00140 -0.00001
Ga13 -0.00043 0.00001 0.00051
Ga14 -0.00034 0.00000 0.00045
Ga15 -0.00042 -0.00056 -0.00158
Ga16 -0.00159 -0.00047 -0.00042
Ga17 0.00168 0.00010 -0.00017
Ga18 0.00001 0.00081 0.00052
Ga19 -0.00057 0.00081 -0.00122
Ga20 -0.00019 -0.00044 0.00012
Ga21 -0.00173 0.00138 -0.00108
Ga22 -0.00130 0.00087 0.00124
Ga23 -0.00041 0.00036 -0.00303
Ga24 0.00200 -0.00196 -0.00318
Ga25 -0.00158 -0.00386 0.00000
Ga26 -0.00065 -0.00014 -0.00075
Ga27 0.00116 -0.00015 -0.00010
Ga28 -0.00031 0.00480 -0.00026
Ga29 -0.01558 -0.00189 0.00624
Ga30 0.05615 -0.02444 -0.03599
Ga31 0.00028 0.00133 0.00143
Ga32 -0.00027 -0.00071 -0.00096
Zn1 0.00061 -0.00283 0.00545
Zn2 0.00141 0.00028 -0.00085
Zn3 0.00071 -0.00119 0.00129
Zn4 -0.00171 0.00072 0.00043
Zn5 0.00048 -0.00146 0.00017
Zn6 0.00116 -0.00031 -0.00015
Zn7 -0.00131 0.00579 -0.00114
Zn8 0.00023 0.00071 -0.00523
Zn9 -0.00133 0.00192 0.00353
Zn10 0.00005 -0.00073 0.00402
Zn11 0.00060 -0.00004 0.00261
Zn12 0.00192 -0.00015 -0.00089

Ga30 moved by 0.00072 0.01498 -0.00013
Co1 -0.00129 0.00020 0.00146
Co2 -0.01533 0.02373 0.01652
Co3 -0.01069 0.02616 0.02331
Co4 -0.00001 -0.00353 0.00293
Ga1 0.00169 0.00182 -0.00009
Ga2 -0.00164 0.00029 0.00016
Ga3 -0.00310 0.00080 0.00149
Ga4 -0.00051 -0.00094 -0.00038
Ga5 -0.00023 0.00391 0.00111
Ga6 -0.00037 0.00090 -0.00134
Ga7 -0.00150 -0.00134 -0.00150
Ga8 0.00184 -0.00146 0.00083
Ga9 -0.00065 0.00165 -0.00094
Ga10 -0.00121 -0.00375 0.00255
Ga11 0.00816 0.00843 0.00225
Ga12 0.00048 -0.00023 -0.00033
Ga13 0.00103 0.00148 0.00066
Ga14 -0.00090 -0.00133 0.00042
Ga15 -0.00075 -0.00007 -0.00147
Ga16 -0.00080 0.00050 0.00104
Ga17 0.00172 -0.00083 -0.00103
Ga18 -0.00002 0.00089 0.00017
Ga19 -0.00055 0.00040 -0.00153
Ga20 -0.00124 0.00005 0.00001
Ga21 -0.00203 0.00025 -0.00066
Ga22 -0.00264 0.00101 0.00275
Ga23 -0.00027 0.00027 -0.00299
Ga24 0.00446 -0.00473 0.00472
Ga25 0.00512 0.00566 0.00436
Ga26 -0.00153 0.00117 -0.00096
Ga27 0.00196 0.00176 -0.00185
Ga28 -0.00400 0.00570 -0.00104
Ga29 -0.00124 -0.00523 0.00247
Ga30 0.02307 -0.07171 -0.06085
Ga31 0.00031 0.00129 0.00116
Ga32 0.00024 0.00051 -0.00138
Zn1 0.00007 -0.00088 -0.00116
Zn2 0.00148 0.00015 -0.00082
Zn3 0.00044 -0.00102 0.00140
Zn4 -0.00172 0.00023 -0.00040
Zn5 0.00107 -0.00034 0.00126
Zn6 0.00083 0.00011 0.00027
Zn7 -0.00518 0.00704 -0.00236
Zn8 0.00397 -0.00105 0.00475
Zn9 -0.00111 0.00180 0.00368
Zn10 0.00004 0.00048 -0.00008
Zn11 0.00068 -0.00002 0.00253
Zn12 0.00184 -0.00019 -0.00112

Ga30 moved by -0.00072 -0.01498 0.00013
Co1 0.00031 0.00396 -0.00148
Co2 0.00815 -0.02278 -0.01931
Co3 0.00975 -0.02366 -0.02678
Co4 0.00148 -0.00022 0.00148
Ga1 0.00063 0.00091 -0.00399
Ga2 -0.00210 0.00039 0.00078
Ga3 0.00116 -0.00073 -0.00159
Ga4 -0.00066 -0.00104 0.00035
Ga5 -0.00128 -0.00065 -0.00215
Ga6 -0.00030 0.00033 -0.00069
Ga7 -0.00131 -0.00231 -0.00118
Ga8 0.00283 -0.00107 0.00085
Ga9 -0.00100 0.00061 0.00185
Ga10 0.00121 0.00405 -0.00065
Ga11 -0.00479 -0.00841 -0.00464
Ga12 0.00074 -0.00175 0.00034
Ga13 -0.00038 -0.00024 0.00003
Ga14 0.00054 -0.00062 0.00001
Ga15 -0.00061 -0.00083 -0.00178
Ga16 -0.00167 0.00003 -0.00063
Ga17 0.00140 -0.00039 -0.00023
Ga18 -0.00001 0.00062 0.00038
Ga19 -0.00011 0.00137 -0.00092
Ga20 0.00029 -0.00062 0.00047
Ga21 -0.00125 0.00112 -0.00117
Ga22 0.00115 -0.00063 -0.00115
Ga23 -0.00037 0.00037 -0.00218
Ga24 0.00180 0.00004 -0.00174
Ga25 -0.00665 -0.00626 -0.00233
Ga26 -0.00026 -0.00055 -0.00049
Ga27 0.00046 0.00004 -0.00014
Ga28 0.00521 -0.00763 0.00237
Ga29 0.00116 0.00304 -0.00123
Ga30 -0.02058 0.07207 0.06045
Ga31 -0.00058 -0.00273 0.00011
Ga32 -0.00072 -0.00087 -0.00102
Zn1 0.00019 0.00023 0.00162
Zn2 0.00169 0.00025 -0.00080
Zn3 0.00065 -0.00108 0.00138
Zn4 -0.00212 0.00055 0.00049
Zn5 0.00064 -0.00112 0.00025
Zn6 0.00118 -0.00037 0.00038
Zn7 0.00382 -0.00679 0.00263
Zn8 -0.00083 0.00204 -0.00523
Zn9 -0.00131 0.00124 0.00108
Zn10 -0.00005 0.00076 0.00324
Zn11 0.00056 -0.00043 0.00319
Zn12 0.00193 -0.00027 -0.00023

Ga30 moved by 0.00148 0.00497 0.01407
Co1 -0.00058 0.00042 0.00121
Co2 -0.02220 0.03204 0.03709
Co3 -0.01632 0.03207 0.04675
Co4 0.00019 -0.00311 0.00339
Ga1 0.00074 0.00221 0.00122
Ga2 -0.00196 0.00051 -0.00004
Ga3 -0.00355 0.00125 0.00201
Ga4 -0.00128 -0.00116 -0.00117
Ga5 0.00021 0.00476 0.00182
Ga6 -0.00064 0.00056 -0.00113
Ga7 -0.00143 -0.00123 -0.00148
Ga8 0.00229 -0.00168 0.00119
Ga9 -0.00128 0.00104 -0.00060
Ga10 -0.00454 -0.00067 -0.00037
Ga11 0.00652 0.00852 -0.00092
Ga12 0.00048 -0.00042 -0.00046
Ga13 0.00049 0.00109 0.00033
Ga14 0.00000 -0.00135 0.00015
Ga15 -0.00063 -0.00026 -0.00158
Ga16 -0.00109 -0.00007 0.00097
Ga17 0.00178 -0.00114 -0.00116
Ga18 0.00002 0.00126 0.00015
Ga19 -0.00033 0.00075 -0.00090
Ga20 -0.00077 -0.00071 0.00044
Ga21 -0.00177 0.00080 -0.00088
Ga22 -0.00389 0.00114 0.00313
Ga23 -0.00070 0.00015 -0.00321
Ga24 0.01119 -0.00380 0.01221
Ga25 0.00464 0.00758 0.00173
Ga26 -0.00137 0.00120 -0.00127
Ga27 0.00089 0.00091 -0.00240
Ga28 -0.00089 0.00099 -0.00094
Ga29 -0.00769 -0.00217 0.00090
Ga30 0.03758 -0.08104 -0.12645
Ga31 0.00040 0.00171 0.00210
Ga32 0.00008 0.00044 -0.00129
Zn1 -0.00310 -0.00493 0.00660
Zn2 0.00166 0.00066 -0.00120
Zn3 0.00059 -0.00086 0.00134
Zn4 -0.00182 0.00027 -0.00021
Zn5 0.00085 -0.00079 0.00125
Zn6 0.00075 -0.00023 0.00028
Zn7 -0.00326 0.00363 -0.00206
Zn8 0.01085 0.00092 0.01203
Zn9 -0.00093 0.00174 0.00458
Zn10 -0.00229 -0.00248 0.00491
Zn11 0.00058 -0.00041 0.00277
Zn12 0.00155 -0.00013 -0.00087

Ga30 moved by -0.00148 -0.00497 -0.01407
Co1 -0.00037 0.00372 -0.00125
Co2 0.01425 -0.02972 -0.03900
Co3 0.01652 -0.03172 -0.05243
Co4 0.00124 -0.00057 0.00102
Ga1 0.00158 0.00055 -0.00526
Ga2 -0.00176 0.00018 0.00096
Ga3 0.00158 -0.00114 -0.00208
Ga4 0.00010 -0.00082 0.00112
Ga5 -0.00172 -0.00155 -0.00286
Ga6 -0.00003 0.00068 -0.00089
Ga7 -0.00138 -0.00243 -0.00119
Ga8 0.00238 -0.00084 0.00051
Ga9 -0.00037 0.00119 0.00156
Ga10 0.00450 0.00099 0.00219
Ga11 -0.00326 -0.00859 -0.00167
Ga12 0.00075 -0.00156 0.00045
Ga13 0.00016 0.00013 0.00035
Ga14 -0.00037 -0.00060 0.00029
Ga15 -0.00072 -0.00066 -0.00166
Ga16 -0.00138 0.00059 -0.00055
Ga17 0.00135 -0.00008 -0.00010
Ga18 -0.00005 0.00025 0.00041
Ga19 -0.00033 0.00102 -0.00155
Ga20 -0.00020 0.00014 0.00005
Ga21 -0.00150 0.00057 -0.00096
Ga22 0.00245 -0.00079 -0.00156
Ga23 0.00008 0.00050 -0.00192
Ga24 -0.00525 -0.00091 -0.00973
Ga25 -0.00613 -0.00822 0.00043
Ga26 -0.00041 -0.00058 -0.00016
Ga27 0.00155 0.00091 0.00039
Ga28 0.00227 -0.00315 0.00232
Ga29 0.00772 -0.00003 0.00039
Ga30 -0.03543 0.08214 0.12703
Ga31 -0.00066 -0.00310 -0.00082
Ga32 -0.00058 -0.00080 -0.00112
Zn1 0.00320 0.00412 -0.00587
Zn2 0.00150 -0.00026 -0.00042
Zn3 0.00050 -0.00125 0.00143
Zn4 -0.00203 0.00052 0.00029
Zn5 0.00087 -0.00065 0.00026
Zn6 0.00126 -0.00003 0.00037
Zn7 0.00168 -0.00307 0.00230
Zn8 -0.00728 0.00021 -0.01185
Zn9 -0.00150 0.00128 0.00015
Zn10 0.00235 0.00380 -0.00185
Zn11 0.00066 -0.00004 0.00294
Zn12 0.00222 -0.00033 -0.00047

Ga31 moved by 0.01500 0.00000 0.00002
Co1 -0.00024 0.00263 -0.00050
Co2 -0.00132 0.00498 0.00119
Co3 -0.00057 0.00139 -0.00121
Co4 0.00195 -0.00554 0.00196
Ga1 -0.00331 0.00298 -0.00357
Ga2 -0.00193 0.00029 0.00085
Ga3 0.01114 0.00526 -0.00275
Ga4 -0.00092 -0.00181 0.00043
Ga5 -0.00079 0.00118 -0.00033
Ga6 -0.00060 0.00052 -0.00119
Ga7 -0.00157 -0.00177 -0.00143
Ga8 0.00218 -0.00082 0.00048
Ga9 -0.00080 0.00099 0.00118
Ga10 0.00050 0.00029 0.00112
Ga11 0.02143 -0.01697 -0.02206
Ga12 0.00057 -0.00070 0.00003
Ga13 0.00059 0.00033 0.00047
Ga14 -0.00072 -0.00161 0.00062
Ga15 -0.00077 0.00026 -0.00055
Ga16 0.01493 0.00207 0.00057
Ga17 0.00400 -0.00088 -0.00045
Ga18 0.00021 -0.00033 -0.00089
Ga19 0.00249 0.00522 0.01709
Ga20 -0.00024 0.00143 0.00100
Ga21 -0.00129 0.00087 -0.00073
Ga22 -0.00068 0.00048 0.00112
Ga23 -0.00064 0.00029 -0.00329
Ga24 0.00260 -0.00226 0.00156
Ga25 -0.00095 0.00013 0.00159
Ga26 -0.00221 0.00577 -0.00359
Ga27 0.00194 0.00124 -0.00166
Ga28 0.00045 -0.00038 0.00679
Ga29 0.00032 -0.00142 0.00027
Ga30 0.00076 0.00083 0.00027
Ga31 -0.06513 0.02201 0.00076
Ga32 0.01218 -0.02772 -0.00118
Zn1 0.00077 0.00084 0.00028
Zn2 0.00170 0.00016 -0.00105
Zn3 0.00052 -0.00112 0.00126
Zn4 -0.00203 0.00033 0.00010
Zn5 0.00118 -0.00072 0.00053
Zn6 0.00105 -0.00017 0.00026
Zn7 -0.00041 0.00046 -0.00027
Zn8 0.00232 -0.00010 -0.00065
Zn9 -0.00086 0.00119 0.00232
Zn10 -0.00006 0.00062 0.00151
Zn11 0.00036 -0.00067 0.00245
Zn12 0.00190 -0.00006 -0.00071

Ga31 moved by -0.01500 0.00000 -0.00002
Co1 -0.00073 0.00153 0.00045
Co2 -0.00479 -0.00473 -0.00535
Co3 -0.00092 0.00163 -0.00084
Co4 -0.00050 0.00183 0.00246
Ga1 0.00564 -0.00014 -0.00056
Ga2 -0.00181 0.00040 0.00007
Ga3 -0.01343 -0.00554 0.00268
Ga4 -0.00025 -0.00017 -0.00047
Ga5 -0.00072 0.00207 -0.00069
Ga6 -0.00007 0.00071 -0.00083
Ga7 -0.00125 -0.00188 -0.00125
Ga8 0.00251 -0.00169 0.00120
Ga9 -0.00084 0.00125 -0.00021
Ga10 -0.00062 0.00005 0.00078
Ga11 -0.01769 0.01600 0.01859
Ga12 0.00066 -0.00128 -0.00003
Ga13 0.00007 0.00089 0.00020
Ga14 0.00036 -0.00033 -0.00017
Ga15 -0.00060 -0.00117 -0.00268
Ga16 -0.01652 -0.00119 -0.00007
Ga17 -0.00081 -0.00034 -0.00073
Ga18 -0.00022 0.00186 0.00144
Ga19 -0.00331 -0.00339 -0.01926
Ga20 -0.00070 -0.00196 -0.00052
Ga21 -0.00197 0.00050 -0.00111
Ga22 -0.00082 -0.00008 0.00049
Ga23 0.00000 0.00035 -0.00187
Ga24 0.00360 -0.00245 0.00132
Ga25 -0.00042 -0.00059 0.00060
Ga26 0.00035 -0.00498 0.00206
Ga27 0.00049 0.00058 -0.00036
Ga28 0.00095 -0.00170 -0.00544
Ga29 -0.00026 -0.00079 0.00093
Ga30 0.00161 -0.00010 -0.00063
Ga31 0.06340 -0.02402 0.00101
Ga32 -0.01249 0.02805 -0.00121
Zn1 -0.00057 -0.00154 0.00028
Zn2 0.00146 0.00024 -0.00056
Zn3 0.00057 -0.00098 0.00151
Zn4 -0.00183 0.00046 -0.00003
Zn5 0.00053 -0.00074 0.00098
Zn6 0.00096 -0.00009 0.00040
Zn7 -0.00115 0.00006 0.00051
Zn8 0.00088 0.00113 0.00023
Zn9 -0.00157 0.00183 0.00245
Zn10 0.00007 0.00066 0.00160
Zn11 0.00089 0.00021 0.00326
Zn12 0.00187 -0.00041 -0.00064

Ga31 moved by 0.00072 0.01498 -0.00013
Co1 -0.00006 0.00332 -0.00108
Co2 0.00362 0.04349 0.01293
Co3 -0.00100 0.00101 -0.00141
Co4 0.00523 0.00145 0.00176
Ga1 -0.00089 0.01207 -0.01391
Ga2 -0.00178 0.00064 0.00077
Ga3 0.00804 0.00274 -0.00080
Ga4 -0.00052 -0.00080 0.00012
Ga5 -0.00099 0.00171 -0.00122
Ga6 -0.00025 0.00054 -0.00064
Ga7 -0.00107 -0.00264 -0.00185
Ga8 0.00264 -0.00164 0.00058
Ga9 0.00025 0.00209 0.00014
Ga10 0.00246 0.00183 0.00192
Ga11 -0.01827 0.00431 0.01317
Ga12 0.00049 -0.00055 -0.00063
Ga13 -0.00073 0.00039 0.00077
Ga14 -0.00051 -0.00093 -0.00016
Ga15 -0.00075 -0.00083 -0.00274
Ga16 -0.00010 0.00353 -0.00071
Ga17 0.00117 -0.00047 -0.00008
Ga18 -0.00088 -0.00032 -0.00021
Ga19 0.00336 0.00172 0.01043
Ga20 -0.00021 0.00094 0.00033
Ga21 -0.00133 0.00153 -0.00033
Ga22 -0.00081 0.00049 0.00088
Ga23 -0.00024 0.00025 -0.00366
Ga24 0.00239 -0.00200 0.00159
Ga25 -0.00038 0.00003 0.00100
Ga26 0.00679 0.00687 -0.00708
Ga27 0.00122 -0.00036 0.00004
Ga28 0.00397 -0.00124 0.00789
Ga29 0.00005 -0.00094 0.00073
Ga30 -0.00088 0.00248 0.00182
Ga31 0.02100 -0.14623 -0.02925
Ga32 -0.03529 0.05876 -0.00123
Zn1 0.00067 0.00103 -0.00083
Zn2 0.00204 0.00093 -0.00070
Zn3 0.00028 -0.00038 0.00212
Zn4 -0.00182 -0.00036 0.00074
Zn5 0.00088 -0.00128 0.00063
Zn6 0.00069 -0.00008 0.00022
Zn7 -0.00069 -0.00008 0.00065
Zn8 -0.00039 0.00372 -0.00062
Zn9 -0.00079 0.00136 0.00244
Zn10 0.00017 0.00074 0.00153
Zn11 0.00102 0.00117 0.00384
Zn12 0.00219 0.00003 0.00005

Ga31 moved by -0.00072 -0.01498 0.00013
Co1 -0.00091 0.00082 0.00106
Co2 -0.01064 -0.04666 -0.01855
Co3 -0.00048 0.00201 -0.00064
Co4 -0.00374 -0.00510 0.00263
Ga1 0.00324 -0.00982 0.01040
Ga2 -0.00196 0.00006 0.00015
Ga3 -0.01023 -0.00270 0.00072
Ga4 -0.00064 -0.00118 -0.00017
Ga5 -0.00053 0.00154 0.00019
Ga6 -0.00043 0.00070 -0.00138
Ga7 -0.00174 -0.00102 -0.00083
Ga8 0.00203 -0.00089 0.00112
Ga9 -0.00191 0.00016 0.00081
Ga10 -0.00266 -0.00156 -0.00004
Ga11 0.02173 -0.00450 -0.01604
Ga12 0.00075 -0.00143 0.00062
Ga13 0.00136 0.00084 -0.00007
Ga14 0.00013 -0.00102 0.00060
Ga15 -0.00061 -0.00006 -0.00049
Ga16 -0.00234 -0.00296 0.00114
Ga17 0.00192 -0.00076 -0.00121
Ga18 0.00086 0.00188 0.00078
Ga19 -0.00411 -0.00011 -0.01306
Ga20 -0.00071 -0.00146 0.00014
Ga21 -0.00195 -0.00017 -0.00151
Ga22 -0.00070 -0.00010 0.00073
Ga23 -0.00037 0.00041 -0.00153
Ga24 0.00382 -0.00270 0.00130
Ga25 -0.00098 -0.00048 0.00120
Ga26 -0.00834 -0.00595 0.00534
Ga27 0.00120 0.00220 -0.00204
Ga28 -0.00261 -0.00079 -0.00655
Ga29 0.00001 -0.00125 0.00047
Ga30 0.00328 -0.00182 -0.00224
Ga31 -0.01894 0.14530 0.03222
Ga32 0.03284 -0.05614 -0.00116
Zn1 -0.00047 -0.00175 0.00140
Zn2 0.00113 -0.00051 -0.00092
Zn3 0.00081 -0.00171 0.00066
Zn4 -0.00201 0.00115 -0.00066
Zn5 0.00083 -0.00018 0.00087
Zn6 0.00133 -0.00018 0.00042
Zn7 -0.00089 0.00058 -0.00040
Zn8 0.00362 -0.00273 0.00019
Zn9 -0.00163 0.00166 0.00232
Zn10 -0.00016 0.00054 0.00158
Zn11 0.00023 -0.00164 0.00188
Zn12 0.00158 -0.00049 -0.00140

Ga31 moved by 0.00148 0.00497 0.01407
Co1 -0.00049 0.00297 -0.00002
Co2 0.00389 0.02767 0.00982
Co3 -0.00135 0.00198 -0.00181
Co4 0.00376 -0.00008 0.00240
Ga1 -0.00024 -0.00435 -0.00299
Ga2 -0.00151 0.00037 0.00093
Ga3 0.00360 0.00141 -0.00296
Ga4 -0.00016 -0.00173 0.00049
Ga5 -0.00078 0.00134 0.00006
Ga6 -0.00008 0.00043 -0.00145
Ga7 -0.00137 -0.00193 -0.00155
Ga8 0.00282 -0.00116 0.00051
Ga9 -0.00055 0.00234 -0.00021
Ga10 0.00139 0.00147 0.00222
Ga11 -0.02560 0.01183 0.01485
Ga12 0.00044 -0.00208 0.00151
Ga13 0.00022 0.00085 0.00076
Ga14 0.00000 -0.00139 -0.00006
Ga15 0.00001 -0.00069 -0.00194
Ga16 0.00269 0.00240 -0.00289
Ga17 0.00084 0.00021 -0.00060
Ga18 -0.00018 -0.00135 -0.00074
Ga19 0.01833 0.01065 0.04317
Ga20 0.00008 0.00056 0.00042
Ga21 -0.00131 0.00149 -0.00149
Ga22 -0.00033 0.00040 0.00052
Ga23 -0.00245 -0.00062 0.00063
Ga24 0.00243 -0.00216 0.00249
Ga25 -0.00054 -0.00038 0.00116
Ga26 -0.00174 -0.00220 0.00224
Ga27 0.00071 0.00091 -0.00039
Ga28 0.00771 0.00123 0.01280
Ga29 -0.00001 -0.00108 0.00070
Ga30 -0.00029 0.00164 0.00187
Ga31 0.00027 -0.07594 -0.08342
Ga32 -0.01177 0.01810 -0.00647
Zn1 0.00018 0.00116 0.00003
Zn2 0.00154 0.00037 -0.00072
Zn3 0.00023 -0.00093 0.00171
Zn4 -0.00214 0.00095 0.00011
Zn5 0.00090 -0.00096 0.00106
Zn6 0.00077 0.00003 0.00029
Zn7 -0.00068 -0.00023 0.00046
Zn8 0.00026 0.00127 -0.00064
Zn9 -0.00114 0.00177 0.00149
Zn10 -0.00008 0.00085 0.00085
Zn11 0.00015 0.00233 0.00439
Zn12 0.00155 0.00026 0.00040

Ga31 moved by -0.00148 -0.00497 -0.01407
Co1 -0.00051 0.00117 -0.00004
Co2 -0.01048 -0.02907 -0.01418
Co3 -0.00014 0.00104 -0.00025
Co4 -0.00229 -0.00366 0.00199
Ga1 0.00254 0.00704 -0.00114
Ga2 -0.00223 0.00032 0.00000
Ga3 -0.00549 -0.00131 0.00290
Ga4 -0.00101 -0.00026 -0.00052
Ga5 -0.00074 0.00191 -0.00108
Ga6 -0.00059 0.00079 -0.00055
Ga7 -0.00145 -0.00171 -0.00112
Ga8 0.00186 -0.00136 0.00119
Ga9 -0.00107 -0.00011 0.00116
Ga10 -0.00154 -0.00115 -0.00034
Ga11 0.02965 -0.01249 -0.01775
Ga12 0.00078 0.00010 -0.00153
Ga13 0.00042 0.00038 -0.00008
Ga14 -0.00038 -0.00057 0.00051
Ga15 -0.00138 -0.00022 -0.00128
Ga16 -0.00513 -0.00189 0.00332
Ga17 0.00228 -0.00143 -0.00067
Ga18 0.00013 0.00288 0.00131
Ga19 -0.01762 -0.00830 -0.04285
Ga20 -0.00102 -0.00112 0.00006
Ga21 -0.00196 -0.00012 -0.00032
Ga22 -0.00118 -0.00002 0.00110
Ga23 0.00180 0.00125 -0.00577
Ga24 0.00378 -0.00255 0.00040
Ga25 -0.00084 -0.00008 0.00103
Ga26 -0.00005 0.00282 -0.00361
Ga27 0.00173 0.00089 -0.00162
Ga28 -0.00664 -0.00343 -0.01194
Ga29 0.00007 -0.00113 0.00049
Ga30 0.00267 -0.00094 -0.00225
Ga31 -0.00226 0.07619 0.08300
Ga32 0.01125 -0.01862 0.00383
Zn1 0.00004 -0.00188 0.00053
Zn2 0.00163 0.00003 -0.00090
Zn3 0.00087 -0.00116 0.00107
Zn4 -0.00170 -0.00016 -0.00002
Zn5 0.00081 -0.00050 0.00045
Zn6 0.00124 -0.00030 0.00036
Zn7 -0.00088 0.00075 -0.00023
Zn8 0.00292 -0.00023 0.00021
Zn9 -0.00129 0.00127 0.00327
Zn10 0.00010 0.00042 0.00228
Zn11 0.00110 -0.00280 0.00132
Zn12 0.00221 -0.00071 -0.00174

Ga32 moved by 0.01500 0.00000 0.00002
Co1 -0.00078 0.00188 -0.00121
Co2 -0.00351 0.00040 -0.00170
Co3 -0.00028 0.00152 -0.00149
Co4 0.03754 -0.01242 0.01531
Ga1 0.00119 0.00111 -0.00231
Ga2 -0.00249 0.00078 0.00062
Ga3 -0.00117 0.00108 -0.00029
Ga4 -0.00057 -0.00071 0.00009
Ga5 -0.00108 0.00235 -0.00059
Ga6 -0.00032 0.00062 -0.00103
Ga7 -0.00174 -0.00228 -0.00141
Ga8 0.00227 -0.00119 0.00061
Ga9 -0.00083 0.00123 0.00095
Ga10 0.00053 0.00068 0.00164
Ga11 0.00122 0.00046 0.00024
Ga12 0.00131 -0.00147 -0.00090
Ga13 0.00234 0.00239 0.00981
Ga14 0.00106 -0.00385 -0.00077
Ga15 0.01060 -0.01289 -0.02128
Ga16 0.01063 0.00766 -0.00081
Ga17 0.00264 -0.00052 -0.00126
Ga18 0.00011 0.00043 0.00182
Ga19 -0.00031 0.00035 0.00028
Ga20 0.01242 0.00761 -0.00041
Ga21 -0.00179 -0.00021 -0.00127
Ga22 -0.00106 0.00018 0.00071
Ga23 0.00021 0.00092 -0.00265
Ga24 0.00358 -0.00216 0.00157
Ga25 0.00061 -0.00003 0.00129
Ga26 0.01509 -0.00003 -0.00975
Ga27 -0.00604 -0.00265 0.00039
Ga28 0.00046 -0.00165 0.00039
Ga29 -0.00013 -0.00119 0.00061
Ga30 0.00121 0.00084 -0.00001
Ga31 0.01214 -0.03571 -0.00068
Ga32 -0.10384 0.04306 -0.00862
Zn1 0.00044 -0.00097 -0.00005
Zn2 0.00219 0.00178 -0.00024
Zn3 0.00078 -0.00162 0.00141
Zn4 -0.00231 0.00064 -0.00007
Zn5 0.00102 -0.00109 0.00092
Zn6 0.00097 -0.00003 0.00040
Zn7 -0.00072 -0.00103 0.00166
Zn8 0.00249 0.00086 -0.00037
Zn9 -0.00110 0.00133 0.00278
Zn10 0.00015 0.00075 0.00088
Zn11 0.00287 0.00273 0.01567
Zn12 0.00197 0.00008 -0.00088

Ga32 moved by -0.01500 0.00000 -0.00002
Co1 -0.00020 0.00227 0.00118
Co2 -0.00285 -0.00028 -0.00251
Co3 -0.00120 0.00150 -0.00055
Co4 -0.03841 0.00994 -0.01196
Ga1 0.00114 0.00162 -0.00174
Ga2 -0.00124 -0.00010 0.00030
Ga3 -0.00075 -0.00104 0.00017
Ga4 -0.00060 -0.00126 -0.00012
Ga5 -0.00044 0.00090 -0.00043
Ga6 -0.00038 0.00059 -0.00102
Ga7 -0.00108 -0.00136 -0.00125
Ga8 0.00241 -0.00133 0.00109
Ga9 -0.00082 0.00102 0.00001
Ga10 -0.00067 -0.00037 0.00026
Ga11 0.00198 -0.00071 -0.00285
Ga12 -0.00007 -0.00050 0.00090
Ga13 -0.00168 -0.00116 -0.00925
Ga14 -0.00147 0.00190 0.00123
Ga15 -0.01233 0.01242 0.01876
Ga16 -0.01346 -0.00749 0.00127
Ga17 0.00046 -0.00069 0.00000
Ga18 -0.00011 0.00109 -0.00123
Ga19 -0.00034 0.00142 -0.00273
Ga20 -0.01288 -0.00758 0.00093
Ga21 -0.00149 0.00159 -0.00056
Ga22 -0.00044 0.00022 0.00089
Ga23 -0.00083 -0.00027 -0.00253
Ga24 0.00263 -0.00255 0.00132
Ga25 -0.00198 -0.00042 0.00090
Ga26 -0.01631 0.00060 0.00772
Ga27 0.00849 0.00431 -0.00227
Ga28 0.00089 -0.00043 0.00097
Ga29 0.00018 -0.00102 0.00058
Ga30 0.00117 -0.00012 -0.00037
Ga31 -0.01253 0.03366 0.00196
Ga32 0.10554 -0.04460 0.00695
Zn1 -0.00023 0.00024 0.00061
Zn2 0.00096 -0.00135 -0.00137
Zn3 0.00031 -0.00048 0.00137
Zn4 -0.00154 0.00015 0.00016
Zn5 0.00070 -0.00036 0.00058
Zn6 0.00103 -0.00023 0.00024
Zn7 -0.00087 0.00157 -0.00145
Zn8 0.00070 0.00017 -0.00005
Zn9 -0.00132 0.00169 0.00198
Zn10 -0.00014 0.00052 0.00222
Zn11 -0.00173 -0.00315 -0.00982
Zn12 0.00180 -0.00053 -0.00048

Ga32 moved by 0.00072 0.01498 -0.00013
Co1 -0.00012 0.00300 0.00041
Co2 -0.00346 -0.00015 -0.00296
Co3 -0.00085 0.00140 -0.00107
Co4 -0.01821 0.00615 -0.00185
Ga1 0.00113 0.00121 -0.00125
Ga2 -0.00188 0.00080 0.00067
Ga3 0.00017 0.00240 -0.00006
Ga4 -0.00048 -0.00120 -0.00022
Ga5 -0.00080 0.00130 -0.00041
Ga6 -0.00030 0.00021 -0.00067
Ga7 -0.00192 -0.00156 -0.00157
Ga8 0.00210 -0.00124 0.00079
Ga9 -0.00097 0.00052 0.00096
Ga10 0.00026 0.00001 0.00089
Ga11 0.00227 -0.00008 -0.00219
Ga12 0.00085 -0.00117 -0.00029
Ga13 0.00042 -0.00197 0.00044
Ga14 -0.00154 0.00348 -0.00001
Ga15 -0.00810 -0.00039 0.00777
Ga16 0.00506 0.00176 0.00023
Ga17 0.00175 0.00040 -0.00219
Ga18 -0.00035 0.00156 -0.00080
Ga19 -0.00233 0.00061 -0.00336
Ga20 0.00970 0.01028 0.00363
Ga21 -0.00191 0.00081 -0.00094
Ga22 -0.00057 0.00009 0.00069
Ga23 -0.00026 0.00002 -0.00282
Ga24 0.00325 -0.00216 0.00138
Ga25 -0.00127 -0.00050 0.00206
Ga26 -0.00360 -0.00624 -0.00011
Ga27 -0.00002 0.02965 -0.02498
Ga28 0.00088 -0.00052 0.00115
Ga29 -0.00020 -0.00092 0.00059
Ga30 0.00171 0.00105 0.00020
Ga31 -0.02643 0.05490 0.00230
Ga32 0.03757 -0.11113 0.00605
Zn1 0.00050 0.00151 0.00069
Zn2 0.00185 0.00152 -0.00052
Zn3 0.00061 -0.00109 0.00102
Zn4 -0.00175 0.00101 -0.00008
Zn5 0.00093 -0.00070 0.00050
Zn6 0.00145 0.00004 0.00034
Zn7 -0.00065 0.00098 -0.00074
Zn8 0.00162 0.00179 -0.00035
Zn9 -0.00139 0.00155 0.00212
Zn10 0.00015 0.00082 0.00182
Zn11 0.00318 0.00073 0.01316
Zn12 0.00197 -0.00055 -0.00041

Ga32 moved by -0.00072 -0.01498 0.00013
Co1 -0.00084 0.00115 -0.00045
Co2 -0.00286 0.00016 -0.00126
Co3 -0.00064 0.00161 -0.00097
Co4 0.01952 -0.00999 0.00625
Ga1 0.00120 0.00154 -0.00282
Ga2 -0.00185 -0.00008 0.00025
Ga3 -0.00209 -0.00238 -0.00005
Ga4 -0.00069 -0.00077 0.00019
Ga5 -0.00072 0.00196 -0.00063
Ga6 -0.00038 0.00104 -0.00136
Ga7 -0.00090 -0.00210 -0.00111
Ga8 0.00258 -0.00128 0.00091
Ga9 -0.00069 0.00174 -0.00001
Ga10 -0.00037 0.00029 0.00100
Ga11 0.00090 -0.00019 -0.00041
Ga12 0.00038 -0.00081 0.00029
Ga13 0.00028 0.00319 0.00030
Ga14 0.00116 -0.00537 0.00046
Ga15 0.00670 -0.00066 -0.01095
Ga16 -0.00759 -0.00121 0.00020
Ga17 0.00137 -0.00163 0.00094
Ga18 0.00033 -0.00004 0.00135
Ga19 0.00163 0.00117 0.00089
Ga20 -0.01012 -0.01061 -0.00308
Ga21 -0.00137 0.00055 -0.00091
Ga22 -0.00093 0.00031 0.00091
Ga23 -0.00036 0.00062 -0.00233
Ga24 0.00296 -0.00255 0.00151
Ga25 -0.00011 0.00006 0.00014
Ga26 0.00167 0.00679 -0.00122
Ga27 0.00235 -0.02668 0.02181
Ga28 0.00049 -0.00157 0.00022
Ga29 0.00026 -0.00129 0.00061
Ga30 0.00067 -0.00033 -0.00057
Ga31 0.02813 -0.05938 -0.00110
Ga32 -0.04011 0.11280 -0.00759
Zn1 -0.00030 -0.00214 -0.00010
Zn2 0.00133 -0.00110 -0.00109
Zn3 0.00048 -0.00101 0.00175
Zn4 -0.00210 -0.00022 0.00017
Zn5 0.00078 -0.00076 0.00100
Zn6 0.00056 -0.00031 0.00032
Zn7 -0.00092 -0.00046 0.00097
Zn8 0.00156 -0.00076 -0.00008
Zn9 -0.00104 0.00147 0.00265
Zn10 -0.00013 0.00046 0.00129
Zn11 -0.00194 -0.00131 -0.00739
Zn12 0.00180 0.00009 -0.00094

Ga32 moved by 0.00148 0.00497 0.01407
Co1 0.00064 0.00158 -0.00100
Co2 -0.00343 0.00197 -0.00170
Co3 -0.00071 0.00121 -0.00115
Co4 0.00822 -0.00339 0.00695
Ga1 0.00133 0.00183 -0.00177
Ga2 -0.00192 0.00119 0.00095
Ga3 -0.00061 0.00001 -0.00038
Ga4 -0.00063 -0.00118 -0.00003
Ga5 -0.00072 0.00120 -0.00055
Ga6 0.00057 0.00089 -0.00024
Ga7 -0.00153 -0.00174 -0.00131
Ga8 0.00187 -0.00086 0.00057
Ga9 -0.00102 0.00135 0.00034
Ga10 0.00027 -0.00076 0.00107
Ga11 0.00187 -0.00054 -0.00132
Ga12 -0.00018 -0.00036 0.00167
Ga13 0.00541 0.00342 0.01013
Ga14 -0.00115 -0.00074 -0.00028
Ga15 -0.01892 0.00778 0.00877
Ga16 0.00210 0.00125 -0.00162
Ga17 0.00171 -0.00119 -0.00038
Ga18 -0.00042 0.00114 -0.00045
Ga19 0.00109 -0.00107 0.00000
Ga20 0.00590 0.00574 -0.00270
Ga21 -0.00160 0.00065 -0.00036
Ga22 -0.00075 0.00015 0.00074
Ga23 0.00001 0.00020 -0.00258
Ga24 0.00304 -0.00212 0.00125
Ga25 -0.00035 -0.00044 0.00118
Ga26 -0.00804 -0.00024 0.00547
Ga27 -0.00055 -0.01266 0.00324
Ga28 0.00073 -0.00112 0.00075
Ga29 0.00008 -0.00109 0.00080
Ga30 0.00113 0.00047 -0.00004
Ga31 -0.00814 0.01535 -0.00393
Ga32 -0.00351 -0.02816 -0.06444
Zn1 0.00062 0.00008 0.00040
Zn2 0.00223 0.00060 -0.00083
Zn3 0.00047 -0.00218 0.00017
Zn4 -0.00178 0.00061 -0.00043
Zn5 0.00084 -0.00078 0.00071
Zn6 0.00162 -0.00012 0.00035
Zn7 -0.00069 -0.00010 0.00092
Zn8 0.00150 0.00094 -0.00024
Zn9 -0.00111 0.00158 0.00273
Zn10 -0.00036 0.00066 0.00172
Zn11 0.01346 0.01067 0.03447
Zn12 0.00137 -0.00170 0.00236

Ga32 moved by -0.00148 -0.00497 -0.01407
Co1 -0.00163 0.00255 0.00092
Co2 -0.00296 -0.00191 -0.00252
Co3 -0.00078 0.00181 -0.00088
Co4 -0.00671 -0.00028 -0.00239
Ga1 0.00099 0.00091 -0.00228
Ga2 -0.00180 -0.00047 -0.00002
Ga3 -0.00134 0.00005 0.00027
Ga4 -0.00054 -0.00080 0.00001
Ga5 -0.00080 0.00205 -0.00046
Ga6 -0.00125 0.00031 -0.00180
Ga7 -0.00126 -0.00191 -0.00135
Ga8 0.00281 -0.00165 0.00114
Ga9 -0.00062 0.00091 0.00061
Ga10 -0.00040 0.00109 0.00083
Ga11 0.00131 0.00029 -0.00129
Ga12 0.00139 -0.00163 -0.00172
Ga13 -0.00498 -0.00228 -0.00986
Ga14 0.00077 -0.00123 0.00072
Ga15 0.01687 -0.00841 -0.01167
Ga16 -0.00452 -0.00068 0.00207
Ga17 0.00141 -0.00004 -0.00089
Ga18 0.00044 0.00040 0.00103
Ga19 -0.00180 0.00285 -0.00249
Ga20 -0.00676 -0.00622 0.00311
Ga21 -0.00167 0.00074 -0.00148
Ga22 -0.00074 0.00025 0.00087
Ga23 -0.00063 0.00044 -0.00259
Ga24 0.00315 -0.00259 0.00164
Ga25 -0.00102 0.00000 0.00101
Ga26 0.00651 0.00091 -0.00690
Ga27 0.00302 0.01451 -0.00506
Ga28 0.00061 -0.00097 0.00061
Ga29 -0.00002 -0.00113 0.00039
Ga30 0.00124 0.00025 -0.00032
Ga31 0.00787 -0.01665 0.00545
Ga32 0.00254 0.02651 0.05952
Zn1 -0.00040 -0.00081 0.00017
Zn2 0.00093 -0.00018 -0.00078
Zn3 0.00063 0.00009 0.00263
Zn4 -0.00207 0.00018 0.00052
Zn5 0.00086 -0.00068 0.00080
Zn6 0.00037 -0.00015 0.00030
Zn7 -0.00088 0.00061 -0.00068
Zn8 0.00169 0.00010 -0.00019
Zn9 -0.00131 0.00144 0.00203
Zn10 0.00036 0.00061 0.00139
Zn11 -0.01127 -0.01044 -0.02671
Zn12 0.00239 0.00122 -0.00368

Zn1 moved by 0.01500 0.00000 0.00002
Co1 -0.00078 0.00175 0.00000
Co2 -0.00280 0.00218 -0.00437
Co3 -0.00062 0.00173 -0.00067
Co4 0.00155 -0.00241 0.00314
Ga1 -0.00056 0.00459 0.00141
Ga2 0.00035 0.00102 -0.00404
Ga3 -0.00074 -0.00185 -0.00030
Ga4 -0.00004 -0.00039 0.00022
Ga5 -0.00074 0.00147 -0.00074
Ga6 -0.00149 -0.00015 0.00038
Ga7 -0.00132 -0.00169 -0.00145
Ga8 0.00314 -0.00117 0.00128
Ga9 -0.00098 0.00106 0.00050
Ga10 0.01301 -0.01014 0.01764
Ga11 0.00185 -0.00005 -0.00147
Ga12 0.00039 -0.00083 -0.00008
Ga13 0.00079 0.00079 0.00031
Ga14 0.00539 -0.00130 -0.00011
Ga15 -0.00118 -0.00032 -0.00232
Ga16 -0.00123 -0.00036 -0.00008
Ga17 0.00147 -0.00070 -0.00049
Ga18 -0.00039 0.00103 0.00084
Ga19 -0.00026 0.00080 -0.00092
Ga20 0.00481 -0.01663 -0.00038
Ga21 -0.00132 0.00082 -0.00100
Ga22 -0.00073 0.00013 0.00081
Ga23 -0.00029 0.00020 -0.00268
Ga24 0.00329 -0.00236 0.00159
Ga25 -0.00063 -0.00038 0.00091
Ga26 -0.00060 -0.00013 -0.00075
Ga27 0.00297 0.00835 0.00249
Ga28 0.00077 -0.00067 0.00058
Ga29 -0.00045 -0.00098 -0.00031
Ga30 0.00068 0.00029 -0.00345
Ga31 0.00055 -0.00019 0.00044
Ga32 0.00008 0.00021 -0.00084
Zn1 -0.04099 0.00986 -0.01968
Zn2 0.00089 -0.00152 0.00725
Zn3 0.00091 -0.00100 0.00140
Zn4 -0.00197 0.00034 -0.00052
Zn5 0.00093 -0.00080 0.00076
Zn6 0.00141 -0.00002 0.00001
Zn7 -0.00115 -0.00022 -0.00029
Zn8 0.01442 0.00770 -0.00063
Zn9 -0.00108 0.00166 0.00248
Zn10 -0.00016 0.00068 0.00150
Zn11 0.00074 -0.00026 0.00261
Zn12 0.00212 -0.00013 -0.00099

Zn1 moved by -0.01500 0.00000 -0.00002
Co1 -0.00018 0.00241 -0.00005
Co2 -0.00362 -0.00221 0.00020
Co3 -0.00087 0.00128 -0.00140
Co4 -0.00009 -0.00133 0.00128
Ga1 0.00280 -0.00191 -0.00554
Ga2 -0.00422 -0.00040 0.00528
Ga3 -0.00120 0.00189 0.00019
Ga4 -0.00111 -0.00157 -0.00025
Ga5 -0.00078 0.00178 -0.00027
Ga6 0.00084 0.00138 -0.00241
Ga7 -0.00150 -0.00197 -0.00123
Ga8 0.00154 -0.00135 0.00041
Ga9 -0.00067 0.00119 0.00045
Ga10 -0.01349 0.01093 -0.01642
Ga11 0.00133 -0.00021 -0.00113
Ga12 0.00084 -0.00115 0.00008
Ga13 -0.00014 0.00044 0.00038
Ga14 -0.00608 -0.00074 0.00051
Ga15 -0.00019 -0.00061 -0.00093
Ga16 -0.00123 0.00090 0.00050
Ga17 0.00165 -0.00051 -0.00077
Ga18 0.00035 0.00048 -0.00029
Ga19 -0.00039 0.00096 -0.00153
Ga20 -0.00580 0.01568 0.00087
Ga21 -0.00196 0.00055 -0.00083
Ga22 -0.00077 0.00027 0.00080
Ga23 -0.00035 0.00045 -0.00249
Ga24 0.00291 -0.00235 0.00131
Ga25 -0.00074 -0.00006 0.00128
Ga26 -0.00117 0.00074 -0.00069
Ga27 -0.00051 -0.00673 -0.00461
Ga28 0.00059 -0.00142 0.00081
Ga29 0.00050 -0.00122 0.00152
Ga30 0.00164 0.00043 0.00309
Ga31 -0.00080 -0.00127 0.00081
Ga32 -0.00059 -0.00057 -0.00157
Zn1 0.04163 -0.01052 0.02074
Zn2 0.00221 0.00191 -0.00884
Zn3 0.00018 -0.00111 0.00138
Zn4 -0.00188 0.00043 0.00061
Zn5 0.00078 -0.00066 0.00075
Zn6 0.00060 -0.00024 0.00065
Zn7 -0.00042 0.00073 0.00053
Zn8 -0.01063 -0.00620 0.00014
Zn9 -0.00134 0.00139 0.00228
Zn10 0.00017 0.00060 0.00162
Zn11 0.00051 -0.00017 0.00311
Zn12 0.00165 -0.00033 -0.00035

Zn1 moved by 0.00072 0.01498 -0.00013
Co1 -0.00075 0.00129 -0.00015
Co2 -0.00237 0.02697 -0.01302
Co3 -0.00042 0.00264 -0.00005
Co4 0.00239 -0.00111 0.00186
Ga1 0.00542 0.01407 0.01048
Ga2 -0.00112 0.00009 -0.00109
Ga3 -0.00401 0.00299 0.00029
Ga4 -0.00156 -0.00013 0.00011
Ga5 -0.00072 0.00137 -0.00010
Ga6 -0.00087 0.00044 -0.00032
Ga7 -0.00147 -0.00148 -0.00124
Ga8 0.00334 -0.00126 0.00132
Ga9 -0.00112 0.00132 0.00018
Ga10 -0.01277 0.00106 -0.00994
Ga11 0.00291 0.00088 -0.00171
Ga12 0.00059 -0.00049 -0.00008
Ga13 0.00075 0.00077 0.00007
Ga14 -0.00060 -0.00008 0.00073
Ga15 0.00017 0.00002 -0.00207
Ga16 -0.00191 0.00055 0.00027
Ga17 0.00121 -0.00043 -0.00053
Ga18 0.00009 0.00079 0.00074
Ga19 -0.00008 0.00071 -0.00200
Ga20 -0.01805 0.03093 0.00010
Ga21 -0.00145 0.00049 -0.00086
Ga22 -0.00074 0.00024 0.00110
Ga23 -0.00009 0.00009 -0.00305
Ga24 0.00291 -0.00246 0.00154
Ga25 -0.00036 -0.00020 0.00090
Ga26 -0.00043 0.00029 -0.00146
Ga27 0.00784 0.01017 0.00837
Ga28 -0.00041 0.00041 -0.00099
Ga29 0.00096 -0.00080 0.00110
Ga30 0.00370 -0.00036 -0.00525
Ga31 0.00109 0.00066 0.00164
Ga32 -0.00084 0.00166 -0.00130
Zn1 0.00781 -0.09964 0.01901
Zn2 -0.00067 0.00135 -0.01140
Zn3 0.00036 -0.00088 0.00153
Zn4 -0.00225 0.00016 0.00016
Zn5 0.00091 -0.00077 0.00096
Zn6 0.00116 -0.00005 0.00023
Zn7 -0.00127 0.00010 0.00024
Zn8 0.01127 0.00350 -0.00086
Zn9 -0.00135 0.00156 0.00221
Zn10 -0.00001 0.00102 0.00129
Zn11 0.00082 0.00168 0.00198
Zn12 0.00198 -0.00013 -0.00094

Zn1 moved by -0.00072 -0.01498 0.00013
Co1 -0.00022 0.00287 0.00011
Co2 -0.00382 -0.02485 0.00777
Co3 -0.00107 0.00038 -0.00200
Co4 -0.00099 -0.00267 0.00256
Ga1 -0.00290 -0.01072 -0.01399
Ga2 -0.00260 0.00061 0.00198
Ga3 0.00202 -0.00290 -0.00041
Ga4 0.00038 -0.00185 -0.00015
Ga5 -0.00080 0.00189 -0.00092
Ga6 0.00020 0.00080 -0.00170
Ga7 -0.00134 -0.00218 -0.00144
Ga8 0.00134 -0.00126 0.00037
Ga9 -0.00053 0.00093 0.00077
Ga10 0.01249 -0.00083 0.01170
Ga11 0.00028 -0.00109 -0.00091
Ga12 0.00063 -0.00149 0.00008
Ga13 -0.00010 0.00048 0.00063
Ga14 0.00022 -0.00185 -0.00030
Ga15 -0.00154 -0.00095 -0.00118
Ga16 -0.00055 0.00000 0.00014
Ga17 0.00192 -0.00079 -0.00074
Ga18 -0.00012 0.00073 -0.00018
Ga19 -0.00057 0.00102 -0.00045
Ga20 0.01831 -0.03327 0.00046
Ga21 -0.00183 0.00087 -0.00097
Ga22 -0.00076 0.00016 0.00050
Ga23 -0.00053 0.00055 -0.00213
Ga24 0.00329 -0.00224 0.00136
Ga25 -0.00102 -0.00026 0.00129
Ga26 -0.00134 0.00031 0.00003
Ga27 -0.00580 -0.00880 -0.01090
Ga28 0.00175 -0.00245 0.00233
Ga29 -0.00090 -0.00140 0.00010
Ga30 -0.00132 0.00106 0.00485
Ga31 -0.00134 -0.00209 -0.00038
Ga32 0.00033 -0.00207 -0.00110
Zn1 -0.00891 0.09850 -0.01737
Zn2 0.00388 -0.00085 0.00989
Zn3 0.00073 -0.00123 0.00125
Zn4 -0.00160 0.00062 -0.00008
Zn5 0.00081 -0.00069 0.00055
Zn6 0.00085 -0.00021 0.00042
Zn7 -0.00029 0.00041 0.00001
Zn8 -0.00779 -0.00243 0.00042
Zn9 -0.00108 0.00147 0.00255
Zn10 0.00002 0.00026 0.00183
Zn11 0.00040 -0.00215 0.00375
Zn12 0.00179 -0.00033 -0.00041

Zn1 moved by 0.00148 0.00497 0.01407
Co1 -0.00085 0.00129 -0.00065
Co2 -0.00495 -0.00013 -0.00260
Co3 -0.00019 0.00152 -0.00018
Co4 -0.00075 -0.00279 0.00299
Ga1 0.00457 0.01269 0.00614
Ga2 -0.00592 0.00023 0.00407
Ga3 -0.00166 0.00068 -0.00023
Ga4 -0.00113 -0.00035 0.00044
Ga5 -0.00070 0.00144 -0.00106
Ga6 -0.00058 0.00083 -0.00130
Ga7 -0.00163 -0.00156 -0.00101
Ga8 0.00324 -0.00050 0.00260
Ga9 -0.00102 0.00103 0.00034
Ga10 0.01519 -0.00972 0.01111
Ga11 0.00145 -0.00003 -0.00071
Ga12 0.00079 -0.00057 -0.00014
Ga13 0.00098 0.00123 0.00058
Ga14 0.00115 -0.00051 -0.00180
Ga15 -0.00076 -0.00028 -0.00220
Ga16 -0.00155 0.00048 0.00023
Ga17 0.00132 -0.00085 -0.00069
Ga18 -0.00003 0.00072 -0.00012
Ga19 -0.00036 0.00106 -0.00146
Ga20 -0.00438 0.00485 -0.00406
Ga21 -0.00150 0.00080 -0.00094
Ga22 -0.00105 0.00061 0.00112
Ga23 -0.00010 0.00007 -0.00278
Ga24 0.00329 -0.00269 0.00147
Ga25 -0.00005 0.00098 0.00217
Ga26 -0.00056 -0.00001 -0.00105
Ga27 0.00709 0.01269 0.00938
Ga28 0.00096 -0.00066 0.00117
Ga29 -0.00033 -0.00148 -0.00046
Ga30 -0.00282 -0.00085 0.00492
Ga31 0.00033 -0.00127 0.00107
Ga32 -0.00073 0.00085 -0.00119
Zn1 -0.01924 -0.01460 -0.05144
Zn2 0.00732 -0.00710 0.01632
Zn3 0.00099 -0.00037 0.00050
Zn4 -0.00269 0.00129 0.00226
Zn5 0.00097 -0.00066 0.00105
Zn6 0.00090 -0.00044 0.00097
Zn7 -0.00108 0.00018 0.00016
Zn8 0.00489 0.00168 -0.00194
Zn9 -0.00100 0.00153 0.00250
Zn10 0.00001 0.00039 0.00153
Zn11 0.00061 -0.00133 0.00371
Zn12 0.00156 -0.00038 -0.00077

Zn1 moved by -0.00148 -0.00497 -0.01407
Co1 -0.00012 0.00287 0.00063
Co2 -0.00144 0.00003 -0.00158
Co3 -0.00129 0.00150 -0.00191
Co4 0.00221 -0.00094 0.00141
Ga1 -0.00210 -0.00928 -0.00990
Ga2 0.00194 0.00035 -0.00297
Ga3 -0.00027 -0.00064 0.00011
Ga4 -0.00004 -0.00162 -0.00046
Ga5 -0.00080 0.00181 0.00005
Ga6 -0.00008 0.00040 -0.00071
Ga7 -0.00118 -0.00211 -0.00167
Ga8 0.00145 -0.00203 -0.00089
Ga9 -0.00063 0.00122 0.00061
Ga10 -0.01569 0.01036 -0.00935
Ga11 0.00171 -0.00022 -0.00189
Ga12 0.00043 -0.00141 0.00014
Ga13 -0.00031 0.00001 0.00011
Ga14 -0.00153 -0.00145 0.00228
Ga15 -0.00060 -0.00063 -0.00105
Ga16 -0.00091 0.00005 0.00019
Ga17 0.00180 -0.00037 -0.00057
Ga18 0.00001 0.00080 0.00067
Ga19 -0.00029 0.00069 -0.00099
Ga20 0.00343 -0.00529 0.00463
Ga21 -0.00178 0.00058 -0.00089
Ga22 -0.00046 -0.00019 0.00049
Ga23 -0.00053 0.00056 -0.00240
Ga24 0.00291 -0.00201 0.00143
Ga25 -0.00132 -0.00145 -0.00002
Ga26 -0.00121 0.00063 -0.00038
Ga27 -0.00511 -0.01163 -0.01183
Ga28 0.00039 -0.00143 0.00020
Ga29 0.00037 -0.00072 0.00166
Ga30 0.00531 0.00166 -0.00544
Ga31 -0.00059 -0.00018 0.00019
Ga32 0.00022 -0.00122 -0.00121
Zn1 0.01994 0.01437 0.05128
Zn2 -0.00383 0.00697 -0.01706
Zn3 0.00009 -0.00174 0.00229
Zn4 -0.00117 -0.00049 -0.00215
Zn5 0.00074 -0.00082 0.00044
Zn6 0.00111 0.00018 -0.00031
Zn7 -0.00048 0.00033 0.00007
Zn8 -0.00173 -0.00068 0.00148
Zn9 -0.00142 0.00152 0.00226
Zn10 0.00001 0.00089 0.00159
Zn11 0.00063 0.00089 0.00200
Zn12 0.00221 -0.00008 -0.00057

Zn2 moved by 0.01500 0.00000 0.00002
Co1 -0.00068 0.00214 0.00030
Co2 -0.00299 -0.00030 -0.00182
Co3 -0.00072 0.00146 -0.00137
Co4 0.00085 -0.00201 0.00191
Ga1 -0.00074 0.00098 -0.00198
Ga2 0.04275 -0.00756 0.00487
Ga3 -0.00100 0.00044 -0.00012
Ga4 0.00016 0.00151 -0.00097
Ga5 -0.00082 0.00132 -0.00063
Ga6 0.02765 -0.00878 0.01927
Ga7 -0.00235 -0.00222 -0.00308
Ga8 0.00364 0.01504 0.01175
Ga9 -0.00089 0.00127 0.00043
Ga10 -0.00075 0.00041 0.00023
Ga11 0.00180 0.00019 -0.00154
Ga12 0.00062 -0.00079 0.00011
Ga13 0.00027 0.00086 0.00047
Ga14 0.00233 -0.00061 -0.00063
Ga15 0.00128 -0.00052 -0.00218
Ga16 -0.00152 -0.00011 0.00022
Ga17 0.00141 -0.00096 -0.00126
Ga18 -0.00033 0.00001 0.00067
Ga19 0.00051 0.00064 -0.00167
Ga20 -0.00129 -0.00224 -0.00261
Ga21 -0.00183 0.00042 -0.00063
Ga22 -0.00053 0.00034 0.00129
Ga23 -0.00044 0.00062 -0.00283
Ga24 0.00267 -0.00241 0.00189
Ga25 -0.00071 -0.00026 0.00071
Ga26 -0.00044 0.00003 -0.00087
Ga27 0.00178 0.00104 -0.00048
Ga28 0.00075 -0.00109 0.00080
Ga29 0.00031 -0.00102 0.00059
Ga30 0.00136 0.00025 -0.00008
Ga31 -0.00001 -0.00027 0.00042
Ga32 0.00038 0.00005 -0.00066
Zn1 -0.00050 -0.00256 0.00708
Zn2 -0.07968 -0.01167 -0.02640
Zn3 0.00293 0.00361 -0.00842
Zn4 -0.00092 -0.00224 -0.00056
Zn5 0.00096 -0.00083 -0.00003
Zn6 0.00103 -0.00002 0.00042
Zn7 -0.00096 0.00011 0.00039
Zn8 0.00206 0.00030 -0.00045
Zn9 -0.00087 0.00184 0.00236
Zn10 0.00002 0.00086 0.00189
Zn11 0.00156 0.01268 0.00342
Zn12 0.00188 0.00009 -0.00024

Zn2 moved by -0.01500 0.00000 -0.00002
Co1 -0.00028 0.00202 -0.00030
Co2 -0.00340 0.00036 -0.00238
Co3 -0.00076 0.00157 -0.00067
Co4 0.00064 -0.00170 0.00251
Ga1 0.00307 0.00175 -0.00207
Ga2 -0.04920 0.00879 -0.00422
Ga3 -0.00094 -0.00038 0.00000
Ga4 -0.00137 -0.00346 0.00094
Ga5 -0.00070 0.00195 -0.00040
Ga6 -0.02712 0.00961 -0.02012
Ga7 -0.00046 -0.00145 0.00040
Ga8 0.00090 -0.01735 -0.00989
Ga9 -0.00076 0.00099 0.00051
Ga10 0.00061 -0.00007 0.00166
Ga11 0.00138 -0.00042 -0.00106
Ga12 0.00061 -0.00119 -0.00012
Ga13 0.00038 0.00037 0.00020
Ga14 -0.00275 -0.00135 0.00105
Ga15 -0.00266 -0.00044 -0.00108
Ga16 -0.00095 0.00063 0.00020
Ga17 0.00170 -0.00027 -0.00001
Ga18 0.00030 0.00150 -0.00009
Ga19 -0.00116 0.00112 -0.00079
Ga20 0.00024 0.00171 0.00316
Ga21 -0.00145 0.00095 -0.00119
Ga22 -0.00096 0.00006 0.00032
Ga23 -0.00020 0.00004 -0.00234
Ga24 0.00352 -0.00229 0.00101
Ga25 -0.00066 -0.00018 0.00148
Ga26 -0.00134 0.00059 -0.00057
Ga27 0.00065 0.00076 -0.00154
Ga28 0.00060 -0.00100 0.00057
Ga29 -0.00025 -0.00119 0.00060
Ga30 0.00101 0.00047 -0.00029
Ga31 -0.00025 -0.00116 0.00084
Ga32 -0.00085 -0.00043 -0.00176
Zn1 0.00082 0.00185 -0.00655
Zn2 0.08446 0.01196 0.02336
Zn3 -0.00190 -0.00587 0.01149
Zn4 -0.00294 0.00307 0.00066
Zn5 0.00076 -0.00064 0.00154
Zn6 0.00097 -0.00023 0.00023
Zn7 -0.00062 0.00041 -0.00016
Zn8 0.00113 0.00074 0.00003
Zn9 -0.00156 0.00118 0.00240
Zn10 0.00000 0.00042 0.00122
Zn11 -0.00017 -0.01323 0.00230
Zn12 0.00189 -0.00054 -0.00109

Zn2 moved by 0.00072 0.01498 -0.00013
Co1 -0.00114 0.00235 0.00036
Co2 -0.00333 0.00169 -0.00332
Co3 -0.00046 0.00145 -0.00100
Co4 0.00136 -0.00136 0.00232
Ga1 0.00165 0.00320 -0.00334
Ga2 -0.00657 -0.00411 0.00003
Ga3 -0.00080 -0.00017 0.00008
Ga4 0.00082 0.00135 -0.00052
Ga5 -0.00181 0.00139 -0.00176
Ga6 -0.00700 -0.00401 -0.00488
Ga7 -0.00130 -0.00117 -0.00034
Ga8 0.01795 0.02515 0.02359
Ga9 -0.00084 0.00124 0.00026
Ga10 0.00038 0.00035 0.00137
Ga11 0.00144 0.00012 -0.00139
Ga12 0.00113 -0.00118 0.00002
Ga13 -0.00004 0.00051 0.00026
Ga14 0.00010 -0.00062 0.00067
Ga15 -0.00218 0.00035 -0.00024
Ga16 -0.00136 0.00011 0.00027
Ga17 0.00092 0.00002 -0.00079
Ga18 -0.00054 0.00287 -0.00054
Ga19 0.00023 0.00108 -0.00117
Ga20 -0.00309 0.00329 0.01129
Ga21 -0.00138 0.00051 0.00002
Ga22 -0.00079 -0.00001 0.00064
Ga23 0.00028 -0.00008 -0.00331
Ga24 0.00319 -0.00228 0.00122
Ga25 -0.00044 -0.00026 0.00101
Ga26 -0.00132 -0.00023 -0.00204
Ga27 0.00144 0.00112 -0.00130
Ga28 0.00082 -0.00123 0.00047
Ga29 -0.00014 -0.00115 0.00025
Ga30 0.00111 0.00032 0.00034
Ga31 -0.00015 0.00001 0.00055
Ga32 0.00132 0.00106 -0.00138
Zn1 -0.00172 0.00071 -0.00733
Zn2 -0.01382 -0.07050 -0.01326
Zn3 0.00524 0.00072 -0.00600
Zn4 -0.00434 0.00204 0.00141
Zn5 0.00093 -0.00078 0.00187
Zn6 0.00058 0.00002 -0.00024
Zn7 -0.00097 0.00034 0.00042
Zn8 0.00174 0.00102 -0.00095
Zn9 -0.00206 0.00056 0.00181
Zn10 0.00019 0.00085 0.00100
Zn11 0.01291 0.03271 0.00421
Zn12 0.00190 0.00062 -0.00063

Zn2 moved by -0.00072 -0.01498 0.00013
Co1 0.00019 0.00181 -0.00039
Co2 -0.00306 -0.00159 -0.00093
Co3 -0.00101 0.00158 -0.00104
Co4 0.00012 -0.00236 0.00208
Ga1 0.00065 -0.00032 -0.00076
Ga2 0.00301 0.00467 0.00093
Ga3 -0.00112 0.00023 -0.00020
Ga4 -0.00198 -0.00330 0.00049
Ga5 0.00030 0.00187 0.00074
Ga6 0.00626 0.00540 0.00282
Ga7 -0.00149 -0.00250 -0.00234
Ga8 -0.01253 -0.02670 -0.02074
Ga9 -0.00080 0.00101 0.00069
Ga10 -0.00050 -0.00002 0.00053
Ga11 0.00173 -0.00037 -0.00121
Ga12 0.00009 -0.00080 -0.00002
Ga13 0.00068 0.00071 0.00042
Ga14 -0.00047 -0.00132 -0.00023
Ga15 0.00083 -0.00125 -0.00300
Ga16 -0.00112 0.00043 0.00016
Ga17 0.00220 -0.00124 -0.00048
Ga18 0.00050 -0.00134 0.00109
Ga19 -0.00087 0.00064 -0.00125
Ga20 0.00221 -0.00393 -0.01120
Ga21 -0.00190 0.00086 -0.00184
Ga22 -0.00071 0.00040 0.00095
Ga23 -0.00093 0.00073 -0.00187
Ga24 0.00300 -0.00241 0.00167
Ga25 -0.00093 -0.00020 0.00119
Ga26 -0.00046 0.00086 0.00061
Ga27 0.00099 0.00068 -0.00070
Ga28 0.00053 -0.00086 0.00090
Ga29 0.00021 -0.00105 0.00094
Ga30 0.00126 0.00041 -0.00071
Ga31 -0.00009 -0.00146 0.00071
Ga32 -0.00185 -0.00143 -0.00106
Zn1 0.00189 -0.00151 0.00779
Zn2 0.01720 0.07194 0.01100
Zn3 -0.00428 -0.00277 0.00894
Zn4 0.00039 -0.00117 -0.00126
Zn5 0.00077 -0.00069 -0.00036
Zn6 0.00142 -0.00028 0.00090
Zn7 -0.00059 0.00017 -0.00018
Zn8 0.00146 0.00000 0.00051
Zn9 -0.00037 0.00244 0.00293
Zn10 -0.00019 0.00043 0.00211
Zn11 -0.01252 -0.03529 0.00138
Zn12 0.00186 -0.00111 -0.00070

Zn2 moved by 0.00148 0.00497 0.01407
Co1 -0.00136 0.00197 0.00072
Co2 -0.00320 -0.00055 -0.00132
Co3 -0.00058 0.00155 -0.00106
Co4 0.00156 -0.00217 0.00259
Ga1 0.00096 0.00251 -0.00258
Ga2 0.00392 -0.00214 -0.00236
Ga3 -0.00106 0.00013 -0.00021
Ga4 0.00000 0.00010 -0.00022
Ga5 -0.00205 0.00159 -0.00224
Ga6 0.01932 -0.00739 0.00893
Ga7 -0.00219 -0.00243 -0.00205
Ga8 0.01794 0.03137 0.02167
Ga9 -0.00056 0.00123 0.00089
Ga10 -0.00073 0.00031 0.00079
Ga11 0.00173 -0.00014 -0.00156
Ga12 0.00111 -0.00128 0.00008
Ga13 -0.00007 0.00013 0.00036
Ga14 -0.00076 -0.00038 0.00059
Ga15 -0.00132 -0.00021 -0.00038
Ga16 -0.00115 0.00011 0.00016
Ga17 0.00106 -0.00046 -0.00034
Ga18 0.00087 -0.00022 -0.00046
Ga19 -0.00023 0.00042 -0.00113
Ga20 -0.00562 0.01315 0.01870
Ga21 -0.00157 0.00111 -0.00098
Ga22 -0.00068 -0.00019 0.00033
Ga23 0.00002 0.00013 -0.00309
Ga24 0.00291 -0.00243 0.00116
Ga25 -0.00050 0.00009 0.00127
Ga26 -0.00169 -0.00011 -0.00149
Ga27 0.00078 0.00090 -0.00072
Ga28 0.00043 -0.00094 0.00063
Ga29 -0.00008 -0.00085 0.00063
Ga30 0.00122 0.00033 -0.00040
Ga31 -0.00035 -0.00031 0.00067
Ga32 0.00085 0.00048 -0.00139
Zn1 0.00683 -0.01013 0.01747
Zn2 -0.03433 -0.03558 -0.07132
Zn3 -0.00589 -0.00717 0.01121
Zn4 -0.00319 0.00198 -0.00039
Zn5 0.00029 -0.00103 0.00284
Zn6 0.00117 -0.00022 0.00110
Zn7 -0.00092 0.00014 -0.00001
Zn8 0.00126 -0.00026 0.00001
Zn9 -0.00169 0.00130 0.00230
Zn10 0.00019 0.00069 0.00138
Zn11 0.00561 0.01499 0.00000
Zn12 0.00176 -0.00010 -0.00077

Zn2 moved by -0.00148 -0.00497 -0.01407
Co1 0.00040 0.00218 -0.00069
Co2 -0.00318 0.00063 -0.00289
Co3 -0.00089 0.00149 -0.00096
Co4 -0.00007 -0.00153 0.00182
Ga1 0.00136 0.00023 -0.00147
Ga2 -0.00739 0.00283 0.00339
Ga3 -0.00088 -0.00006 0.00009
Ga4 -0.00118 -0.00209 0.00019
Ga5 0.00055 0.00171 0.00120
Ga6 -0.01944 0.00844 -0.01079
Ga7 -0.00059 -0.00125 -0.00062
Ga8 -0.01243 -0.03238 -0.01915
Ga9 -0.00107 0.00103 0.00006
Ga10 0.00060 0.00002 0.00111
Ga11 0.00144 -0.00011 -0.00104
Ga12 0.00011 -0.00071 -0.00008
Ga13 0.00072 0.00108 0.00031
Ga14 0.00038 -0.00158 -0.00017
Ga15 -0.00005 -0.00070 -0.00284
Ga16 -0.00132 0.00042 0.00025
Ga17 0.00206 -0.00076 -0.00092
Ga18 -0.00089 0.00173 0.00101
Ga19 -0.00042 0.00134 -0.00131
Ga20 0.00503 -0.01464 -0.01950
Ga21 -0.00171 0.00027 -0.00084
Ga22 -0.00081 0.00058 0.00126
Ga23 -0.00066 0.00051 -0.00207
Ga24 0.00328 -0.00227 0.00174
Ga25 -0.00087 -0.00053 0.00091
Ga26 -0.00010 0.00077 0.00007
Ga27 0.00161 0.00088 -0.00135
Ga28 0.00091 -0.00114 0.00073
Ga29 0.00014 -0.00137 0.00056
Ga30 0.00116 0.00040 0.00002
Ga31 0.00011 -0.00112 0.00060
Ga32 -0.00137 -0.00086 -0.00105
Zn1 -0.00694 0.00994 -0.01776
Zn2 0.03618 0.03543 0.07036
Zn3 0.00671 0.00484 -0.00822
Zn4 -0.00070 -0.00114 0.00048
Zn5 0.00141 -0.00046 -0.00133
Zn6 0.00083 -0.00005 -0.00044
Zn7 -0.00065 0.00037 0.00024
Zn8 0.00194 0.00129 -0.00042
Zn9 -0.00075 0.00170 0.00246
Zn10 -0.00018 0.00058 0.00173
Zn11 -0.00442 -0.01560 0.00590
Zn12 0.00203 -0.00034 -0.00058

Zn3 moved by 0.01500 0.00000 0.00002
Co1 0.00079 0.00329 -0.00264
Co2 -0.00300 0.00053 -0.00236
Co3 -0.00089 0.00138 -0.00113
Co4 0.00139 -0.00208 0.00279
Ga1 0.00109 0.00085 -0.00239
Ga2 -0.00241 -0.00014 0.00283
Ga3 -0.00097 -0.00004 -0.00013
Ga4 -0.00048 -0.00067 -0.00023
Ga5 -0.00109 0.00193 0.00024
Ga6 0.00380 0.00386 0.00095
Ga7 0.00779 -0.00847 -0.01269
Ga8 0.00240 -0.00051 0.00011
Ga9 -0.00113 0.00100 -0.00142
Ga10 0.00011 -0.00005 0.00118
Ga11 0.00152 -0.00015 -0.00128
Ga12 0.00182 0.00005 0.00227
Ga13 0.00052 0.00071 0.00027
Ga14 -0.00038 -0.00097 -0.00035
Ga15 0.00000 0.00076 -0.00046
Ga16 -0.00113 0.00024 0.00031
Ga17 0.00172 -0.00137 -0.00081
Ga18 0.00071 -0.00177 0.00044
Ga19 -0.00005 0.00105 -0.00092
Ga20 -0.00034 -0.00005 0.00010
Ga21 -0.00542 0.00034 -0.00255
Ga22 -0.00113 0.00002 0.00082
Ga23 -0.00032 0.00018 -0.00261
Ga24 0.00331 -0.00216 0.00212
Ga25 -0.00062 -0.00018 0.00109
Ga26 -0.00107 0.00037 -0.00057
Ga27 0.00155 0.00110 -0.00105
Ga28 0.00109 -0.00169 0.00094
Ga29 0.00008 -0.00114 0.00071
Ga30 0.00102 0.00026 -0.00008
Ga31 -0.00016 -0.00097 0.00039
Ga32 -0.00001 -0.00013 -0.00134
Zn1 0.00048 -0.00055 0.00078
Zn2 0.00400 0.00483 -0.00952
Zn3 -0.02325 -0.00104 0.01579
Zn4 -0.00318 0.00031 -0.00018
Zn5 -0.00062 0.00104 0.00147
Zn6 0.00914 -0.00309 0.00476
Zn7 -0.00084 0.00048 0.00020
Zn8 0.00170 0.00058 -0.00014
Zn9 -0.00111 0.00165 0.00258
Zn10 -0.00004 0.00123 0.00154
Zn11 -0.00049 -0.00249 -0.00082
Zn12 0.00408 0.00169 0.00101

Zn3 moved by -0.01500 0.00000 -0.00002
Co1 -0.00174 0.00085 0.00256
Co2 -0.00340 -0.00046 -0.00186
Co3 -0.00060 0.00164 -0.00092
Co4 0.00006 -0.00164 0.00163
Ga1 0.00123 0.00187 -0.00167
Ga2 -0.00129 0.00086 -0.00200
Ga3 -0.00098 0.00011 0.00001
Ga4 -0.00069 -0.00131 0.00019
Ga5 -0.00044 0.00132 -0.00126
Ga6 -0.00466 -0.00261 -0.00300
Ga7 -0.01090 0.00513 0.01054
Ga8 0.00227 -0.00199 0.00161
Ga9 -0.00052 0.00125 0.00235
Ga10 -0.00025 0.00038 0.00073
Ga11 0.00165 -0.00009 -0.00132
Ga12 -0.00060 -0.00205 -0.00229
Ga13 0.00013 0.00051 0.00040
Ga14 0.00001 -0.00098 0.00082
Ga15 -0.00136 -0.00168 -0.00278
Ga16 -0.00135 0.00029 0.00011
Ga17 0.00140 0.00015 -0.00047
Ga18 -0.00076 0.00324 0.00011
Ga19 -0.00060 0.00071 -0.00154
Ga20 -0.00062 -0.00053 0.00036
Ga21 0.00218 0.00120 0.00063
Ga22 -0.00036 0.00038 0.00079
Ga23 -0.00032 0.00047 -0.00256
Ga24 0.00287 -0.00255 0.00078
Ga25 -0.00076 -0.00028 0.00110
Ga26 -0.00070 0.00025 -0.00087
Ga27 0.00088 0.00071 -0.00095
Ga28 0.00027 -0.00038 0.00041
Ga29 -0.00001 -0.00106 0.00048
Ga30 0.00136 0.00046 -0.00029
Ga31 -0.00010 -0.00044 0.00087
Ga32 -0.00049 -0.00024 -0.00108
Zn1 -0.00025 -0.00016 -0.00024
Zn2 -0.00081 -0.00430 0.00761
Zn3 0.02462 -0.00138 -0.01316
Zn4 -0.00066 0.00045 0.00027
Zn5 0.00227 -0.00255 0.00002
Zn6 -0.00685 0.00268 -0.00381
Zn7 -0.00073 0.00003 0.00005
Zn8 0.00150 0.00045 -0.00029
Zn9 -0.00131 0.00138 0.00218
Zn10 0.00006 0.00005 0.00158
Zn11 0.00164 0.00206 0.00654
Zn12 -0.00031 -0.00221 -0.00237

Zn3 moved by 0.00072 0.01498 -0.00013
Co1 0.00073 0.00251 -0.00044
Co2 -0.00312 0.00065 -0.00233
Co3 -0.00082 0.00096 -0.00099
Co4 0.00116 -0.00150 0.00261
Ga1 0.00094 -0.00036 -0.00186
Ga2 -0.00389 0.00122 -0.00266
Ga3 -0.00117 0.00006 0.00010
Ga4 0.00001 -0.00091 -0.00031
Ga5 -0.00019 0.00147 -0.00059
Ga6 -0.00122 -0.00075 -0.00095
Ga7 -0.01087 -0.00103 0.00522
Ga8 0.00423 -0.00019 0.00084
Ga9 -0.00044 0.00165 -0.00009
Ga10 0.00000 -0.00004 0.00140
Ga11 0.00181 0.00000 -0.00131
Ga12 0.00138 -0.00100 0.00140
Ga13 0.00020 0.00079 0.00041
Ga14 -0.00026 -0.00100 0.00019
Ga15 0.00084 -0.00041 -0.00046
Ga16 -0.00116 0.00022 -0.00017
Ga17 0.00187 -0.00162 -0.00075
Ga18 -0.00070 0.00105 0.00061
Ga19 -0.00050 0.00086 -0.00063
Ga20 -0.00039 0.00005 0.00064
Ga21 0.00035 0.01657 -0.01640
Ga22 -0.00082 0.00008 0.00102
Ga23 -0.00099 0.00070 -0.00250
Ga24 0.00286 -0.00263 0.00185
Ga25 -0.00106 -0.00065 0.00103
Ga26 -0.00084 0.00023 -0.00074
Ga27 0.00126 0.00116 -0.00094
Ga28 0.00043 -0.00112 0.00005
Ga29 0.00049 -0.00145 0.00064
Ga30 0.00132 0.00038 0.00000
Ga31 -0.00020 -0.00006 0.00051
Ga32 -0.00080 -0.00020 -0.00234
Zn1 0.00018 -0.00019 0.00097
Zn2 0.00658 0.00191 -0.00883
Zn3 -0.00049 -0.03729 0.00190
Zn4 -0.00228 0.00109 0.00028
Zn5 0.00338 0.00821 0.00509
Zn6 -0.00184 -0.00111 -0.00109
Zn7 -0.00079 0.00034 -0.00001
Zn8 0.00157 0.00052 -0.00021
Zn9 -0.00109 0.00190 0.00244
Zn10 0.00034 0.00117 0.00130
Zn11 -0.00201 0.00310 0.01361
Zn12 0.00598 0.00465 0.00248

Zn3 moved by -0.00072 -0.01498 0.00013
Co1 -0.00171 0.00161 0.00028
Co2 -0.00328 -0.00057 -0.00189
Co3 -0.00067 0.00207 -0.00105
Co4 0.00030 -0.00221 0.00182
Ga1 0.00139 0.00309 -0.00220
Ga2 0.00009 -0.00055 0.00348
Ga3 -0.00077 0.00000 -0.00022
Ga4 -0.00118 -0.00106 0.00026
Ga5 -0.00134 0.00180 -0.00043
Ga6 0.00057 0.00197 -0.00108
Ga7 0.00799 -0.00270 -0.00783
Ga8 0.00047 -0.00233 0.00087
Ga9 -0.00119 0.00060 0.00103
Ga10 -0.00014 0.00037 0.00050
Ga11 0.00136 -0.00025 -0.00129
Ga12 -0.00017 -0.00100 -0.00142
Ga13 0.00046 0.00043 0.00027
Ga14 -0.00011 -0.00095 0.00026
Ga15 -0.00221 -0.00048 -0.00278
Ga16 -0.00130 0.00031 0.00059
Ga17 0.00125 0.00041 -0.00052
Ga18 0.00066 0.00047 -0.00006
Ga19 -0.00015 0.00087 -0.00184
Ga20 -0.00057 -0.00063 -0.00017
Ga21 -0.00369 -0.01595 0.01533
Ga22 -0.00068 0.00033 0.00061
Ga23 0.00035 -0.00007 -0.00265
Ga24 0.00333 -0.00208 0.00107
Ga25 -0.00032 0.00019 0.00114
Ga26 -0.00095 0.00040 -0.00069
Ga27 0.00118 0.00065 -0.00107
Ga28 0.00092 -0.00096 0.00132
Ga29 -0.00041 -0.00075 0.00054
Ga30 0.00106 0.00034 -0.00037
Ga31 -0.00006 -0.00136 0.00075
Ga32 0.00031 -0.00017 -0.00008
Zn1 0.00003 -0.00052 -0.00042
Zn2 -0.00332 -0.00155 0.00705
Zn3 0.00175 0.03616 0.00068
Zn4 -0.00159 -0.00030 -0.00018
Zn5 -0.00156 -0.00924 -0.00325
Zn6 0.00382 0.00088 0.00174
Zn7 -0.00077 0.00017 0.00024
Zn8 0.00162 0.00051 -0.00022
Zn9 -0.00134 0.00113 0.00233
Zn10 -0.00033 0.00009 0.00183
Zn11 0.00335 -0.00362 -0.00827
Zn12 -0.00245 -0.00557 -0.00398

Zn3 moved by 0.00148 0.00497 0.01407
Co1 0.00133 0.00397 0.02792
Co2 -0.00293 0.00079 -0.00218
Co3 -0.00110 0.00123 -0.00082
Co4 0.00129 -0.00213 0.00305
Ga1 0.00082 0.00072 -0.00165
Ga2 0.00112 -0.00454 0.00499
Ga3 -0.00118 0.00017 0.00006
Ga4 -0.00026 -0.00091 -0.00014
Ga5 0.00003 0.00080 -0.00040
Ga6 0.00030 0.00085 -0.00112
Ga7 -0.01799 0.00482 0.00570
Ga8 0.00252 -0.00148 0.00122
Ga9 -0.00277 0.00033 0.00214
Ga10 -0.00054 0.00000 0.00082
Ga11 0.00186 -0.00009 -0.00089
Ga12 0.00341 0.00041 0.00272
Ga13 -0.00054 0.00228 0.00209
Ga14 -0.00064 -0.00071 -0.00053
Ga15 0.00203 0.00080 0.00073
Ga16 -0.00105 0.00005 0.00033
Ga17 0.00171 -0.00149 -0.00093
Ga18 -0.00114 0.00156 0.00039
Ga19 -0.00040 0.00104 -0.00083
Ga20 -0.00035 0.00022 0.00033
Ga21 -0.00340 -0.01027 0.00100
Ga22 -0.00054 0.00031 0.00121
Ga23 -0.00064 -0.00006 -0.00253
Ga24 0.00275 -0.00182 0.00202
Ga25 -0.00093 -0.00050 0.00110
Ga26 -0.00109 0.00012 -0.00061
Ga27 0.00104 0.00114 -0.00060
Ga28 0.00115 -0.00279 0.00207
Ga29 0.00056 -0.00111 0.00077
Ga30 0.00131 0.00037 -0.00017
Ga31 -0.00027 0.00017 0.00065
Ga32 -0.00038 -0.00055 -0.00271
Zn1 0.00018 -0.00019 -0.00040
Zn2 -0.00583 -0.00519 0.00874
Zn3 0.01177 -0.01403 -0.08627
Zn4 -0.00190 -0.00069 -0.00006
Zn5 0.00397 0.00993 0.00402
Zn6 0.00748 -0.00266 0.00194
Zn7 -0.00084 0.00031 0.00016
Zn8 0.00171 0.00017 -0.00003
Zn9 -0.00114 0.00156 0.00241
Zn10 -0.00043 0.00078 0.00154
Zn11 -0.00466 0.01223 0.02201
Zn12 0.00462 0.00407 0.00069

Zn3 moved by -0.00148 -0.00497 -0.01407
Co1 -0.00224 0.00018 -0.02554
Co2 -0.00346 -0.00071 -0.00205
Co3 -0.00038 0.00179 -0.00123
Co4 0.00017 -0.00158 0.00139
Ga1 0.00151 0.00201 -0.00241
Ga2 -0.00495 0.00538 -0.00424
Ga3 -0.00076 -0.00010 -0.00018
Ga4 -0.00091 -0.00108 0.00010
Ga5 -0.00156 0.00246 -0.00062
Ga6 -0.00099 0.00039 -0.00089
Ga7 0.01471 -0.00830 -0.00821
Ga8 0.00216 -0.00105 0.00047
Ga9 0.00110 0.00190 -0.00118
Ga10 0.00040 0.00033 0.00108
Ga11 0.00131 -0.00015 -0.00171
Ga12 -0.00215 -0.00238 -0.00270
Ga13 0.00119 -0.00104 -0.00135
Ga14 0.00028 -0.00122 0.00100
Ga15 -0.00341 -0.00170 -0.00396
Ga16 -0.00142 0.00047 0.00009
Ga17 0.00141 0.00027 -0.00034
Ga18 0.00109 -0.00004 0.00016
Ga19 -0.00024 0.00071 -0.00162
Ga20 -0.00060 -0.00080 0.00011
Ga21 0.00011 0.01160 -0.00294
Ga22 -0.00095 0.00010 0.00040
Ga23 0.00001 0.00070 -0.00264
Ga24 0.00345 -0.00289 0.00088
Ga25 -0.00044 0.00004 0.00109
Ga26 -0.00070 0.00049 -0.00083
Ga27 0.00139 0.00067 -0.00141
Ga28 0.00022 0.00069 -0.00064
Ga29 -0.00050 -0.00110 0.00043
Ga30 0.00107 0.00036 -0.00020
Ga31 0.00001 -0.00160 0.00060
Ga32 -0.00010 0.00017 0.00027
Zn1 0.00004 -0.00051 0.00094
Zn2 0.00926 0.00585 -0.01061
Zn3 -0.01104 0.01208 0.08793
Zn4 -0.00195 0.00145 0.00015
Zn5 -0.00216 -0.01091 -0.00233
Zn6 -0.00533 0.00231 -0.00127
Zn7 -0.00073 0.00021 0.00008
Zn8 0.00148 0.00086 -0.00041
Zn9 -0.00129 0.00147 0.00235
Zn10 0.00046 0.00050 0.00157
Zn11 0.00634 -0.01354 -0.01756
Zn12 -0.00092 -0.00472 -0.00203

Zn4 moved by 0.01500 0.00000 0.00002
Co1 0.00003 0.00204 0.00053
Co2 -0.00389 0.00008 -0.00170
Co3 -0.00039 0.00149 -0.00194
Co4 0.00033 -0.00224 0.00195
Ga1 0.00592 0.00562 -0.01518
Ga2 -0.00151 0.01593 0.01029
Ga3 -0.00088 0.00021 0.00036
Ga4 0.02012 -0.00954 0.01619
Ga5 0.00193 0.00152 -0.00139
Ga6 0.00045 0.00378 -0.00161
Ga7 -0.00022 -0.00228 -0.00161
Ga8 0.04101 -0.00866 0.00502
Ga9 -0.00050 0.00133 0.00004
Ga10 0.00006 0.00032 0.00106
Ga11 0.00151 0.00003 -0.00111
Ga12 0.00033 -0.00101 -0.00067
Ga13 0.00050 0.00044 0.00040
Ga14 -0.00028 -0.00158 0.00016
Ga15 -0.00012 0.00029 -0.00168
Ga16 -0.00114 -0.00004 0.00051
Ga17 0.00127 -0.00164 0.00005
Ga18 -0.00016 0.00026 0.00000
Ga19 -0.00087 0.00009 -0.00036
Ga20 -0.00033 -0.00009 0.00025
Ga21 -0.00164 0.00138 -0.00093
Ga22 -0.00172 -0.00182 -0.00207
Ga23 0.00000 0.01229 -0.00151
Ga24 0.00360 -0.00193 0.00178
Ga25 -0.00025 -0.00009 0.00152
Ga26 -0.00071 0.00050 -0.00075
Ga27 0.00117 0.00095 -0.00130
Ga28 0.00074 -0.00097 0.00072
Ga29 0.00063 -0.00119 0.00051
Ga30 0.00098 0.00058 -0.00011
Ga31 -0.00023 -0.00062 0.00037
Ga32 -0.00064 0.00001 -0.00108
Zn1 0.00006 -0.00068 -0.00041
Zn2 0.00260 -0.00225 -0.00141
Zn3 -0.00072 -0.00134 0.00163
Zn4 -0.07122 -0.00885 -0.01952
Zn5 0.00080 -0.00385 0.00834
Zn6 0.00104 0.00026 0.00024
Zn7 -0.00099 0.00005 0.00037
Zn8 0.00081 0.00039 -0.00087
Zn9 -0.00010 0.00122 0.00163
Zn10 -0.00015 0.00055 0.00169
Zn11 0.00049 -0.00028 0.00260
Zn12 0.00227 -0.00066 -0.00100

Zn4 moved by -0.01500 0.00000 -0.00002
Co1 -0.00099 0.00213 -0.00058
Co2 -0.00251 0.00000 -0.00255
Co3 -0.00112 0.00153 -0.00012
Co4 0.00111 -0.00149 0.00245
Ga1 -0.00347 -0.00273 0.01077
Ga2 -0.00208 -0.01540 -0.00949
Ga3 -0.00104 -0.00016 -0.00046
Ga4 -0.02232 0.00789 -0.01723
Ga5 -0.00340 0.00174 0.00040
Ga6 -0.00111 -0.00255 -0.00041
Ga7 -0.00259 -0.00139 -0.00107
Ga8 -0.03413 0.00571 -0.00317
Ga9 -0.00114 0.00091 0.00092
Ga10 -0.00020 0.00002 0.00086
Ga11 0.00166 -0.00028 -0.00148
Ga12 0.00090 -0.00097 0.00068
Ga13 0.00015 0.00079 0.00029
Ga14 -0.00011 -0.00039 0.00028
Ga15 -0.00123 -0.00117 -0.00157
Ga16 -0.00132 0.00057 -0.00009
Ga17 0.00186 0.00043 -0.00132
Ga18 0.00013 0.00126 0.00055
Ga19 0.00024 0.00166 -0.00209
Ga20 -0.00062 -0.00048 0.00023
Ga21 -0.00164 -0.00001 -0.00090
Ga22 0.00033 0.00218 0.00358
Ga23 -0.00074 -0.01158 -0.00368
Ga24 0.00260 -0.00277 0.00112
Ga25 -0.00113 -0.00036 0.00068
Ga26 -0.00107 0.00012 -0.00068
Ga27 0.00126 0.00084 -0.00071
Ga28 0.00062 -0.00112 0.00067
Ga29 -0.00057 -0.00101 0.00069
Ga30 0.00140 0.00015 -0.00024
Ga31 -0.00003 -0.00081 0.00089
Ga32 0.00014 -0.00038 -0.00134
Zn1 0.00015 -0.00002 0.00097
Zn2 0.00058 0.00258 -0.00024
Zn3 0.00180 -0.00077 0.00112
Zn4 0.06595 0.00976 0.02092
Zn5 0.00080 0.00237 -0.00674
Zn6 0.00097 -0.00052 0.00042
Zn7 -0.00057 0.00046 -0.00012
Zn8 0.00237 0.00065 0.00045
Zn9 -0.00231 0.00185 0.00314
Zn10 0.00017 0.00073 0.00143
Zn11 0.00075 -0.00016 0.00312
Zn12 0.00151 0.00021 -0.00035

Zn4 moved by 0.00072 0.01498 -0.00013
Co1 -0.00038 0.00347 -0.00067
Co2 -0.00362 0.00051 -0.00135
Co3 -0.00096 0.00167 -0.00078
Co4 0.00092 -0.00228 0.00195
Ga1 0.00644 0.00014 -0.00945
Ga2 0.01237 0.02520 0.02257
Ga3 -0.00200 0.00009 -0.00093
Ga4 -0.00563 -0.00433 -0.00271
Ga5 -0.00042 0.00176 -0.00010
Ga6 0.00071 0.00250 -0.00136
Ga7 -0.00100 -0.00137 -0.00234
Ga8 -0.00139 -0.00472 0.00037
Ga9 -0.00082 0.00150 0.00023
Ga10 0.00036 0.00004 0.00086
Ga11 0.00183 -0.00032 -0.00147
Ga12 0.00095 -0.00086 0.00010
Ga13 0.00004 0.00069 0.00071
Ga14 -0.00116 -0.00113 -0.00076
Ga15 -0.00158 -0.00135 -0.00226
Ga16 -0.00109 0.00047 0.00007
Ga17 0.00022 0.00221 -0.00184
Ga18 -0.00076 0.00142 0.00031
Ga19 -0.00075 0.00049 -0.00037
Ga20 -0.00043 -0.00053 -0.00011
Ga21 -0.00158 0.00112 -0.00114
Ga22 -0.00438 0.00285 0.01381
Ga23 0.01273 0.03486 -0.00163
Ga24 0.00386 -0.00155 0.00112
Ga25 -0.00009 -0.00001 0.00075
Ga26 -0.00061 0.00083 -0.00062
Ga27 0.00139 0.00063 -0.00089
Ga28 0.00056 -0.00123 0.00025
Ga29 -0.00021 -0.00142 -0.00059
Ga30 0.00085 0.00023 -0.00022
Ga31 -0.00020 -0.00146 0.00149
Ga32 -0.00003 0.00043 -0.00120
Zn1 0.00006 -0.00059 0.00126
Zn2 -0.00097 0.00178 0.00046
Zn3 0.00043 -0.00039 0.00003
Zn4 -0.01440 -0.06385 -0.01274
Zn5 -0.00175 0.00086 -0.00777
Zn6 0.00120 -0.00016 -0.00003
Zn7 -0.00089 0.00023 0.00036
Zn8 0.00177 0.00093 -0.00018
Zn9 -0.00248 0.00174 0.00303
Zn10 -0.00029 0.00029 0.00134
Zn11 0.00077 -0.00015 0.00293
Zn12 0.00238 -0.00126 -0.00048

Zn4 moved by -0.00072 -0.01498 0.00013
Co1 -0.00059 0.00066 0.00067
Co2 -0.00278 -0.00044 -0.00288
Co3 -0.00055 0.00135 -0.00127
Co4 0.00053 -0.00147 0.00245
Ga1 -0.00405 0.00251 0.00534
Ga2 -0.01681 -0.02550 -0.02282
Ga3 0.00006 -0.00004 0.00081
Ga4 0.00451 0.00220 0.00271
Ga5 -0.00111 0.00148 -0.00093
Ga6 -0.00141 -0.00129 -0.00066
Ga7 -0.00183 -0.00227 -0.00032
Ga8 0.00592 0.00232 0.00128
Ga9 -0.00083 0.00074 0.00073
Ga10 -0.00049 0.00029 0.00105
Ga11 0.00133 0.00007 -0.00113
Ga12 0.00027 -0.00112 -0.00010
Ga13 0.00061 0.00054 -0.00002
Ga14 0.00078 -0.00084 0.00121
Ga15 0.00023 0.00047 -0.00099
Ga16 -0.00137 0.00007 0.00035
Ga17 0.00291 -0.00340 0.00058
Ga18 0.00071 0.00011 0.00021
Ga19 0.00009 0.00129 -0.00206
Ga20 -0.00053 -0.00002 0.00061
Ga21 -0.00171 0.00027 -0.00069
Ga22 0.00281 -0.00244 -0.01187
Ga23 -0.01255 -0.03224 -0.00348
Ga24 0.00237 -0.00313 0.00178
Ga25 -0.00128 -0.00044 0.00145
Ga26 -0.00118 -0.00020 -0.00082
Ga27 0.00104 0.00117 -0.00111
Ga28 0.00080 -0.00085 0.00113
Ga29 0.00027 -0.00080 0.00178
Ga30 0.00153 0.00050 -0.00014
Ga31 -0.00005 0.00002 -0.00022
Ga32 -0.00047 -0.00080 -0.00120
Zn1 0.00016 -0.00012 -0.00070
Zn2 0.00424 -0.00146 -0.00214
Zn3 0.00068 -0.00174 0.00275
Zn4 0.01039 0.06374 0.01349
Zn5 0.00354 -0.00224 0.00943
Zn6 0.00080 -0.00011 0.00069
Zn7 -0.00067 0.00028 -0.00011
Zn8 0.00142 0.00010 -0.00026
Zn9 0.00005 0.00129 0.00172
Zn10 0.00032 0.00100 0.00178
Zn11 0.00049 -0.00031 0.00279
Zn12 0.00140 0.00081 -0.00088

Zn4 moved by 0.00148 0.00497 0.01407
Co1 -0.00066 0.00230 0.00093
Co2 -0.00411 -0.00003 -0.00166
Co3 -0.00027 0.00101 -0.00026
Co4 0.00101 -0.00270 0.00164
Ga1 -0.00649 -0.00382 0.01032
Ga2 0.01232 0.03166 0.02011
Ga3 -0.00050 -0.00036 0.00130
Ga4 0.01513 -0.00905 0.00870
Ga5 -0.00130 0.00222 0.00042
Ga6 0.00034 0.00207 -0.00132
Ga7 -0.00179 -0.00315 -0.00122
Ga8 0.00593 -0.00258 -0.00275
Ga9 -0.00052 0.00105 0.00021
Ga10 0.00021 -0.00018 0.00064
Ga11 0.00144 -0.00039 -0.00093
Ga12 -0.00023 -0.00094 -0.00012
Ga13 0.00023 0.00050 0.00027
Ga14 -0.00168 -0.00149 -0.00087
Ga15 -0.00118 -0.00013 -0.00178
Ga16 -0.00071 0.00044 0.00038
Ga17 0.00196 -0.00053 -0.00128
Ga18 -0.00069 0.00085 0.00001
Ga19 -0.00082 0.00089 -0.00084
Ga20 -0.00007 -0.00056 -0.00030
Ga21 -0.00195 0.00124 -0.00100
Ga22 -0.00743 0.01521 0.02347
Ga23 0.00542 0.01332 -0.00685
Ga24 0.00398 -0.00210 0.00085
Ga25 -0.00065 0.00010 0.00190
Ga26 -0.00105 0.00082 -0.00041
Ga27 0.00156 0.00109 -0.00069
Ga28 0.00063 -0.00089 0.00048
Ga29 -0.00052 -0.00146 0.00000
Ga30 0.00069 -0.00006 -0.00026
Ga31 -0.00010 -0.00030 0.00072
Ga32 -0.00031 -0.00008 -0.00162
Zn1 -0.00044 -0.00030 0.00275
Zn2 0.00026 0.00178 -0.00125
Zn3 0.00019 -0.00063 0.00079
Zn4 -0.03007 -0.03325 -0.07383
Zn5 0.00899 -0.01222 0.01760
Zn6 0.00082 -0.00003 0.00023
Zn7 -0.00089 0.00009 0.00005
Zn8 0.00171 -0.00014 -0.00141
Zn9 -0.00161 0.00167 0.00289
Zn10 0.00010 0.00034 0.00154
Zn11 0.00087 -0.00003 0.00297
Zn12 0.00225 -0.00126 -0.00053

Zn4 moved by -0.00148 -0.00497 -0.01407
Co1 -0.00031 0.00186 -0.00097
Co2 -0.00227 0.00012 -0.00263
Co3 -0.00125 0.00200 -0.00179
Co4 0.00042 -0.00105 0.00275
Ga1 0.00916 0.00679 -0.01467
Ga2 -0.01686 -0.03252 -0.02003
Ga3 -0.00143 0.00041 -0.00143
Ga4 -0.01678 0.00723 -0.00888
Ga5 -0.00022 0.00104 -0.00142
Ga6 -0.00100 -0.00082 -0.00070
Ga7 -0.00103 -0.00052 -0.00146
Ga8 -0.00148 0.00008 0.00436
Ga9 -0.00113 0.00119 0.00074
Ga10 -0.00034 0.00051 0.00126
Ga11 0.00171 0.00015 -0.00168
Ga12 0.00145 -0.00104 0.00013
Ga13 0.00043 0.00073 0.00042
Ga14 0.00130 -0.00051 0.00132
Ga15 -0.00016 -0.00073 -0.00148
Ga16 -0.00175 0.00010 0.00005
Ga17 0.00114 -0.00069 0.00001
Ga18 0.00066 0.00067 0.00054
Ga19 0.00015 0.00085 -0.00161
Ga20 -0.00088 -0.00001 0.00080
Ga21 -0.00134 0.00013 -0.00084
Ga22 0.00552 -0.01388 -0.02044
Ga23 -0.00602 -0.01258 0.00151
Ga24 0.00226 -0.00259 0.00208
Ga25 -0.00068 -0.00051 0.00035
Ga26 -0.00073 -0.00020 -0.00103
Ga27 0.00085 0.00070 -0.00130
Ga28 0.00073 -0.00119 0.00089
Ga29 0.00059 -0.00078 0.00118
Ga30 0.00168 0.00080 -0.00010
Ga31 -0.00016 -0.00114 0.00054
Ga32 -0.00018 -0.00028 -0.00079
Zn1 0.00067 -0.00039 -0.00221
Zn2 0.00296 -0.00144 -0.00036
Zn3 0.00090 -0.00148 0.00198
Zn4 0.02736 0.03474 0.07327
Zn5 -0.00694 0.01020 -0.01534
Zn6 0.00119 -0.00024 0.00042
Zn7 -0.00067 0.00041 0.00020
Zn8 0.00146 0.00119 0.00097
Zn9 -0.00081 0.00136 0.00185
Zn10 -0.00007 0.00094 0.00158
Zn11 0.00037 -0.00041 0.00275
Zn12 0.00152 0.00081 -0.00082

Zn5 moved by 0.01500 0.00000 0.00002
Co1 -0.00117 0.00544 -0.00332
Co2 -0.00339 -0.00019 -0.00174
Co3 0.00000 0.00108 -0.00021
Co4 0.00091 -0.00172 0.00279
Ga1 0.00107 0.00150 -0.00193
Ga2 -0.00127 0.00019 0.00091
Ga3 -0.00053 0.00029 -0.00082
Ga4 -0.00179 -0.00168 0.00174
Ga5 0.00734 0.00150 0.00000
Ga6 0.00031 0.00085 -0.00154
Ga7 0.01558 0.00687 -0.00069
Ga8 0.00647 -0.00026 -0.00676
Ga9 -0.00066 0.00105 0.00073
Ga10 -0.00027 0.00029 0.00087
Ga11 0.00161 -0.00035 -0.00132
Ga12 0.01302 -0.01291 0.01754
Ga13 0.00026 0.00047 -0.00288
Ga14 -0.00028 -0.00106 0.00012
Ga15 -0.00079 -0.00030 -0.00161
Ga16 -0.00176 0.00027 0.00022
Ga17 0.00149 -0.00052 -0.00018
Ga18 -0.00028 0.00059 0.00023
Ga19 0.00000 0.00088 -0.00167
Ga20 -0.00031 -0.00050 0.00020
Ga21 -0.00094 0.00154 -0.00091
Ga22 0.00578 -0.01444 -0.00060
Ga23 -0.00006 0.00078 -0.00302
Ga24 0.00326 -0.00229 0.00177
Ga25 0.00025 0.00627 0.00344
Ga26 -0.00118 0.00027 -0.00157
Ga27 0.00103 0.00050 -0.00101
Ga28 0.00073 -0.00049 0.00021
Ga29 0.00030 -0.00117 0.00067
Ga30 0.00156 0.00056 -0.00030
Ga31 0.00020 -0.00071 0.00064
Ga32 -0.00008 -0.00012 -0.00125
Zn1 0.00019 -0.00031 0.00038
Zn2 0.00168 0.00028 -0.00144
Zn3 -0.00087 0.00153 0.00392
Zn4 -0.00188 -0.00216 0.00943
Zn5 -0.04845 0.00738 -0.01674
Zn6 0.00115 -0.00074 0.00035
Zn7 -0.00104 -0.00004 -0.00014
Zn8 0.00161 0.00069 -0.00011
Zn9 -0.00139 0.00160 0.00194
Zn10 -0.00011 -0.00009 0.00151
Zn11 0.00079 -0.00034 0.00290
Zn12 0.00195 -0.00027 -0.00074

Zn5 moved by -0.01500 0.00000 -0.00002
Co1 0.00034 -0.00123 0.00327
Co2 -0.00300 0.00027 -0.00247
Co3 -0.00150 0.00197 -0.00184
Co4 0.00056 -0.00198 0.00164
Ga1 0.00126 0.00123 -0.00213
Ga2 -0.00245 0.00050 0.00002
Ga3 -0.00142 -0.00022 0.00070
Ga4 0.00060 -0.00030 -0.00177
Ga5 -0.00839 0.00194 -0.00096
Ga6 -0.00101 0.00035 -0.00049
Ga7 -0.01911 -0.01110 -0.00192
Ga8 -0.00163 -0.00216 0.00806
Ga9 -0.00099 0.00122 0.00021
Ga10 0.00014 0.00003 0.00103
Ga11 0.00156 0.00011 -0.00128
Ga12 -0.01149 0.01046 -0.01689
Ga13 0.00043 0.00076 0.00356
Ga14 -0.00010 -0.00089 0.00031
Ga15 -0.00057 -0.00062 -0.00163
Ga16 -0.00070 0.00027 0.00020
Ga17 0.00163 -0.00068 -0.00108
Ga18 0.00024 0.00091 0.00031
Ga19 -0.00063 0.00090 -0.00079
Ga20 -0.00064 -0.00007 0.00029
Ga21 -0.00235 -0.00015 -0.00092
Ga22 -0.00727 0.01524 0.00222
Ga23 -0.00058 -0.00014 -0.00214
Ga24 0.00294 -0.00242 0.00112
Ga25 -0.00170 -0.00657 -0.00116
Ga26 -0.00059 0.00034 0.00013
Ga27 0.00140 0.00131 -0.00100
Ga28 0.00063 -0.00158 0.00115
Ga29 -0.00024 -0.00104 0.00052
Ga30 0.00081 0.00016 -0.00007
Ga31 -0.00045 -0.00072 0.00062
Ga32 -0.00041 -0.00024 -0.00115
Zn1 0.00003 -0.00041 0.00018
Zn2 0.00148 0.00014 -0.00018
Zn3 0.00202 -0.00361 -0.00111
Zn4 -0.00188 0.00299 -0.00942
Zn5 0.04971 -0.00886 0.01787
Zn6 0.00086 0.00050 0.00030
Zn7 -0.00053 0.00056 0.00039
Zn8 0.00159 0.00033 -0.00032
Zn9 -0.00103 0.00146 0.00281
Zn10 0.00013 0.00137 0.00160
Zn11 0.00045 -0.00010 0.00282
Zn12 0.00182 -0.00019 -0.00060

Zn5 moved by 0.00072 0.01498 -0.00013
Co1 0.00218 0.02396 -0.00930
Co2 -0.00334 -0.00048 -0.00191
Co3 0.00170 0.00216 -0.00139
Co4 0.00103 -0.00091 0.00322
Ga1 0.00061 0.00145 -0.00226
Ga2 -0.00094 0.00028 0.00080
Ga3 -0.00079 0.00009 -0.00035
Ga4 -0.00101 -0.00118 0.00097
Ga5 -0.00002 0.00355 0.00043
Ga6 -0.00137 0.00098 -0.00093
Ga7 0.01112 0.00114 -0.00153
Ga8 0.00356 -0.00210 -0.00158
Ga9 0.00042 0.00156 0.00014
Ga10 -0.00053 0.00074 0.00065
Ga11 0.00148 -0.00015 -0.00136
Ga12 -0.01442 0.00115 -0.01349
Ga13 0.00196 -0.00011 -0.00379
Ga14 -0.00016 -0.00103 0.00063
Ga15 -0.00094 -0.00025 -0.00168
Ga16 -0.00132 0.00087 0.00009
Ga17 0.00152 -0.00055 -0.00047
Ga18 -0.00018 0.00068 0.00014
Ga19 -0.00021 0.00092 -0.00097
Ga20 -0.00037 -0.00007 0.00044
Ga21 -0.00055 0.00245 -0.00073
Ga22 -0.01830 0.02731 0.00159
Ga23 -0.00036 0.00253 -0.00315
Ga24 0.00255 -0.00183 0.00185
Ga25 0.00568 0.00846 0.01025
Ga26 0.00030 0.00103 -0.00005
Ga27 0.00160 0.00112 -0.00133
Ga28 -0.00052 0.00049 -0.00099
Ga29 0.00063 -0.00167 0.00031
Ga30 0.00192 0.00071 -0.00047
Ga31 -0.00010 -0.00126 0.00058
Ga32 -0.00060 -0.00013 -0.00124
Zn1 0.00004 -0.00039 0.00039
Zn2 0.00150 0.00015 -0.00112
Zn3 0.00219 0.00750 0.00913
Zn4 -0.00512 0.00190 -0.01193
Zn5 0.00741 -0.08620 0.02426
Zn6 -0.00105 0.00241 0.00067
Zn7 -0.00114 0.00015 0.00009
Zn8 0.00155 0.00078 -0.00011
Zn9 -0.00034 0.00202 0.00216
Zn10 -0.00042 0.00086 0.00170
Zn11 0.00097 -0.00008 0.00272
Zn12 0.00213 -0.00103 -0.00111

Zn5 moved by -0.00072 -0.01498 0.00013
Co1 -0.00352 -0.02158 0.01030
Co2 -0.00305 0.00056 -0.00230
Co3 -0.00314 0.00091 -0.00066
Co4 0.00043 -0.00281 0.00119
Ga1 0.00171 0.00129 -0.00180
Ga2 -0.00279 0.00041 0.00012
Ga3 -0.00115 -0.00003 0.00024
Ga4 -0.00016 -0.00079 -0.00100
Ga5 -0.00148 -0.00031 -0.00145
Ga6 0.00069 0.00025 -0.00108
Ga7 -0.01427 -0.00484 -0.00113
Ga8 0.00109 -0.00047 0.00330
Ga9 -0.00210 0.00066 0.00083
Ga10 0.00040 -0.00041 0.00125
Ga11 0.00169 -0.00010 -0.00124
Ga12 0.01588 -0.00305 0.01371
Ga13 -0.00131 0.00136 0.00448
Ga14 -0.00021 -0.00092 -0.00020
Ga15 -0.00042 -0.00066 -0.00157
Ga16 -0.00114 -0.00034 0.00033
Ga17 0.00161 -0.00067 -0.00079
Ga18 0.00014 0.00081 0.00041
Ga19 -0.00043 0.00086 -0.00149
Ga20 -0.00059 -0.00050 0.00004
Ga21 -0.00274 -0.00110 -0.00109
Ga22 0.01572 -0.02547 0.00004
Ga23 -0.00025 -0.00183 -0.00206
Ga24 0.00365 -0.00283 0.00104
Ga25 -0.00674 -0.00848 -0.00756
Ga26 -0.00209 -0.00041 -0.00139
Ga27 0.00084 0.00069 -0.00068
Ga28 0.00187 -0.00262 0.00239
Ga29 -0.00058 -0.00052 0.00088
Ga30 0.00045 0.00001 0.00009
Ga31 -0.00016 -0.00016 0.00069
Ga32 0.00011 -0.00023 -0.00116
Zn1 0.00018 -0.00033 0.00017
Zn2 0.00166 0.00025 -0.00048
Zn3 -0.00122 -0.01009 -0.00673
Zn4 0.00120 -0.00119 0.01186
Zn5 -0.00436 0.08510 -0.02406
Zn6 0.00309 -0.00269 -0.00003
Zn7 -0.00044 0.00036 0.00015
Zn8 0.00165 0.00025 -0.00032
Zn9 -0.00208 0.00103 0.00260
Zn10 0.00043 0.00042 0.00142
Zn11 0.00027 -0.00037 0.00299
Zn12 0.00164 0.00059 -0.00024

Zn5 moved by 0.00148 0.00497 0.01407
Co1 -0.00306 0.00087 0.00204
Co2 -0.00336 -0.00039 -0.00290
Co3 -0.00188 0.00074 -0.00047
Co4 0.00149 -0.00165 0.00236
Ga1 0.00174 0.00189 -0.00280
Ga2 -0.00084 0.00091 0.00233
Ga3 -0.00102 -0.00065 0.00030
Ga4 -0.00086 -0.00049 -0.00060
Ga5 0.00107 0.00259 -0.00224
Ga6 -0.00070 0.00071 -0.00047
Ga7 0.00294 -0.00060 -0.00354
Ga8 -0.00286 -0.00189 0.00522
Ga9 -0.00126 0.00123 0.00090
Ga10 -0.00037 0.00071 0.00073
Ga11 0.00154 -0.00039 -0.00132
Ga12 0.01614 -0.01233 0.01050
Ga13 -0.00260 -0.00051 0.00428
Ga14 0.00000 -0.00073 -0.00007
Ga15 -0.00067 -0.00064 -0.00130
Ga16 -0.00113 0.00031 0.00021
Ga17 0.00154 -0.00064 -0.00057
Ga18 -0.00010 0.00062 0.00031
Ga19 -0.00005 0.00087 -0.00132
Ga20 -0.00075 0.00024 0.00081
Ga21 -0.00134 0.00063 -0.00119
Ga22 -0.00560 0.00578 -0.00288
Ga23 -0.00052 -0.00047 -0.00193
Ga24 0.00252 -0.00230 0.00179
Ga25 0.00504 0.01050 0.01026
Ga26 -0.00109 -0.00009 -0.00146
Ga27 0.00167 0.00181 0.00006
Ga28 0.00103 -0.00084 0.00111
Ga29 0.00060 -0.00196 0.00033
Ga30 0.00200 0.00095 -0.00001
Ga31 -0.00030 -0.00100 0.00098
Ga32 -0.00019 -0.00041 -0.00119
Zn1 0.00010 -0.00017 0.00057
Zn2 0.00082 0.00129 0.00081
Zn3 0.00163 0.00576 0.00588
Zn4 0.00392 -0.00731 0.01520
Zn5 -0.01772 -0.00577 -0.04636
Zn6 0.00058 0.00040 0.00006
Zn7 -0.00125 0.00028 0.00003
Zn8 0.00151 0.00061 -0.00037
Zn9 -0.00096 0.00172 0.00221
Zn10 -0.00015 0.00085 0.00154
Zn11 0.00089 -0.00046 0.00283
Zn12 0.00182 -0.00060 -0.00066

Zn5 moved by -0.00148 -0.00497 -0.01407
Co1 0.00212 0.00342 -0.00215
Co2 -0.00303 0.00046 -0.00133
Co3 0.00039 0.00232 -0.00157
Co4 -0.00003 -0.00206 0.00209
Ga1 0.00058 0.00085 -0.00127
Ga2 -0.00291 -0.00021 -0.00143
Ga3 -0.00093 0.00071 -0.00042
Ga4 -0.00033 -0.00148 0.00054
Ga5 -0.00256 0.00066 0.00118
Ga6 0.00000 0.00050 -0.00156
Ga7 -0.00570 -0.00301 0.00093
Ga8 0.00780 -0.00049 -0.00370
Ga9 -0.00039 0.00102 0.00005
Ga10 0.00025 -0.00038 0.00118
Ga11 0.00164 0.00015 -0.00129
Ga12 -0.01455 0.00999 -0.01036
Ga13 0.00318 0.00171 -0.00352
Ga14 -0.00040 -0.00123 0.00050
Ga15 -0.00069 -0.00028 -0.00194
Ga16 -0.00134 0.00022 0.00020
Ga17 0.00158 -0.00059 -0.00068
Ga18 0.00006 0.00089 0.00024
Ga19 -0.00060 0.00090 -0.00113
Ga20 -0.00019 -0.00081 -0.00034
Ga21 -0.00193 0.00075 -0.00064
Ga22 0.00408 -0.00546 0.00439
Ga23 -0.00010 0.00112 -0.00324
Ga24 0.00368 -0.00240 0.00110
Ga25 -0.00607 -0.01029 -0.00769
Ga26 -0.00067 0.00069 0.00003
Ga27 0.00075 0.00001 -0.00202
Ga28 0.00031 -0.00123 0.00025
Ga29 -0.00054 -0.00024 0.00086
Ga30 0.00036 -0.00023 -0.00036
Ga31 0.00005 -0.00044 0.00029
Ga32 -0.00030 0.00004 -0.00122
Zn1 0.00013 -0.00054 0.00001
Zn2 0.00235 -0.00090 -0.00244
Zn3 -0.00062 -0.00832 -0.00327
Zn4 -0.00812 0.00866 -0.01588
Zn5 0.01892 0.00361 0.04852
Zn6 0.00142 -0.00065 0.00061
Zn7 -0.00032 0.00023 0.00022
Zn8 0.00169 0.00042 -0.00006
Zn9 -0.00147 0.00132 0.00255
Zn10 0.00017 0.00043 0.00158
Zn11 0.00035 0.00001 0.00288
Zn12 0.00197 0.00016 -0.00069

Zn6 moved by 0.01500 0.00000 0.00002
Co1 0.01981 -0.00654 -0.00846
Co2 -0.00326 -0.00037 -0.00154
Co3 -0.00045 0.00063 -0.00160
Co4 0.00091 -0.00166 0.00301
Ga1 0.00121 0.00116 -0.00203
Ga2 -0.00291 -0.00004 0.00183
Ga3 -0.00103 0.00003 -0.00018
Ga4 -0.00027 -0.00083 -0.00023
Ga5 -0.00004 0.00209 -0.00027
Ga6 -0.00098 0.00297 -0.00593
Ga7 0.00501 0.00148 0.00054
Ga8 0.00249 -0.00151 0.00056
Ga9 0.01726 -0.00172 0.01363
Ga10 0.00015 -0.00031 0.00083
Ga11 0.00175 0.00006 -0.00132
Ga12 -0.00562 -0.00398 -0.00243
Ga13 0.00064 -0.00100 -0.00148
Ga14 -0.00004 -0.00101 0.00044
Ga15 -0.00077 -0.00083 -0.00132
Ga16 -0.00119 0.00031 0.00011
Ga17 0.00173 -0.00052 -0.00049
Ga18 -0.00206 -0.00151 -0.00549
Ga19 -0.00009 0.00090 -0.00084
Ga20 -0.00028 -0.00027 0.00025
Ga21 0.01466 0.01080 0.00067
Ga22 -0.00025 0.00019 0.00100
Ga23 -0.00042 0.00030 -0.00264
Ga24 0.00360 -0.00147 0.00159
Ga25 -0.00065 0.00041 0.00070
Ga26 -0.00026 0.00076 -0.00077
Ga27 0.00107 0.00084 -0.00088
Ga28 0.00215 0.00046 -0.00550
Ga29 -0.00025 -0.00099 -0.00007
Ga30 0.00104 0.00019 -0.00038
Ga31 -0.00008 -0.00104 0.00049
Ga32 -0.00028 0.00027 -0.00070
Zn1 0.00051 -0.00022 0.00008
Zn2 0.00162 -0.00022 -0.00047
Zn3 0.00837 -0.00411 0.00833
Zn4 -0.00189 0.00059 -0.00023
Zn5 0.00099 -0.00281 0.00103
Zn6 -0.07146 0.02028 0.00419
Zn7 -0.00063 0.00057 0.00020
Zn8 0.00141 0.00058 -0.00042
Zn9 -0.00127 0.00158 0.00250
Zn10 0.00530 -0.01351 0.00196
Zn11 0.00092 0.00027 0.00307
Zn12 0.00381 -0.00123 -0.00135

Zn6 moved by -0.01500 0.00000 -0.00002
Co1 -0.02220 0.01149 0.00934
Co2 -0.00313 0.00045 -0.00268
Co3 -0.00104 0.00241 -0.00046
Co4 0.00055 -0.00205 0.00142
Ga1 0.00112 0.00157 -0.00203
Ga2 -0.00083 0.00073 -0.00091
Ga3 -0.00091 0.00003 0.00006
Ga4 -0.00090 -0.00115 0.00019
Ga5 -0.00148 0.00116 -0.00076
Ga6 0.00032 -0.00170 0.00379
Ga7 -0.00763 -0.00491 -0.00316
Ga8 0.00218 -0.00102 0.00115
Ga9 -0.01802 0.00385 -0.01182
Ga10 -0.00029 0.00064 0.00107
Ga11 0.00143 -0.00030 -0.00129
Ga12 0.00687 0.00182 0.00229
Ga13 -0.00001 0.00225 0.00219
Ga14 -0.00033 -0.00095 0.00000
Ga15 -0.00059 -0.00007 -0.00192
Ga16 -0.00127 0.00023 0.00031
Ga17 0.00139 -0.00069 -0.00078
Ga18 0.00194 0.00308 0.00615
Ga19 -0.00057 0.00087 -0.00160
Ga20 -0.00068 -0.00030 0.00021
Ga21 -0.01868 -0.00997 -0.00249
Ga22 -0.00125 0.00021 0.00061
Ga23 -0.00022 0.00034 -0.00253
Ga24 0.00260 -0.00324 0.00130
Ga25 -0.00073 -0.00087 0.00150
Ga26 -0.00152 -0.00013 -0.00066
Ga27 0.00137 0.00096 -0.00113
Ga28 -0.00080 -0.00254 0.00692
Ga29 0.00032 -0.00122 0.00127
Ga30 0.00134 0.00053 0.00002
Ga31 -0.00018 -0.00038 0.00077
Ga32 -0.00021 -0.00064 -0.00171
Zn1 -0.00030 -0.00050 0.00048
Zn2 0.00156 0.00062 -0.00113
Zn3 -0.00761 0.00219 -0.00588
Zn4 -0.00196 0.00020 0.00031
Zn5 0.00071 0.00134 0.00048
Zn6 0.07487 -0.02058 -0.00494
Zn7 -0.00094 -0.00006 0.00004
Zn8 0.00179 0.00045 -0.00001
Zn9 -0.00115 0.00145 0.00225
Zn10 -0.00522 0.01437 0.00111
Zn11 0.00034 -0.00071 0.00265
Zn12 -0.00004 0.00074 -0.00001

Zn6 moved by 0.00072 0.01498 -0.00013
Co1 -0.00881 0.00588 0.00188
Co2 -0.00311 0.00017 -0.00206
Co3 -0.00130 0.00222 -0.00074
Co4 0.00049 -0.00190 0.00262
Ga1 0.00117 0.00154 -0.00196
Ga2 -0.00252 0.00022 0.00136
Ga3 -0.00102 0.00019 0.00037
Ga4 -0.00039 -0.00094 -0.00034
Ga5 0.00035 0.00265 -0.00013
Ga6 0.00104 0.00308 -0.00624
Ga7 0.00008 0.00145 -0.00032
Ga8 0.00276 -0.00109 0.00042
Ga9 -0.00022 -0.00041 -0.00097
Ga10 -0.00028 0.00007 0.00103
Ga11 0.00103 -0.00009 -0.00141
Ga12 0.00138 0.02342 0.02265
Ga13 0.00000 0.00094 0.00070
Ga14 -0.00004 -0.00083 0.00014
Ga15 -0.00058 -0.00043 -0.00149
Ga16 -0.00142 0.00064 0.00031
Ga17 0.00151 -0.00090 -0.00109
Ga18 -0.00184 0.00324 0.01569
Ga19 -0.00052 0.00001 -0.00154
Ga20 -0.00048 -0.00044 -0.00022
Ga21 0.00589 0.00448 -0.00026
Ga22 -0.00068 0.00093 0.00062
Ga23 -0.00012 0.00005 -0.00257
Ga24 0.00311 -0.00061 0.00067
Ga25 -0.00066 -0.00018 0.00107
Ga26 -0.00155 0.00025 -0.00167
Ga27 0.00081 0.00125 -0.00102
Ga28 0.00006 -0.00231 -0.00028
Ga29 -0.00137 -0.00128 0.00093
Ga30 0.00135 0.00059 -0.00039
Ga31 -0.00016 -0.00068 0.00079
Ga32 -0.00015 0.00001 -0.00123
Zn1 0.00024 -0.00028 -0.00011
Zn2 0.00169 0.00033 -0.00095
Zn3 -0.00198 -0.00208 -0.00032
Zn4 -0.00153 0.00036 0.00011
Zn5 0.00024 0.00175 0.00047
Zn6 0.01758 -0.06296 -0.02924
Zn7 -0.00068 0.00039 0.00009
Zn8 0.00163 0.00035 -0.00025
Zn9 -0.00148 0.00125 0.00230
Zn10 -0.01161 0.01950 -0.00001
Zn11 0.00050 -0.00018 0.00279
Zn12 0.00159 0.00037 -0.00020

Zn6 moved by -0.00072 -0.01498 0.00013
Co1 0.00771 -0.00178 -0.00183
Co2 -0.00327 -0.00010 -0.00215
Co3 -0.00016 0.00077 -0.00129
Co4 0.00097 -0.00181 0.00180
Ga1 0.00117 0.00120 -0.00211
Ga2 -0.00123 0.00047 -0.00043
Ga3 -0.00092 -0.00013 -0.00048
Ga4 -0.00079 -0.00104 0.00030
Ga5 -0.00186 0.00066 -0.00090
Ga6 -0.00164 -0.00184 0.00406
Ga7 -0.00271 -0.00501 -0.00234
Ga8 0.00192 -0.00142 0.00126
Ga9 -0.00149 0.00268 0.00187
Ga10 0.00015 0.00026 0.00088
Ga11 0.00214 -0.00015 -0.00119
Ga12 -0.00023 -0.02444 -0.02155
Ga13 0.00065 0.00028 0.00000
Ga14 -0.00034 -0.00112 0.00030
Ga15 -0.00078 -0.00048 -0.00176
Ga16 -0.00105 -0.00010 0.00010
Ga17 0.00160 -0.00031 -0.00016
Ga18 0.00186 -0.00173 -0.01545
Ga19 -0.00014 0.00175 -0.00093
Ga20 -0.00047 -0.00013 0.00069
Ga21 -0.00944 -0.00312 -0.00157
Ga22 -0.00084 -0.00053 0.00098
Ga23 -0.00051 0.00060 -0.00260
Ga24 0.00312 -0.00411 0.00221
Ga25 -0.00070 -0.00029 0.00113
Ga26 -0.00024 0.00039 0.00023
Ga27 0.00162 0.00055 -0.00098
Ga28 0.00132 0.00024 0.00162
Ga29 0.00143 -0.00094 0.00026
Ga30 0.00103 0.00014 0.00004
Ga31 -0.00009 -0.00076 0.00048
Ga32 -0.00034 -0.00037 -0.00117
Zn1 -0.00002 -0.00043 0.00067
Zn2 0.00148 0.00007 -0.00066
Zn3 0.00308 -0.00006 0.00309
Zn4 -0.00232 0.00042 -0.00003
Zn5 0.00146 -0.00320 0.00101
Zn6 -0.01625 0.06280 0.02936
Zn7 -0.00089 0.00012 0.00015
Zn8 0.00157 0.00067 -0.00018
Zn9 -0.00094 0.00178 0.00246
Zn10 0.01246 -0.01936 0.00305
Zn11 0.00075 -0.00026 0.00293
Zn12 0.00219 -0.00082 -0.00115

Zn6 moved by 0.00148 0.00497 0.01407
Co1 -0.01256 0.00421 0.00507
Co2 -0.00379 0.00047 -0.00257
Co3 -0.00083 0.00083 -0.00049
Co4 0.00110 -0.00190 0.00178
Ga1 0.00106 0.00165 -0.00211
Ga2 -0.00182 0.00072 -0.00017
Ga3 -0.00122 0.00052 0.00048
Ga4 -0.00060 -0.00131 -0.00006
Ga5 -0.00031 0.00205 -0.00043
Ga6 -0.00268 -0.00412 0.00261
Ga7 -0.00061 0.00066 -0.00316
Ga8 0.00243 -0.00119 0.00091
Ga9 0.01161 -0.00280 0.00922
Ga10 -0.00008 -0.00009 0.00095
Ga11 0.00251 -0.00049 -0.00018
Ga12 0.00084 0.02974 0.01998
Ga13 0.00045 0.00156 0.00131
Ga14 0.00002 -0.00092 0.00008
Ga15 0.00049 -0.00021 -0.00286
Ga16 -0.00110 0.00060 0.00011
Ga17 0.00168 -0.00031 -0.00088
Ga18 -0.00368 0.01332 0.02713
Ga19 -0.00087 -0.00004 -0.00188
Ga20 -0.00035 -0.00053 -0.00006
Ga21 0.00218 0.00240 -0.00253
Ga22 -0.00081 0.00046 0.00074
Ga23 -0.00011 -0.00014 -0.00249
Ga24 0.00353 -0.00139 0.00108
Ga25 -0.00066 -0.00025 0.00133
Ga26 -0.00185 0.00054 -0.00145
Ga27 0.00103 0.00116 -0.00084
Ga28 -0.00174 -0.00358 0.00535
Ga29 -0.00041 -0.00095 0.00045
Ga30 0.00168 0.00035 -0.00034
Ga31 -0.00020 -0.00082 0.00068
Ga32 -0.00015 -0.00008 -0.00116
Zn1 -0.00012 -0.00039 0.00083
Zn2 0.00171 -0.00032 0.00012
Zn3 0.00433 -0.00312 0.00312
Zn4 -0.00188 0.00006 0.00008
Zn5 0.00069 0.00024 0.00029
Zn6 0.00468 -0.04793 -0.06498
Zn7 -0.00065 0.00040 0.00019
Zn8 0.00158 0.00053 -0.00044
Zn9 -0.00138 0.00154 0.00260
Zn10 -0.00605 0.00856 -0.00201
Zn11 0.00142 0.00006 0.00430
Zn12 0.00151 0.00031 0.00027

Zn6 moved by -0.00148 -0.00497 -0.01407
Co1 0.01133 -0.00001 -0.00508
Co2 -0.00261 -0.00039 -0.00164
Co3 -0.00066 0.00220 -0.00156
Co4 0.00037 -0.00181 0.00262
Ga1 0.00127 0.00110 -0.00196
Ga2 -0.00192 -0.00004 0.00109
Ga3 -0.00071 -0.00046 -0.00060
Ga4 -0.00057 -0.00067 0.00003
Ga5 -0.00122 0.00121 -0.00060
Ga6 0.00216 0.00548 -0.00474
Ga7 -0.00219 -0.00432 0.00043
Ga8 0.00226 -0.00133 0.00078
Ga9 -0.01275 0.00491 -0.00812
Ga10 -0.00005 0.00042 0.00095
Ga11 0.00066 0.00023 -0.00239
Ga12 0.00027 -0.03028 -0.01916
Ga13 0.00020 -0.00032 -0.00062
Ga14 -0.00039 -0.00103 0.00035
Ga15 -0.00187 -0.00071 -0.00039
Ga16 -0.00137 -0.00006 0.00031
Ga17 0.00144 -0.00091 -0.00038
Ga18 0.00408 -0.01275 -0.02832
Ga19 0.00022 0.00182 -0.00059
Ga20 -0.00059 -0.00003 0.00055
Ga21 -0.00542 -0.00098 0.00073
Ga22 -0.00069 -0.00006 0.00087
Ga23 -0.00052 0.00080 -0.00268
Ga24 0.00267 -0.00331 0.00181
Ga25 -0.00071 -0.00022 0.00086
Ga26 0.00006 0.00013 0.00003
Ga27 0.00140 0.00065 -0.00117
Ga28 0.00301 0.00142 -0.00387
Ga29 0.00047 -0.00126 0.00075
Ga30 0.00069 0.00038 -0.00003
Ga31 -0.00005 -0.00061 0.00058
Ga32 -0.00036 -0.00029 -0.00126
Zn1 0.00033 -0.00032 -0.00028
Zn2 0.00146 0.00074 -0.00174
Zn3 -0.00337 0.00109 -0.00036
Zn4 -0.00198 0.00072 0.00001
Zn5 0.00102 -0.00171 0.00121
Zn6 -0.00319 0.04708 0.06635
Zn7 -0.00092 0.00011 0.00005
Zn8 0.00161 0.00049 0.00002
Zn9 -0.00105 0.00149 0.00215
Zn10 0.00610 -0.00729 0.00522
Zn11 -0.00018 -0.00051 0.00140
Zn12 0.00226 -0.00078 -0.00163

Zn7 moved by 0.01500 0.00000 0.00002
Co1 -0.00057 0.00179 0.00043
Co2 -0.00348 -0.00030 -0.00160
Co3 0.00675 -0.00707 0.00899
Co4 0.00606 -0.00889 0.00977
Ga1 0.00116 0.00156 -0.00201
Ga2 -0.00194 0.00020 0.00011
Ga3 -0.00096 0.00019 0.00019
Ga4 -0.00075 -0.00101 0.00005
Ga5 -0.00069 0.00398 0.00500
Ga6 -0.00042 0.00068 -0.00099
Ga7 -0.00166 -0.00172 -0.00138
Ga8 0.00224 -0.00146 0.00048
Ga9 -0.00092 0.00111 0.00037
Ga10 0.00005 0.00125 0.00126
Ga11 0.00157 -0.00001 -0.00148
Ga12 0.00095 -0.00003 0.00041
Ga13 0.00097 -0.00368 -0.00054
Ga14 -0.00074 0.00178 0.00607
Ga15 -0.00032 -0.00054 -0.00085
Ga16 -0.00130 -0.00072 0.00085
Ga17 0.00167 -0.00067 -0.00084
Ga18 -0.00018 0.00089 0.00011
Ga19 -0.00021 0.00070 -0.00140
Ga20 0.00015 -0.00090 -0.00089
Ga21 -0.00143 0.00100 -0.00105
Ga22 -0.00038 -0.00015 -0.00046
Ga23 -0.00045 0.00041 -0.00302
Ga24 0.00325 -0.00262 0.00169
Ga25 0.00567 -0.00010 0.00177
Ga26 -0.00073 0.00377 -0.00156
Ga27 0.00940 0.00087 0.00049
Ga28 0.00114 -0.00071 0.00060
Ga29 -0.00028 0.00080 0.00016
Ga30 0.00172 -0.00413 -0.00126
Ga31 0.00024 -0.00063 0.00067
Ga32 -0.00018 -0.00005 -0.00115
Zn1 -0.00026 -0.00083 0.00016
Zn2 0.00141 0.00002 -0.00087
Zn3 0.00049 -0.00106 0.00134
Zn4 -0.00213 0.00029 -0.00001
Zn5 0.00060 -0.00107 0.00040
Zn6 0.00116 -0.00003 0.00042
Zn7 -0.02984 0.01546 -0.02680
Zn8 0.00147 0.00062 -0.00019
Zn9 -0.00097 0.00133 0.00278
Zn10 0.00008 0.00003 0.00206
Zn11 0.00058 -0.00005 0.00253
Zn12 0.00200 -0.00029 -0.00079

Zn7 moved by -0.01500 0.00000 -0.00002
Co1 -0.00040 0.00236 -0.00047
Co2 -0.00292 0.00039 -0.00262
Co3 -0.00818 0.01032 -0.01135
Co4 -0.00461 0.00494 -0.00504
Ga1 0.00116 0.00117 -0.00205
Ga2 -0.00179 0.00049 0.00082
Ga3 -0.00098 -0.00013 -0.00030
Ga4 -0.00043 -0.00097 -0.00008
Ga5 -0.00078 -0.00074 -0.00609
Ga6 -0.00026 0.00054 -0.00104
Ga7 -0.00116 -0.00194 -0.00129
Ga8 0.00243 -0.00106 0.00121
Ga9 -0.00073 0.00114 0.00058
Ga10 -0.00020 -0.00090 0.00065
Ga11 0.00160 -0.00023 -0.00112
Ga12 0.00028 -0.00198 -0.00042
Ga13 -0.00034 0.00482 0.00123
Ga14 0.00031 -0.00373 -0.00557
Ga15 -0.00104 -0.00038 -0.00240
Ga16 -0.00116 0.00127 -0.00042
Ga17 0.00145 -0.00055 -0.00042
Ga18 0.00015 0.00062 0.00045
Ga19 -0.00044 0.00107 -0.00105
Ga20 -0.00106 0.00033 0.00134
Ga21 -0.00185 0.00037 -0.00078
Ga22 -0.00116 0.00054 0.00209
Ga23 -0.00018 0.00025 -0.00215
Ga24 0.00297 -0.00209 0.00121
Ga25 -0.00717 -0.00035 0.00028
Ga26 -0.00100 -0.00315 0.00012
Ga27 -0.00674 0.00094 -0.00233
Ga28 0.00021 -0.00138 0.00077
Ga29 0.00030 -0.00302 0.00105
Ga30 0.00068 0.00495 0.00090
Ga31 -0.00050 -0.00080 0.00059
Ga32 -0.00033 -0.00031 -0.00125
Zn1 0.00047 0.00012 0.00040
Zn2 0.00175 0.00039 -0.00075
Zn3 0.00060 -0.00104 0.00143
Zn4 -0.00172 0.00049 0.00010
Zn5 0.00111 -0.00039 0.00110
Zn6 0.00085 -0.00023 0.00023
Zn7 0.02814 -0.01491 0.02700
Zn8 0.00174 0.00042 -0.00024
Zn9 -0.00146 0.00171 0.00199
Zn10 -0.00007 0.00124 0.00104
Zn11 0.00066 -0.00040 0.00319
Zn12 0.00178 -0.00018 -0.00055

Zn7 moved by 0.00072 0.01498 -0.00013
Co1 -0.00048 0.00133 -0.00077
Co2 -0.00327 -0.00089 -0.00281
Co3 -0.00848 0.01972 -0.01942
Co4 -0.00536 0.01195 -0.01084
Ga1 0.00124 0.00136 -0.00215
Ga2 -0.00232 0.00046 0.00075
Ga3 -0.00055 0.00019 -0.00002
Ga4 -0.00059 -0.00107 -0.00004
Ga5 -0.00063 0.00127 0.00100
Ga6 -0.00022 0.00068 -0.00095
Ga7 -0.00156 -0.00121 -0.00120
Ga8 0.00226 -0.00122 0.00131
Ga9 -0.00101 0.00120 0.00046
Ga10 0.00057 0.00097 0.00113
Ga11 0.00146 0.00001 -0.00153
Ga12 0.00072 -0.00037 0.00035
Ga13 -0.00511 0.00669 0.00176
Ga14 0.00045 -0.00137 0.00253
Ga15 -0.00124 -0.00047 -0.00325
Ga16 -0.00054 0.00142 0.00018
Ga17 0.00145 -0.00069 -0.00055
Ga18 -0.00033 0.00064 0.00039
Ga19 -0.00028 0.00089 -0.00123
Ga20 0.00130 -0.00179 -0.00254
Ga21 -0.00139 0.00060 -0.00129
Ga22 0.00080 -0.00128 -0.00171
Ga23 -0.00063 0.00039 -0.00209
Ga24 0.00151 -0.00154 0.00077
Ga25 -0.00160 -0.00211 0.00014
Ga26 0.00624 0.00939 -0.00460
Ga27 0.00005 -0.00109 -0.00184
Ga28 0.00098 -0.00036 0.00062
Ga29 0.00493 0.00500 -0.00248
Ga30 -0.00448 0.00750 0.00141
Ga31 0.00010 -0.00105 0.00020
Ga32 -0.00155 0.00061 -0.00172
Zn1 -0.00038 -0.00052 0.00029
Zn2 0.00143 0.00028 -0.00095
Zn3 0.00077 -0.00097 0.00139
Zn4 -0.00214 0.00037 -0.00010
Zn5 0.00055 -0.00084 0.00083
Zn6 0.00132 0.00000 0.00041
Zn7 0.01328 -0.05729 0.04248
Zn8 0.00139 0.00099 -0.00011
Zn9 -0.00147 0.00148 0.00139
Zn10 0.00048 0.00142 0.00160
Zn11 0.00040 -0.00030 0.00339
Zn12 0.00195 -0.00037 -0.00057

Zn7 moved by -0.00072 -0.01498 0.00013
Co1 -0.00047 0.00279 0.00075
Co2 -0.00313 0.00100 -0.00141
Co3 0.00652 -0.01621 0.01624
Co4 0.00724 -0.01615 0.01624
Ga1 0.00107 0.00136 -0.00192
Ga2 -0.00142 0.00023 0.00019
Ga3 -0.00139 -0.00013 -0.00009
Ga4 -0.00058 -0.00091 0.00001
Ga5 -0.00085 0.00205 -0.00196
Ga6 -0.00045 0.00055 -0.00107
Ga7 -0.00125 -0.00245 -0.00149
Ga8 0.00242 -0.00130 0.00037
Ga9 -0.00064 0.00105 0.00050
Ga10 -0.00067 -0.00063 0.00079
Ga11 0.00170 -0.00025 -0.00108
Ga12 0.00048 -0.00163 -0.00037
Ga13 0.00595 -0.00568 -0.00110
Ga14 -0.00086 -0.00065 -0.00215
Ga15 -0.00013 -0.00044 0.00000
Ga16 -0.00191 -0.00088 0.00025
Ga17 0.00168 -0.00053 -0.00071
Ga18 0.00030 0.00087 0.00018
Ga19 -0.00038 0.00088 -0.00122
Ga20 -0.00223 0.00123 0.00300
Ga21 -0.00189 0.00076 -0.00054
Ga22 -0.00232 0.00166 0.00334
Ga23 0.00000 0.00025 -0.00307
Ga24 0.00469 -0.00316 0.00212
Ga25 0.00028 0.00164 0.00207
Ga26 -0.00827 -0.00913 0.00339
Ga27 0.00232 0.00291 -0.00020
Ga28 0.00038 -0.00173 0.00076
Ga29 -0.00473 -0.00701 0.00352
Ga30 0.00663 -0.00650 -0.00173
Ga31 -0.00035 -0.00037 0.00105
Ga32 0.00106 -0.00098 -0.00067
Zn1 0.00059 -0.00019 0.00026
Zn2 0.00174 0.00013 -0.00067
Zn3 0.00033 -0.00113 0.00139
Zn4 -0.00171 0.00041 0.00019
Zn5 0.00117 -0.00062 0.00068
Zn6 0.00069 -0.00026 0.00024
Zn7 -0.01464 0.05795 -0.04216
Zn8 0.00179 0.00004 -0.00032
Zn9 -0.00096 0.00156 0.00337
Zn10 -0.00047 -0.00015 0.00151
Zn11 0.00085 -0.00014 0.00232
Zn12 0.00183 -0.00010 -0.00076

Zn7 moved by 0.00148 0.00497 0.01407
Co1 -0.00019 0.00271 0.00054
Co2 -0.00281 0.00038 -0.00148
Co3 0.00573 -0.01198 0.02076
Co4 0.00674 -0.01416 0.02036
Ga1 0.00133 0.00099 -0.00198
Ga2 -0.00250 0.00019 -0.00010
Ga3 -0.00075 -0.00018 0.00005
Ga4 -0.00077 -0.00078 0.00003
Ga5 0.00391 0.00722 0.00895
Ga6 -0.00031 0.00076 -0.00071
Ga7 -0.00179 -0.00138 -0.00126
Ga8 0.00200 -0.00144 0.00026
Ga9 -0.00071 0.00117 0.00003
Ga10 0.00092 0.00122 0.00034
Ga11 0.00167 -0.00029 -0.00188
Ga12 0.00145 -0.00012 -0.00040
Ga13 -0.00044 0.00044 -0.00039
Ga14 0.00524 0.00538 0.01151
Ga15 -0.00056 -0.00068 -0.00121
Ga16 -0.00143 -0.00045 0.00103
Ga17 0.00168 -0.00088 -0.00065
Ga18 -0.00015 0.00060 0.00035
Ga19 -0.00049 0.00074 -0.00106
Ga20 -0.00450 -0.00131 0.00432
Ga21 -0.00178 0.00095 -0.00098
Ga22 -0.00473 -0.00092 0.00522
Ga23 -0.00072 0.00010 -0.00250
Ga24 0.00456 -0.00288 0.00255
Ga25 0.00304 -0.00110 0.00056
Ga26 -0.00115 -0.00190 -0.00235
Ga27 0.00560 -0.00017 -0.00192
Ga28 0.00079 -0.00088 0.00074
Ga29 -0.00033 -0.00317 -0.00049
Ga30 0.00060 -0.00016 -0.00121
Ga31 -0.00039 -0.00032 0.00070
Ga32 0.00078 -0.00078 -0.00042
Zn1 -0.00047 -0.00032 0.00032
Zn2 0.00178 0.00048 -0.00111
Zn3 0.00069 -0.00115 0.00146
Zn4 -0.00179 0.00058 -0.00018
Zn5 0.00049 -0.00081 0.00068
Zn6 0.00119 -0.00011 0.00043
Zn7 -0.02376 0.02269 -0.06612
Zn8 0.00136 0.00113 -0.00009
Zn9 -0.00111 0.00155 0.00287
Zn10 -0.00021 -0.00013 0.00225
Zn11 0.00046 -0.00049 0.00278
Zn12 0.00184 -0.00034 -0.00059

Zn7 moved by -0.00148 -0.00497 -0.01407
Co1 -0.00077 0.00142 -0.00060
Co2 -0.00359 -0.00029 -0.00272
Co3 -0.00761 0.01594 -0.02362
Co4 -0.00494 0.00964 -0.01527
Ga1 0.00099 0.00175 -0.00209
Ga2 -0.00126 0.00050 0.00100
Ga3 -0.00119 0.00024 -0.00017
Ga4 -0.00040 -0.00120 -0.00007
Ga5 -0.00568 -0.00417 -0.01047
Ga6 -0.00037 0.00047 -0.00130
Ga7 -0.00101 -0.00230 -0.00141
Ga8 0.00270 -0.00108 0.00146
Ga9 -0.00093 0.00109 0.00092
Ga10 -0.00103 -0.00087 0.00155
Ga11 0.00149 0.00004 -0.00072
Ga12 -0.00025 -0.00188 0.00042
Ga13 0.00104 0.00089 0.00109
Ga14 -0.00532 -0.00711 -0.01049
Ga15 -0.00081 -0.00025 -0.00206
Ga16 -0.00103 0.00098 -0.00061
Ga17 0.00144 -0.00034 -0.00061
Ga18 0.00012 0.00091 0.00021
Ga19 -0.00016 0.00103 -0.00139
Ga20 0.00345 0.00068 -0.00376
Ga21 -0.00150 0.00043 -0.00085
Ga22 0.00333 0.00137 -0.00371
Ga23 0.00009 0.00055 -0.00267
Ga24 0.00165 -0.00182 0.00035
Ga25 -0.00445 0.00068 0.00167
Ga26 -0.00057 0.00261 0.00088
Ga27 -0.00312 0.00195 -0.00012
Ga28 0.00056 -0.00121 0.00063
Ga29 0.00034 0.00092 0.00171
Ga30 0.00183 0.00078 0.00083
Ga31 0.00013 -0.00112 0.00057
Ga32 -0.00129 0.00041 -0.00199
Zn1 0.00068 -0.00039 0.00025
Zn2 0.00140 -0.00008 -0.00051
Zn3 0.00041 -0.00096 0.00132
Zn4 -0.00207 0.00020 0.00027
Zn5 0.00123 -0.00065 0.00082
Zn6 0.00081 -0.00015 0.00022
Zn7 0.02218 -0.02234 0.06645
Zn8 0.00183 -0.00009 -0.00034
Zn9 -0.00132 0.00149 0.00190
Zn10 0.00022 0.00141 0.00086
Zn11 0.00079 0.00004 0.00293
Zn12 0.00194 -0.00012 -0.00075

Zn8 moved by 0.01500 0.00000 0.00002
Co1 -0.00003 0.00221 -0.00053
Co2 0.02188 -0.00807 0.00658
Co3 -0.00062 0.00128 -0.00140
Co4 0.00083 -0.00168 0.00278
Ga1 0.01243 -0.00844 -0.01929
Ga2 -0.00136 -0.00046 0.00213
Ga3 0.00923 0.00723 -0.00144
Ga4 0.00287 0.00136 0.01441
Ga5 -0.00094 0.00115 -0.00125
Ga6 0.00001 0.00077 -0.00076
Ga7 -0.00073 -0.00210 -0.00145
Ga8 0.00231 -0.00105 -0.00003
Ga9 0.00012 0.00122 0.00071
Ga10 0.01303 -0.00010 -0.00632
Ga11 -0.00378 -0.00263 -0.00008
Ga12 0.00027 -0.00100 -0.00002
Ga13 0.00047 0.00082 0.00036
Ga14 0.00759 -0.02913 0.00039
Ga15 -0.00078 -0.00051 -0.00196
Ga16 -0.00128 0.00018 -0.00049
Ga17 0.00255 -0.00028 -0.00011
Ga18 -0.00065 0.00083 0.00008
Ga19 -0.00047 0.00166 -0.00133
Ga20 -0.00023 0.00039 0.00007
Ga21 -0.00169 0.00111 -0.00107
Ga22 -0.00058 0.00061 0.00099
Ga23 -0.00016 0.00037 -0.00159
Ga24 0.00283 -0.00275 0.00116
Ga25 -0.00073 -0.00026 0.00128
Ga26 -0.00066 0.00082 -0.00005
Ga27 0.00098 0.00108 -0.00063
Ga28 0.00063 -0.00238 0.00243
Ga29 0.00086 -0.00160 0.00010
Ga30 0.00253 0.00278 0.00842
Ga31 0.00059 -0.00277 -0.00013
Ga32 0.00064 -0.00020 -0.00139
Zn1 0.01232 0.00834 -0.00064
Zn2 0.00205 0.00032 -0.00127
Zn3 0.00065 -0.00109 0.00152
Zn4 -0.00270 0.00061 0.00019
Zn5 0.00086 -0.00079 0.00067
Zn6 0.00081 -0.00010 0.00032
Zn7 -0.00092 0.00006 -0.00005
Zn8 -0.08233 0.03127 -0.00810
Zn9 -0.00116 0.00140 0.00264
Zn10 0.00002 0.00039 0.00176
Zn11 0.00070 -0.00026 0.00305
Zn12 0.00173 -0.00064 -0.00066

Zn8 moved by -0.01500 0.00000 -0.00002
Co1 -0.00092 0.00195 0.00050
Co2 -0.02975 0.00902 -0.01151
Co3 -0.00087 0.00174 -0.00065
Co4 0.00063 -0.00202 0.00164
Ga1 -0.01055 0.01154 0.01590
Ga2 -0.00239 0.00115 -0.00120
Ga3 -0.01079 -0.00669 0.00137
Ga4 -0.00411 -0.00329 -0.01426
Ga5 -0.00057 0.00210 0.00021
Ga6 -0.00068 0.00047 -0.00127
Ga7 -0.00207 -0.00156 -0.00122
Ga8 0.00237 -0.00147 0.00171
Ga9 -0.00177 0.00102 0.00023
Ga10 -0.01261 0.00034 0.00772
Ga11 0.00695 0.00220 -0.00238
Ga12 0.00096 -0.00099 0.00002
Ga13 0.00018 0.00041 0.00032
Ga14 -0.00802 0.02659 0.00006
Ga15 -0.00057 -0.00041 -0.00128
Ga16 -0.00119 0.00035 0.00092
Ga17 0.00058 -0.00090 -0.00115
Ga18 0.00062 0.00067 0.00047
Ga19 -0.00018 0.00011 -0.00112
Ga20 -0.00071 -0.00096 0.00041
Ga21 -0.00159 0.00027 -0.00076
Ga22 -0.00092 -0.00021 0.00061
Ga23 -0.00049 0.00026 -0.00359
Ga24 0.00337 -0.00195 0.00174
Ga25 -0.00064 -0.00019 0.00092
Ga26 -0.00112 -0.00020 -0.00139
Ga27 0.00146 0.00071 -0.00138
Ga28 0.00070 0.00032 -0.00109
Ga29 -0.00080 -0.00060 0.00109
Ga30 -0.00015 -0.00207 -0.00894
Ga31 -0.00086 0.00133 0.00140
Ga32 -0.00114 -0.00016 -0.00102
Zn1 -0.01272 -0.00953 0.00125
Zn2 0.00112 0.00009 -0.00035
Zn3 0.00045 -0.00103 0.00127
Zn4 -0.00114 0.00018 -0.00008
Zn5 0.00085 -0.00068 0.00083
Zn6 0.00120 -0.00017 0.00034
Zn7 -0.00065 0.00045 0.00029
Zn8 0.08726 -0.03072 0.00796
Zn9 -0.00127 0.00164 0.00212
Zn10 0.00000 0.00088 0.00135
Zn11 0.00054 -0.00018 0.00267
Zn12 0.00205 0.00018 -0.00068

Zn8 moved by 0.00072 0.01498 -0.00013
Co1 -0.00087 0.00200 -0.00055
Co2 -0.01559 0.00504 -0.00565
Co3 -0.00042 0.00187 -0.00018
Co4 0.00113 -0.00250 0.00134
Ga1 -0.00501 0.00118 0.00497
Ga2 -0.00330 0.00082 -0.00077
Ga3 0.00688 0.00726 0.00091
Ga4 0.00097 -0.00155 0.00811
Ga5 -0.00100 0.00171 -0.00077
Ga6 -0.00059 0.00006 -0.00129
Ga7 -0.00127 -0.00182 -0.00109
Ga8 0.00219 -0.00127 0.00107
Ga9 -0.00121 0.00084 0.00165
Ga10 -0.00240 -0.00359 0.00330
Ga11 0.00199 0.02717 -0.02390
Ga12 0.00018 -0.00074 -0.00003
Ga13 0.00059 0.00092 0.00074
Ga14 -0.02260 0.04194 0.00037
Ga15 -0.00063 -0.00131 -0.00107
Ga16 -0.00074 0.00146 -0.00043
Ga17 0.00216 -0.00012 0.00005
Ga18 0.00004 0.00068 -0.00008
Ga19 -0.00071 0.00091 -0.00114
Ga20 0.00008 0.00204 0.00031
Ga21 -0.00157 0.00056 -0.00087
Ga22 -0.00032 0.00036 0.00076
Ga23 0.00012 0.00032 -0.00249
Ga24 0.00276 -0.00236 0.00120
Ga25 -0.00093 -0.00062 0.00117
Ga26 -0.00085 0.00073 -0.00037
Ga27 0.00178 0.00018 -0.00223
Ga28 0.00051 -0.00043 0.00010
Ga29 0.00034 -0.00117 0.00050
Ga30 0.00100 -0.00108 0.00109
Ga31 -0.00071 0.00245 0.00032
Ga32 0.00012 0.00108 -0.00124
Zn1 0.00752 0.00268 -0.00015
Zn2 0.00139 0.00073 -0.00182
Zn3 0.00062 -0.00106 0.00102
Zn4 -0.00208 0.00082 -0.00078
Zn5 0.00103 -0.00048 0.00074
Zn6 0.00107 -0.00030 0.00040
Zn7 -0.00069 0.00073 0.00058
Zn8 0.02779 -0.08750 0.01092
Zn9 -0.00147 0.00148 0.00208
Zn10 0.00000 0.00056 0.00145
Zn11 0.00073 -0.00032 0.00274
Zn12 0.00195 -0.00039 -0.00099

Zn8 moved by -0.00072 -0.01498 0.00013
Co1 -0.00009 0.00216 0.00052
Co2 0.00907 -0.00504 0.00139
Co3 -0.00106 0.00114 -0.00189
Co4 0.00036 -0.00128 0.00307
Ga1 0.00731 0.00144 -0.00901
Ga2 -0.00048 -0.00012 0.00168
Ga3 -0.00841 -0.00701 -0.00098
Ga4 -0.00217 -0.00054 -0.00816
Ga5 -0.00052 0.00154 -0.00026
Ga6 -0.00008 0.00116 -0.00073
Ga7 -0.00155 -0.00184 -0.00159
Ga8 0.00249 -0.00125 0.00061
Ga9 -0.00045 0.00142 -0.00069
Ga10 0.00224 0.00392 -0.00135
Ga11 0.00114 -0.02625 0.02011
Ga12 0.00104 -0.00125 0.00003
Ga13 0.00006 0.00031 -0.00005
Ga14 0.02386 -0.04635 0.00011
Ga15 -0.00073 0.00040 -0.00219
Ga16 -0.00171 -0.00085 0.00087
Ga17 0.00097 -0.00107 -0.00129
Ga18 -0.00007 0.00083 0.00064
Ga19 0.00005 0.00087 -0.00130
Ga20 -0.00102 -0.00261 0.00017
Ga21 -0.00171 0.00081 -0.00096
Ga22 -0.00118 0.00003 0.00085
Ga23 -0.00077 0.00033 -0.00267
Ga24 0.00345 -0.00234 0.00169
Ga25 -0.00044 0.00018 0.00103
Ga26 -0.00091 -0.00012 -0.00108
Ga27 0.00064 0.00160 0.00023
Ga28 0.00085 -0.00166 0.00127
Ga29 -0.00029 -0.00103 0.00070
Ga30 0.00137 0.00183 -0.00142
Ga31 0.00044 -0.00386 0.00096
Ga32 -0.00065 -0.00143 -0.00116
Zn1 -0.00756 -0.00343 0.00071
Zn2 0.00178 -0.00032 0.00020
Zn3 0.00048 -0.00105 0.00176
Zn4 -0.00176 -0.00003 0.00087
Zn5 0.00068 -0.00099 0.00076
Zn6 0.00095 0.00003 0.00025
Zn7 -0.00087 -0.00021 -0.00034
Zn8 -0.02614 0.08985 -0.01034
Zn9 -0.00096 0.00156 0.00269
Zn10 0.00001 0.00071 0.00166
Zn11 0.00051 -0.00012 0.00298
Zn12 0.00182 -0.00006 -0.00035

Zn8 moved by 0.00148 0.00497 0.01407
Co1 -0.00056 0.00169 0.00001
Co2 0.00291 -0.00181 -0.00122
Co3 0.00055 0.00088 -0.00095
Co4 0.00075 -0.00073 0.00216
Ga1 -0.01278 0.00723 0.00685
Ga2 -0.00091 -0.00097 0.00131
Ga3 0.00466 0.00475 -0.00241
Ga4 0.01182 0.00638 0.02907
Ga5 -0.00119 0.00152 -0.00032
Ga6 -0.00009 0.00061 -0.00118
Ga7 -0.00115 -0.00173 -0.00144
Ga8 0.00129 -0.00253 0.00464
Ga9 -0.00029 0.00088 0.00028
Ga10 -0.00528 0.00018 0.00520
Ga11 -0.00015 -0.01265 0.00296
Ga12 0.00040 -0.00094 0.00029
Ga13 0.00029 0.00065 0.00039
Ga14 -0.00655 0.00987 -0.00330
Ga15 -0.00058 -0.00049 -0.00133
Ga16 -0.00113 0.00100 -0.00015
Ga17 0.00246 -0.00157 -0.00112
Ga18 0.00019 0.00090 -0.00001
Ga19 -0.00109 0.00154 -0.00076
Ga20 -0.00040 -0.00006 0.00021
Ga21 -0.00169 0.00028 -0.00074
Ga22 -0.00010 0.00006 0.00052
Ga23 0.00073 0.00120 -0.00222
Ga24 0.00285 -0.00253 0.00130
Ga25 -0.00113 -0.00006 0.00092
Ga26 -0.00080 -0.00030 -0.00050
Ga27 0.00160 0.00050 -0.00115
Ga28 0.00067 -0.00145 0.00160
Ga29 -0.00064 -0.00048 0.00185
Ga30 0.00579 0.00458 0.01052
Ga31 -0.00067 -0.00021 0.00021
Ga32 -0.00019 0.00012 -0.00120
Zn1 0.00331 0.00082 -0.00139
Zn2 0.00134 -0.00028 -0.00071
Zn3 0.00065 -0.00106 0.00146
Zn4 -0.00266 0.00061 -0.00136
Zn5 0.00101 -0.00056 0.00054
Zn6 0.00082 -0.00021 0.00015
Zn7 -0.00074 0.00049 0.00035
Zn8 -0.00414 -0.01690 -0.05383
Zn9 -0.00172 0.00042 0.00127
Zn10 -0.00002 0.00058 0.00142
Zn11 0.00079 -0.00011 0.00284
Zn12 0.00180 -0.00009 -0.00104

Zn8 moved by -0.00148 -0.00497 -0.01407
Co1 -0.00040 0.00247 -0.00004
Co2 -0.00926 0.00192 -0.00293
Co3 -0.00206 0.00211 -0.00116
Co4 0.00070 -0.00301 0.00225
Ga1 0.01454 -0.00431 -0.01065
Ga2 -0.00287 0.00168 -0.00041
Ga3 -0.00652 -0.00464 0.00224
Ga4 -0.01206 -0.00788 -0.02729
Ga5 -0.00032 0.00174 -0.00069
Ga6 -0.00057 0.00061 -0.00083
Ga7 -0.00167 -0.00194 -0.00123
Ga8 0.00337 -0.00001 -0.00290
Ga9 -0.00136 0.00139 0.00066
Ga10 0.00534 0.00016 -0.00328
Ga11 0.00333 0.01246 -0.00541
Ga12 0.00082 -0.00105 -0.00030
Ga13 0.00037 0.00058 0.00030
Ga14 0.00616 -0.01169 0.00389
Ga15 -0.00078 -0.00042 -0.00191
Ga16 -0.00133 -0.00046 0.00058
Ga17 0.00066 0.00038 -0.00013
Ga18 -0.00022 0.00061 0.00057
Ga19 0.00043 0.00024 -0.00167
Ga20 -0.00055 -0.00051 0.00026
Ga21 -0.00158 0.00109 -0.00108
Ga22 -0.00140 0.00034 0.00109
Ga23 -0.00136 -0.00057 -0.00296
Ga24 0.00336 -0.00216 0.00161
Ga25 -0.00023 -0.00038 0.00128
Ga26 -0.00098 0.00093 -0.00094
Ga27 0.00083 0.00130 -0.00086
Ga28 0.00068 -0.00063 -0.00024
Ga29 0.00070 -0.00172 -0.00069
Ga30 -0.00376 -0.00398 -0.01149
Ga31 0.00042 -0.00124 0.00105
Ga32 -0.00030 -0.00047 -0.00121
Zn1 -0.00306 -0.00149 0.00199
Zn2 0.00184 0.00070 -0.00092
Zn3 0.00044 -0.00106 0.00132
Zn4 -0.00118 0.00018 0.00145
Zn5 0.00070 -0.00091 0.00097
Zn6 0.00119 -0.00006 0.00050
Zn7 -0.00083 0.00001 -0.00011
Zn8 0.00699 0.01708 0.05154
Zn9 -0.00069 0.00260 0.00349
Zn10 0.00003 0.00069 0.00170
Zn11 0.00045 -0.00034 0.00289
Zn12 0.00198 -0.00037 -0.00030

Zn9 moved by 0.01500 0.00000 0.00002
Co1 -0.00061 0.00222 0.00009
Co2 -0.00244 -0.00012 -0.00139
Co3 -0.00103 0.00301 -0.00151
Co4 0.00124 -0.00197 0.00215
Ga1 0.00142 0.00237 -0.00040
Ga2 -0.00172 0.00029 0.00070
Ga3 -0.00123 0.00021 0.00093
Ga4 -0.00125 -0.00518 -0.00307
Ga5 -0.00468 -0.00017 -0.00119
Ga6 -0.00056 0.00029 -0.00126
Ga7 -0.00157 -0.00168 -0.00128
Ga8 0.00512 0.00239 0.00246
Ga9 -0.00101 0.00110 0.00078
Ga10 -0.00031 0.00013 0.00079
Ga11 0.00211 0.00018 -0.00128
Ga12 0.00057 -0.00095 0.00003
Ga13 0.00021 0.00058 0.00028
Ga14 -0.00022 -0.00120 0.00014
Ga15 -0.00082 -0.00035 -0.00178
Ga16 -0.00138 -0.00025 0.00061
Ga17 0.00890 0.00779 -0.01363
Ga18 -0.00149 0.00088 -0.00019
Ga19 -0.00147 0.00000 0.00167
Ga20 -0.00052 -0.00037 0.00016
Ga21 -0.00185 0.00099 -0.00029
Ga22 0.00814 -0.00326 0.00553
Ga23 0.00723 0.00474 -0.00150
Ga24 0.01102 -0.00987 -0.01140
Ga25 -0.00055 -0.00049 0.00001
Ga26 -0.00110 0.00044 -0.00083
Ga27 0.00117 0.00100 -0.00113
Ga28 0.00056 -0.00108 0.00062
Ga29 0.00134 -0.00017 0.00282
Ga30 0.00132 0.00046 0.00007
Ga31 0.00024 -0.00030 0.00054
Ga32 -0.00014 -0.00036 -0.00104
Zn1 0.00023 -0.00050 0.00054
Zn2 0.00192 -0.00067 -0.00104
Zn3 0.00065 -0.00094 0.00142
Zn4 -0.00084 -0.00094 -0.00003
Zn5 0.00067 0.00015 0.00073
Zn6 0.00094 -0.00040 0.00025
Zn7 -0.00054 -0.00001 0.00030
Zn8 0.00166 0.00025 -0.00068
Zn9 -0.03139 -0.00146 0.01719
Zn10 -0.00079 0.00311 0.00236
Zn11 0.00081 -0.00005 0.00280
Zn12 0.00200 0.00018 -0.00104

Zn9 moved by -0.01500 0.00000 -0.00002
Co1 -0.00036 0.00193 -0.00011
Co2 -0.00395 0.00020 -0.00283
Co3 -0.00054 0.00000 -0.00064
Co4 0.00022 -0.00174 0.00226
Ga1 0.00089 0.00036 -0.00369
Ga2 -0.00202 0.00038 0.00021
Ga3 -0.00071 -0.00015 -0.00105
Ga4 -0.00001 0.00321 0.00302
Ga5 0.00318 0.00354 0.00010
Ga6 -0.00012 0.00095 -0.00076
Ga7 -0.00125 -0.00198 -0.00138
Ga8 -0.00041 -0.00499 -0.00080
Ga9 -0.00064 0.00115 0.00017
Ga10 0.00018 0.00020 0.00111
Ga11 0.00106 -0.00042 -0.00132
Ga12 0.00065 -0.00103 -0.00004
Ga13 0.00044 0.00064 0.00041
Ga14 -0.00016 -0.00075 0.00030
Ga15 -0.00055 -0.00058 -0.00147
Ga16 -0.00107 0.00080 -0.00021
Ga17 -0.00572 -0.00879 0.01191
Ga18 0.00146 0.00060 0.00075
Ga19 0.00085 0.00182 -0.00422
Ga20 -0.00044 -0.00020 0.00031
Ga21 -0.00144 0.00038 -0.00153
Ga22 -0.00939 0.00353 -0.00366
Ga23 -0.00829 -0.00404 -0.00379
Ga24 -0.00507 0.00550 0.01480
Ga25 -0.00083 0.00005 0.00216
Ga26 -0.00068 0.00018 -0.00060
Ga27 0.00126 0.00081 -0.00088
Ga28 0.00079 -0.00101 0.00076
Ga29 -0.00128 -0.00205 -0.00164
Ga30 0.00107 0.00026 -0.00045
Ga31 -0.00048 -0.00112 0.00074
Ga32 -0.00036 0.00000 -0.00137
Zn1 -0.00002 -0.00022 0.00002
Zn2 0.00124 0.00107 -0.00057
Zn3 0.00044 -0.00117 0.00136
Zn4 -0.00305 0.00169 0.00012
Zn5 0.00104 -0.00162 0.00078
Zn6 0.00106 0.00014 0.00040
Zn7 -0.00103 0.00053 -0.00007
Zn8 0.00154 0.00078 0.00025
Zn9 0.02953 0.00406 -0.01223
Zn10 0.00075 -0.00186 0.00075
Zn11 0.00043 -0.00039 0.00291
Zn12 0.00177 -0.00063 -0.00030

Zn9 moved by 0.00072 0.01498 -0.00013
Co1 -0.00077 0.00165 0.00008
Co2 -0.00285 0.00052 -0.00149
Co3 0.00112 0.00173 -0.00071
Co4 0.00075 -0.00157 0.00203
Ga1 0.00210 0.00111 -0.00088
Ga2 -0.00142 -0.00011 0.00082
Ga3 -0.00122 -0.00036 0.00036
Ga4 -0.00417 0.00061 0.00957
Ga5 -0.00041 0.01078 -0.01201
Ga6 -0.00130 0.00085 -0.00149
Ga7 -0.00167 -0.00199 -0.00113
Ga8 0.01171 0.01009 0.00398
Ga9 -0.00130 0.00081 0.00029
Ga10 0.00010 -0.00002 0.00086
Ga11 0.00157 0.00005 -0.00120
Ga12 0.00107 -0.00121 0.00004
Ga13 0.00051 0.00071 0.00047
Ga14 -0.00026 -0.00015 0.00034
Ga15 -0.00051 -0.00164 -0.00179
Ga16 -0.00066 0.00039 0.00109
Ga17 0.00958 0.00205 -0.01061
Ga18 -0.00094 0.00258 0.00040
Ga19 -0.00248 0.00288 -0.00478
Ga20 -0.00077 -0.00037 0.00052
Ga21 -0.00087 0.00061 -0.00109
Ga22 -0.00292 -0.00156 -0.00049
Ga23 -0.00218 -0.00124 -0.00223
Ga24 -0.00770 -0.00009 0.00974
Ga25 -0.00074 0.00002 -0.00008
Ga26 -0.00114 0.00035 -0.00044
Ga27 0.00140 0.00077 -0.00085
Ga28 0.00079 -0.00102 0.00043
Ga29 0.00078 -0.00098 0.00223
Ga30 0.00081 0.00066 -0.00001
Ga31 -0.00043 -0.00082 0.00098
Ga32 -0.00043 -0.00014 -0.00112
Zn1 0.00025 -0.00033 0.00026
Zn2 0.00193 -0.00078 -0.00072
Zn3 0.00068 -0.00067 0.00130
Zn4 -0.00218 0.00057 0.00015
Zn5 0.00092 -0.00020 0.00079
Zn6 0.00106 -0.00040 0.00044
Zn7 -0.00097 0.00022 0.00018
Zn8 0.00148 0.00046 -0.00135
Zn9 -0.00541 -0.03303 0.00046
Zn10 0.00303 0.00823 0.00476
Zn11 0.00083 -0.00033 0.00273
Zn12 0.00322 0.00032 -0.00084

Zn9 moved by -0.00072 -0.01498 0.00013
Co1 -0.00020 0.00250 -0.00009
Co2 -0.00355 -0.00044 -0.00273
Co3 -0.00263 0.00126 -0.00152
Co4 0.00071 -0.00214 0.00238
Ga1 0.00021 0.00164 -0.00318
Ga2 -0.00231 0.00079 0.00009
Ga3 -0.00073 0.00041 -0.00049
Ga4 0.00311 -0.00264 -0.00993
Ga5 -0.00109 -0.00795 0.01147
Ga6 0.00062 0.00038 -0.00052
Ga7 -0.00114 -0.00167 -0.00151
Ga8 -0.00746 -0.01342 -0.00253
Ga9 -0.00036 0.00144 0.00064
Ga10 -0.00024 0.00036 0.00104
Ga11 0.00160 -0.00028 -0.00141
Ga12 0.00017 -0.00076 -0.00006
Ga13 0.00014 0.00052 0.00022
Ga14 -0.00011 -0.00181 0.00009
Ga15 -0.00084 0.00072 -0.00147
Ga16 -0.00182 0.00014 -0.00067
Ga17 -0.00636 -0.00338 0.00915
Ga18 0.00088 -0.00106 0.00016
Ga19 0.00176 -0.00110 0.00222
Ga20 -0.00019 -0.00020 -0.00005
Ga21 -0.00241 0.00078 -0.00073
Ga22 0.00139 0.00198 0.00207
Ga23 0.00158 0.00190 -0.00294
Ga24 0.01378 -0.00468 -0.00674
Ga25 -0.00063 -0.00047 0.00226
Ga26 -0.00064 0.00027 -0.00099
Ga27 0.00103 0.00103 -0.00116
Ga28 0.00056 -0.00106 0.00093
Ga29 -0.00073 -0.00123 -0.00105
Ga30 0.00157 0.00007 -0.00036
Ga31 0.00018 -0.00060 0.00029
Ga32 -0.00007 -0.00022 -0.00128
Zn1 -0.00003 -0.00039 0.00029
Zn2 0.00124 0.00120 -0.00088
Zn3 0.00041 -0.00144 0.00149
Zn4 -0.00167 0.00022 -0.00006
Zn5 0.00078 -0.00128 0.00073
Zn6 0.00094 0.00015 0.00022
Zn7 -0.00060 0.00029 0.00006
Zn8 0.00172 0.00057 0.00094
Zn9 0.00329 0.03712 0.00452
Zn10 -0.00288 -0.00659 -0.00139
Zn11 0.00042 -0.00011 0.00299
Zn12 0.00058 -0.00078 -0.00050

Zn9 moved by 0.00148 0.00497 0.01407
Co1 -0.00106 0.00181 0.00005
Co2 -0.00252 0.00009 -0.00143
Co3 0.00384 0.00354 0.03357
Co4 0.00096 -0.00121 0.00213
Ga1 0.00287 0.00222 0.00006
Ga2 -0.00124 0.00009 0.00068
Ga3 -0.00075 0.00028 -0.00076
Ga4 -0.00657 0.00974 0.01543
Ga5 -0.00243 -0.00736 0.00070
Ga6 -0.00116 0.00038 -0.00107
Ga7 -0.00169 -0.00124 -0.00106
Ga8 0.00823 0.00626 0.00129
Ga9 -0.00113 0.00077 0.00050
Ga10 -0.00025 0.00006 0.00075
Ga11 0.00128 -0.00013 -0.00145
Ga12 0.00091 -0.00079 0.00024
Ga13 0.00036 0.00065 0.00037
Ga14 -0.00024 0.00012 0.00027
Ga15 -0.00078 -0.00136 -0.00165
Ga16 -0.00077 0.00046 -0.00057
Ga17 -0.00948 -0.00855 0.01106
Ga18 -0.00057 -0.00018 -0.00003
Ga19 0.00230 -0.00314 0.00251
Ga20 -0.00073 -0.00014 0.00030
Ga21 -0.00067 0.00018 -0.00070
Ga22 0.00625 -0.00279 0.00191
Ga23 0.00125 0.00112 -0.00224
Ga24 -0.01530 0.00655 0.01016
Ga25 -0.00253 -0.00135 0.00311
Ga26 -0.00107 0.00007 -0.00085
Ga27 0.00146 0.00120 -0.00048
Ga28 0.00077 -0.00114 0.00064
Ga29 0.00289 0.00022 0.00334
Ga30 -0.00002 0.00177 0.00181
Ga31 -0.00026 -0.00066 -0.00015
Ga32 0.00007 -0.00045 -0.00076
Zn1 0.00026 -0.00052 0.00046
Zn2 0.00171 -0.00072 -0.00070
Zn3 0.00079 -0.00087 0.00135
Zn4 -0.00263 0.00100 0.00043
Zn5 0.00046 -0.00066 0.00070
Zn6 0.00114 -0.00032 0.00060
Zn7 -0.00045 -0.00073 0.00096
Zn8 0.00182 0.00017 -0.00166
Zn9 0.00857 -0.01373 -0.08629
Zn10 0.00346 0.00974 0.00400
Zn11 0.00067 0.00012 0.00301
Zn12 0.00198 -0.00054 -0.00055

Zn9 moved by -0.00148 -0.00497 -0.01407
Co1 0.00009 0.00235 -0.00008
Co2 -0.00386 -0.00001 -0.00279
Co3 -0.00505 -0.00051 -0.03283
Co4 0.00050 -0.00250 0.00226
Ga1 -0.00059 0.00051 -0.00415
Ga2 -0.00250 0.00061 0.00024
Ga3 -0.00119 -0.00025 0.00063
Ga4 0.00578 -0.01234 -0.01636
Ga5 0.00090 0.01053 -0.00176
Ga6 0.00049 0.00085 -0.00096
Ga7 -0.00113 -0.00242 -0.00161
Ga8 -0.00366 -0.00904 0.00046
Ga9 -0.00053 0.00146 0.00044
Ga10 0.00012 0.00027 0.00116
Ga11 0.00190 -0.00010 -0.00115
Ga12 0.00032 -0.00119 -0.00024
Ga13 0.00030 0.00058 0.00033
Ga14 -0.00014 -0.00208 0.00016
Ga15 -0.00057 0.00045 -0.00159
Ga16 -0.00170 0.00008 0.00100
Ga17 0.01287 0.00761 -0.01257
Ga18 0.00055 0.00167 0.00059
Ga19 -0.00298 0.00500 -0.00506
Ga20 -0.00023 -0.00043 0.00018
Ga21 -0.00261 0.00119 -0.00113
Ga22 -0.00761 0.00311 -0.00030
Ga23 -0.00190 -0.00045 -0.00289
Ga24 0.02092 -0.01098 -0.00701
Ga25 0.00113 0.00088 -0.00090
Ga26 -0.00071 0.00055 -0.00058
Ga27 0.00097 0.00060 -0.00153
Ga28 0.00059 -0.00095 0.00075
Ga29 -0.00278 -0.00241 -0.00212
Ga30 0.00238 -0.00102 -0.00210
Ga31 0.00001 -0.00076 0.00143
Ga32 -0.00058 0.00009 -0.00165
Zn1 -0.00004 -0.00020 0.00009
Zn2 0.00146 0.00114 -0.00093
Zn3 0.00030 -0.00123 0.00142
Zn4 -0.00123 -0.00022 -0.00035
Zn5 0.00126 -0.00079 0.00080
Zn6 0.00088 0.00007 0.00005
Zn7 -0.00111 0.00123 -0.00068
Zn8 0.00139 0.00086 0.00124
Zn9 -0.01146 0.01676 0.08893
Zn10 -0.00333 -0.00808 -0.00076
Zn11 0.00058 -0.00057 0.00270
Zn12 0.00179 0.00007 -0.00080

Zn10 moved by 0.01500 0.00000 0.00002
Co1 0.00048 0.00114 0.00015
Co2 -0.00294 0.00034 -0.00134
Co3 -0.00099 0.00465 -0.00421
Co4 0.00051 -0.00232 0.00276
Ga1 0.00103 0.00114 -0.00188
Ga2 -0.00106 0.00090 -0.00034
Ga3 -0.00091 -0.00011 -0.00012
Ga4 -0.00039 -0.00107 0.00009
Ga5 -0.00035 0.00263 -0.00055
Ga6 -0.00024 0.00101 -0.00125
Ga7 -0.00056 -0.00195 -0.00130
Ga8 0.00229 -0.00127 0.00068
Ga9 0.00095 0.00802 0.00421
Ga10 -0.00030 0.00028 -0.00014
Ga11 0.00143 -0.00046 -0.00126
Ga12 0.00042 -0.00093 0.00042
Ga13 0.00060 0.00078 0.00028
Ga14 -0.00004 -0.00110 0.00036
Ga15 -0.00099 -0.00063 -0.00115
Ga16 -0.00100 0.00038 0.00005
Ga17 0.00153 -0.00047 -0.00125
Ga18 0.00181 -0.00358 0.01232
Ga19 0.00000 0.00072 -0.00046
Ga20 -0.00070 -0.00057 0.00011
Ga21 0.00754 0.00116 -0.00010
Ga22 -0.00023 -0.00074 0.00087
Ga23 0.00023 -0.00008 -0.00310
Ga24 0.01976 0.00523 0.00121
Ga25 -0.00075 -0.00034 0.00136
Ga26 -0.00100 0.00034 -0.00070
Ga27 0.00130 0.00067 -0.00137
Ga28 0.00028 -0.00134 0.00073
Ga29 0.01144 -0.01316 0.01972
Ga30 0.00114 0.00040 -0.00266
Ga31 -0.00020 -0.00055 0.00048
Ga32 -0.00010 -0.00005 -0.00164
Zn1 -0.00006 -0.00036 0.00030
Zn2 0.00160 0.00039 -0.00068
Zn3 0.00050 -0.00070 0.00080
Zn4 -0.00209 0.00010 0.00025
Zn5 0.00074 -0.00115 0.00075
Zn6 0.00626 -0.01227 -0.00235
Zn7 -0.00070 0.00072 -0.00029
Zn8 0.00161 0.00051 -0.00025
Zn9 -0.00196 0.00454 0.00502
Zn10 -0.04943 0.00853 -0.02091
Zn11 -0.00058 -0.00042 0.00335
Zn12 0.00412 0.00105 -0.00697

Zn10 moved by -0.01500 0.00000 -0.00002
Co1 -0.00144 0.00304 -0.00019
Co2 -0.00344 -0.00025 -0.00287
Co3 -0.00039 -0.00161 0.00215
Co4 0.00095 -0.00140 0.00166
Ga1 0.00129 0.00159 -0.00219
Ga2 -0.00267 -0.00020 0.00126
Ga3 -0.00103 0.00017 0.00001
Ga4 -0.00078 -0.00091 -0.00014
Ga5 -0.00118 0.00064 -0.00047
Ga6 -0.00044 0.00022 -0.00076
Ga7 -0.00226 -0.00171 -0.00138
Ga8 0.00239 -0.00124 0.00101
Ga9 -0.00267 -0.00566 -0.00318
Ga10 0.00017 0.00003 0.00204
Ga11 0.00174 0.00022 -0.00134
Ga12 0.00080 -0.00105 -0.00042
Ga13 0.00004 0.00044 0.00041
Ga14 -0.00034 -0.00085 0.00008
Ga15 -0.00036 -0.00029 -0.00211
Ga16 -0.00147 0.00016 0.00037
Ga17 0.00158 -0.00073 -0.00001
Ga18 -0.00175 0.00516 -0.01189
Ga19 -0.00065 0.00106 -0.00198
Ga20 -0.00026 -0.00001 0.00037
Ga21 -0.01023 0.00047 -0.00168
Ga22 -0.00128 0.00116 0.00073
Ga23 -0.00088 0.00070 -0.00208
Ga24 -0.01426 -0.01048 0.00177
Ga25 -0.00063 -0.00010 0.00083
Ga26 -0.00078 0.00028 -0.00074
Ga27 0.00113 0.00113 -0.00063
Ga28 0.00107 -0.00074 0.00066
Ga29 -0.01114 0.01054 -0.01788
Ga30 0.00126 0.00034 0.00228
Ga31 -0.00007 -0.00088 0.00078
Ga32 -0.00039 -0.00031 -0.00076
Zn1 0.00027 -0.00035 0.00026
Zn2 0.00158 0.00001 -0.00093
Zn3 0.00060 -0.00137 0.00197
Zn4 -0.00176 0.00068 -0.00017
Zn5 0.00098 -0.00031 0.00076
Zn6 -0.00427 0.01236 0.00302
Zn7 -0.00086 -0.00021 0.00052
Zn8 0.00159 0.00052 -0.00018
Zn9 -0.00042 -0.00150 -0.00025
Zn10 0.04901 -0.00730 0.02361
Zn11 0.00182 -0.00002 0.00236
Zn12 -0.00021 -0.00144 0.00531

Zn10 moved by 0.00072 0.01498 -0.00013
Co1 -0.00010 0.00291 -0.00003
Co2 -0.00305 0.00092 -0.00142
Co3 0.00161 0.02230 -0.00955
Co4 0.00054 -0.00237 0.00244
Ga1 0.00084 0.00140 -0.00217
Ga2 -0.00204 0.00048 0.00066
Ga3 -0.00101 0.00039 0.00030
Ga4 -0.00029 -0.00097 -0.00007
Ga5 0.00049 0.00380 -0.00014
Ga6 -0.00053 0.00264 -0.00192
Ga7 -0.00139 0.00002 -0.00102
Ga8 0.00294 -0.00213 0.00001
Ga9 0.00316 0.00974 0.00954
Ga10 0.00117 0.00054 0.00149
Ga11 0.00189 0.00019 -0.00145
Ga12 0.00118 -0.00080 -0.00021
Ga13 0.00121 0.00115 0.00022
Ga14 -0.00013 -0.00128 0.00023
Ga15 -0.00079 -0.00039 -0.00162
Ga16 -0.00127 0.00004 0.00045
Ga17 0.00126 -0.00074 -0.00119
Ga18 -0.00408 0.00383 -0.01418
Ga19 0.00075 0.00068 -0.00074
Ga20 -0.00089 -0.00020 0.00033
Ga21 0.00069 0.00233 -0.00002
Ga22 -0.00388 0.00422 0.00144
Ga23 -0.00139 0.00073 -0.00276
Ga24 0.01502 0.00018 0.00093
Ga25 0.00048 0.00041 0.00074
Ga26 -0.00126 0.00082 -0.00091
Ga27 0.00118 0.00102 -0.00094
Ga28 0.00066 -0.00126 0.00061
Ga29 -0.01422 0.00035 -0.01352
Ga30 0.00257 0.00015 -0.00375
Ga31 -0.00015 -0.00060 0.00082
Ga32 -0.00012 0.00000 -0.00127
Zn1 0.00014 0.00002 -0.00012
Zn2 0.00180 0.00042 -0.00084
Zn3 0.00113 -0.00052 0.00126
Zn4 -0.00203 0.00003 -0.00014
Zn5 0.00012 -0.00049 0.00096
Zn6 -0.01313 0.01999 0.00306
Zn7 -0.00138 0.00107 -0.00093
Zn8 0.00135 0.00046 -0.00023
Zn9 0.00114 0.00879 0.00897
Zn10 0.00634 -0.07946 0.02605
Zn11 0.00066 -0.00051 0.00362
Zn12 0.00277 -0.00027 -0.00299

Zn10 moved by -0.00072 -0.01498 0.00013
Co1 -0.00083 0.00129 0.00001
Co2 -0.00333 -0.00085 -0.00279
Co3 -0.00348 -0.02104 0.00852
Co4 0.00091 -0.00135 0.00199
Ga1 0.00149 0.00133 -0.00190
Ga2 -0.00169 0.00022 0.00025
Ga3 -0.00094 -0.00033 -0.00042
Ga4 -0.00089 -0.00101 0.00003
Ga5 -0.00203 -0.00057 -0.00087
Ga6 -0.00012 -0.00136 -0.00013
Ga7 -0.00140 -0.00364 -0.00165
Ga8 0.00174 -0.00037 0.00168
Ga9 -0.00451 -0.00704 -0.00804
Ga10 -0.00130 -0.00022 0.00041
Ga11 0.00128 -0.00043 -0.00115
Ga12 0.00004 -0.00115 0.00022
Ga13 -0.00055 0.00008 0.00047
Ga14 -0.00025 -0.00067 0.00021
Ga15 -0.00058 -0.00051 -0.00163
Ga16 -0.00120 0.00050 -0.00003
Ga17 0.00186 -0.00047 -0.00006
Ga18 0.00393 -0.00238 0.01446
Ga19 -0.00139 0.00109 -0.00171
Ga20 -0.00007 -0.00037 0.00014
Ga21 -0.00392 -0.00099 -0.00181
Ga22 0.00244 -0.00386 0.00016
Ga23 0.00075 -0.00009 -0.00240
Ga24 -0.00912 -0.00489 0.00199
Ga25 -0.00189 -0.00090 0.00148
Ga26 -0.00052 -0.00019 -0.00053
Ga27 0.00126 0.00078 -0.00107
Ga28 0.00068 -0.00082 0.00076
Ga29 0.01449 -0.00246 0.01495
Ga30 -0.00020 0.00059 0.00338
Ga31 -0.00011 -0.00083 0.00044
Ga32 -0.00038 -0.00036 -0.00113
Zn1 0.00008 -0.00074 0.00068
Zn2 0.00138 -0.00002 -0.00077
Zn3 -0.00005 -0.00157 0.00151
Zn4 -0.00183 0.00075 0.00023
Zn5 0.00159 -0.00097 0.00055
Zn6 0.01424 -0.01911 -0.00233
Zn7 -0.00017 -0.00059 0.00120
Zn8 0.00185 0.00057 -0.00020
Zn9 -0.00372 -0.00615 -0.00452
Zn10 -0.00510 0.08125 -0.02434
Zn11 0.00059 0.00007 0.00210
Zn12 0.00098 -0.00022 0.00168

Zn10 moved by 0.00148 0.00497 0.01407
Co1 -0.00251 0.00132 0.00035
Co2 -0.00265 0.00071 -0.00193
Co3 -0.00320 0.00013 0.00152
Co4 0.00050 -0.00221 0.00099
Ga1 0.00129 0.00097 -0.00183
Ga2 -0.00199 0.00026 0.00032
Ga3 -0.00128 0.00070 0.00044
Ga4 -0.00058 -0.00121 0.00003
Ga5 -0.00036 0.00177 -0.00057
Ga6 -0.00048 0.00063 -0.00068
Ga7 -0.00186 -0.00110 -0.00124
Ga8 0.00247 -0.00151 0.00081
Ga9 0.00343 0.01266 0.01065
Ga10 -0.00038 -0.00064 0.00003
Ga11 0.00237 0.00109 -0.00013
Ga12 0.00092 -0.00102 -0.00032
Ga13 0.00109 0.00137 0.00075
Ga14 -0.00022 -0.00111 0.00027
Ga15 -0.00024 0.00029 -0.00246
Ga16 -0.00132 0.00034 0.00061
Ga17 0.00069 0.00059 0.00063
Ga18 0.00722 -0.00954 0.01744
Ga19 0.00098 0.00186 0.00107
Ga20 -0.00002 -0.00037 0.00045
Ga21 0.00197 0.00181 -0.00256
Ga22 -0.00161 0.00125 0.00052
Ga23 -0.00073 0.00090 -0.00197
Ga24 0.00701 -0.00165 -0.00068
Ga25 -0.00088 0.00003 0.00163
Ga26 -0.00095 0.00080 -0.00062
Ga27 0.00104 0.00072 -0.00085
Ga28 0.00051 -0.00109 0.00050
Ga29 0.01662 -0.01376 0.01403
Ga30 -0.00071 -0.00113 0.00258
Ga31 -0.00019 -0.00069 -0.00003
Ga32 -0.00083 0.00017 -0.00112
Zn1 0.00005 -0.00049 0.00021
Zn2 0.00197 -0.00025 -0.00082
Zn3 0.00072 -0.00110 0.00137
Zn4 -0.00185 0.00004 0.00004
Zn5 0.00056 -0.00055 0.00076
Zn6 -0.00272 0.00384 -0.00220
Zn7 -0.00050 0.00059 0.00038
Zn8 0.00171 0.00039 -0.00035
Zn9 0.00025 0.00695 0.00606
Zn10 -0.02332 -0.00164 -0.04925
Zn11 0.00060 0.00020 0.00178
Zn12 -0.00259 -0.00129 0.00340

Zn10 moved by -0.00148 -0.00497 -0.01407
Co1 0.00155 0.00287 -0.00036
Co2 -0.00373 -0.00063 -0.00226
Co3 0.00173 0.00304 -0.00365
Co4 0.00096 -0.00151 0.00342
Ga1 0.00104 0.00175 -0.00224
Ga2 -0.00175 0.00043 0.00060
Ga3 -0.00065 -0.00065 -0.00057
Ga4 -0.00059 -0.00077 -0.00007
Ga5 -0.00116 0.00150 -0.00045
Ga6 -0.00018 0.00059 -0.00133
Ga7 -0.00095 -0.00256 -0.00143
Ga8 0.00221 -0.00099 0.00087
Ga9 -0.00471 -0.00965 -0.00921
Ga10 0.00026 0.00095 0.00187
Ga11 0.00079 -0.00132 -0.00242
Ga12 0.00030 -0.00096 0.00031
Ga13 -0.00045 -0.00014 -0.00006
Ga14 -0.00016 -0.00085 0.00017
Ga15 -0.00112 -0.00120 -0.00080
Ga16 -0.00114 0.00021 -0.00017
Ga17 0.00243 -0.00182 -0.00189
Ga18 -0.00765 0.01171 -0.01764
Ga19 -0.00166 -0.00008 -0.00354
Ga20 -0.00093 -0.00019 0.00002
Ga21 -0.00524 -0.00043 0.00069
Ga22 0.00011 -0.00083 0.00110
Ga23 0.00009 -0.00027 -0.00320
Ga24 -0.00074 -0.00301 0.00362
Ga25 -0.00049 -0.00048 0.00057
Ga26 -0.00083 -0.00018 -0.00081
Ga27 0.00139 0.00109 -0.00116
Ga28 0.00084 -0.00100 0.00088
Ga29 -0.01611 0.01114 -0.01259
Ga30 0.00304 0.00185 -0.00292
Ga31 -0.00008 -0.00075 0.00128
Ga32 0.00033 -0.00052 -0.00128
Zn1 0.00017 -0.00023 0.00034
Zn2 0.00120 0.00065 -0.00078
Zn3 0.00037 -0.00101 0.00140
Zn4 -0.00200 0.00075 0.00004
Zn5 0.00115 -0.00091 0.00075
Zn6 0.00468 -0.00412 0.00274
Zn7 -0.00107 -0.00008 -0.00013
Zn8 0.00149 0.00064 -0.00009
Zn9 -0.00276 -0.00426 -0.00144
Zn10 0.02278 0.00193 0.05281
Zn11 0.00065 -0.00064 0.00392
Zn12 0.00660 0.00094 -0.00489

Zn11 moved by 0.01500 0.00000 0.00002
Co1 -0.00004 0.00237 -0.00009
Co2 -0.00340 -0.00012 -0.00185
Co3 -0.00088 0.00129 -0.00111
Co4 0.00478 -0.00122 0.00305
Ga1 0.00112 0.00046 -0.00227
Ga2 -0.00185 0.00125 0.00059
Ga3 -0.00124 0.00017 -0.00012
Ga4 -0.00027 -0.00133 -0.00020
Ga5 -0.00103 0.00152 -0.00028
Ga6 0.00227 0.00221 0.00023
Ga7 -0.00101 -0.00163 -0.00064
Ga8 0.00270 -0.00133 0.00097
Ga9 -0.00058 0.00098 0.00076
Ga10 -0.00022 0.00007 0.00101
Ga11 0.00159 -0.00004 -0.00129
Ga12 0.00042 -0.00063 0.00043
Ga13 0.00032 0.00058 0.00014
Ga14 -0.00083 -0.00122 0.00032
Ga15 0.01353 -0.00225 0.00054
Ga16 -0.00153 -0.00097 -0.00031
Ga17 0.00124 0.00060 -0.00134
Ga18 0.02324 -0.00541 0.01865
Ga19 0.00185 -0.00827 -0.00357
Ga20 0.00422 0.00353 -0.00964
Ga21 -0.00164 0.00048 -0.00289
Ga22 -0.00020 0.00022 0.00115
Ga23 -0.00061 0.00151 -0.00267
Ga24 0.00296 -0.00243 0.00200
Ga25 -0.00068 -0.00027 0.00116
Ga26 -0.00065 -0.00002 -0.00123
Ga27 0.00198 0.00074 -0.00073
Ga28 0.00048 -0.00089 0.00040
Ga29 0.00049 -0.00102 0.00024
Ga30 0.00122 0.00042 -0.00025
Ga31 -0.00039 -0.00030 0.00001
Ga32 0.00212 0.00236 0.01076
Zn1 0.00022 -0.00016 0.00020
Zn2 0.00236 0.01294 -0.00005
Zn3 -0.00047 -0.00373 -0.00340
Zn4 -0.00206 0.00054 0.00027
Zn5 0.00103 -0.00038 0.00090
Zn6 0.00129 -0.00026 0.00121
Zn7 -0.00082 0.00003 0.00003
Zn8 0.00168 0.00062 -0.00008
Zn9 -0.00102 0.00172 0.00234
Zn10 -0.00120 0.00074 0.00161
Zn11 -0.06733 -0.01580 0.00187
Zn12 0.01684 0.01235 -0.01679

Zn11 moved by -0.01500 0.00000 -0.00002
Co1 -0.00094 0.00178 0.00006
Co2 -0.00298 0.00020 -0.00237
Co3 -0.00059 0.00172 -0.00093
Co4 -0.00331 -0.00250 0.00132
Ga1 0.00120 0.00228 -0.00180
Ga2 -0.00189 -0.00055 0.00032
Ga3 -0.00070 -0.00012 0.00000
Ga4 -0.00091 -0.00066 0.00016
Ga5 -0.00050 0.00173 -0.00075
Ga6 -0.00300 -0.00095 -0.00225
Ga7 -0.00181 -0.00202 -0.00201
Ga8 0.00197 -0.00117 0.00074
Ga9 -0.00107 0.00127 0.00019
Ga10 0.00009 0.00026 0.00090
Ga11 0.00159 -0.00020 -0.00131
Ga12 0.00080 -0.00135 -0.00043
Ga13 0.00034 0.00065 0.00056
Ga14 0.00046 -0.00072 0.00010
Ga15 -0.01591 0.00145 -0.00407
Ga16 -0.00094 0.00148 0.00071
Ga17 0.00191 -0.00183 0.00008
Ga18 -0.02224 0.00648 -0.01713
Ga19 -0.00253 0.00988 0.00112
Ga20 -0.00514 -0.00395 0.00983
Ga21 -0.00161 0.00089 0.00105
Ga22 -0.00129 0.00018 0.00046
Ga23 -0.00001 -0.00084 -0.00249
Ga24 0.00324 -0.00227 0.00090
Ga25 -0.00069 -0.00018 0.00104
Ga26 -0.00113 0.00064 -0.00021
Ga27 0.00044 0.00107 -0.00127
Ga28 0.00087 -0.00119 0.00097
Ga29 -0.00042 -0.00118 0.00095
Ga30 0.00116 0.00031 -0.00011
Ga31 0.00013 -0.00111 0.00125
Ga32 -0.00249 -0.00279 -0.01337
Zn1 -0.00001 -0.00056 0.00038
Zn2 0.00064 -0.01243 -0.00159
Zn3 0.00165 0.00159 0.00615
Zn4 -0.00180 0.00024 -0.00018
Zn5 0.00069 -0.00108 0.00060
Zn6 0.00071 0.00000 -0.00053
Zn7 -0.00075 0.00048 0.00022
Zn8 0.00152 0.00041 -0.00036
Zn9 -0.00141 0.00132 0.00242
Zn10 0.00121 0.00054 0.00149
Zn11 0.06912 0.01625 0.00296
Zn12 -0.01367 -0.01341 0.01626

Zn11 moved by 0.00072 0.01498 -0.00013
Co1 -0.00002 0.00266 -0.00066
Co2 -0.00332 0.00068 -0.00238
Co3 -0.00077 0.00124 -0.00040
Co4 -0.00110 -0.00131 0.00147
Ga1 0.00138 0.00119 -0.00274
Ga2 -0.00502 0.00158 -0.00122
Ga3 -0.00074 0.00000 -0.00074
Ga4 -0.00151 0.00027 -0.00026
Ga5 -0.00072 0.00188 -0.00058
Ga6 0.00079 0.00122 -0.00053
Ga7 -0.00111 -0.00164 -0.00111
Ga8 0.00195 -0.00198 0.00023
Ga9 -0.00054 0.00092 0.00038
Ga10 -0.00009 0.00026 0.00070
Ga11 0.00143 0.00024 -0.00104
Ga12 0.00025 -0.00096 0.00007
Ga13 0.00011 0.00069 0.00033
Ga14 -0.00078 -0.00109 0.00001
Ga15 0.00132 -0.00177 -0.00181
Ga16 -0.00104 0.00064 0.00029
Ga17 0.00377 0.00076 -0.00026
Ga18 -0.00692 -0.00357 -0.00496
Ga19 -0.00670 0.01712 0.00062
Ga20 0.00475 0.00225 -0.00982
Ga21 -0.00147 0.00064 -0.00142
Ga22 -0.00072 0.00025 0.00066
Ga23 0.00055 0.00163 -0.00279
Ga24 0.00314 -0.00266 0.00141
Ga25 -0.00072 -0.00030 0.00122
Ga26 -0.00038 0.00055 -0.00044
Ga27 0.00127 0.00080 -0.00101
Ga28 0.00048 -0.00102 0.00066
Ga29 0.00021 -0.00077 0.00046
Ga30 0.00101 0.00058 -0.00044
Ga31 -0.00057 0.00074 0.00285
Ga32 0.00265 0.00091 0.00965
Zn1 0.00007 0.00158 -0.00160
Zn2 0.01500 0.03528 0.00248
Zn3 -0.00181 0.00235 0.01388
Zn4 -0.00199 0.00049 0.00024
Zn5 0.00075 -0.00056 0.00047
Zn6 0.00150 -0.00012 0.00059
Zn7 -0.00061 0.00016 -0.00015
Zn8 0.00156 0.00042 -0.00005
Zn9 -0.00104 0.00141 0.00276
Zn10 -0.00025 0.00035 0.00214
Zn11 -0.01914 -0.07020 0.00442
Zn12 0.01510 0.00622 -0.01156

Zn11 moved by -0.00072 -0.01498 0.00013
Co1 -0.00096 0.00150 0.00064
Co2 -0.00308 -0.00058 -0.00184
Co3 -0.00072 0.00178 -0.00163
Co4 0.00257 -0.00240 0.00295
Ga1 0.00096 0.00156 -0.00130
Ga2 0.00122 -0.00087 0.00214
Ga3 -0.00120 0.00007 0.00063
Ga4 0.00032 -0.00227 0.00022
Ga5 -0.00080 0.00139 -0.00044
Ga6 -0.00149 0.00001 -0.00150
Ga7 -0.00172 -0.00201 -0.00157
Ga8 0.00273 -0.00052 0.00147
Ga9 -0.00111 0.00133 0.00057
Ga10 -0.00005 0.00008 0.00121
Ga11 0.00175 -0.00049 -0.00157
Ga12 0.00097 -0.00102 -0.00007
Ga13 0.00054 0.00053 0.00036
Ga14 0.00040 -0.00085 0.00042
Ga15 -0.00262 0.00085 -0.00140
Ga16 -0.00144 -0.00012 0.00013
Ga17 -0.00067 -0.00200 -0.00101
Ga18 0.00687 0.00514 0.00549
Ga19 0.00662 -0.01625 -0.00303
Ga20 -0.00557 -0.00288 0.01005
Ga21 -0.00180 0.00074 -0.00044
Ga22 -0.00079 0.00015 0.00095
Ga23 -0.00117 -0.00101 -0.00236
Ga24 0.00305 -0.00205 0.00148
Ga25 -0.00065 -0.00015 0.00097
Ga26 -0.00141 0.00006 -0.00098
Ga27 0.00116 0.00102 -0.00099
Ga28 0.00087 -0.00106 0.00071
Ga29 -0.00016 -0.00144 0.00073
Ga30 0.00137 0.00015 0.00007
Ga31 0.00033 -0.00217 -0.00160
Ga32 -0.00318 -0.00111 -0.01215
Zn1 0.00013 -0.00226 0.00212
Zn2 -0.01097 -0.03272 -0.00391
Zn3 0.00281 -0.00436 -0.01072
Zn4 -0.00186 0.00030 -0.00014
Zn5 0.00097 -0.00089 0.00104
Zn6 0.00050 -0.00015 0.00006
Zn7 -0.00096 0.00036 0.00039
Zn8 0.00163 0.00060 -0.00039
Zn9 -0.00140 0.00162 0.00199
Zn10 0.00027 0.00092 0.00098
Zn11 0.01940 0.06820 0.00073
Zn12 -0.01170 -0.00669 0.01054

Zn11 moved by 0.00148 0.00497 0.01407
Co1 -0.00095 0.00144 -0.00111
Co2 -0.00307 0.00012 -0.00195
Co3 -0.00051 0.00157 -0.00063
Co4 0.00169 -0.00191 0.00462
Ga1 0.00113 0.00132 -0.00218
Ga2 -0.00379 0.00225 -0.00106
Ga3 -0.00104 0.00002 -0.00037
Ga4 -0.00112 -0.00043 -0.00001
Ga5 -0.00055 0.00177 -0.00077
Ga6 0.00144 0.00196 -0.00119
Ga7 -0.00077 -0.00134 -0.00054
Ga8 0.00253 -0.00162 0.00092
Ga9 -0.00098 0.00095 0.00092
Ga10 0.00013 0.00029 0.00133
Ga11 0.00135 0.00031 -0.00108
Ga12 0.00012 -0.00080 0.00021
Ga13 0.00061 0.00035 -0.00008
Ga14 0.00021 -0.00070 -0.00003
Ga15 0.00408 -0.00118 -0.00096
Ga16 -0.00137 -0.00008 0.00008
Ga17 0.00184 -0.00016 -0.00001
Ga18 0.01607 -0.00535 0.00917
Ga19 -0.00334 0.00429 -0.00302
Ga20 -0.00918 -0.00698 0.01209
Ga21 -0.00148 0.00037 0.00171
Ga22 -0.00106 -0.00003 0.00072
Ga23 -0.00027 0.00067 -0.00233
Ga24 0.00361 -0.00274 0.00107
Ga25 0.00001 -0.00047 0.00074
Ga26 -0.00050 0.00020 0.00066
Ga27 0.00084 0.00115 0.00026
Ga28 0.00067 -0.00077 0.00112
Ga29 -0.00063 -0.00132 0.00047
Ga30 0.00136 0.00011 -0.00027
Ga31 -0.00067 0.00074 0.00255
Ga32 0.01239 0.00939 0.02852
Zn1 -0.00013 -0.00052 0.00082
Zn2 0.00652 0.01390 -0.00323
Zn3 -0.00401 0.01092 0.02215
Zn4 -0.00220 0.00052 0.00023
Zn5 0.00087 -0.00077 0.00069
Zn6 0.00138 -0.00020 0.00195
Zn7 -0.00105 0.00072 -0.00020
Zn8 0.00177 0.00037 -0.00015
Zn9 -0.00119 0.00138 0.00271
Zn10 0.00029 0.00123 0.00040
Zn11 -0.01152 -0.02376 -0.07862
Zn12 -0.00953 -0.00718 0.00367

Zn11 moved by -0.00148 -0.00497 -0.01407
Co1 -0.00003 0.00272 0.00112
Co2 -0.00331 -0.00004 -0.00227
Co3 -0.00098 0.00145 -0.00141
Co4 -0.00024 -0.00179 -0.00023
Ga1 0.00119 0.00142 -0.00187
Ga2 0.00007 -0.00157 0.00198
Ga3 -0.00090 0.00004 0.00024
Ga4 -0.00005 -0.00155 -0.00002
Ga5 -0.00096 0.00148 -0.00024
Ga6 -0.00211 -0.00071 -0.00085
Ga7 -0.00204 -0.00230 -0.00214
Ga8 0.00215 -0.00088 0.00077
Ga9 -0.00066 0.00131 0.00003
Ga10 -0.00026 0.00004 0.00058
Ga11 0.00183 -0.00056 -0.00151
Ga12 0.00109 -0.00118 -0.00023
Ga13 0.00006 0.00088 0.00079
Ga14 -0.00059 -0.00125 0.00047
Ga15 -0.00548 0.00029 -0.00222
Ga16 -0.00109 0.00060 0.00033
Ga17 0.00128 -0.00104 -0.00125
Ga18 -0.01568 0.00661 -0.00854
Ga19 0.00273 -0.00251 0.00067
Ga20 0.00860 0.00677 -0.01198
Ga21 -0.00177 0.00100 -0.00354
Ga22 -0.00043 0.00043 0.00089
Ga23 -0.00036 -0.00002 -0.00284
Ga24 0.00259 -0.00197 0.00182
Ga25 -0.00138 0.00002 0.00144
Ga26 -0.00126 0.00040 -0.00214
Ga27 0.00158 0.00068 -0.00230
Ga28 0.00068 -0.00129 0.00026
Ga29 0.00068 -0.00090 0.00071
Ga30 0.00101 0.00061 -0.00010
Ga31 0.00044 -0.00219 -0.00130
Ga32 -0.01385 -0.01040 -0.03297
Zn1 0.00035 -0.00021 -0.00026
Zn2 -0.00330 -0.01331 0.00146
Zn3 0.00468 -0.01213 -0.01813
Zn4 -0.00164 0.00028 -0.00015
Zn5 0.00084 -0.00068 0.00082
Zn6 0.00062 -0.00007 -0.00128
Zn7 -0.00053 -0.00021 0.00045
Zn8 0.00142 0.00066 -0.00028
Zn9 -0.00124 0.00165 0.00205
Zn10 -0.00027 0.00004 0.00273
Zn11 0.01335 0.02280 0.08555
Zn12 0.01317 0.00660 -0.00511

Zn12 moved by 0.01500 0.00000 0.00002
Co1 0.00054 0.00205 -0.00027
Co2 -0.00287 0.00072 -0.00212
Co3 -0.00054 0.00101 -0.00103
Co4 0.00143 -0.00160 0.00142
Ga1 0.00125 0.00163 -0.00183
Ga2 -0.00162 0.00136 0.00025
Ga3 -0.00083 -0.00034 -0.00012
Ga4 -0.00056 -0.00180 -0.00006
Ga5 -0.00095 0.00175 -0.00054
Ga6 -0.00008 -0.00188 -0.00189
Ga7 -0.00151 -0.00257 -0.00161
Ga8 0.00257 -0.00136 0.00111
Ga9 -0.00017 0.00153 -0.00056
Ga10 -0.00030 -0.00014 0.00058
Ga11 0.00167 -0.00054 -0.00112
Ga12 0.00055 -0.00076 -0.00022
Ga13 0.00039 0.00053 0.00028
Ga14 -0.00068 -0.00086 0.00070
Ga15 -0.00171 -0.00605 0.00732
Ga16 -0.00064 0.00157 0.00038
Ga17 0.00560 0.01507 0.00991
Ga18 0.02680 -0.00360 -0.00011
Ga19 0.00109 0.00204 -0.00034
Ga20 -0.00162 -0.00068 0.00102
Ga21 0.00346 0.00341 0.02031
Ga22 -0.00045 0.00042 0.00076
Ga23 0.00162 -0.00624 -0.00206
Ga24 0.00335 -0.00386 0.00322
Ga25 -0.00084 -0.00040 0.00160
Ga26 -0.00059 0.00045 -0.00041
Ga27 0.00144 0.00094 -0.00129
Ga28 0.00053 -0.00124 0.00008
Ga29 0.00055 -0.00114 0.00050
Ga30 0.00116 0.00032 -0.00053
Ga31 -0.00012 -0.00041 0.00017
Ga32 -0.00017 -0.00010 -0.00176
Zn1 0.00035 -0.00028 -0.00012
Zn2 0.00159 0.00022 -0.00096
Zn3 0.00274 0.00313 0.00266
Zn4 -0.00154 0.00086 0.00023
Zn5 0.00092 -0.00049 0.00058
Zn6 0.00293 -0.00051 -0.00011
Zn7 -0.00067 0.00031 0.00004
Zn8 0.00144 0.00059 -0.00032
Zn9 -0.00109 0.00282 0.00200
Zn10 0.00210 0.00134 -0.00366
Zn11 0.01615 0.01258 -0.01565
Zn12 -0.06265 -0.01977 -0.01642

Zn12 moved by -0.01500 0.00000 -0.00002
Co1 -0.00151 0.00213 0.00025
Co2 -0.00352 -0.00063 -0.00209
Co3 -0.00095 0.00201 -0.00104
Co4 0.00002 -0.00211 0.00296
Ga1 0.00107 0.00109 -0.00224
Ga2 -0.00213 -0.00070 0.00068
Ga3 -0.00113 0.00039 0.00001
Ga4 -0.00062 -0.00019 0.00002
Ga5 -0.00057 0.00149 -0.00048
Ga6 -0.00059 0.00314 -0.00011
Ga7 -0.00130 -0.00109 -0.00106
Ga8 0.00211 -0.00116 0.00059
Ga9 -0.00148 0.00073 0.00151
Ga10 0.00016 0.00046 0.00132
Ga11 0.00150 0.00029 -0.00149
Ga12 0.00067 -0.00122 0.00023
Ga13 0.00026 0.00070 0.00042
Ga14 0.00029 -0.00110 -0.00026
Ga15 0.00042 0.00524 -0.01072
Ga16 -0.00182 -0.00102 0.00003
Ga17 -0.00236 -0.01663 -0.01137
Ga18 -0.02850 0.00557 0.00056
Ga19 -0.00180 -0.00031 -0.00215
Ga20 0.00067 0.00011 -0.00054
Ga21 -0.00685 -0.00198 -0.02178
Ga22 -0.00103 -0.00002 0.00084
Ga23 -0.00231 0.00677 -0.00310
Ga24 0.00282 -0.00085 -0.00031
Ga25 -0.00054 -0.00006 0.00060
Ga26 -0.00119 0.00018 -0.00103
Ga27 0.00100 0.00086 -0.00072
Ga28 0.00083 -0.00085 0.00128
Ga29 -0.00047 -0.00106 0.00069
Ga30 0.00121 0.00041 0.00016
Ga31 -0.00015 -0.00102 0.00108
Ga32 -0.00034 -0.00025 -0.00062
Zn1 -0.00012 -0.00044 0.00068
Zn2 0.00160 0.00018 -0.00066
Zn3 -0.00165 -0.00513 0.00014
Zn4 -0.00231 -0.00008 -0.00014
Zn5 0.00079 -0.00097 0.00092
Zn6 -0.00092 0.00029 0.00082
Zn7 -0.00089 0.00021 0.00020
Zn8 0.00176 0.00044 -0.00011
Zn9 -0.00132 0.00019 0.00276
Zn10 -0.00223 -0.00015 0.00710
Zn11 -0.01436 -0.01244 0.02060
Zn12 0.06778 0.01857 0.01557

Zn12 moved by 0.00072 0.01498 -0.00013
Co1 0.00061 0.00390 0.00311
Co2 -0.00279 -0.00008 -0.00222
Co3 -0.00056 0.00278 -0.00154
Co4 0.00082 -0.00177 0.00382
Ga1 0.00156 0.00049 -0.00212
Ga2 -0.00149 0.00161 0.00029
Ga3 -0.00104 -0.00053 -0.00007
Ga4 -0.00121 -0.00238 -0.00048
Ga5 -0.00085 0.00162 -0.00071
Ga6 -0.00077 0.00242 0.00032
Ga7 -0.00137 -0.00143 -0.00063
Ga8 0.00215 0.00041 0.00024
Ga9 -0.00046 0.00149 0.00050
Ga10 -0.00002 0.00083 0.00102
Ga11 0.00168 -0.00026 -0.00133
Ga12 0.00048 -0.00096 0.00016
Ga13 0.00027 0.00061 0.00000
Ga14 -0.00002 -0.00136 0.00035
Ga15 -0.00415 0.00318 -0.01362
Ga16 -0.00110 0.00021 0.00124
Ga17 0.02084 0.02317 0.01963
Ga18 -0.00523 -0.00204 0.00110
Ga19 0.00030 0.00063 -0.00016
Ga20 -0.00141 -0.00036 0.00076
Ga21 0.00184 0.00019 0.00798
Ga22 -0.00106 0.00057 0.00060
Ga23 -0.00944 0.01253 -0.00601
Ga24 0.00233 -0.00225 -0.00077
Ga25 -0.00070 0.00018 0.00108
Ga26 -0.00054 0.00032 -0.00045
Ga27 0.00125 0.00107 -0.00090
Ga28 0.00054 -0.00100 0.00049
Ga29 -0.00040 -0.00126 0.00021
Ga30 0.00111 0.00041 -0.00010
Ga31 0.00005 -0.00044 0.00100
Ga32 0.00006 -0.00053 -0.00272
Zn1 0.00022 -0.00026 0.00006
Zn2 0.00191 0.00106 -0.00103
Zn3 0.00271 0.00439 0.00423
Zn4 -0.00234 -0.00061 -0.00065
Zn5 0.00082 -0.00153 0.00062
Zn6 0.00012 0.00049 0.00075
Zn7 -0.00083 0.00012 0.00005
Zn8 0.00119 0.00038 0.00003
Zn9 -0.00081 0.00211 0.00180
Zn10 0.00141 0.00062 -0.00004
Zn11 0.01456 0.00623 -0.00899
Zn12 -0.02026 -0.05494 -0.00692

Zn12 moved by -0.00072 -0.01498 0.00013
Co1 -0.00157 0.00024 -0.00314
Co2 -0.00360 0.00017 -0.00199
Co3 -0.00093 0.00022 -0.00050
Co4 0.00063 -0.00195 0.00059
Ga1 0.00077 0.00223 -0.00195
Ga2 -0.00229 -0.00087 0.00062
Ga3 -0.00092 0.00059 -0.00003
Ga4 0.00004 0.00043 0.00044
Ga5 -0.00067 0.00163 -0.00030
Ga6 0.00010 -0.00118 -0.00232
Ga7 -0.00145 -0.00221 -0.00202
Ga8 0.00254 -0.00292 0.00147
Ga9 -0.00119 0.00076 0.00045
Ga10 -0.00012 -0.00050 0.00089
Ga11 0.00149 0.00002 -0.00127
Ga12 0.00074 -0.00103 -0.00017
Ga13 0.00038 0.00062 0.00069
Ga14 -0.00036 -0.00060 0.00009
Ga15 0.00267 -0.00405 0.01002
Ga16 -0.00136 0.00033 -0.00082
Ga17 -0.01854 -0.02560 -0.02197
Ga18 0.00530 0.00346 -0.00050
Ga19 -0.00097 0.00115 -0.00229
Ga20 0.00047 -0.00020 -0.00029
Ga21 -0.00522 0.00102 -0.00996
Ga22 -0.00042 -0.00019 0.00101
Ga23 0.00919 -0.01255 0.00085
Ga24 0.00386 -0.00244 0.00368
Ga25 -0.00068 -0.00064 0.00111
Ga26 -0.00124 0.00030 -0.00098
Ga27 0.00118 0.00073 -0.00111
Ga28 0.00082 -0.00109 0.00088
Ga29 0.00046 -0.00095 0.00099
Ga30 0.00127 0.00032 -0.00027
Ga31 -0.00031 -0.00098 0.00024
Ga32 -0.00056 0.00016 0.00033
Zn1 0.00000 -0.00045 0.00049
Zn2 0.00129 -0.00063 -0.00061
Zn3 -0.00137 -0.00603 -0.00128
Zn4 -0.00151 0.00138 0.00074
Zn5 0.00089 0.00006 0.00088
Zn6 0.00189 -0.00076 -0.00010
Zn7 -0.00074 0.00039 0.00019
Zn8 0.00202 0.00065 -0.00045
Zn9 -0.00163 0.00094 0.00295
Zn10 -0.00139 0.00070 0.00315
Zn11 -0.01295 -0.00664 0.01436
Zn12 0.02397 0.05596 0.00720

Zn12 moved by 0.00148 0.00497 0.01407
Co1 0.00034 0.00355 0.00286
Co2 -0.00301 0.00044 -0.00231
Co3 -0.00119 0.00181 -0.00081
Co4 -0.00005 -0.00178 0.00100
Ga1 0.00132 0.00130 -0.00209
Ga2 -0.00210 0.00061 0.00040
Ga3 -0.00095 -0.00062 -0.00017
Ga4 -0.00098 -0.00219 0.00015
Ga5 -0.00068 0.00176 -0.00050
Ga6 -0.00045 0.00018 -0.00169
Ga7 -0.00098 -0.00155 -0.00099
Ga8 0.00234 -0.00096 0.00080
Ga9 -0.00086 0.00158 0.00213
Ga10 -0.00064 0.00011 0.00134
Ga11 0.00194 -0.00020 -0.00135
Ga12 0.00045 -0.00097 0.00004
Ga13 0.00053 0.00065 0.00063
Ga14 -0.00009 -0.00071 0.00016
Ga15 0.00482 -0.00811 0.00932
Ga16 -0.00035 0.00048 0.00210
Ga17 0.01818 0.02553 0.01600
Ga18 0.00163 -0.00117 -0.00273
Ga19 0.00024 0.00162 -0.00090
Ga20 0.00018 0.00030 -0.00013
Ga21 0.01831 0.00802 0.04425
Ga22 -0.00094 -0.00006 0.00088
Ga23 -0.00477 0.00345 -0.00572
Ga24 0.00382 -0.00318 0.00191
Ga25 -0.00038 -0.00061 0.00121
Ga26 -0.00079 0.00052 -0.00046
Ga27 0.00113 0.00071 -0.00042
Ga28 0.00027 -0.00044 -0.00004
Ga29 0.00032 -0.00125 0.00172
Ga30 0.00136 -0.00005 -0.00025
Ga31 -0.00010 0.00009 0.00154
Ga32 -0.00034 -0.00001 0.00120
Zn1 -0.00013 -0.00055 0.00019
Zn2 0.00209 0.00049 -0.00104
Zn3 0.00304 0.00409 0.00254
Zn4 -0.00234 0.00030 -0.00007
Zn5 0.00078 -0.00138 0.00086
Zn6 0.00025 0.00053 0.00129
Zn7 -0.00091 0.00031 0.00015
Zn8 0.00146 0.00017 -0.00041
Zn9 -0.00141 0.00169 0.00237
Zn10 -0.00525 -0.00125 0.00609
Zn11 -0.00906 -0.00657 0.00696
Zn12 -0.02606 -0.02668 -0.08797

Zn12 moved by -0.00148 -0.00497 -0.01407
Co1 -0.00130 0.00061 -0.00288
Co2 -0.00337 -0.00035 -0.00191
Co3 -0.00031 0.00123 -0.00124
Co4 0.00149 -0.00193 0.00336
Ga1 0.00100 0.00142 -0.00198
Ga2 -0.00163 0.00007 0.00053
Ga3 -0.00100 0.00068 0.00004
Ga4 -0.00019 0.00023 -0.00019
Ga5 -0.00084 0.00149 -0.00052
Ga6 -0.00023 0.00103 -0.00034
Ga7 -0.00184 -0.00210 -0.00168
Ga8 0.00234 -0.00157 0.00090
Ga9 -0.00080 0.00071 -0.00114
Ga10 0.00051 0.00023 0.00059
Ga11 0.00122 -0.00005 -0.00125
Ga12 0.00076 -0.00100 -0.00004
Ga13 0.00012 0.00058 0.00006
Ga14 -0.00030 -0.00127 0.00028
Ga15 -0.00642 0.00758 -0.01286
Ga16 -0.00212 0.00006 -0.00171
Ga17 -0.01576 -0.02812 -0.01780
Ga18 -0.00150 0.00267 0.00330
Ga19 -0.00091 0.00015 -0.00152
Ga20 -0.00111 -0.00085 0.00061
Ga21 -0.02018 -0.00630 -0.04334
Ga22 -0.00056 0.00046 0.00073
Ga23 0.00413 -0.00277 0.00058
Ga24 0.00238 -0.00155 0.00096
Ga25 -0.00100 0.00015 0.00098
Ga26 -0.00098 0.00010 -0.00098
Ga27 0.00130 0.00109 -0.00158
Ga28 0.00108 -0.00166 0.00139
Ga29 -0.00028 -0.00099 -0.00051
Ga30 0.00101 0.00078 -0.00011
Ga31 -0.00015 -0.00153 -0.00030
Ga32 -0.00018 -0.00036 -0.00360
Zn1 0.00036 -0.00016 0.00037
Zn2 0.00108 -0.00009 -0.00058
Zn3 -0.00185 -0.00599 0.00021
Zn4 -0.00151 0.00047 0.00015
Zn5 0.00093 -0.00008 0.00064
Zn6 0.00178 -0.00079 -0.00062
Zn7 -0.00066 0.00020 0.00009
Zn8 0.00173 0.00086 -0.00002
Zn9 -0.00101 0.00136 0.00238
Zn10 0.00503 0.00241 -0.00282
Zn11 0.01041 0.00625 -0.00114
Zn12 0.02933 0.02665 0.08451
```

### The modes' shifts

Each relaxed mode's eigenvector was applied to the two cells' dynamical matrices, which gives its frequency in each to first order and keeps the modes paired. The bulk modulus from the two cells is 2.0474/0.02400 = 85.3 GPa. For the highest mode the slope is (310.31 − 300.00)/2.0474 = 5.04 cm⁻¹ per GPa, and its Grüneisen parameter, the modulus times the slope over the frequency, is 85.3 × 5.04/305.1 = 1.41. An error bar is half the difference between the slopes from squeezing and from stretching, so it holds both the noise and the curvature.

| cm⁻¹ | Symmetry | Squeezed | Stretched | Slope (cm⁻¹ per GPa) | Grüneisen parameter | Kinetic energy and motion |
| --- | --- | --- | --- | --- | --- | --- |
| 19.12 | A | 17.86 | 20.29 | -1.19 ± 0.01 | -5.30 | Ga 79%, Zn 20% |
| 26.75 | A | 27.49 | 26.09 | 0.68 ± 0.02 | 2.18 | Ga 73%, Zn 26% |
| 34.76 | A | 34.86 | 34.72 | 0.07 ± 0.03 | 0.17 | Ga 76%, Zn 23% |
| 37.93 | A | 38.31 | 37.57 | 0.36 ± 0.01 | 0.81 | Ga 77%, Zn 22% |
| 38.20 | A | 38.00 | 38.40 | -0.20 ± 0.01 | -0.44 | Ga 55%, Zn 45% |
| 40.96 | A | 41.04 | 40.89 | 0.07 ± 0.01 | 0.15 | Ga 70%, Zn 30% |
| 43.92 | A | 44.24 | 43.60 | 0.31 ± 0.01 | 0.61 | Ga 73%, Zn 27% |
| 47.35 | A | 48.24 | 46.52 | 0.84 ± 0.01 | 1.51 | Ga 72%, Zn 27% |
| 48.11 | A | 48.97 | 47.31 | 0.81 ± 0.01 | 1.44 | Ga 62%, Zn 37% |
| 50.02 | A | 51.29 | 48.80 | 1.22 ± 0.02 | 2.07 | Ga 66%, Zn 33% |
| 51.49 | A | 52.02 | 50.99 | 0.50 ± 0.01 | 0.83 | Ga 74%, Zn 25% |
| 52.60 | A | 53.30 | 51.91 | 0.68 ± 0.02 | 1.10 | Ga 61%, Zn 38% |
| 53.80 | A | 55.09 | 52.57 | 1.23 ± 0.01 | 1.95 | Ga 67%, Zn 32% |
| 55.69 | A | 56.73 | 54.69 | 1.00 ± 0.02 | 1.53 | Ga 81%, Zn 18% |
| 56.12 | A | 56.66 | 55.61 | 0.51 ± 0.01 | 0.78 | Ga 62%, Zn 37% |
| 57.73 | A | 58.52 | 56.95 | 0.77 ± 0.03 | 1.13 | Ga 67%, Zn 33% |
| 58.75 | A | 60.01 | 57.53 | 1.21 ± 0.03 | 1.76 | Ga 74%, Zn 24% |
| 59.30 | A | 60.27 | 58.34 | 0.94 ± 0.02 | 1.36 | Ga 75%, Zn 25% |
| 61.11 | A | 62.19 | 60.04 | 1.05 ± 0.03 | 1.47 | Ga 69%, Zn 30% |
| 62.05 | A | 63.25 | 60.87 | 1.16 ± 0.03 | 1.60 | Ga 71%, Zn 28% |
| 62.20 | A | 63.63 | 60.83 | 1.37 ± 0.03 | 1.87 | Ga 65%, Zn 34% |
| 63.91 | A | 64.96 | 62.90 | 1.01 ± 0.02 | 1.34 | Ga 63%, Zn 35% |
| 66.14 | A | 67.39 | 64.92 | 1.20 ± 0.03 | 1.55 | Ga 60%, Zn 38% |
| 66.46 | A | 67.68 | 65.27 | 1.18 ± 0.03 | 1.51 | Ga 57%, Zn 41% |
| 68.39 | A | 69.58 | 67.24 | 1.14 ± 0.02 | 1.43 | Ga 66%, Zn 33% |
| 70.27 | A | 71.73 | 68.84 | 1.41 ± 0.04 | 1.71 | Ga 66%, Zn 33% |
| 72.02 | A | 73.29 | 70.78 | 1.22 ± 0.03 | 1.45 | Ga 80%, Zn 19% |
| 73.25 | A | 74.84 | 71.67 | 1.55 ± 0.04 | 1.81 | Ga 61%, Zn 39% |
| 73.93 | A | 75.21 | 72.68 | 1.24 ± 0.03 | 1.43 | Ga 71%, Zn 29% |
| 74.75 | A | 76.63 | 72.93 | 1.81 ± 0.04 | 2.06 | Ga 71%, Zn 28% |
| 76.69 | A | 78.29 | 75.12 | 1.55 ± 0.04 | 1.72 | Ga 55%, Zn 45% |
| 78.44 | A | 80.04 | 76.88 | 1.54 ± 0.03 | 1.68 | Ga 73%, Zn 26% |
| 79.80 | A | 81.46 | 78.17 | 1.61 ± 0.04 | 1.72 | Ga 83%, Zn 17% |
| 80.06 | A | 81.85 | 78.31 | 1.73 ± 0.04 | 1.84 | Ga 66%, Zn 34% |
| 81.55 | A | 83.19 | 79.93 | 1.59 ± 0.05 | 1.66 | Ga 74%, Zn 26% |
| 82.28 | A | 83.69 | 80.90 | 1.36 ± 0.03 | 1.41 | Ga 70%, Zn 29% |
| 85.27 | A | 87.02 | 83.54 | 1.70 ± 0.05 | 1.70 | Ga 68%, Zn 32% |
| 85.95 | A | 87.94 | 84.01 | 1.92 ± 0.04 | 1.91 | Ga 70%, Zn 29% |
| 88.75 | A | 90.53 | 86.99 | 1.73 ± 0.05 | 1.66 | Ga 64%, Zn 36% |
| 88.94 | A | 90.87 | 87.06 | 1.86 ± 0.04 | 1.78 | Ga 66%, Zn 34% |
| 90.55 | A | 92.24 | 88.88 | 1.64 ± 0.04 | 1.55 | Ga 78%, Zn 22% |
| 93.89 | A | 95.93 | 91.89 | 1.98 ± 0.05 | 1.80 | Ga 65%, Zn 34% |
| 94.97 | A | 96.97 | 92.98 | 1.95 ± 0.05 | 1.75 | Ga 65%, Zn 33% |
| 97.45 | A | 99.92 | 95.01 | 2.40 ± 0.06 | 2.10 | Ga 58%, Zn 41% |
| 99.02 | A | 101.36 | 96.74 | 2.26 ± 0.05 | 1.94 | Ga 70%, Zn 30% |
| 100.22 | A | 102.39 | 98.08 | 2.10 ± 0.06 | 1.79 | Ga 66%, Zn 33% |
| 101.97 | A | 104.30 | 99.69 | 2.25 ± 0.06 | 1.88 | Ga 75%, Zn 24% |
| 104.43 | A | 106.70 | 102.19 | 2.21 ± 0.06 | 1.80 | Ga 75%, Zn 24% |
| 105.60 | A | 107.83 | 103.39 | 2.17 ± 0.06 | 1.75 | Ga 77%, Zn 22% |
| 106.64 | A | 108.84 | 104.47 | 2.13 ± 0.05 | 1.71 | Ga 66%, Zn 33% |
| 108.19 | A | 110.86 | 105.58 | 2.58 ± 0.06 | 2.03 | Ga 66%, Zn 33% |
| 111.15 | A | 113.45 | 108.88 | 2.23 ± 0.06 | 1.71 | Ga 75%, Zn 24% |
| 111.46 | A | 113.74 | 109.21 | 2.21 ± 0.06 | 1.69 | Ga 82%, Zn 17% |
| 111.87 | A | 114.11 | 109.67 | 2.17 ± 0.06 | 1.65 | Ga 73%, Zn 25% |
| 114.31 | A | 116.92 | 111.73 | 2.54 ± 0.07 | 1.89 | Ga 56%, Zn 42% |
| 114.74 | A | 117.36 | 112.16 | 2.54 ± 0.06 | 1.89 | Ga 71%, Zn 26% |
| 116.65 | A | 119.27 | 114.07 | 2.54 ± 0.07 | 1.86 | Ga 75%, Zn 24% |
| 117.93 | A | 120.72 | 115.19 | 2.70 ± 0.07 | 1.95 | Ga 68%, Zn 29% |
| 119.57 | A | 121.76 | 117.42 | 2.12 ± 0.05 | 1.51 | Ga 79%, Zn 18% |
| 121.18 | A | 123.99 | 118.40 | 2.73 ± 0.08 | 1.92 | Ga 75%, Zn 24% |
| 121.48 | A | 123.97 | 119.03 | 2.41 ± 0.07 | 1.69 | Ga 71%, Zn 26% |
| 123.39 | A | 126.51 | 120.32 | 3.02 ± 0.07 | 2.09 | Ga 70%, Zn 29% |
| 125.25 | A | 128.04 | 122.50 | 2.70 ± 0.07 | 1.84 | Ga 77%, Zn 22% |
| 126.06 | A | 128.87 | 123.27 | 2.74 ± 0.08 | 1.85 | Ga 75%, Zn 24% |
| 127.08 | A | 129.98 | 124.21 | 2.82 ± 0.07 | 1.89 | Ga 66%, Zn 33% |
| 128.68 | A | 131.92 | 125.47 | 3.15 ± 0.09 | 2.09 | Ga 51%, Zn 48% |
| 132.45 | A | 135.55 | 129.39 | 3.00 ± 0.08 | 1.94 | Ga 69%, Zn 27% |
| 133.18 | A | 135.90 | 130.50 | 2.64 ± 0.07 | 1.69 | Ga 66%, Zn 29% |
| 134.65 | A | 137.47 | 131.87 | 2.73 ± 0.07 | 1.73 | Ga 77%, Zn 17% |
| 135.65 | A | 138.47 | 132.88 | 2.73 ± 0.07 | 1.72 | Ga 67%, Zn 26% |
| 137.55 | A | 140.57 | 134.56 | 2.93 ± 0.08 | 1.82 | Ga 72%, Zn 25% |
| 137.94 | A | 140.91 | 135.01 | 2.88 ± 0.07 | 1.78 | Ga 72%, Zn 23% |
| 138.26 | A | 141.01 | 135.55 | 2.66 ± 0.07 | 1.64 | Ga 63%, Zn 29% |
| 140.51 | A | 143.36 | 137.70 | 2.77 ± 0.07 | 1.68 | Ga 65%, Zn 23% |
| 141.13 | A | 144.09 | 138.20 | 2.88 ± 0.08 | 1.74 | Ga 66%, Zn 27% |
| 142.79 | A | 145.67 | 139.94 | 2.80 ± 0.08 | 1.67 | Ga 76% |
| 143.08 | A | 146.04 | 140.16 | 2.87 ± 0.08 | 1.71 | Ga 75%, Zn 20% |
| 144.98 | A | 147.65 | 142.35 | 2.59 ± 0.07 | 1.52 | Ga 62%, Zn 25% |
| 145.85 | A | 148.86 | 142.87 | 2.93 ± 0.08 | 1.71 | Ga 68%, Zn 24% |
| 146.82 | A | 149.87 | 143.80 | 2.96 ± 0.08 | 1.72 | Ga 69%, Zn 22% |
| 147.70 | A | 150.51 | 144.92 | 2.73 ± 0.07 | 1.58 | Ga 68%, Zn 20% |
| 150.76 | A | 153.85 | 147.71 | 3.00 ± 0.08 | 1.70 | Ga 70%, Zn 22% |
| 151.05 | A | 154.29 | 147.85 | 3.15 ± 0.08 | 1.78 | Ga 75%, Zn 19% |
| 153.92 | A | 157.10 | 150.77 | 3.09 ± 0.09 | 1.71 | Ga 64%, Zn 32% |
| 154.89 | A | 158.00 | 151.82 | 3.02 ± 0.08 | 1.66 | Ga 74%, Zn 21% |
| 157.25 | A | 160.42 | 154.11 | 3.08 ± 0.08 | 1.67 | Ga 72%, Zn 23% |
| 158.89 | A | 162.11 | 155.71 | 3.13 ± 0.09 | 1.68 | Ga 77%, Zn 20% |
| 162.36 | A | 165.78 | 158.98 | 3.32 ± 0.09 | 1.75 | Ga 72%, Zn 25% |
| 162.94 | A | 166.41 | 159.51 | 3.37 ± 0.09 | 1.76 | Ga 70%, Zn 23% |
| 166.31 | A | 169.83 | 162.83 | 3.42 ± 0.09 | 1.75 | Ga 68%, Zn 25% |
| 167.03 | A | 170.49 | 163.62 | 3.36 ± 0.09 | 1.71 | Ga 72%, Zn 25% |
| 168.57 | A | 172.29 | 164.89 | 3.61 ± 0.09 | 1.83 | Ga 65%, Zn 31% |
| 170.67 | A | 174.36 | 167.03 | 3.58 ± 0.10 | 1.79 | Ga 68%, Zn 29% |
| 172.22 | A | 176.24 | 168.24 | 3.91 ± 0.10 | 1.94 | Ga 75%, Zn 21% |
| 173.86 | A | 177.85 | 169.93 | 3.87 ± 0.10 | 1.90 | Ga 66%, Zn 31% |
| 174.55 | A | 178.58 | 170.59 | 3.90 ± 0.10 | 1.91 | Ga 69%, Zn 28% |
| 175.22 | A | 179.03 | 171.46 | 3.70 ± 0.10 | 1.80 | Ga 71%, Zn 28% |
| 176.30 | A | 180.05 | 172.60 | 3.64 ± 0.10 | 1.76 | Ga 75%, Zn 21% |
| 178.19 | A | 181.97 | 174.46 | 3.67 ± 0.10 | 1.76 | Ga 73%, Zn 24% |
| 181.14 | A | 184.85 | 177.47 | 3.60 ± 0.09 | 1.70 | Ga 72%, Zn 26% |
| 182.08 | A | 186.06 | 178.15 | 3.86 ± 0.10 | 1.81 | Ga 67%, Zn 29% |
| 183.14 | A | 187.13 | 179.20 | 3.87 ± 0.10 | 1.80 | Ga 70%, Zn 27% |
| 185.94 | A | 189.81 | 182.11 | 3.76 ± 0.10 | 1.73 | Ga 66%, Zn 29% |
| 188.17 | A | 192.05 | 184.35 | 3.76 ± 0.10 | 1.70 | Ga 62%, Zn 33% |
| 189.14 | A | 192.84 | 185.48 | 3.60 ± 0.10 | 1.62 | Ga 77%, Zn 19% |
| 191.08 | A | 194.94 | 187.26 | 3.75 ± 0.10 | 1.67 | Ga 63%, Zn 32% |
| 194.00 | A | 198.19 | 189.87 | 4.07 ± 0.11 | 1.79 | Ga 67%, Zn 29% |
| 195.79 | A | 199.61 | 192.01 | 3.72 ± 0.10 | 1.62 | Ga 73%, Zn 17% |
| 196.70 | A | 201.15 | 192.30 | 4.32 ± 0.11 | 1.88 | Ga 60%, Zn 37% |
| 198.17 | A | 202.31 | 194.09 | 4.01 ± 0.11 | 1.73 | Ga 75%, Zn 19% |
| 200.43 | A | 205.12 | 195.81 | 4.55 ± 0.12 | 1.94 | Ga 64%, Zn 35% |
| 203.61 | A | 207.70 | 199.55 | 3.98 ± 0.11 | 1.67 | Ga 54%, Zn 44% |
| 205.00 | A | 209.44 | 200.60 | 4.32 ± 0.12 | 1.80 | Ga 53%, Zn 26%, Co 21% |
| 207.34 | A | 211.80 | 202.92 | 4.34 ± 0.12 | 1.78 | Ga 60%, Zn 21%, Co 19% |
| 209.32 | A | 213.79 | 204.89 | 4.35 ± 0.12 | 1.77 | Ga 56%, Zn 41% |
| 210.86 | A | 215.15 | 206.62 | 4.17 ± 0.12 | 1.69 | Ga 79% |
| 212.72 | A | 217.22 | 208.28 | 4.37 ± 0.12 | 1.75 | Ga 67%, Zn 20% |
| 214.35 | A | 218.88 | 209.86 | 4.40 ± 0.12 | 1.75 | Ga 61%, Zn 26% |
| 223.10 | A | 227.85 | 218.42 | 4.61 ± 0.12 | 1.76 | Ga 63%, Co 19%, Zn 18% |
| 225.59 | A | 230.47 | 220.75 | 4.75 ± 0.13 | 1.79 | Ga 57%, Zn 23%, Co 20% |
| 226.75 | A | 231.71 | 221.84 | 4.82 ± 0.13 | 1.81 | Ga 64%, Zn 28% |
| 228.35 | A | 233.13 | 223.62 | 4.64 ± 0.13 | 1.73 | Ga 63%, Zn 31% |
| 229.38 | A | 234.03 | 224.79 | 4.51 ± 0.12 | 1.68 | Ga 77%, Zn 17% |
| 230.74 | A | 235.58 | 225.94 | 4.71 ± 0.13 | 1.74 | Ga 67%, Zn 22% |
| 237.26 | A | 242.29 | 232.28 | 4.89 ± 0.13 | 1.76 | Ga 69%, Zn 21% |
| 240.73 | A | 245.83 | 235.67 | 4.96 ± 0.14 | 1.76 | Ga 44%, Co 42% |
| 247.28 | A | 252.43 | 242.17 | 5.01 ± 0.14 | 1.73 | Co 48%, Ga 44% |
| 249.68 | A | 254.66 | 244.74 | 4.85 ± 0.14 | 1.66 | Ga 61%, Co 28% |
| 255.33 | A | 261.39 | 249.35 | 5.88 ± 0.16 | 1.96 | Co 76%, Ga 21% |
| 258.38 | A | 263.42 | 253.38 | 4.90 ± 0.14 | 1.62 | Co 61%, Ga 28% |
| 264.46 | A | 269.37 | 259.59 | 4.78 ± 0.13 | 1.54 | Co 57%, Ga 37% |
| 266.52 | A | 271.72 | 261.36 | 5.06 ± 0.14 | 1.62 | Co 51%, Ga 42% |
| 271.53 | A | 277.15 | 265.97 | 5.46 ± 0.15 | 1.72 | Co 49%, Ga 42% |
| 276.50 | A | 282.50 | 270.56 | 5.83 ± 0.15 | 1.80 | Ga 49%, Co 48% |
| 278.22 | A | 283.49 | 272.99 | 5.13 ± 0.14 | 1.57 | Ga 70%, Co 29% |
| 282.72 | A | 287.58 | 277.90 | 4.72 ± 0.14 | 1.43 | Ga 87% |
| 290.27 | A | 296.06 | 284.53 | 5.64 ± 0.16 | 1.66 | Ga 58%, Co 40% |
| 293.68 | A | 299.10 | 288.29 | 5.28 ± 0.15 | 1.53 | Ga 50%, Co 47% |
| 297.85 | A | 303.26 | 292.48 | 5.27 ± 0.15 | 1.51 | Ga 57%, Co 41% |
| 302.42 | A | 307.86 | 297.02 | 5.30 ± 0.15 | 1.49 | Ga 62%, Co 36% |
| 305.13 | A | 310.31 | 300.00 | 5.04 ± 0.14 | 1.41 | Co 52%, Ga 47% |

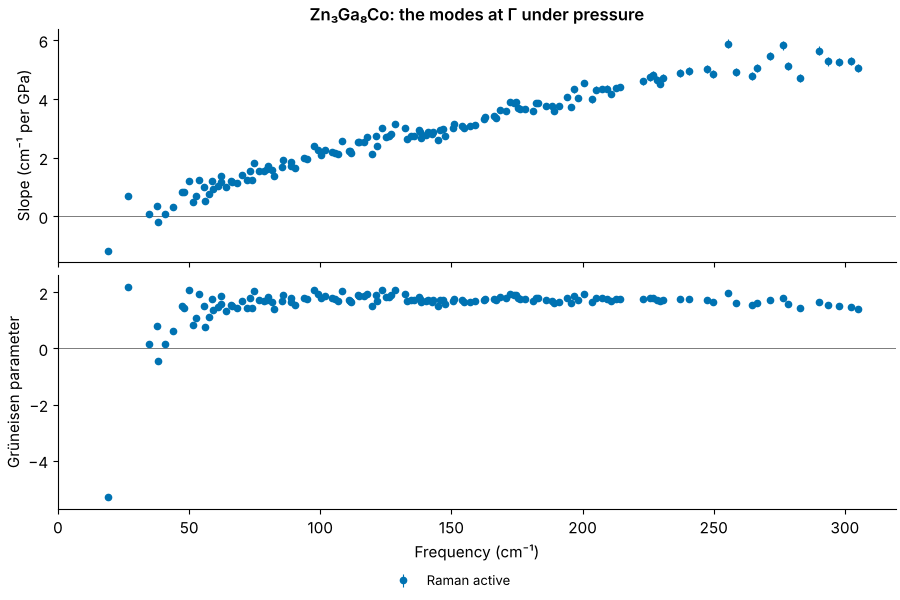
The slope with pressure (top) and the Grüneisen parameter (bottom) of each mode at Γ of ordering F2-567 (P1). An error bar is half the difference between the slopes from squeezing and from stretching.

The error bars are numerical, and rounded up. They leave out the functional's own error, which is usually the larger, and all effects of temperature.


```
Our DFT code, r²SCAN+rVV10, the stress and forces of a strained cell: 48 atoms (P1 at rest), 6×4×4 k-points, 500 eV, 27 s (median of 12 runs) on one NVIDIA H100 GPU
Our DFT code, r²SCAN+rVV10, the forces in the squeezed cell: 48 atoms (P1 at rest), 6×4×3 k-points, 500 eV, 20 s (median of 289 runs) on one NVIDIA H100 GPU
Our DFT code, r²SCAN+rVV10, the forces in the stretched cell: 48 atoms (P1 at rest), 6×4×3 k-points, 500 eV, 20 s (median of 289 runs) on one NVIDIA H100 GPU
```

## Thermal expansion and heat capacity of polymorph F2

The phonons here are calculated in the learned interatomic potential that was used for the structure search.

A harmonic crystal doesn't expand. A real one does because its frequencies change with strain, so that straining it can lower the phonons' free energy at the cost of some elastic energy. Two routes are taken. The first expands to first order about the static structure, which gives every direction. The second finds the least of the free energy over several volumes, which also gives the bulk modulus against temperature, but it keeps the static shape of the cell at each volume. Neither includes the change of frequency that the phonons' own amplitudes bring.

Polymorph F2 is an ensemble of orderings. The values are for ordering F2-183 (P1, 48 atoms) and ordering F2-567 (P1, 48 atoms), which stand for 85% and 12% of its weight at 300 K, each for itself and for any uncalculated orderings that are assigned to it. Its values are their averages with those weights, scaled to add up to one, at every temperature, and a spread is their weighted standard deviation. Each is a periodic ordering, so disorder within a crystal isn't included.

### Ordering F2-183

The ordering (P1, 48 atoms) was taken from DFT and relaxed again in the learned potential, since phonons need a structure at rest in the forces that are used. Its volume went from 16.327 to 16.776 Å³ per atom, a change of 2.7%, and the furthest that an atom moved within the cell was 0.271 Å. The conventional cell is then a = 6.464, b = 10.907 and c = 12.218 Å, with α = 69.9°, β = 84.4° and γ = 87.9°.

The force constants come from moving each of the 48 atoms of the primitive cell by ±0.02 Å along three axes, in a supercell of 2544 atoms. On a mesh of 10×6×6 wave vectors, which avoids Γ, the frequencies reach 8.90 THz and average 4.03 THz. The lowest is 0.23 THz, so none is imaginary.

The mesh's modes are spread as follows, per atom of the crystal. Each mode is divided among the elements by their shares of its kinetic energy.

| Frequency (THz) | All | Co | Zn | Ga |
| --- | --- | --- | --- | --- |
| 0.00 to 0.30 | 0.0006 | 0.0000 | 0.0001 | 0.0004 |
| 0.30 to 0.59 | 0.0119 | 0.0003 | 0.0039 | 0.0078 |
| 0.59 to 0.89 | 0.0509 | 0.0007 | 0.0187 | 0.0315 |
| 0.89 to 1.19 | 0.0941 | 0.0010 | 0.0289 | 0.0641 |
| 1.19 to 1.48 | 0.1297 | 0.0014 | 0.0364 | 0.0919 |
| 1.48 to 1.78 | 0.1700 | 0.0020 | 0.0475 | 0.1206 |
| 1.78 to 2.08 | 0.1564 | 0.0018 | 0.0410 | 0.1135 |
| 2.08 to 2.37 | 0.1771 | 0.0016 | 0.0466 | 0.1289 |
| 2.37 to 2.67 | 0.1439 | 0.0014 | 0.0377 | 0.1047 |
| 2.67 to 2.97 | 0.1332 | 0.0013 | 0.0385 | 0.0935 |
| 2.97 to 3.26 | 0.1468 | 0.0017 | 0.0415 | 0.1035 |
| 3.26 to 3.56 | 0.1413 | 0.0023 | 0.0387 | 0.1003 |
| 3.56 to 3.86 | 0.1517 | 0.0044 | 0.0431 | 0.1042 |
| 3.86 to 4.16 | 0.1595 | 0.0087 | 0.0398 | 0.1110 |
| 4.16 to 4.45 | 0.1245 | 0.0091 | 0.0323 | 0.0831 |
| 4.45 to 4.75 | 0.1334 | 0.0092 | 0.0318 | 0.0925 |
| 4.75 to 5.05 | 0.1450 | 0.0070 | 0.0386 | 0.0994 |
| 5.05 to 5.34 | 0.1494 | 0.0058 | 0.0411 | 0.1025 |
| 5.34 to 5.64 | 0.1204 | 0.0042 | 0.0300 | 0.0862 |
| 5.64 to 5.94 | 0.1066 | 0.0058 | 0.0253 | 0.0755 |
| 5.94 to 6.23 | 0.0618 | 0.0073 | 0.0147 | 0.0398 |
| 6.23 to 6.53 | 0.0991 | 0.0152 | 0.0264 | 0.0575 |
| 6.53 to 6.83 | 0.0728 | 0.0089 | 0.0255 | 0.0383 |
| 6.83 to 7.12 | 0.0359 | 0.0148 | 0.0045 | 0.0165 |
| 7.12 to 7.42 | 0.0490 | 0.0257 | 0.0036 | 0.0197 |
| 7.42 to 7.72 | 0.0600 | 0.0318 | 0.0044 | 0.0238 |
| 7.72 to 8.01 | 0.0580 | 0.0242 | 0.0049 | 0.0289 |
| 8.01 to 8.31 | 0.0462 | 0.0171 | 0.0020 | 0.0270 |
| 8.31 to 8.61 | 0.0292 | 0.0129 | 0.0011 | 0.0152 |
| 8.61 to 8.90 | 0.0417 | 0.0221 | 0.0013 | 0.0183 |

#### Heat capacity and entropy

With x = hν/kT, a mode adds k·x²eˣ/(eˣ − 1)² to the heat capacity, k[x/(eˣ − 1) − ln(1 − e⁻ˣ)] to the entropy, and hν/2 + kT ln(1 − e⁻ˣ) to the free energy. These are averaged over the mesh, and given per atom. The mean square frequency is 20.36 THz², which corresponds to a Debye temperature of (h/k)·√(5⟨ν²⟩/3) = 280 K.

| T (K) | Free energy (meV) | Energy (meV) | Entropy (k) | Cv (k) | Cv (J/(g K)) |
| --- | --- | --- | --- | --- | --- |
| 0 | 24.98 | 24.98 | 0.0000 | 0.0000 | 0.0000 |
| 30 | 24.74 | 25.54 | 0.3108 | 0.6250 | 0.0767 |
| 40 | 24.38 | 26.22 | 0.5344 | 0.9422 | 0.1156 |
| 50 | 23.81 | 27.16 | 0.7766 | 1.2347 | 0.1516 |
| 75 | 21.47 | 30.48 | 1.3934 | 1.8077 | 0.2219 |
| 100 | 17.84 | 34.80 | 1.9681 | 2.1769 | 0.2672 |
| 125 | 13.04 | 39.76 | 2.4809 | 2.4105 | 0.2959 |
| 150 | 7.19 | 45.13 | 2.9347 | 2.5621 | 0.3145 |
| 200 | −7.16 | 56.59 | 3.6985 | 2.7353 | 0.3357 |
| 250 | −24.47 | 68.58 | 4.3194 | 2.8245 | 0.3467 |
| 300 | −44.23 | 80.87 | 4.8393 | 2.8757 | 0.3530 |
| 350 | −66.07 | 93.34 | 5.2851 | 2.9075 | 0.3569 |
| 400 | −89.70 | 105.91 | 5.6749 | 2.9286 | 0.3595 |
| 450 | −114.91 | 118.56 | 6.0207 | 2.9433 | 0.3613 |
| 500 | −141.53 | 131.27 | 6.3314 | 2.9539 | 0.3626 |
| 600 | −198.48 | 156.79 | 6.8713 | 2.9678 | 0.3643 |
| 700 | −259.72 | 182.40 | 7.3295 | 2.9763 | 0.3653 |
| 800 | −324.63 | 208.08 | 7.7273 | 2.9818 | 0.3660 |
| 900 | −392.76 | 233.79 | 8.0787 | 2.9856 | 0.3665 |
| 1000 | −463.76 | 259.53 | 8.3934 | 2.9883 | 0.3668 |

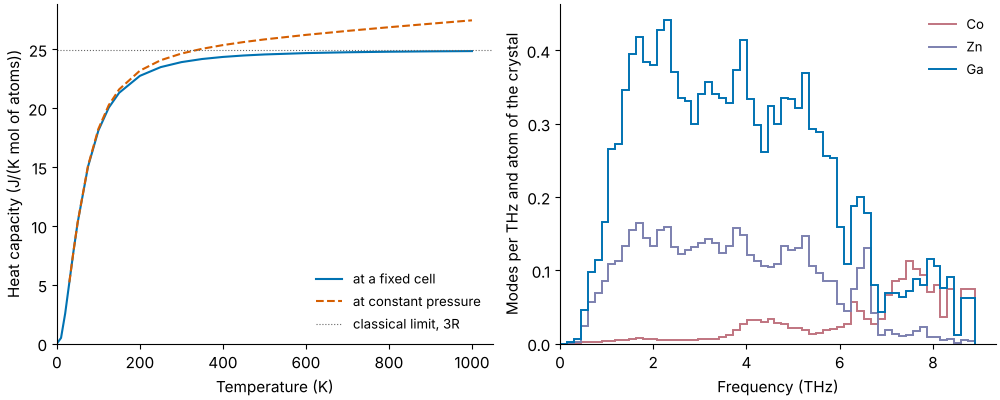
The lattice's heat capacity in ordering F2-183 (left), and the density of the phonons from which it comes, divided among the elements by their shares of each mode's kinetic energy (right).

#### Stiffness

The cell was strained by ±0.6% in each of the six Voigt directions, with shears as engineering strains, and its atoms were relaxed each time. x, y and z are the Cartesian axes in which the conventional cell's unit vectors are a = (1.000, −0.003, 0.003), b = (0.040, 0.999, −0.002), c = (0.096, 0.341, 0.935). Stresses are in GPa, and positive in tension.

| Strain | xx | yy | zz | yz | xz | xy | Energy (meV/atom) | Largest shift (Å) |
| --- | --- | --- | --- | --- | --- | --- | --- | --- |
| +xx | 0.669 | 0.242 | 0.328 | 0.012 | 0.037 | −0.051 | 0.211 | 0.033 |
| −xx | −0.692 | −0.249 | −0.345 | −0.011 | −0.043 | 0.058 | 0.216 | 0.044 |
| +yy | 0.243 | 0.711 | 0.309 | 0.003 | −0.008 | −0.006 | 0.224 | 0.024 |
| −yy | −0.250 | −0.741 | −0.326 | −0.002 | 0.010 | 0.013 | 0.231 | 0.027 |
| +zz | 0.328 | 0.312 | 0.764 | 0.013 | 0.043 | 0.024 | 0.242 | 0.027 |
| −zz | −0.346 | −0.324 | −0.800 | −0.013 | −0.046 | −0.022 | 0.249 | 0.025 |
| +yz | 0.013 | 0.001 | 0.009 | 0.182 | 0.027 | 0.018 | 0.057 | 0.017 |
| −yz | −0.014 | −0.006 | −0.016 | −0.183 | −0.026 | −0.016 | 0.057 | 0.018 |
| +xz | 0.037 | −0.008 | 0.043 | 0.027 | 0.206 | 0.019 | 0.065 | 0.023 |
| −xz | −0.044 | 0.008 | −0.046 | −0.027 | −0.210 | −0.016 | 0.066 | 0.024 |
| +xy | −0.057 | −0.012 | 0.020 | 0.017 | 0.017 | 0.202 | 0.063 | 0.017 |
| −xy | 0.052 | 0.009 | −0.026 | −0.016 | −0.016 | −0.201 | 0.062 | 0.020 |

Each column of the stiffness is the difference between two such stresses over 0.012. So C₁₁ = (0.669 − (−0.692))/0.012 = 113.4 GPa. Making the matrix symmetric and giving it the relaxed structure's symmetry changes no entry by more than 0.2 GPa.

| C (GPa) | xx | yy | zz | yz | xz | xy |
| --- | --- | --- | --- | --- | --- | --- |
| xx | 113.4 | 41.1 | 56.1 | 2.1 | 6.7 | −9.1 |
| yy | 41.1 | 121.0 | 52.9 | 0.5 | −1.4 | −1.7 |
| zz | 56.1 | 52.9 | 130.3 | 2.1 | 7.4 | 3.8 |
| yz | 2.1 | 0.5 | 2.1 | 30.4 | 4.5 | 2.8 |
| xz | 6.7 | −1.4 | 7.4 | 4.5 | 34.7 | 2.8 |
| xy | −9.1 | −1.7 | 3.8 | 2.8 | 2.8 | 33.6 |

Its least eigenvalue is 27.2 GPa, so it resists every strain. Its inverse is the compliance S, and one over the sum of S's upper left nine entries is the static bulk modulus under even pressure, 72.2 GPa.

#### Grüneisen parameters

The force constants were calculated again in each of the twelve strained cells. A mode with eigenvector e and angular frequency ω then has γᵢ = −⟨e|∂D/∂εᵢ|e⟩/(2ω²) = −∂ln ω/∂εᵢ, where D is the dynamical matrix, and its volume parameter is the mean of γ along x, y and z. The optical modes at Γ are these. Modes within 0.005 THz share their mean.

| Mode | THz | Mostly | γ xx | γ yy | γ zz | γ volume |
| --- | --- | --- | --- | --- | --- | --- |
| 4 | 0.75 | Ga 68% | −7.51 | 12.04 | 11.98 | 5.50 |
| 5 | 0.78 | Ga 57% | −4.54 | 20.53 | 9.39 | 8.46 |
| 6 | 1.00 | Ga 74% | −0.06 | 3.62 | 2.25 | 1.94 |
| 7 | 1.02 | Ga 57% | −2.75 | 2.41 | 2.38 | 0.68 |
| 8 | 1.10 | Ga 75% | 3.62 | 2.47 | 6.87 | 4.32 |
| 9 | 1.13 | Ga 75% | 2.48 | 4.70 | 2.50 | 3.23 |
| 10 | 1.20 | Ga 63% | 0.16 | 1.38 | 3.28 | 1.61 |
| 11 | 1.24 | Ga 70% | 1.74 | 2.17 | 0.83 | 1.58 |
| 12 | 1.31 | Ga 53% | −1.16 | −0.95 | 0.92 | −0.39 |
| 13 | 1.33 | Ga 76% | 0.84 | −1.71 | 2.97 | 0.70 |
| 14 | 1.36 | Ga 70% | −0.21 | 1.97 | 3.19 | 1.65 |
| 15 | 1.38 | Ga 72% | −0.16 | 1.05 | 1.87 | 0.92 |
| 16 | 1.49 | Ga 73% | 1.45 | 3.53 | 2.72 | 2.57 |
| 17 | 1.51 | Ga 63% | 2.03 | 1.40 | 3.37 | 2.27 |
| 18 | 1.55 | Ga 68% | 1.62 | 1.98 | 2.79 | 2.13 |
| 19 | 1.59 | Ga 74% | 2.03 | 2.23 | 0.57 | 1.61 |
| 20 | 1.62 | Ga 67% | 1.70 | 0.38 | 1.96 | 1.35 |
| 21 | 1.65 | Ga 73% | 1.51 | 1.24 | 2.42 | 1.72 |
| 22 | 1.68 | Ga 68% | 1.22 | 1.46 | 2.44 | 1.71 |
| 23 | 1.73 | Ga 84% | 2.42 | 2.06 | 1.70 | 2.06 |
| 24 | 1.82 | Ga 68% | 1.58 | 0.38 | 1.87 | 1.28 |
| 25 | 1.85 | Ga 73% | 2.01 | 2.55 | 1.72 | 2.09 |
| 26 | 1.88 | Ga 74% | 1.91 | 0.83 | 1.16 | 1.30 |
| 27 | 1.92 | Ga 74% | 1.47 | 1.24 | 2.94 | 1.88 |
| 28 | 1.97 | Ga 72% | 1.95 | 0.42 | 2.50 | 1.62 |
| 29 | 1.99 | Ga 66% | 1.94 | 1.82 | 2.11 | 1.95 |
| 30 | 2.05 | Ga 68% | 1.70 | 3.43 | 2.46 | 2.53 |
| 31 | 2.08 | Ga 88% | 1.39 | 1.49 | 2.22 | 1.70 |
| 32 | 2.11 | Ga 72% | 1.41 | 1.30 | 1.95 | 1.55 |
| 33 | 2.16 | Ga 71% | 1.55 | 0.82 | 2.40 | 1.59 |
| 34 | 2.21 | Ga 74% | 1.71 | 1.42 | 2.31 | 1.81 |
| 35 | 2.24 | Ga 81% | 1.32 | 1.21 | 2.46 | 1.66 |
| 36 | 2.26 | Ga 63% | 2.20 | 1.87 | 2.02 | 2.03 |
| 37 | 2.29 | Ga 75% | 1.93 | 1.20 | 2.35 | 1.83 |
| 38 | 2.36 | Ga 68% | 1.42 | 2.23 | 1.94 | 1.86 |
| 39 | 2.37 | Ga 75% | 1.45 | 1.74 | 2.17 | 1.79 |
| 40 | 2.44 | Ga 87% | 1.33 | 1.01 | 1.11 | 1.15 |
| 41 | 2.45 | Ga 63% | 1.29 | 2.04 | 2.70 | 2.01 |
| 42 | 2.54 | Ga 88% | 1.54 | 0.75 | 2.06 | 1.45 |
| 43 | 2.60 | Ga 69% | 1.39 | 2.09 | 2.29 | 1.92 |
| 44 | 2.66 | Ga 66% | 0.82 | 1.45 | 3.09 | 1.79 |
| 45 | 2.67 | Ga 68% | 1.20 | 1.29 | 2.25 | 1.58 |
| 46 | 2.76 | Ga 80% | 1.63 | 1.67 | 2.15 | 1.81 |
| 47 | 2.77 | Ga 75% | 1.59 | 1.88 | 2.30 | 1.92 |
| 48 | 2.81 | Ga 60% | 2.05 | 1.40 | 1.69 | 1.71 |
| 49 | 2.87 | Ga 65% | 1.58 | 1.31 | 2.79 | 1.90 |
| 50 | 2.89 | Ga 72% | 1.32 | 1.56 | 2.32 | 1.74 |
| 51 | 2.96 | Ga 66% | 1.71 | 1.29 | 1.73 | 1.58 |
| 52 | 3.00 | Ga 67% | 1.57 | 1.69 | 2.07 | 1.78 |
| 53 | 3.09 | Ga 62% | 1.30 | 1.50 | 2.70 | 1.84 |
| 54 | 3.12 | Ga 66% | 1.75 | 2.09 | 2.53 | 2.12 |
| 55 | 3.13 | Ga 82% | 1.61 | 1.56 | 1.99 | 1.72 |
| 56 | 3.19 | Ga 67% | 1.55 | 1.00 | 2.48 | 1.68 |
| 57 | 3.20 | Ga 60% | 0.72 | 1.70 | 2.77 | 1.73 |
| 58 | 3.25 | Ga 75% | 1.50 | 1.68 | 2.01 | 1.73 |
| 59 | 3.28 | Ga 76% | 1.89 | 1.34 | 1.78 | 1.67 |
| 60 | 3.30 | Ga 68% | 1.31 | 2.04 | 1.76 | 1.70 |
| 61 | 3.34 | Ga 79% | 1.35 | 1.63 | 2.01 | 1.66 |
| 62 | 3.42 | Ga 71% | 1.50 | 1.66 | 2.29 | 1.81 |
| 63 | 3.50 | Ga 71% | 1.19 | 1.65 | 2.18 | 1.67 |
| 64 | 3.51 | Ga 81% | 1.38 | 1.63 | 1.89 | 1.63 |
| 65 | 3.53 | Ga 81% | 1.21 | 1.14 | 1.67 | 1.34 |
| 66 | 3.57 | Ga 72% | 1.34 | 1.45 | 2.48 | 1.76 |
| 67 | 3.59 | Ga 66% | 1.17 | 1.10 | 2.45 | 1.57 |
| 68 | 3.65 | Ga 61% | 1.71 | 1.74 | 2.03 | 1.83 |
| 69 | 3.70 | Ga 73% | 2.11 | 1.33 | 1.84 | 1.76 |
| 70 | 3.75 | Ga 72% | 1.94 | 1.09 | 2.19 | 1.74 |
| 71 | 3.78 | Ga 67% | 1.62 | 1.27 | 2.44 | 1.78 |
| 72 | 3.81 | Ga 67% | 2.22 | 1.48 | 2.17 | 1.96 |
| 73 | 3.83 | Ga 62% | 1.59 | 1.20 | 2.92 | 1.90 |
| 74 | 3.92 | Ga 68% | 2.07 | 1.12 | 2.12 | 1.77 |
| 75 | 3.95 | Ga 59% | 1.74 | 1.17 | 2.24 | 1.72 |
| 76 | 4.01 | Ga 75% | 1.32 | 1.26 | 2.06 | 1.55 |
| 77 | 4.04 | Ga 69% | 1.71 | 1.21 | 2.25 | 1.72 |
| 78 | 4.05 | Ga 71% | 1.79 | 1.26 | 1.68 | 1.58 |
| 79 | 4.08 | Ga 68% | 2.15 | 1.82 | 1.44 | 1.80 |
| 80 | 4.13 | Ga 73% | 1.44 | 1.31 | 2.14 | 1.63 |
| 81 | 4.15 | Ga 75% | 1.96 | 1.48 | 1.71 | 1.72 |
| 82 | 4.16 | Ga 64% | 2.17 | 0.77 | 1.80 | 1.58 |
| 83 | 4.23 | Ga 58% | 1.45 | 1.23 | 2.08 | 1.59 |
| 84 | 4.25 | Ga 71% | 1.59 | 1.38 | 1.66 | 1.54 |
| 85 | 4.29 | Ga 62% | 1.82 | 1.64 | 1.84 | 1.76 |
| 86 | 4.35 | Ga 71% | 1.60 | 1.23 | 1.97 | 1.60 |
| 87 | 4.37 | Ga 73% | 1.51 | 1.50 | 1.89 | 1.63 |
| 88 | 4.40 | Ga 64% | 1.44 | 1.34 | 1.87 | 1.55 |
| 89 | 4.45 | Ga 69% | 1.62 | 1.53 | 1.66 | 1.60 |
| 90 | 4.51 | Ga 74% | 1.66 | 1.26 | 1.71 | 1.54 |
| 91 | 4.66 | Ga 66% | 1.79 | 1.32 | 1.95 | 1.69 |
| 92 | 4.71 | Ga 71% | 2.10 | 1.76 | 1.93 | 1.93 |
| 93 | 4.79 | Ga 69% | 1.68 | 1.42 | 2.27 | 1.79 |
| 94 | 4.84 | Ga 69% | 1.67 | 1.15 | 2.34 | 1.72 |
| 95 | 4.86 | Ga 70% | 1.82 | 1.38 | 1.88 | 1.69 |
| 96 | 4.90 | Ga 62% | 1.34 | 1.18 | 2.79 | 1.77 |
| 97 | 5.00 | Ga 71% | 1.79 | 1.29 | 2.46 | 1.84 |
| 98 | 5.02 | Ga 73% | 1.88 | 1.52 | 2.19 | 1.87 |
| 99 | 5.04 | Ga 64% | 2.32 | 1.46 | 2.13 | 1.97 |
| 100 | 5.09 | Ga 62% | 1.38 | 1.70 | 2.45 | 1.84 |
| 101 | 5.12 | Ga 57% | 1.56 | 1.75 | 2.02 | 1.78 |
| 102 | 5.15 | Ga 73% | 1.80 | 1.63 | 1.94 | 1.79 |
| 103 | 5.18 | Ga 71% | 1.92 | 1.70 | 2.13 | 1.92 |
| 104 | 5.22 | Ga 74% | 1.32 | 1.30 | 2.51 | 1.71 |
| 105 | 5.23 | Ga 74% | 1.66 | 1.31 | 2.49 | 1.82 |
| 106 | 5.31 | Ga 65% | 2.04 | 1.54 | 1.96 | 1.85 |
| 107 | 5.34 | Ga 66% | 1.66 | 1.54 | 2.29 | 1.83 |
| 108 | 5.42 | Ga 57% | 1.69 | 1.48 | 2.06 | 1.74 |
| 109 | 5.47 | Ga 76% | 1.72 | 1.38 | 2.04 | 1.71 |
| 110 | 5.50 | Ga 78% | 1.35 | 1.77 | 2.19 | 1.77 |
| 111 | 5.53 | Ga 68% | 1.38 | 1.75 | 1.92 | 1.68 |
| 112 | 5.55 | Ga 74% | 1.14 | 1.65 | 2.53 | 1.77 |
| 113 | 5.63 | Ga 75% | 1.35 | 1.56 | 2.34 | 1.75 |
| 114 | 5.66 | Ga 76% | 1.74 | 1.47 | 2.10 | 1.77 |
| 115 | 5.70 | Ga 72% | 1.40 | 1.24 | 2.47 | 1.71 |
| 116 | 5.81 | Ga 66% | 1.34 | 1.48 | 2.28 | 1.70 |
| 117 | 5.87 | Ga 79% | 1.38 | 1.85 | 2.00 | 1.74 |
| 118 | 5.94 | Ga 70% | 1.44 | 1.44 | 2.52 | 1.80 |
| 119 | 6.04 | Ga 61% | 1.69 | 1.90 | 1.71 | 1.77 |
| 120 | 6.07 | Ga 49% | 1.73 | 1.86 | 1.56 | 1.72 |
| 121 | 6.17 | Ga 67% | 1.45 | 1.66 | 2.16 | 1.76 |
| 122 | 6.29 | Ga 57% | 1.67 | 1.74 | 1.78 | 1.73 |
| 123 | 6.36 | Ga 58% | 1.48 | 1.62 | 2.13 | 1.74 |
| 124 | 6.43 | Ga 53% | 1.49 | 1.68 | 2.03 | 1.74 |
| 125 | 6.47 | Ga 69% | 1.64 | 1.43 | 2.08 | 1.72 |
| 126 | 6.54 | Ga 60% | 1.10 | 2.25 | 1.77 | 1.70 |
| 127 | 6.61 | Zn 51% | 2.03 | 1.77 | 2.13 | 1.98 |
| 128 | 6.67 | Ga 52% | 1.75 | 1.65 | 1.82 | 1.74 |
| 129 | 6.96 | Co 46% | 2.21 | 1.68 | 1.27 | 1.72 |
| 130 | 7.02 | Ga 48% | 1.71 | 1.60 | 1.37 | 1.56 |
| 131 | 7.06 | Ga 58% | 1.39 | 2.05 | 1.67 | 1.71 |
| 132 | 7.20 | Co 60% | 1.55 | 1.98 | 1.86 | 1.80 |
| 133 | 7.46 | Co 65% | 1.38 | 1.84 | 2.13 | 1.79 |
| 134 | 7.54 | Co 67% | 1.21 | 1.91 | 2.18 | 1.77 |
| 135 | 7.63 | Ga 49% | 1.28 | 1.68 | 1.71 | 1.55 |
| 136 | 7.66 | Co 46% | 1.98 | 2.00 | 1.15 | 1.71 |
| 137 | 7.85 | Co 51% | 1.79 | 1.47 | 1.65 | 1.64 |
| 138 | 7.91 | Ga 82% | 1.30 | 1.37 | 1.47 | 1.38 |
| 139 | 7.96 | Co 52% | 1.08 | 1.83 | 1.96 | 1.62 |
| 140 | 8.13 | Ga 66% | 1.61 | 1.29 | 1.44 | 1.45 |
| 141 | 8.42 | Co 50% | 1.32 | 1.69 | 1.68 | 1.56 |
| 142 | 8.42 | Ga 66% | 1.32 | 1.69 | 1.68 | 1.56 |
| 143 | 8.68 | Co 54% | 1.01 | 2.10 | 2.12 | 1.74 |
| 144 | 8.87 | Co 52% | 1.17 | 1.75 | 2.16 | 1.69 |

Over the whole mesh, with the branches numbered by frequency at each wave vector:

| Branch | Range (THz) | Mean γ | Its standard deviation | Heat capacity at 300 K (k) | Mostly |
| --- | --- | --- | --- | --- | --- |
| 1 | 0.23 to 0.73 | 1.45 | 4.51 | 0.999 | Ga 63% |
| 2 | 0.28 to 0.84 | 0.10 | 2.44 | 0.999 | Ga 59% |
| 3 | 0.47 to 0.95 | 0.54 | 1.72 | 0.998 | Ga 63% |
| 4 | 0.72 to 1.05 | 1.80 | 1.51 | 0.998 | Ga 65% |
| 5 | 0.78 to 1.14 | 1.44 | 1.11 | 0.998 | Ga 70% |
| 6 | 0.96 to 1.21 | 1.37 | 0.59 | 0.997 | Ga 71% |
| 7 | 1.01 to 1.25 | 1.40 | 0.53 | 0.997 | Ga 69% |
| 8 | 1.07 to 1.30 | 1.47 | 0.56 | 0.997 | Ga 71% |
| 9 | 1.11 to 1.35 | 1.56 | 0.64 | 0.997 | Ga 70% |
| 10 | 1.13 to 1.38 | 1.52 | 0.56 | 0.996 | Ga 70% |
| 11 | 1.19 to 1.45 | 1.51 | 0.40 | 0.996 | Ga 70% |
| 12 | 1.24 to 1.49 | 1.46 | 0.36 | 0.996 | Ga 71% |
| 13 | 1.29 to 1.54 | 1.50 | 0.35 | 0.996 | Ga 73% |
| 14 | 1.33 to 1.55 | 1.56 | 0.38 | 0.995 | Ga 73% |
| 15 | 1.40 to 1.60 | 1.65 | 0.37 | 0.995 | Ga 72% |
| 16 | 1.43 to 1.65 | 1.71 | 0.30 | 0.995 | Ga 70% |
| 17 | 1.47 to 1.68 | 1.68 | 0.30 | 0.995 | Ga 70% |
| 18 | 1.53 to 1.70 | 1.66 | 0.27 | 0.994 | Ga 70% |
| 19 | 1.58 to 1.73 | 1.67 | 0.27 | 0.994 | Ga 70% |
| 20 | 1.61 to 1.78 | 1.68 | 0.24 | 0.994 | Ga 70% |
| 21 | 1.63 to 1.79 | 1.71 | 0.27 | 0.994 | Ga 71% |
| 22 | 1.69 to 1.85 | 1.72 | 0.22 | 0.993 | Ga 72% |
| 23 | 1.73 to 1.88 | 1.73 | 0.21 | 0.993 | Ga 72% |
| 24 | 1.75 to 1.92 | 1.76 | 0.21 | 0.993 | Ga 71% |
| 25 | 1.80 to 1.94 | 1.79 | 0.19 | 0.993 | Ga 71% |
| 26 | 1.86 to 1.97 | 1.80 | 0.21 | 0.992 | Ga 74% |
| 27 | 1.89 to 2.03 | 1.78 | 0.18 | 0.992 | Ga 74% |
| 28 | 1.93 to 2.07 | 1.79 | 0.18 | 0.992 | Ga 74% |
| 29 | 1.98 to 2.11 | 1.78 | 0.17 | 0.991 | Ga 73% |
| 30 | 2.00 to 2.14 | 1.85 | 0.18 | 0.991 | Ga 72% |
| 31 | 2.05 to 2.17 | 1.80 | 0.16 | 0.991 | Ga 72% |
| 32 | 2.07 to 2.21 | 1.80 | 0.15 | 0.990 | Ga 72% |
| 33 | 2.11 to 2.25 | 1.78 | 0.16 | 0.990 | Ga 73% |
| 34 | 2.18 to 2.29 | 1.78 | 0.15 | 0.990 | Ga 73% |
| 35 | 2.20 to 2.31 | 1.82 | 0.17 | 0.989 | Ga 73% |
| 36 | 2.24 to 2.35 | 1.81 | 0.14 | 0.989 | Ga 72% |
| 37 | 2.28 to 2.37 | 1.81 | 0.15 | 0.989 | Ga 72% |
| 38 | 2.29 to 2.42 | 1.80 | 0.15 | 0.988 | Ga 73% |
| 39 | 2.34 to 2.45 | 1.78 | 0.16 | 0.988 | Ga 74% |
| 40 | 2.37 to 2.50 | 1.77 | 0.15 | 0.987 | Ga 74% |
| 41 | 2.42 to 2.55 | 1.79 | 0.14 | 0.987 | Ga 73% |
| 42 | 2.46 to 2.60 | 1.79 | 0.14 | 0.987 | Ga 73% |
| 43 | 2.48 to 2.63 | 1.79 | 0.13 | 0.986 | Ga 73% |
| 44 | 2.56 to 2.68 | 1.80 | 0.14 | 0.986 | Ga 72% |
| 45 | 2.60 to 2.70 | 1.80 | 0.14 | 0.985 | Ga 72% |
| 46 | 2.64 to 2.76 | 1.80 | 0.15 | 0.985 | Ga 73% |
| 47 | 2.68 to 2.80 | 1.80 | 0.13 | 0.984 | Ga 72% |
| 48 | 2.71 to 2.88 | 1.81 | 0.12 | 0.984 | Ga 70% |
| 49 | 2.78 to 2.92 | 1.81 | 0.11 | 0.983 | Ga 69% |
| 50 | 2.82 to 2.96 | 1.82 | 0.11 | 0.982 | Ga 68% |
| 51 | 2.85 to 3.00 | 1.81 | 0.10 | 0.982 | Ga 69% |
| 52 | 2.91 to 3.05 | 1.81 | 0.10 | 0.981 | Ga 70% |
| 53 | 2.95 to 3.08 | 1.83 | 0.08 | 0.981 | Ga 70% |
| 54 | 2.99 to 3.12 | 1.83 | 0.09 | 0.980 | Ga 71% |
| 55 | 3.02 to 3.14 | 1.83 | 0.10 | 0.980 | Ga 72% |
| 56 | 3.10 to 3.20 | 1.80 | 0.09 | 0.979 | Ga 72% |
| 57 | 3.14 to 3.25 | 1.78 | 0.10 | 0.979 | Ga 70% |
| 58 | 3.16 to 3.30 | 1.78 | 0.09 | 0.978 | Ga 70% |
| 59 | 3.23 to 3.35 | 1.77 | 0.08 | 0.977 | Ga 69% |
| 60 | 3.28 to 3.37 | 1.78 | 0.09 | 0.977 | Ga 71% |
| 61 | 3.30 to 3.41 | 1.79 | 0.09 | 0.976 | Ga 71% |
| 62 | 3.35 to 3.44 | 1.78 | 0.13 | 0.976 | Ga 70% |
| 63 | 3.39 to 3.49 | 1.77 | 0.09 | 0.975 | Ga 71% |
| 64 | 3.44 to 3.54 | 1.75 | 0.11 | 0.974 | Ga 72% |
| 65 | 3.50 to 3.59 | 1.71 | 0.11 | 0.974 | Ga 72% |
| 66 | 3.54 to 3.63 | 1.72 | 0.10 | 0.973 | Ga 70% |
| 67 | 3.57 to 3.69 | 1.68 | 0.09 | 0.972 | Ga 70% |
| 68 | 3.61 to 3.72 | 1.68 | 0.08 | 0.972 | Ga 69% |
| 69 | 3.67 to 3.76 | 1.73 | 0.08 | 0.971 | Ga 67% |
| 70 | 3.69 to 3.81 | 1.72 | 0.09 | 0.971 | Ga 69% |
| 71 | 3.73 to 3.82 | 1.71 | 0.08 | 0.970 | Ga 68% |
| 72 | 3.78 to 3.86 | 1.70 | 0.07 | 0.969 | Ga 68% |
| 73 | 3.83 to 3.90 | 1.73 | 0.08 | 0.969 | Ga 69% |
| 74 | 3.86 to 3.94 | 1.69 | 0.07 | 0.968 | Ga 70% |
| 75 | 3.90 to 3.97 | 1.68 | 0.08 | 0.968 | Ga 70% |
| 76 | 3.94 to 4.01 | 1.67 | 0.08 | 0.967 | Ga 71% |
| 77 | 3.96 to 4.05 | 1.66 | 0.09 | 0.966 | Ga 70% |
| 78 | 4.00 to 4.08 | 1.65 | 0.08 | 0.966 | Ga 69% |
| 79 | 4.05 to 4.14 | 1.66 | 0.07 | 0.965 | Ga 69% |
| 80 | 4.08 to 4.21 | 1.67 | 0.07 | 0.964 | Ga 68% |
| 81 | 4.12 to 4.24 | 1.68 | 0.08 | 0.964 | Ga 67% |
| 82 | 4.17 to 4.30 | 1.71 | 0.08 | 0.963 | Ga 67% |
| 83 | 4.21 to 4.34 | 1.70 | 0.07 | 0.962 | Ga 68% |
| 84 | 4.25 to 4.38 | 1.69 | 0.08 | 0.961 | Ga 65% |
| 85 | 4.30 to 4.44 | 1.69 | 0.10 | 0.960 | Ga 65% |
| 86 | 4.35 to 4.50 | 1.68 | 0.08 | 0.959 | Ga 68% |
| 87 | 4.37 to 4.54 | 1.62 | 0.09 | 0.958 | Ga 70% |
| 88 | 4.41 to 4.58 | 1.64 | 0.07 | 0.957 | Ga 70% |
| 89 | 4.47 to 4.61 | 1.64 | 0.08 | 0.957 | Ga 70% |
| 90 | 4.52 to 4.66 | 1.68 | 0.07 | 0.956 | Ga 69% |
| 91 | 4.58 to 4.70 | 1.72 | 0.08 | 0.955 | Ga 68% |
| 92 | 4.64 to 4.75 | 1.73 | 0.09 | 0.954 | Ga 68% |
| 93 | 4.70 to 4.82 | 1.75 | 0.09 | 0.953 | Ga 69% |
| 94 | 4.73 to 4.84 | 1.74 | 0.07 | 0.952 | Ga 68% |
| 95 | 4.79 to 4.89 | 1.74 | 0.07 | 0.952 | Ga 67% |
| 96 | 4.84 to 4.92 | 1.75 | 0.06 | 0.951 | Ga 68% |
| 97 | 4.88 to 4.99 | 1.75 | 0.06 | 0.950 | Ga 69% |
| 98 | 4.92 to 5.02 | 1.76 | 0.05 | 0.949 | Ga 70% |
| 99 | 4.95 to 5.05 | 1.77 | 0.07 | 0.948 | Ga 69% |
| 100 | 5.00 to 5.10 | 1.77 | 0.06 | 0.947 | Ga 68% |
| 101 | 5.04 to 5.14 | 1.76 | 0.05 | 0.946 | Ga 69% |
| 102 | 5.09 to 5.19 | 1.77 | 0.06 | 0.945 | Ga 68% |
| 103 | 5.12 to 5.22 | 1.75 | 0.06 | 0.945 | Ga 69% |
| 104 | 5.17 to 5.27 | 1.76 | 0.06 | 0.944 | Ga 70% |
| 105 | 5.22 to 5.29 | 1.78 | 0.05 | 0.943 | Ga 68% |
| 106 | 5.26 to 5.34 | 1.80 | 0.04 | 0.942 | Ga 69% |
| 107 | 5.30 to 5.38 | 1.80 | 0.04 | 0.941 | Ga 69% |
| 108 | 5.34 to 5.44 | 1.78 | 0.05 | 0.940 | Ga 71% |
| 109 | 5.40 to 5.50 | 1.79 | 0.04 | 0.939 | Ga 71% |
| 110 | 5.44 to 5.53 | 1.78 | 0.04 | 0.938 | Ga 72% |
| 111 | 5.48 to 5.57 | 1.78 | 0.05 | 0.937 | Ga 74% |
| 112 | 5.55 to 5.66 | 1.77 | 0.04 | 0.936 | Ga 72% |
| 113 | 5.60 to 5.71 | 1.76 | 0.05 | 0.935 | Ga 70% |
| 114 | 5.64 to 5.75 | 1.73 | 0.03 | 0.933 | Ga 70% |
| 115 | 5.71 to 5.81 | 1.72 | 0.04 | 0.932 | Ga 72% |
| 116 | 5.78 to 5.85 | 1.73 | 0.03 | 0.931 | Ga 71% |
| 117 | 5.82 to 5.91 | 1.72 | 0.03 | 0.930 | Ga 69% |
| 118 | 5.89 to 5.99 | 1.71 | 0.04 | 0.928 | Ga 72% |
| 119 | 5.99 to 6.09 | 1.70 | 0.05 | 0.926 | Ga 66% |
| 120 | 6.04 to 6.22 | 1.71 | 0.04 | 0.924 | Ga 61% |
| 121 | 6.13 to 6.30 | 1.71 | 0.03 | 0.921 | Ga 59% |
| 122 | 6.24 to 6.37 | 1.73 | 0.02 | 0.919 | Ga 59% |
| 123 | 6.30 to 6.42 | 1.74 | 0.03 | 0.918 | Ga 58% |
| 124 | 6.38 to 6.48 | 1.73 | 0.03 | 0.916 | Ga 58% |
| 125 | 6.43 to 6.55 | 1.74 | 0.03 | 0.915 | Ga 56% |
| 126 | 6.51 to 6.59 | 1.76 | 0.04 | 0.913 | Ga 55% |
| 127 | 6.56 to 6.67 | 1.81 | 0.06 | 0.912 | Ga 50% |
| 128 | 6.61 to 6.76 | 1.78 | 0.05 | 0.910 | Ga 52% |
| 129 | 6.68 to 6.97 | 1.65 | 0.05 | 0.907 | Ga 52% |
| 130 | 6.82 to 7.11 | 1.72 | 0.06 | 0.902 | Ga 47% |
| 131 | 7.04 to 7.23 | 1.72 | 0.07 | 0.898 | Co 53% |
| 132 | 7.16 to 7.37 | 1.67 | 0.07 | 0.895 | Co 49% |
| 133 | 7.32 to 7.46 | 1.76 | 0.06 | 0.891 | Co 58% |
| 134 | 7.43 to 7.56 | 1.70 | 0.04 | 0.888 | Co 57% |
| 135 | 7.51 to 7.67 | 1.66 | 0.08 | 0.885 | Co 53% |
| 136 | 7.59 to 7.81 | 1.62 | 0.10 | 0.882 | Ga 48% |
| 137 | 7.74 to 7.86 | 1.66 | 0.10 | 0.880 | Co 49% |
| 138 | 7.88 to 8.02 | 1.50 | 0.06 | 0.875 | Ga 64% |
| 139 | 7.97 to 8.05 | 1.58 | 0.03 | 0.874 | Ga 49% |
| 140 | 8.09 to 8.21 | 1.50 | 0.04 | 0.870 | Ga 60% |
| 141 | 8.24 to 8.41 | 1.51 | 0.03 | 0.865 | Ga 65% |
| 142 | 8.41 to 8.47 | 1.66 | 0.02 | 0.861 | Co 50% |
| 143 | 8.66 to 8.70 | 1.71 | 0.02 | 0.853 | Co 53% |
| 144 | 8.87 to 8.90 | 1.69 | 0.01 | 0.847 | Co 53% |

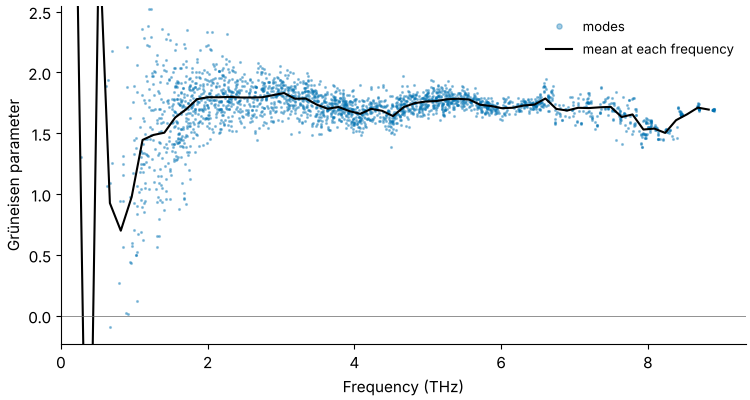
The volume Grüneisen parameters of 2,500 modes of ordering F2-183 picked at random from the mesh, of which 39 lie outside the plot. A positive one softens as the crystal swells. Modes with a negative one hold 0.9% of the heat capacity at 300 K.

#### Expansion to first order

Warming at a fixed cell builds up a thermal pressure, positive in compression, whose slope with temperature is Σ c·γᵢ/V over the modes, where c is a mode's heat capacity. Letting the cell yield turns that into α = S·Σ c·γ/V. At 300 K, Cv = 2.8757 k per atom and V = 16.776 Å³ per atom, so Cv/V = 2.3667 MPa/K.

| Direction | γ, weighted by heat capacity | Thermal pressure's slope (MPa/K) | α (10⁻⁶/K) |
| --- | --- | --- | --- |
| xx | 1.386 | 3.279 | 7.30 |
| yy | 1.518 | 3.593 | 13.62 |
| zz | 2.182 | 5.165 | 30.88 |
| yz | 0.058 | 0.136 | 1.68 |
| xz | 0.201 | 0.475 | 7.03 |
| xy | −0.149 | −0.353 | −12.09 |

The first three add up to a volume coefficient of 51.8×10⁻⁶/K, and the shears are engineering strains. The tensor's principal values are 3.2, 17.2, 31.4×10⁻⁶/K. Zero-point motion alone swells the static cell by 0.54% in volume. The heat capacity at constant pressure adds T·V·α·C·α, which is 0.0876 k per atom at 300 K.

| T (K) | γ = αBV/Cv | α along a (10⁻⁶/K) | along b | along c | α volume | Volume over the static one (%) | Cp (J/(K mol of atoms)) |
| --- | --- | --- | --- | --- | --- | --- | --- |
| 30 | 1.392 | −3.92 | 2.89 | 9.48 | 9.92 | 0.545 | 5.201 |
| 40 | 1.468 | −2.55 | 4.10 | 12.64 | 15.77 | 0.558 | 7.846 |
| 50 | 1.507 | −1.07 | 5.26 | 15.39 | 21.23 | 0.577 | 10.291 |
| 75 | 1.549 | 1.94 | 7.75 | 20.51 | 31.94 | 0.644 | 15.106 |
| 100 | 1.564 | 3.86 | 9.50 | 23.66 | 38.82 | 0.733 | 18.242 |
| 125 | 1.570 | 5.06 | 10.67 | 25.62 | 43.17 | 0.836 | 20.258 |
| 150 | 1.574 | 5.82 | 11.45 | 26.87 | 45.99 | 0.948 | 21.594 |
| 200 | 1.577 | 6.68 | 12.36 | 28.28 | 49.20 | 1.187 | 23.183 |
| 250 | 1.578 | 7.11 | 12.84 | 29.01 | 50.85 | 1.437 | 24.070 |
| 300 | 1.579 | 7.36 | 13.12 | 29.42 | 51.80 | 1.694 | 24.638 |
| 350 | 1.580 | 7.52 | 13.29 | 29.68 | 52.39 | 1.954 | 25.042 |
| 400 | 1.580 | 7.62 | 13.40 | 29.85 | 52.78 | 2.217 | 25.355 |
| 450 | 1.580 | 7.69 | 13.48 | 29.97 | 53.05 | 2.482 | 25.614 |
| 500 | 1.580 | 7.74 | 13.54 | 30.05 | 53.24 | 2.748 | 25.838 |
| 600 | 1.581 | 7.81 | 13.62 | 30.16 | 53.50 | 3.282 | 26.223 |
| 700 | 1.581 | 7.85 | 13.66 | 30.23 | 53.66 | 3.817 | 26.561 |
| 800 | 1.581 | 7.88 | 13.69 | 30.28 | 53.76 | 4.355 | 26.874 |
| 900 | 1.581 | 7.90 | 13.72 | 30.31 | 53.83 | 4.892 | 27.171 |
| 1000 | 1.581 | 7.91 | 13.73 | 30.33 | 53.88 | 5.431 | 27.459 |

Under 30 K the mesh is too coarse for the few modes that count.

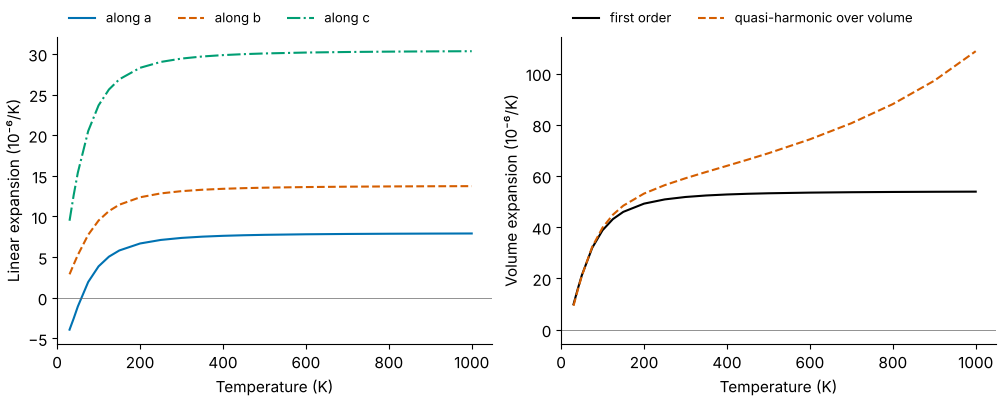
The coefficients of thermal expansion of ordering F2-183, along the conventional cell's axes to first order (left) and of its volume (right). The quasi-harmonic curve ends where its least free energy leaves the volumes in the fit, or at 1,000 K.

#### The quasi-harmonic approximation over volume

At each of these volumes the cell's shape and the atoms were relaxed in the static potential, and the phonons were calculated again. Energies are in meV per atom, the static one being measured from the static minimum.

| Change (%) | Volume (Å³/atom) | Static energy | Static pressure (GPa) | Lowest mode (THz) | Mean (THz) | Phonons' free energy at 0 K | 300 K | 600 K | 900 K | In the fit |
| --- | --- | --- | --- | --- | --- | --- | --- | --- | --- | --- |
| −3.5 | 16.189 | 4.92 | 2.768 | 0.12i | 4.249 | 26.36 | −40.39 | −191.06 | −381.70 | no |
| −2.0 | 16.440 | 1.56 | 1.521 | 0.24 | 4.157 | 25.79 | −41.76 | −193.71 | −385.64 | yes |
| −1.0 | 16.608 | 0.38 | 0.741 | 0.22 | 4.092 | 25.39 | −43.00 | −196.09 | −389.20 | yes |
| 0.0 | 16.776 | 0.00 | 0.000 | 0.23 | 4.027 | 24.98 | −44.23 | −198.49 | −392.77 | yes |
| 1.0 | 16.943 | 0.37 | −0.700 | 0.22 | 3.963 | 24.58 | −45.50 | −200.94 | −396.42 | yes |
| 2.0 | 17.111 | 1.46 | −1.368 | 0.23 | 3.900 | 24.19 | −46.68 | −203.23 | −399.84 | yes |
| 3.5 | 17.363 | 4.34 | −2.294 | 0.23 | 3.803 | 23.59 | −48.69 | −207.13 | −405.66 | yes |
| 5.0 | 17.614 | 8.62 | −3.139 | 0.21 | 3.707 | 23.00 | −50.80 | −211.24 | −411.80 | yes |
| 7.0 | 17.950 | 16.27 | −4.145 | 0.22 | 3.584 | 22.23 | −53.53 | −216.56 | −419.73 | yes |
| 9.5 | 18.369 | 28.59 | −5.234 | 0.21 | 3.433 | 21.30 | −57.13 | −223.61 | −430.26 | yes |

Modes that are imaginary or under 0.1 THz are left out of the sums, and take their entropy with them. So the fit uses the longest run of volumes round the static one in which a real lowest mode keeps a third of its frequency, the share that is left out changes by under 0.05%, the cell relaxed, and the results lie on smooth curves.

The static energy is fitted by a third-order Birch–Murnaghan curve, which gives the calculated pressures within 0.02 GPa, and the phonons' free energy by a parabola, which misses it at 300 K by at most 0.070 meV per atom. Their sum F is least at the equilibrium volume. There B = V·∂²F/∂V², α = (∂s/∂V)/B with s the entropy, and Cp = Cv + T·V·B·α².

| T (K) | Volume (Å³/atom) | B (GPa) | α volume (10⁻⁶/K) | The same to first order | Cp (J/(K mol of atoms)) |
| --- | --- | --- | --- | --- | --- |
| 0 | 16.8650 | 70.9 | 0.0 | 0.0 | 0.000 |
| 50 | 16.8713 | 70.5 | 21.0 | 21.2 | 10.389 |
| 75 | 16.8829 | 70.0 | 32.3 | 31.9 | 15.207 |
| 100 | 16.8978 | 69.4 | 39.8 | 38.8 | 18.327 |
| 125 | 16.9162 | 68.8 | 44.9 | 43.2 | 20.324 |
| 150 | 16.9359 | 68.2 | 48.4 | 46.0 | 21.642 |
| 200 | 16.9789 | 66.8 | 53.1 | 49.2 | 23.205 |
| 250 | 17.0256 | 65.4 | 56.4 | 50.8 | 24.082 |
| 300 | 17.0748 | 64.0 | 59.1 | 51.8 | 24.655 |
| 350 | 17.1264 | 62.5 | 61.6 | 52.4 | 25.079 |
| 400 | 17.1805 | 61.0 | 64.0 | 52.8 | 25.426 |
| 450 | 17.2364 | 59.5 | 66.4 | 53.0 | 25.735 |
| 500 | 17.2948 | 57.9 | 68.9 | 53.2 | 26.027 |
| 600 | 17.4187 | 54.7 | 74.3 | 53.5 | 26.609 |
| 700 | 17.5542 | 51.4 | 80.6 | 53.7 | 27.245 |
| 800 | 17.7028 | 48.0 | 88.1 | 53.8 | 27.989 |
| 900 | 17.8673 | 44.3 | 97.2 | 53.8 | 28.902 |
| 1000 | 18.0515 | 40.5 | 108.7 | 53.9 | 30.069 |

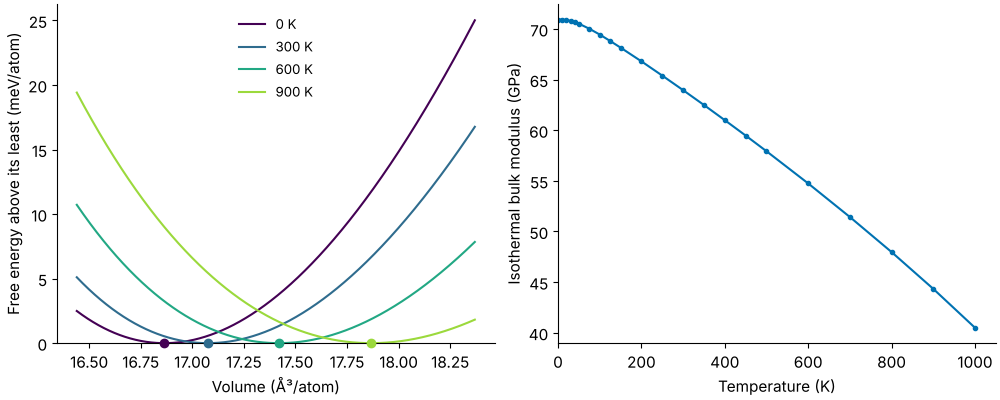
The fitted quasi-harmonic free energy of ordering F2-183 against volume, each curve measured from its own lowest value, with a dot on each minimum that lies inside the range (left). The bulk modulus is the curvature at the minimum (right).

#### Error bars

The first-order calculation was repeated with a supercell of 1056 atoms, a mesh of 8×4×4 and strains of ±1.0%. Its lowest mode is 0.29 THz. At 300 K the two runs give the following.

| Run | α along a (10⁻⁶/K) | along b | along c | α volume | γ = αBV/Cv | Static B (GPa) | Cp (J/(K mol of atoms)) | Entropy (J/(K mol of atoms)) |
| --- | --- | --- | --- | --- | --- | --- | --- | --- |
| Main | 7.36 | 13.12 | 29.42 | 51.80 | 1.58 | 72.16 | 24.64 | 40.24 |
| Repeated | 8.37 | 12.84 | 27.60 | 49.36 | 1.50 | 72.06 | 24.58 | 40.24 |

The fit over volume was repeated without an outer volume.

| Fit | B (GPa) | α volume (10⁻⁶/K) |
| --- | --- | --- |
| All volumes | 63.96 | 59.11 |
| Without the smallest | 64.08 | 58.87 |
| Without the largest | 63.75 | 59.30 |

| Value | Source | Arithmetic | Change |
| --- | --- | --- | --- |
| Volume expansion, first order (10⁻⁶/K) | supercell, mesh and strain | 49.36 − 51.80 | −2.44 |
| Volume expansion, first order (10⁻⁶/K) | the two theories | 59.11 − 51.80 | 7.31 |
| Volume expansion, quasi-harmonic over volume (10⁻⁶/K) | the two theories | 51.80 − 59.11 | −7.31 |
| Volume expansion, quasi-harmonic over volume (10⁻⁶/K) | the fit's range | 58.87 − 59.11 | −0.24 |
| Grüneisen parameter, αBV/Cv | supercell, mesh and strain | 1.50 − 1.58 | −0.08 |
| Grüneisen parameter, αBV/Cv | the two theories | 7.31 × 0.0305, which is BV/Cv in 10⁶ K | 0.22 |
| Cp (J/(K mol of atoms)) | supercell, mesh and strain | 24.58 − 24.64 | −0.06 |
| Cp (J/(K mol of atoms)) | the expansion's bar | 2 × 7.71/51.80 × 0.73, which is Cp − Cv | 0.22 |
| Vibrational entropy (J/(K mol of atoms)) | supercell, mesh and strain | 40.24 − 40.24 | 0.00 |
| Static bulk modulus (GPa) | supercell, mesh and strain | 72.06 − 72.16 | −0.10 |
| Bulk modulus, quasi-harmonic over volume (GPa) | the fit's range | 63.75 − 63.96 | −0.21 |

A value's bar is the root of the sum of the squares of its changes, and at least one in the last place that is printed.

### Ordering F2-567

The ordering (P1, 48 atoms) was taken from DFT and relaxed again in the learned potential, since phonons need a structure at rest in the forces that are used. Its volume went from 16.354 to 16.828 Å³ per atom, a change of 2.9%, and the furthest that an atom moved within the cell was 0.194 Å. The conventional cell is then a = 6.467, b = 10.918 and c = 12.205 Å, with α = 70.4°, β = 84.1° and γ = 87.5°.

The force constants come from moving each of the 48 atoms of the primitive cell by ±0.02 Å along three axes, in a supercell of 2544 atoms. On a mesh of 10×6×6 wave vectors, which avoids Γ, the frequencies reach 8.82 THz and average 4.03 THz. The lowest is 0.24 THz, so none is imaginary.

The mesh's modes are spread as follows, per atom of the crystal. Each mode is divided among the elements by their shares of its kinetic energy.

| Frequency (THz) | All | Co | Ga | Zn |
| --- | --- | --- | --- | --- |
| 0.00 to 0.29 | 0.0005 | 0.0000 | 0.0003 | 0.0001 |
| 0.29 to 0.59 | 0.0144 | 0.0003 | 0.0104 | 0.0037 |
| 0.59 to 0.88 | 0.0524 | 0.0007 | 0.0341 | 0.0176 |
| 0.88 to 1.18 | 0.1007 | 0.0010 | 0.0716 | 0.0281 |
| 1.18 to 1.47 | 0.1209 | 0.0013 | 0.0878 | 0.0318 |
| 1.47 to 1.76 | 0.1735 | 0.0020 | 0.1220 | 0.0495 |
| 1.76 to 2.06 | 0.1563 | 0.0018 | 0.1061 | 0.0483 |
| 2.06 to 2.35 | 0.1646 | 0.0016 | 0.1115 | 0.0515 |
| 2.35 to 2.64 | 0.1447 | 0.0014 | 0.1000 | 0.0432 |
| 2.64 to 2.94 | 0.1345 | 0.0013 | 0.0939 | 0.0392 |
| 2.94 to 3.23 | 0.1552 | 0.0018 | 0.1099 | 0.0435 |
| 3.23 to 3.53 | 0.1352 | 0.0022 | 0.0959 | 0.0370 |
| 3.53 to 3.82 | 0.1490 | 0.0039 | 0.1051 | 0.0399 |
| 3.82 to 4.11 | 0.1625 | 0.0085 | 0.1163 | 0.0377 |
| 4.11 to 4.41 | 0.1046 | 0.0079 | 0.0733 | 0.0234 |
| 4.41 to 4.70 | 0.1318 | 0.0085 | 0.0938 | 0.0295 |
| 4.70 to 5.00 | 0.1475 | 0.0071 | 0.1022 | 0.0382 |
| 5.00 to 5.29 | 0.1404 | 0.0055 | 0.0952 | 0.0397 |
| 5.29 to 5.58 | 0.1140 | 0.0038 | 0.0794 | 0.0308 |
| 5.58 to 5.88 | 0.1184 | 0.0051 | 0.0756 | 0.0377 |
| 5.88 to 6.17 | 0.0741 | 0.0077 | 0.0473 | 0.0191 |
| 6.17 to 6.47 | 0.0786 | 0.0128 | 0.0471 | 0.0186 |
| 6.47 to 6.76 | 0.0868 | 0.0110 | 0.0538 | 0.0221 |
| 6.76 to 7.05 | 0.0324 | 0.0095 | 0.0184 | 0.0045 |
| 7.05 to 7.35 | 0.0383 | 0.0184 | 0.0168 | 0.0032 |
| 7.35 to 7.64 | 0.0626 | 0.0374 | 0.0218 | 0.0034 |
| 7.64 to 7.93 | 0.0530 | 0.0234 | 0.0256 | 0.0040 |
| 7.93 to 8.23 | 0.0487 | 0.0179 | 0.0285 | 0.0024 |
| 8.23 to 8.52 | 0.0420 | 0.0174 | 0.0236 | 0.0010 |
| 8.52 to 8.82 | 0.0625 | 0.0287 | 0.0323 | 0.0014 |

#### Heat capacity and entropy

With x = hν/kT, a mode adds k·x²eˣ/(eˣ − 1)² to the heat capacity, k[x/(eˣ − 1) − ln(1 − e⁻ˣ)] to the entropy, and hν/2 + kT ln(1 − e⁻ˣ) to the free energy. These are averaged over the mesh, and given per atom. The mean square frequency is 20.49 THz², which corresponds to a Debye temperature of (h/k)·√(5⟨ν²⟩/3) = 280 K.

| T (K) | Free energy (meV) | Energy (meV) | Entropy (k) | Cv (k) | Cv (J/(g K)) |
| --- | --- | --- | --- | --- | --- |
| 0 | 24.98 | 24.98 | 0.0000 | 0.0000 | 0.0000 |
| 30 | 24.73 | 25.56 | 0.3221 | 0.6354 | 0.0780 |
| 40 | 24.35 | 26.24 | 0.5485 | 0.9511 | 0.1167 |
| 50 | 23.78 | 27.19 | 0.7925 | 1.2414 | 0.1524 |
| 75 | 21.40 | 30.52 | 1.4110 | 1.8094 | 0.2221 |
| 100 | 17.73 | 34.84 | 1.9858 | 2.1762 | 0.2671 |
| 125 | 12.89 | 39.80 | 2.4983 | 2.4091 | 0.2957 |
| 150 | 7.01 | 45.16 | 2.9519 | 2.5606 | 0.3143 |
| 200 | −7.42 | 56.61 | 3.7153 | 2.7340 | 0.3356 |
| 250 | −24.80 | 68.61 | 4.3360 | 2.8235 | 0.3466 |
| 300 | −44.64 | 80.89 | 4.8557 | 2.8750 | 0.3529 |
| 350 | −66.54 | 93.35 | 5.3014 | 2.9070 | 0.3568 |
| 400 | −90.24 | 105.93 | 5.6911 | 2.9282 | 0.3594 |
| 450 | −115.52 | 118.58 | 6.0369 | 2.9430 | 0.3612 |
| 500 | −142.21 | 131.28 | 6.3475 | 2.9536 | 0.3625 |
| 600 | −199.31 | 156.80 | 6.8874 | 2.9676 | 0.3643 |
| 700 | −260.68 | 182.41 | 7.3456 | 2.9761 | 0.3653 |
| 800 | −325.73 | 208.08 | 7.7433 | 2.9817 | 0.3660 |
| 900 | −394.00 | 233.80 | 8.0948 | 2.9855 | 0.3665 |
| 1000 | −465.14 | 259.54 | 8.4095 | 2.9883 | 0.3668 |

#### Stiffness

The cell was strained by ±0.6% in each of the six Voigt directions, with shears as engineering strains, and its atoms were relaxed each time. x, y and z are the Cartesian axes in which the conventional cell's unit vectors are a = (1.000, −0.002, 0.004), b = (0.046, 0.999, −0.003), c = (0.099, 0.334, 0.937). Stresses are in GPa, and positive in tension.

| Strain | xx | yy | zz | yz | xz | xy | Energy (meV/atom) | Largest shift (Å) |
| --- | --- | --- | --- | --- | --- | --- | --- | --- |
| +xx | 0.654 | 0.269 | 0.314 | 0.008 | 0.039 | −0.037 | 0.207 | 0.028 |
| −xx | −0.680 | −0.278 | −0.329 | −0.008 | −0.038 | 0.035 | 0.212 | 0.031 |
| +yy | 0.268 | 0.700 | 0.312 | 0.005 | 0.003 | −0.003 | 0.222 | 0.023 |
| −yy | −0.280 | −0.729 | −0.327 | −0.010 | 0.000 | 0.000 | 0.229 | 0.022 |
| +zz | 0.314 | 0.313 | 0.788 | 0.023 | 0.042 | 0.005 | 0.250 | 0.015 |
| −zz | −0.327 | −0.327 | −0.828 | −0.026 | −0.044 | −0.007 | 0.259 | 0.014 |
| +yz | 0.010 | 0.005 | 0.020 | 0.170 | 0.027 | 0.006 | 0.053 | 0.017 |
| −yz | −0.010 | −0.012 | −0.027 | −0.174 | −0.027 | −0.009 | 0.055 | 0.018 |
| +xz | 0.036 | 0.000 | 0.040 | 0.027 | 0.212 | 0.022 | 0.067 | 0.024 |
| −xz | −0.043 | −0.003 | −0.046 | −0.030 | −0.213 | −0.025 | 0.067 | 0.026 |
| +xy | −0.039 | −0.003 | 0.005 | 0.007 | 0.024 | 0.199 | 0.062 | 0.017 |
| −xy | 0.037 | −0.002 | −0.007 | −0.009 | −0.025 | −0.202 | 0.064 | 0.016 |

Each column of the stiffness is the difference between two such stresses over 0.012. So C₁₁ = (0.654 − (−0.680))/0.012 = 111.2 GPa. Making the matrix symmetric and giving it the relaxed structure's symmetry changes no entry by more than 0.2 GPa.

| C (GPa) | xx | yy | zz | yz | xz | xy |
| --- | --- | --- | --- | --- | --- | --- |
| xx | 111.2 | 45.6 | 53.5 | 1.5 | 6.5 | −6.2 |
| yy | 45.6 | 119.1 | 53.3 | 1.3 | 0.3 | −0.1 |
| zz | 53.5 | 53.3 | 134.6 | 4.0 | 7.2 | 1.0 |
| yz | 1.5 | 1.3 | 4.0 | 28.7 | 4.7 | 1.3 |
| xz | 6.5 | 0.3 | 7.2 | 4.7 | 35.5 | 4.0 |
| xy | −6.2 | −0.1 | 1.0 | 1.3 | 4.0 | 33.4 |

Its least eigenvalue is 26.0 GPa, so it resists every strain. Its inverse is the compliance S, and one over the sum of S's upper left nine entries is the static bulk modulus under even pressure, 72.7 GPa.

#### Grüneisen parameters

The force constants were calculated again in each of the twelve strained cells. A mode with eigenvector e and angular frequency ω then has γᵢ = −⟨e|∂D/∂εᵢ|e⟩/(2ω²) = −∂ln ω/∂εᵢ, where D is the dynamical matrix, and its volume parameter is the mean of γ along x, y and z. The optical modes at Γ are these. Modes within 0.005 THz share their mean.

| Mode | THz | Mostly | γ xx | γ yy | γ zz | γ volume |
| --- | --- | --- | --- | --- | --- | --- |
| 4 | 0.59 | Ga 81% | 10.48 | −0.06 | −9.88 | 0.18 |
| 5 | 0.80 | Zn 52% | −0.76 | 3.11 | −1.20 | 0.38 |
| 6 | 0.89 | Ga 77% | 6.95 | −6.47 | −1.43 | −0.32 |
| 7 | 0.99 | Ga 66% | −0.12 | 2.69 | 1.35 | 1.31 |
| 8 | 1.03 | Ga 72% | 2.07 | 1.02 | 2.13 | 1.74 |
| 9 | 1.14 | Ga 79% | 3.24 | 2.52 | −1.35 | 1.47 |
| 10 | 1.15 | Ga 71% | 1.21 | 0.61 | 1.22 | 1.01 |
| 11 | 1.18 | Ga 68% | 3.93 | 0.80 | −0.94 | 1.26 |
| 12 | 1.28 | Ga 71% | 0.62 | 4.06 | 1.40 | 2.03 |
| 13 | 1.33 | Ga 72% | 1.09 | 2.42 | 0.86 | 1.45 |
| 14 | 1.39 | Ga 73% | 0.64 | 1.81 | 1.39 | 1.28 |
| 15 | 1.41 | Ga 63% | 1.12 | 0.20 | 2.22 | 1.18 |
| 16 | 1.49 | Ga 66% | 2.29 | 2.38 | 2.44 | 2.37 |
| 17 | 1.51 | Ga 76% | 1.90 | 2.09 | 3.65 | 2.54 |
| 18 | 1.55 | Ga 69% | 1.76 | 3.51 | 1.50 | 2.26 |
| 19 | 1.59 | Ga 65% | 2.16 | −0.14 | 1.37 | 1.13 |
| 20 | 1.62 | Ga 72% | 3.04 | 0.22 | 1.40 | 1.55 |
| 21 | 1.64 | Ga 79% | 1.96 | 0.62 | 1.93 | 1.50 |
| 22 | 1.68 | Ga 77% | 2.67 | 1.26 | 0.73 | 1.55 |
| 23 | 1.73 | Ga 80% | 2.90 | 1.50 | 1.81 | 2.07 |
| 24 | 1.75 | Ga 61% | 1.33 | 2.02 | 1.74 | 1.70 |
| 25 | 1.78 | Ga 76% | 3.20 | 2.37 | 1.98 | 2.52 |
| 26 | 1.84 | Ga 66% | 1.80 | 2.39 | 1.53 | 1.91 |
| 27 | 1.85 | Ga 69% | 2.04 | 2.16 | 1.02 | 1.74 |
| 28 | 1.91 | Ga 63% | 1.52 | 2.40 | 1.16 | 1.69 |
| 29 | 1.95 | Ga 57% | 1.49 | 1.87 | 0.45 | 1.27 |
| 30 | 1.98 | Ga 60% | 2.40 | 2.39 | 1.82 | 2.20 |
| 31 | 2.04 | Ga 72% | 1.63 | 1.33 | 2.44 | 1.80 |
| 32 | 2.05 | Ga 74% | 1.70 | 2.00 | 1.39 | 1.70 |
| 33 | 2.14 | Ga 65% | 1.17 | 1.85 | 2.53 | 1.85 |
| 34 | 2.15 | Ga 71% | 1.77 | 1.35 | 2.22 | 1.78 |
| 35 | 2.19 | Ga 66% | 1.28 | 1.70 | 1.70 | 1.56 |
| 36 | 2.27 | Ga 72% | 1.02 | 3.28 | 1.86 | 2.05 |
| 37 | 2.30 | Ga 78% | 2.08 | 1.43 | 2.74 | 2.08 |
| 38 | 2.33 | Ga 74% | 2.36 | 1.05 | 2.01 | 1.81 |
| 39 | 2.36 | Ga 80% | 1.74 | 1.81 | 1.69 | 1.75 |
| 40 | 2.40 | Ga 62% | 1.61 | 2.02 | 2.47 | 2.03 |
| 41 | 2.40 | Ga 57% | 1.61 | 2.02 | 2.47 | 2.03 |
| 42 | 2.53 | Ga 69% | 1.41 | 1.58 | 1.64 | 1.54 |
| 43 | 2.61 | Ga 80% | 1.37 | 1.97 | 2.05 | 1.80 |
| 44 | 2.62 | Ga 59% | 1.37 | 1.97 | 2.05 | 1.80 |
| 45 | 2.64 | Ga 66% | 1.18 | 1.63 | 2.92 | 1.91 |
| 46 | 2.72 | Ga 56% | 1.04 | 2.95 | 2.38 | 2.12 |
| 47 | 2.75 | Ga 68% | 1.96 | 1.52 | 2.09 | 1.86 |
| 48 | 2.83 | Ga 67% | 2.02 | 1.68 | 2.17 | 1.96 |
| 49 | 2.88 | Ga 68% | 1.61 | 1.99 | 2.16 | 1.92 |
| 50 | 2.96 | Ga 72% | 2.00 | 1.34 | 2.29 | 1.88 |
| 51 | 2.98 | Ga 71% | 1.35 | 0.95 | 2.63 | 1.65 |
| 52 | 3.03 | Ga 67% | 1.58 | 1.26 | 2.34 | 1.73 |
| 53 | 3.06 | Ga 64% | 1.97 | 1.68 | 1.97 | 1.87 |
| 54 | 3.07 | Ga 73% | 1.96 | 1.72 | 1.76 | 1.81 |
| 55 | 3.10 | Ga 70% | 1.31 | 1.85 | 2.08 | 1.75 |
| 56 | 3.14 | Ga 75% | 1.64 | 1.60 | 2.18 | 1.81 |
| 57 | 3.19 | Ga 71% | 1.20 | 1.89 | 2.69 | 1.93 |
| 58 | 3.21 | Ga 74% | 1.70 | 1.58 | 2.21 | 1.83 |
| 59 | 3.28 | Ga 75% | 1.69 | 1.90 | 1.89 | 1.83 |
| 60 | 3.30 | Ga 81% | 1.47 | 1.69 | 1.41 | 1.52 |
| 61 | 3.32 | Ga 66% | 1.87 | 1.73 | 2.25 | 1.95 |
| 62 | 3.41 | Ga 77% | 1.25 | 1.52 | 1.26 | 1.35 |
| 63 | 3.45 | Ga 73% | 1.76 | 1.69 | 2.03 | 1.82 |
| 64 | 3.46 | Ga 63% | 2.24 | 1.58 | 1.97 | 1.93 |
| 65 | 3.53 | Ga 80% | 1.74 | 1.58 | 1.95 | 1.76 |
| 66 | 3.54 | Ga 59% | 1.90 | 1.37 | 2.21 | 1.83 |
| 67 | 3.56 | Ga 78% | 1.96 | 1.69 | 2.12 | 1.92 |
| 68 | 3.59 | Ga 77% | 1.47 | 1.45 | 2.33 | 1.75 |
| 69 | 3.61 | Ga 66% | 1.47 | 1.74 | 2.36 | 1.86 |
| 70 | 3.73 | Ga 63% | 1.82 | 1.36 | 2.35 | 1.84 |
| 71 | 3.78 | Ga 69% | 2.05 | 2.02 | 1.91 | 1.99 |
| 72 | 3.81 | Ga 71% | 1.57 | 1.68 | 2.39 | 1.88 |
| 73 | 3.84 | Ga 82% | 1.77 | 1.47 | 1.98 | 1.74 |
| 74 | 3.88 | Ga 71% | 1.66 | 1.25 | 2.22 | 1.71 |
| 75 | 3.94 | Ga 56% | 1.36 | 1.60 | 2.41 | 1.79 |
| 76 | 3.97 | Ga 78% | 1.54 | 1.73 | 1.88 | 1.71 |
| 77 | 4.01 | Ga 78% | 1.67 | 1.58 | 1.88 | 1.71 |
| 78 | 4.04 | Ga 65% | 1.34 | 1.61 | 2.09 | 1.68 |
| 79 | 4.07 | Ga 66% | 1.73 | 1.38 | 1.73 | 1.61 |
| 80 | 4.08 | Ga 68% | 1.76 | 1.48 | 1.86 | 1.70 |
| 81 | 4.10 | Ga 63% | 1.77 | 1.34 | 1.46 | 1.53 |
| 82 | 4.16 | Ga 82% | 1.88 | 1.10 | 1.87 | 1.62 |
| 83 | 4.18 | Ga 73% | 1.78 | 1.15 | 1.58 | 1.50 |
| 84 | 4.23 | Ga 67% | 1.37 | 1.80 | 1.80 | 1.65 |
| 85 | 4.29 | Ga 62% | 1.26 | 1.47 | 1.98 | 1.57 |
| 86 | 4.34 | Ga 72% | 1.65 | 1.50 | 2.10 | 1.75 |
| 87 | 4.41 | Ga 69% | 1.36 | 1.49 | 2.02 | 1.63 |
| 88 | 4.45 | Ga 74% | 1.58 | 1.17 | 2.02 | 1.59 |
| 89 | 4.46 | Ga 74% | 1.64 | 1.44 | 1.82 | 1.63 |
| 90 | 4.55 | Ga 82% | 1.28 | 1.58 | 1.95 | 1.60 |
| 91 | 4.64 | Ga 69% | 1.53 | 1.59 | 1.86 | 1.66 |
| 92 | 4.68 | Ga 74% | 1.54 | 1.83 | 2.27 | 1.88 |
| 93 | 4.77 | Ga 72% | 1.55 | 1.58 | 2.11 | 1.75 |
| 94 | 4.81 | Ga 68% | 1.74 | 1.47 | 1.96 | 1.72 |
| 95 | 4.85 | Ga 70% | 1.82 | 1.53 | 2.12 | 1.82 |
| 96 | 4.91 | Ga 58% | 1.66 | 1.67 | 2.43 | 1.92 |
| 97 | 4.95 | Ga 76% | 1.69 | 1.51 | 2.33 | 1.84 |
| 98 | 5.01 | Ga 75% | 1.61 | 1.61 | 2.32 | 1.85 |
| 99 | 5.06 | Ga 70% | 1.85 | 1.36 | 2.32 | 1.85 |
| 100 | 5.08 | Ga 68% | 1.55 | 1.84 | 1.95 | 1.78 |
| 101 | 5.11 | Ga 59% | 1.84 | 1.89 | 1.87 | 1.87 |
| 102 | 5.15 | Ga 57% | 1.51 | 1.50 | 2.63 | 1.88 |
| 103 | 5.17 | Ga 62% | 2.00 | 1.50 | 2.15 | 1.88 |
| 104 | 5.19 | Ga 75% | 1.24 | 1.53 | 2.50 | 1.76 |
| 105 | 5.23 | Ga 70% | 1.69 | 1.76 | 2.00 | 1.82 |
| 106 | 5.33 | Ga 70% | 1.67 | 1.47 | 2.34 | 1.83 |
| 107 | 5.38 | Ga 67% | 1.59 | 1.81 | 1.94 | 1.78 |
| 108 | 5.42 | Ga 72% | 1.44 | 1.68 | 1.91 | 1.68 |
| 109 | 5.44 | Ga 60% | 1.57 | 1.56 | 2.29 | 1.80 |
| 110 | 5.53 | Ga 80% | 1.73 | 1.49 | 2.27 | 1.83 |
| 111 | 5.55 | Ga 68% | 1.48 | 1.34 | 2.39 | 1.73 |
| 112 | 5.57 | Ga 68% | 1.30 | 1.71 | 1.96 | 1.66 |
| 113 | 5.69 | Ga 64% | 1.53 | 1.64 | 2.21 | 1.80 |
| 114 | 5.74 | Ga 56% | 1.92 | 1.40 | 2.32 | 1.88 |
| 115 | 5.75 | Ga 53% | 1.64 | 1.53 | 2.35 | 1.84 |
| 116 | 5.84 | Ga 76% | 1.44 | 1.49 | 2.47 | 1.80 |
| 117 | 5.89 | Ga 62% | 1.70 | 1.76 | 2.07 | 1.84 |
| 118 | 5.93 | Ga 66% | 1.82 | 1.75 | 1.56 | 1.71 |
| 119 | 5.99 | Ga 56% | 1.62 | 1.92 | 1.81 | 1.79 |
| 120 | 6.11 | Ga 60% | 1.54 | 1.91 | 1.83 | 1.76 |
| 121 | 6.20 | Ga 62% | 1.55 | 1.68 | 2.24 | 1.82 |
| 122 | 6.35 | Ga 65% | 1.60 | 1.69 | 1.98 | 1.76 |
| 123 | 6.44 | Ga 56% | 1.41 | 1.72 | 2.15 | 1.76 |
| 124 | 6.47 | Ga 64% | 1.62 | 1.79 | 2.20 | 1.87 |
| 125 | 6.53 | Ga 73% | 1.18 | 1.78 | 2.23 | 1.73 |
| 126 | 6.61 | Ga 64% | 1.56 | 1.69 | 2.43 | 1.89 |
| 127 | 6.63 | Ga 61% | 1.62 | 1.77 | 2.09 | 1.83 |
| 128 | 6.81 | Ga 65% | 1.57 | 1.77 | 2.13 | 1.82 |
| 129 | 6.96 | Ga 43% | 1.96 | 1.88 | 1.42 | 1.75 |
| 130 | 7.08 | Ga 49% | 1.61 | 1.77 | 1.57 | 1.65 |
| 131 | 7.18 | Ga 66% | 1.47 | 1.80 | 1.59 | 1.62 |
| 132 | 7.41 | Co 76% | 1.55 | 2.24 | 1.81 | 1.87 |
| 133 | 7.44 | Co 67% | 1.16 | 2.17 | 2.36 | 1.90 |
| 134 | 7.58 | Co 61% | 0.99 | 1.55 | 2.44 | 1.66 |
| 135 | 7.67 | Co 50% | 1.31 | 1.80 | 1.84 | 1.65 |
| 136 | 7.80 | Ga 45% | 1.44 | 2.17 | 1.62 | 1.74 |
| 137 | 7.96 | Ga 61% | 1.89 | 1.35 | 1.42 | 1.55 |
| 138 | 8.03 | Ga 53% | 1.49 | 2.01 | 1.52 | 1.67 |
| 139 | 8.10 | Ga 75% | 1.31 | 1.76 | 1.63 | 1.57 |
| 140 | 8.38 | Ga 62% | 1.40 | 1.78 | 1.70 | 1.63 |
| 141 | 8.47 | Co 52% | 1.00 | 2.01 | 2.17 | 1.73 |
| 142 | 8.58 | Ga 57% | 1.39 | 1.55 | 1.83 | 1.59 |
| 143 | 8.70 | Co 50% | 0.71 | 1.93 | 2.30 | 1.65 |
| 144 | 8.74 | Ga 60% | 1.50 | 1.45 | 1.78 | 1.58 |

Over the whole mesh, with the branches numbered by frequency at each wave vector:

| Branch | Range (THz) | Mean γ | Its standard deviation | Heat capacity at 300 K (k) | Mostly |
| --- | --- | --- | --- | --- | --- |
| 1 | 0.24 to 0.73 | −2.99 | 4.81 | 0.999 | Ga 71% |
| 2 | 0.26 to 0.84 | 0.76 | 1.68 | 0.999 | Ga 63% |
| 3 | 0.48 to 0.93 | 0.79 | 0.86 | 0.999 | Ga 64% |
| 4 | 0.58 to 1.02 | 1.21 | 0.80 | 0.998 | Ga 66% |
| 5 | 0.78 to 1.08 | 1.30 | 0.77 | 0.998 | Ga 71% |
| 6 | 0.89 to 1.14 | 1.14 | 0.63 | 0.998 | Ga 74% |
| 7 | 0.97 to 1.20 | 1.22 | 0.49 | 0.997 | Ga 72% |
| 8 | 1.01 to 1.26 | 1.22 | 0.39 | 0.997 | Ga 73% |
| 9 | 1.09 to 1.28 | 1.30 | 0.47 | 0.997 | Ga 72% |
| 10 | 1.14 to 1.36 | 1.41 | 0.34 | 0.997 | Ga 72% |
| 11 | 1.18 to 1.41 | 1.57 | 0.38 | 0.996 | Ga 74% |
| 12 | 1.24 to 1.45 | 1.61 | 0.34 | 0.996 | Ga 73% |
| 13 | 1.29 to 1.49 | 1.60 | 0.36 | 0.996 | Ga 72% |
| 14 | 1.33 to 1.53 | 1.67 | 0.29 | 0.996 | Ga 71% |
| 15 | 1.37 to 1.57 | 1.69 | 0.31 | 0.995 | Ga 70% |
| 16 | 1.44 to 1.60 | 1.83 | 0.31 | 0.995 | Ga 70% |
| 17 | 1.48 to 1.64 | 1.90 | 0.28 | 0.995 | Ga 70% |
| 18 | 1.51 to 1.67 | 1.81 | 0.25 | 0.995 | Ga 70% |
| 19 | 1.55 to 1.70 | 1.79 | 0.23 | 0.994 | Ga 70% |
| 20 | 1.59 to 1.75 | 1.73 | 0.26 | 0.994 | Ga 71% |
| 21 | 1.62 to 1.80 | 1.71 | 0.24 | 0.994 | Ga 71% |
| 22 | 1.67 to 1.84 | 1.77 | 0.22 | 0.994 | Ga 69% |
| 23 | 1.69 to 1.87 | 1.78 | 0.22 | 0.993 | Ga 69% |
| 24 | 1.73 to 1.90 | 1.79 | 0.21 | 0.993 | Ga 69% |
| 25 | 1.77 to 1.93 | 1.81 | 0.22 | 0.993 | Ga 70% |
| 26 | 1.79 to 1.96 | 1.87 | 0.21 | 0.992 | Ga 68% |
| 27 | 1.85 to 2.00 | 1.82 | 0.17 | 0.992 | Ga 68% |
| 28 | 1.87 to 2.04 | 1.84 | 0.18 | 0.992 | Ga 68% |
| 29 | 1.92 to 2.08 | 1.80 | 0.16 | 0.991 | Ga 66% |
| 30 | 1.96 to 2.12 | 1.83 | 0.17 | 0.991 | Ga 66% |
| 31 | 2.01 to 2.16 | 1.82 | 0.13 | 0.991 | Ga 67% |
| 32 | 2.04 to 2.20 | 1.82 | 0.13 | 0.990 | Ga 67% |
| 33 | 2.08 to 2.23 | 1.81 | 0.12 | 0.990 | Ga 67% |
| 34 | 2.13 to 2.26 | 1.83 | 0.12 | 0.990 | Ga 67% |
| 35 | 2.17 to 2.31 | 1.83 | 0.12 | 0.989 | Ga 68% |
| 36 | 2.21 to 2.34 | 1.87 | 0.13 | 0.989 | Ga 69% |
| 37 | 2.24 to 2.38 | 1.82 | 0.12 | 0.989 | Ga 70% |
| 38 | 2.29 to 2.40 | 1.85 | 0.12 | 0.988 | Ga 69% |
| 39 | 2.31 to 2.45 | 1.83 | 0.12 | 0.988 | Ga 69% |
| 40 | 2.35 to 2.48 | 1.84 | 0.15 | 0.988 | Ga 68% |
| 41 | 2.38 to 2.53 | 1.85 | 0.14 | 0.987 | Ga 68% |
| 42 | 2.43 to 2.59 | 1.84 | 0.12 | 0.987 | Ga 69% |
| 43 | 2.47 to 2.64 | 1.88 | 0.12 | 0.986 | Ga 70% |
| 44 | 2.51 to 2.67 | 1.87 | 0.12 | 0.986 | Ga 70% |
| 45 | 2.57 to 2.71 | 1.86 | 0.11 | 0.985 | Ga 72% |
| 46 | 2.62 to 2.75 | 1.86 | 0.09 | 0.985 | Ga 70% |
| 47 | 2.66 to 2.83 | 1.86 | 0.09 | 0.984 | Ga 70% |
| 48 | 2.71 to 2.85 | 1.85 | 0.09 | 0.984 | Ga 70% |
| 49 | 2.77 to 2.89 | 1.85 | 0.09 | 0.983 | Ga 69% |
| 50 | 2.83 to 2.94 | 1.87 | 0.08 | 0.983 | Ga 69% |
| 51 | 2.86 to 2.97 | 1.85 | 0.07 | 0.982 | Ga 70% |
| 52 | 2.90 to 3.02 | 1.85 | 0.07 | 0.982 | Ga 71% |
| 53 | 2.94 to 3.06 | 1.86 | 0.07 | 0.981 | Ga 70% |
| 54 | 2.97 to 3.08 | 1.87 | 0.08 | 0.981 | Ga 71% |
| 55 | 3.01 to 3.12 | 1.84 | 0.09 | 0.980 | Ga 72% |
| 56 | 3.06 to 3.16 | 1.82 | 0.10 | 0.980 | Ga 72% |
| 57 | 3.11 to 3.20 | 1.82 | 0.10 | 0.979 | Ga 70% |
| 58 | 3.15 to 3.25 | 1.82 | 0.09 | 0.979 | Ga 70% |
| 59 | 3.19 to 3.29 | 1.83 | 0.09 | 0.978 | Ga 70% |
| 60 | 3.22 to 3.33 | 1.82 | 0.08 | 0.977 | Ga 70% |
| 61 | 3.27 to 3.37 | 1.82 | 0.09 | 0.977 | Ga 71% |
| 62 | 3.32 to 3.41 | 1.78 | 0.11 | 0.976 | Ga 71% |
| 63 | 3.34 to 3.45 | 1.78 | 0.10 | 0.976 | Ga 72% |
| 64 | 3.39 to 3.51 | 1.79 | 0.09 | 0.975 | Ga 72% |
| 65 | 3.42 to 3.54 | 1.81 | 0.08 | 0.974 | Ga 70% |
| 66 | 3.50 to 3.60 | 1.79 | 0.07 | 0.974 | Ga 70% |
| 67 | 3.53 to 3.64 | 1.78 | 0.08 | 0.973 | Ga 72% |
| 68 | 3.58 to 3.69 | 1.78 | 0.07 | 0.972 | Ga 71% |
| 69 | 3.62 to 3.73 | 1.77 | 0.09 | 0.972 | Ga 71% |
| 70 | 3.68 to 3.77 | 1.76 | 0.09 | 0.971 | Ga 70% |
| 71 | 3.71 to 3.80 | 1.77 | 0.08 | 0.970 | Ga 70% |
| 72 | 3.76 to 3.84 | 1.76 | 0.09 | 0.970 | Ga 71% |
| 73 | 3.81 to 3.88 | 1.73 | 0.08 | 0.969 | Ga 72% |
| 74 | 3.84 to 3.91 | 1.72 | 0.08 | 0.969 | Ga 71% |
| 75 | 3.88 to 3.95 | 1.67 | 0.08 | 0.968 | Ga 70% |
| 76 | 3.92 to 3.99 | 1.66 | 0.08 | 0.967 | Ga 71% |
| 77 | 3.96 to 4.03 | 1.66 | 0.09 | 0.967 | Ga 71% |
| 78 | 3.99 to 4.06 | 1.65 | 0.07 | 0.966 | Ga 72% |
| 79 | 4.02 to 4.11 | 1.67 | 0.06 | 0.966 | Ga 73% |
| 80 | 4.06 to 4.17 | 1.64 | 0.07 | 0.965 | Ga 72% |
| 81 | 4.09 to 4.21 | 1.67 | 0.08 | 0.964 | Ga 70% |
| 82 | 4.14 to 4.27 | 1.67 | 0.07 | 0.963 | Ga 70% |
| 83 | 4.19 to 4.32 | 1.69 | 0.08 | 0.962 | Ga 72% |
| 84 | 4.23 to 4.39 | 1.70 | 0.07 | 0.961 | Ga 71% |
| 85 | 4.30 to 4.46 | 1.71 | 0.06 | 0.960 | Ga 67% |
| 86 | 4.33 to 4.53 | 1.72 | 0.07 | 0.959 | Ga 71% |
| 87 | 4.42 to 4.57 | 1.70 | 0.08 | 0.958 | Ga 72% |
| 88 | 4.46 to 4.60 | 1.70 | 0.07 | 0.957 | Ga 71% |
| 89 | 4.47 to 4.64 | 1.70 | 0.08 | 0.956 | Ga 72% |
| 90 | 4.55 to 4.69 | 1.70 | 0.06 | 0.956 | Ga 72% |
| 91 | 4.59 to 4.74 | 1.72 | 0.06 | 0.955 | Ga 70% |
| 92 | 4.65 to 4.78 | 1.73 | 0.06 | 0.954 | Ga 70% |
| 93 | 4.69 to 4.82 | 1.75 | 0.06 | 0.953 | Ga 70% |
| 94 | 4.74 to 4.85 | 1.75 | 0.07 | 0.952 | Ga 69% |
| 95 | 4.79 to 4.88 | 1.77 | 0.06 | 0.952 | Ga 70% |
| 96 | 4.83 to 4.92 | 1.78 | 0.05 | 0.951 | Ga 68% |
| 97 | 4.87 to 4.97 | 1.78 | 0.04 | 0.950 | Ga 68% |
| 98 | 4.91 to 5.02 | 1.80 | 0.04 | 0.949 | Ga 69% |
| 99 | 4.96 to 5.06 | 1.81 | 0.05 | 0.948 | Ga 70% |
| 100 | 4.99 to 5.08 | 1.81 | 0.03 | 0.947 | Ga 65% |
| 101 | 5.04 to 5.13 | 1.82 | 0.04 | 0.947 | Ga 66% |
| 102 | 5.09 to 5.17 | 1.81 | 0.04 | 0.946 | Ga 67% |
| 103 | 5.13 to 5.22 | 1.81 | 0.04 | 0.945 | Ga 67% |
| 104 | 5.15 to 5.26 | 1.79 | 0.04 | 0.944 | Ga 70% |
| 105 | 5.20 to 5.31 | 1.79 | 0.04 | 0.943 | Ga 70% |
| 106 | 5.24 to 5.37 | 1.77 | 0.04 | 0.942 | Ga 70% |
| 107 | 5.28 to 5.40 | 1.79 | 0.04 | 0.941 | Ga 71% |
| 108 | 5.36 to 5.48 | 1.77 | 0.04 | 0.940 | Ga 70% |
| 109 | 5.41 to 5.52 | 1.77 | 0.04 | 0.939 | Ga 67% |
| 110 | 5.47 to 5.57 | 1.78 | 0.04 | 0.938 | Ga 69% |
| 111 | 5.51 to 5.66 | 1.78 | 0.04 | 0.936 | Ga 68% |
| 112 | 5.57 to 5.69 | 1.82 | 0.04 | 0.935 | Ga 65% |
| 113 | 5.64 to 5.74 | 1.81 | 0.05 | 0.934 | Ga 61% |
| 114 | 5.70 to 5.79 | 1.80 | 0.04 | 0.933 | Ga 61% |
| 115 | 5.75 to 5.83 | 1.78 | 0.05 | 0.932 | Ga 63% |
| 116 | 5.77 to 5.87 | 1.76 | 0.04 | 0.931 | Ga 68% |
| 117 | 5.84 to 5.93 | 1.77 | 0.04 | 0.929 | Ga 67% |
| 118 | 5.88 to 6.03 | 1.73 | 0.03 | 0.928 | Ga 66% |
| 119 | 6.00 to 6.13 | 1.78 | 0.02 | 0.925 | Ga 61% |
| 120 | 6.06 to 6.24 | 1.79 | 0.03 | 0.923 | Ga 63% |
| 121 | 6.14 to 6.35 | 1.76 | 0.05 | 0.920 | Ga 59% |
| 122 | 6.29 to 6.41 | 1.76 | 0.05 | 0.918 | Ga 59% |
| 123 | 6.36 to 6.47 | 1.80 | 0.05 | 0.917 | Ga 61% |
| 124 | 6.41 to 6.51 | 1.79 | 0.05 | 0.915 | Ga 63% |
| 125 | 6.46 to 6.58 | 1.77 | 0.05 | 0.914 | Ga 64% |
| 126 | 6.54 to 6.61 | 1.82 | 0.05 | 0.912 | Ga 64% |
| 127 | 6.59 to 6.72 | 1.79 | 0.05 | 0.911 | Ga 60% |
| 128 | 6.67 to 6.80 | 1.81 | 0.04 | 0.909 | Ga 59% |
| 129 | 6.78 to 7.03 | 1.71 | 0.03 | 0.904 | Ga 56% |
| 130 | 6.91 to 7.20 | 1.74 | 0.04 | 0.900 | Ga 51% |
| 131 | 7.16 to 7.38 | 1.73 | 0.06 | 0.895 | Co 54% |
| 132 | 7.26 to 7.42 | 1.70 | 0.06 | 0.891 | Co 56% |
| 133 | 7.44 to 7.55 | 1.80 | 0.09 | 0.889 | Co 66% |
| 134 | 7.51 to 7.63 | 1.74 | 0.06 | 0.887 | Co 57% |
| 135 | 7.62 to 7.74 | 1.71 | 0.06 | 0.883 | Co 49% |
| 136 | 7.75 to 7.93 | 1.67 | 0.07 | 0.879 | Ga 54% |
| 137 | 7.82 to 7.99 | 1.64 | 0.05 | 0.876 | Ga 50% |
| 138 | 7.98 to 8.05 | 1.66 | 0.06 | 0.874 | Ga 56% |
| 139 | 8.07 to 8.23 | 1.61 | 0.02 | 0.869 | Ga 63% |
| 140 | 8.26 to 8.42 | 1.65 | 0.02 | 0.864 | Ga 56% |
| 141 | 8.39 to 8.49 | 1.66 | 0.04 | 0.861 | Ga 56% |
| 142 | 8.54 to 8.59 | 1.62 | 0.04 | 0.857 | Ga 54% |
| 143 | 8.65 to 8.71 | 1.68 | 0.02 | 0.854 | Co 52% |
| 144 | 8.74 to 8.82 | 1.58 | 0.01 | 0.850 | Ga 56% |

#### Expansion to first order

Warming at a fixed cell builds up a thermal pressure, positive in compression, whose slope with temperature is Σ c·γᵢ/V over the modes, where c is a mode's heat capacity. Letting the cell yield turns that into α = S·Σ c·γ/V. At 300 K, Cv = 2.8750 k per atom and V = 16.828 Å³ per atom, so Cv/V = 2.3588 MPa/K.

| Direction | γ, weighted by heat capacity | Thermal pressure's slope (MPa/K) | α (10⁻⁶/K) |
| --- | --- | --- | --- |
| xx | 1.702 | 4.014 | 23.57 |
| yy | 1.616 | 3.811 | 16.16 |
| zz | 1.765 | 4.163 | 15.30 |
| yz | 0.044 | 0.104 | −0.59 |
| xz | 0.070 | 0.166 | −5.08 |
| xy | 0.230 | 0.543 | 20.86 |

The first three add up to a volume coefficient of 55.0×10⁻⁶/K, and the shears are engineering strains. The tensor's principal values are 8.6, 15.2, 31.2×10⁻⁶/K. Zero-point motion alone swells the static cell by 0.55% in volume. The heat capacity at constant pressure adds T·V·α·C·α, which is 0.0842 k per atom at 300 K.

| T (K) | γ = αBV/Cv | α along a (10⁻⁶/K) | along b | along c | α volume | Volume over the static one (%) | Cp (J/(K mol of atoms)) |
| --- | --- | --- | --- | --- | --- | --- | --- |
| 30 | 1.649 | 8.62 | 4.27 | −0.57 | 11.82 | 0.564 | 5.288 |
| 40 | 1.684 | 11.39 | 6.06 | 1.25 | 18.07 | 0.579 | 7.921 |
| 50 | 1.697 | 13.65 | 7.65 | 3.17 | 23.77 | 0.599 | 10.347 |
| 75 | 1.703 | 17.53 | 10.81 | 7.29 | 34.77 | 0.674 | 15.119 |
| 100 | 1.702 | 19.75 | 12.92 | 10.08 | 41.80 | 0.770 | 18.234 |
| 125 | 1.701 | 21.06 | 14.30 | 11.88 | 46.23 | 0.880 | 20.241 |
| 150 | 1.700 | 21.88 | 15.21 | 13.06 | 49.10 | 1.000 | 21.572 |
| 200 | 1.698 | 22.79 | 16.27 | 14.41 | 52.37 | 1.254 | 23.157 |
| 250 | 1.697 | 23.25 | 16.82 | 15.11 | 54.06 | 1.521 | 24.040 |
| 300 | 1.696 | 23.51 | 17.14 | 15.51 | 55.03 | 1.794 | 24.604 |
| 350 | 1.696 | 23.67 | 17.33 | 15.76 | 55.63 | 2.071 | 25.004 |
| 400 | 1.696 | 23.78 | 17.47 | 15.93 | 56.03 | 2.350 | 25.313 |
| 450 | 1.696 | 23.85 | 17.56 | 16.05 | 56.30 | 2.631 | 25.566 |
| 500 | 1.696 | 23.90 | 17.63 | 16.13 | 56.50 | 2.913 | 25.785 |
| 600 | 1.696 | 23.97 | 17.71 | 16.24 | 56.77 | 3.479 | 26.160 |
| 700 | 1.695 | 24.01 | 17.77 | 16.31 | 56.93 | 4.048 | 26.488 |
| 800 | 1.695 | 24.04 | 17.80 | 16.35 | 57.03 | 4.618 | 26.790 |
| 900 | 1.695 | 24.06 | 17.83 | 16.38 | 57.10 | 5.188 | 27.077 |

Under 30 K the mesh is too coarse for the few modes that count. By 1000 K the strain from warming has passed 1.7% in the mean or 3% in one direction, and a theory of first order gives no value.

#### The quasi-harmonic approximation over volume

At each of these volumes the cell's shape and the atoms were relaxed in the static potential, and the phonons were calculated again. Energies are in meV per atom, the static one being measured from the static minimum.

| Change (%) | Volume (Å³/atom) | Static energy | Static pressure (GPa) | Lowest mode (THz) | Mean (THz) | Phonons' free energy at 0 K | 300 K | 600 K | 900 K | In the fit |
| --- | --- | --- | --- | --- | --- | --- | --- | --- | --- | --- |
| −3.5 | 16.239 | 4.62 | 2.506 | 0.25 | 4.197 | 26.03 | −41.44 | −193.14 | −384.81 | no |
| −2.0 | 16.491 | 1.59 | 1.535 | 0.19 | 4.157 | 25.79 | −42.33 | −194.86 | −387.38 | yes |
| −1.0 | 16.659 | 0.39 | 0.751 | 0.24 | 4.095 | 25.40 | −43.33 | −196.78 | −390.24 | yes |
| 0.0 | 16.828 | 0.00 | 0.000 | 0.24 | 4.027 | 24.98 | −44.64 | −199.31 | −394.00 | yes |
| 1.0 | 16.996 | 0.37 | −0.705 | 0.23 | 3.962 | 24.58 | −45.89 | −201.74 | −397.63 | yes |
| 2.0 | 17.164 | 1.47 | −1.373 | 0.23 | 3.899 | 24.18 | −47.09 | −204.06 | −401.09 | yes |
| 3.5 | 17.416 | 4.37 | −2.302 | 0.23 | 3.803 | 23.59 | −49.02 | −207.81 | −406.68 | yes |
| 5.0 | 17.669 | 8.68 | −3.150 | 0.23 | 3.708 | 23.01 | −51.00 | −211.66 | −412.43 | yes |
| 7.0 | 18.005 | 16.38 | −4.165 | 0.22 | 3.586 | 22.24 | −53.70 | −216.92 | −420.28 | yes |
| 9.5 | 18.426 | 28.80 | −5.261 | 0.21 | 3.438 | 21.32 | −57.11 | −223.58 | −430.22 | yes |

Modes that are imaginary or under 0.1 THz are left out of the sums, and take their entropy with them. So the fit uses the longest run of volumes round the static one in which a real lowest mode keeps a third of its frequency, the share that is left out changes by under 0.05%, the cell relaxed, and the results lie on smooth curves.

The static energy is fitted by a third-order Birch–Murnaghan curve, which gives the calculated pressures within 0.02 GPa, and the phonons' free energy by a parabola, which misses it at 300 K by at most 0.102 meV per atom. Their sum F is least at the equilibrium volume. There B = V·∂²F/∂V², α = (∂s/∂V)/B with s the entropy, and Cp = Cv + T·V·B·α².

| T (K) | Volume (Å³/atom) | B (GPa) | α volume (10⁻⁶/K) | The same to first order | Cp (J/(K mol of atoms)) |
| --- | --- | --- | --- | --- | --- |
| 0 | 16.9172 | 71.4 | 0.0 | 0.0 | 0.000 |
| 50 | 16.9230 | 71.0 | 19.3 | 23.8 | 10.442 |
| 75 | 16.9337 | 70.5 | 30.4 | 34.8 | 15.214 |
| 100 | 16.9482 | 70.0 | 37.8 | 41.8 | 18.310 |
| 125 | 16.9651 | 69.4 | 42.8 | 46.2 | 20.296 |
| 150 | 16.9840 | 68.8 | 46.2 | 49.1 | 21.608 |
| 200 | 17.0256 | 67.5 | 50.8 | 52.4 | 23.165 |
| 250 | 17.0701 | 66.2 | 53.8 | 54.1 | 24.033 |
| 300 | 17.1175 | 64.8 | 56.3 | 55.0 | 24.594 |
| 350 | 17.1664 | 63.5 | 58.5 | 55.6 | 25.004 |
| 400 | 17.2176 | 62.1 | 60.6 | 56.0 | 25.334 |
| 450 | 17.2709 | 60.7 | 62.7 | 56.3 | 25.623 |
| 500 | 17.3260 | 59.3 | 64.8 | 56.5 | 25.891 |
| 600 | 17.4426 | 56.3 | 69.4 | 56.8 | 26.412 |
| 700 | 17.5684 | 53.3 | 74.5 | 56.9 | 26.962 |
| 800 | 17.7048 | 50.2 | 80.4 | 57.0 | 27.583 |
| 900 | 17.8538 | 46.9 | 87.5 | 57.1 | 28.318 |
| 1000 | 18.0183 | 43.4 | 96.1 | none | 29.217 |

#### Error bars

The first-order calculation was repeated with a supercell of 1008 atoms, a mesh of 8×4×4 and strains of ±1.0%. Its lowest mode is 0.33 THz. At 300 K the two runs give the following.

| Run | α along a (10⁻⁶/K) | along b | along c | α volume | γ = αBV/Cv | Static B (GPa) | Cp (J/(K mol of atoms)) | Entropy (J/(K mol of atoms)) |
| --- | --- | --- | --- | --- | --- | --- | --- | --- |
| Main | 23.51 | 17.14 | 15.51 | 55.03 | 1.70 | 72.72 | 24.60 | 40.37 |
| Repeated | 13.75 | 15.25 | 21.93 | 49.74 | 1.53 | 72.64 | 24.52 | 40.38 |

The fit over volume was repeated without an outer volume.

| Fit | B (GPa) | α volume (10⁻⁶/K) |
| --- | --- | --- |
| All volumes | 64.85 | 56.30 |
| Without the smallest | 65.35 | 56.71 |
| Without the largest | 64.38 | 56.69 |

| Value | Source | Arithmetic | Change |
| --- | --- | --- | --- |
| Volume expansion, first order (10⁻⁶/K) | supercell, mesh and strain | 49.74 − 55.03 | −5.29 |
| Volume expansion, first order (10⁻⁶/K) | the two theories | 56.30 − 55.03 | 1.27 |
| Volume expansion, quasi-harmonic over volume (10⁻⁶/K) | the two theories | 55.03 − 56.30 | −1.27 |
| Volume expansion, quasi-harmonic over volume (10⁻⁶/K) | the fit's range | 56.71 − 56.30 | 0.41 |
| Grüneisen parameter, αBV/Cv | supercell, mesh and strain | 1.53 − 1.70 | −0.17 |
| Grüneisen parameter, αBV/Cv | the two theories | 1.27 × 0.0308, which is BV/Cv in 10⁶ K | 0.04 |
| Cp (J/(K mol of atoms)) | supercell, mesh and strain | 24.52 − 24.60 | −0.08 |
| Cp (J/(K mol of atoms)) | the expansion's bar | 2 × 5.44/55.03 × 0.70, which is Cp − Cv | 0.14 |
| Vibrational entropy (J/(K mol of atoms)) | supercell, mesh and strain | 40.38 − 40.37 | 0.01 |
| Static bulk modulus (GPa) | supercell, mesh and strain | 72.64 − 72.72 | −0.08 |
| Bulk modulus, quasi-harmonic over volume (GPa) | the fit's range | 65.35 − 64.85 | 0.50 |

A value's bar is the root of the sum of the squares of its changes, and at least one in the last place that is printed.

### The polymorph's values

| At 300 K | Value | Error bar | The bar covers | Spread among orderings |
| --- | --- | --- | --- | --- |
| Volume expansion, first order (10⁻⁶/K) | 52.2 | ±7.4 | supercell, mesh and strain; the two theories | 1.1 |
| Volume expansion, quasi-harmonic over volume (10⁻⁶/K) | 58.8 | ±6.6 | the two theories; the fit's range | 0.9 |
| Grüneisen parameter, αBV/Cv | 1.59 | ±0.23 | supercell, mesh and strain; the two theories | 0.04 |
| Cp (J/(K mol of atoms)) | 24.63 | ±0.22 | supercell, mesh and strain; the expansion's bar | 0.01 |
| Vibrational entropy (J/(K mol of atoms)) | 40.25 | ±0.01 | supercell, mesh and strain | 0.05 |
| Static bulk modulus (GPa) | 72.2 | ±0.1 | supercell, mesh and strain | 0.2 |
| Bulk modulus, quasi-harmonic over volume (GPa) | 64.1 | ±0.2 | the fit's range | 0.3 |
| Cp (J/(g K)) | 0.364 | ±0.003 | supercell, mesh and strain; the expansion's bar | 0.000 |
| Debye temperature of the hot limit, from the mean square frequency (K) | 280 | not calculated | nothing | 0 |

The linear expansion of ordering F2-183 at 300 K, to first order and in 10⁻⁶/K, is:

| Run | Along a | Along b | Along c | Least principal value | Middle | Greatest |
| --- | --- | --- | --- | --- | --- | --- |
| Main | 7.4 | 13.1 | 29.4 | 3.2 | 17.2 | 31.4 |
| Repeated with other settings | 8.4 | 12.8 | 27.6 | 1.4 | 18.5 | 29.4 |

As a test, six supercells were drawn from the harmonic phonons' own distribution of displacements, with zero-point motion. This is the rms force that the harmonic constants miss in them, as a share of the whole, at the first of 100, 300 and 600 K where it passes 40%. The test's supercell is smaller than the phonons', and has harmonic constants of its own. A large share need not shift an element's mean frequency much.

| T (K) | All atoms of ordering F2-183 | Co | Zn | Ga |
| --- | --- | --- | --- | --- |
| 300 | 37% | 25% | 42% | 39% |
| 600 | 57% | 34% | 66% | 56% |

| T (K) | All atoms of ordering F2-567 | Co | Ga | Zn |
| --- | --- | --- | --- | --- |
| 300 | 37% | 27% | 37% | 44% |
| 600 | 54% | 34% | 54% | 62% |

Each error bar is the weighted mean of the orderings' own. No bar covers anharmonicity beyond the quasi-harmonic level or the functional's error. In ordering F2-183 57% of the rms force at 600 K isn't harmonic, so its values at that temperature and above are rough. For Zn in ordering F2-183 42% of the rms force isn't harmonic at 300 K, so that element's motion is rough from there. In ordering F2-567 54% of the rms force at 600 K isn't harmonic, so its values at that temperature and above are rough. For Zn in ordering F2-567 44% of the rms force isn't harmonic at 300 K, so that element's motion is rough from there. Values above room temperature assume that the phase survives. The electrons' heat capacity is left out.

## Optical properties of Zn3Ga8Co in polymorph F2

Values are weighted means over 2 orderings of this polymorph, ordering F2-183 (P1) (85%) and ordering F2-2 (P-1) (2%), which together stand for 87% of its weight at 300 K. Each one's share includes the orderings that it stands for, which have no DFT of their own.

### Ordering F2-183 (P1)

#### Set-up

The cell has 48 atoms, and these vectors in Å, which fix the axes x, y and z and all fractional coordinates: a₁ = (6.4118, 0.0015, -0.0022); a₂ = (0.4732, 10.8360, 0.0162); a₃ = (1.1330, 4.1914, 11.2856). The ground state is that of r²SCAN+rVV10 in VASP, at 600 eV on a 4×3×2 mesh, with 628 valence electrons.

```
       N       E                     dE             d eps       ncg     rms          rms(c)
DAV:   1    -0.515772224527E+03   -0.51577E+03   -0.24151E+01 17840   0.664E+01    0.225E+01
DAV:   2    -0.578683995163E+03   -0.62912E+02   -0.90128E+01 15290   0.244E+02    0.942E+01
DAV:   3    -0.510655835768E+03    0.68028E+02   -0.40052E+01 17020   0.824E+01    0.140E+01
DAV:   4    -0.510918111127E+03   -0.26228E+00   -0.63971E+00 18060   0.295E+01    0.869E+00
DAV:   5    -0.510621895305E+03    0.29622E+00   -0.19168E+00 18060   0.147E+01    0.743E+00
DAV:   6    -0.510756753289E+03   -0.13486E+00   -0.97139E-01 20160   0.455E+00    0.926E+00
DAV:   7    -0.510554570314E+03    0.20218E+00   -0.55259E-01 16780   0.119E+01    0.100E+01
DAV:   8    -0.510589867160E+03   -0.35297E-01   -0.47286E-01 17940   0.428E+00    0.118E+01
DAV:   9    -0.510613178104E+03   -0.23311E-01   -0.23144E-01 15450   0.391E+00    0.128E+01
DAV:  10    -0.510658649830E+03   -0.45472E-01   -0.19669E-01 19440   0.614E+00    0.139E+01
DAV:  11    -0.510658324417E+03    0.32541E-03   -0.13140E-01 17760   0.549E+00    0.142E+01
DAV:  12    -0.510681874102E+03   -0.23550E-01   -0.10821E-01 16660   0.293E+00    0.148E+01
DAV:  13    -0.510689471951E+03   -0.75978E-02   -0.62647E-02 16370   0.166E+00    0.154E+01
DAV:  14    -0.510694341158E+03   -0.48692E-02   -0.43603E-02 20160   0.110E+00    0.160E+01
DAV:  15    -0.510693012803E+03    0.13284E-02   -0.26156E-02 19770   0.106E+00    0.168E+01
DAV:  16    -0.510695122687E+03   -0.21099E-02   -0.15374E-02 16530   0.102E+00    0.168E+01
DAV:  17    -0.510698073813E+03   -0.29511E-02   -0.13129E-02 20140   0.568E-01    0.169E+01
DAV:  18    -0.510701783413E+03   -0.37096E-02   -0.84983E-03 16800   0.746E-01    0.168E+01
DAV:  19    -0.510707054240E+03   -0.52708E-02   -0.62857E-03 16140   0.483E-01    0.166E+01
DAV:  20    -0.510703711729E+03    0.33425E-02   -0.37123E-03 15000   0.523E-01    0.173E+01
DAV:  21    -0.510706118790E+03   -0.24071E-02   -0.30371E-03 16010   0.424E-01    0.169E+01
DAV:  22    -0.510706374944E+03   -0.25615E-03   -0.26651E-03 18070   0.322E-01    0.165E+01
DAV:  23    -0.510706050568E+03    0.32438E-03   -0.23801E-03 15210   0.353E-01    0.160E+01
DAV:  24    -0.510706401900E+03   -0.35133E-03   -0.22275E-03 15120   0.329E-01    0.154E+01
DAV:  25    -0.510702203002E+03    0.41989E-02   -0.84978E-03 14600   0.972E-01    0.130E+01
DAV:  26    -0.510697694950E+03    0.45081E-02   -0.13807E-02 14520   0.116E+00    0.117E+01
DAV:  27    -0.510698455213E+03   -0.76026E-03   -0.94438E-03 17130   0.500E-01    0.118E+01
DAV:  28    -0.510698872819E+03   -0.41761E-03   -0.47220E-03 19750   0.384E-01    0.122E+01
DAV:  29    -0.510696786842E+03    0.20860E-02   -0.34657E-03 16170   0.447E-01    0.122E+01
DAV:  30    -0.510688458352E+03    0.83285E-02   -0.17447E-02 14390   0.185E+00    0.106E+01
DAV:  31    -0.510690418752E+03   -0.19604E-02   -0.20445E-02 16120   0.846E-01    0.102E+01
DAV:  32    -0.510691907123E+03   -0.14884E-02   -0.11255E-02 17830   0.653E-01    0.105E+01
DAV:  33    -0.510691031891E+03    0.87523E-03   -0.59047E-03 18220   0.433E-01    0.110E+01
DAV:  34    -0.510691365504E+03   -0.33361E-03   -0.42316E-03 18260   0.378E-01    0.112E+01
DAV:  35    -0.510691077939E+03    0.28756E-03   -0.28643E-03 13590   0.367E-01    0.115E+01
DAV:  36    -0.510693003292E+03   -0.19254E-02   -0.26734E-03 14660   0.346E-01    0.113E+01
DAV:  37    -0.510695019589E+03   -0.20163E-02   -0.26767E-03 14940   0.295E-01    0.112E+01
DAV:  38    -0.510691797043E+03    0.32225E-02   -0.15616E-03 14330   0.413E-01    0.117E+01
DAV:  39    -0.510695909563E+03   -0.41125E-02   -0.47013E-03 15790   0.237E-01    0.112E+01
DAV:  40    -0.510696486412E+03   -0.57685E-03   -0.23551E-03 15260   0.298E-01    0.112E+01
DAV:  41    -0.510697091396E+03   -0.60498E-03   -0.22146E-03 13410   0.257E-01    0.111E+01
DAV:  42    -0.510698460544E+03   -0.13691E-02   -0.22727E-03 15050   0.354E-01    0.106E+01
DAV:  43    -0.510698813565E+03   -0.35302E-03   -0.18012E-03 16060   0.240E-01    0.107E+01
DAV:  44    -0.510698685684E+03    0.12788E-03   -0.11516E-03 14620   0.295E-01    0.109E+01
DAV:  45    -0.510692885716E+03    0.58000E-02   -0.90288E-04 13820   0.438E-01    0.122E+01
DAV:  46    -0.510690819434E+03    0.20663E-02   -0.11757E-03 14390   0.327E-01    0.128E+01
DAV:  47    -0.510676196361E+03    0.14623E-01   -0.85633E-02 13980   0.548E+00    0.675E+00
DAV:  48    -0.510679366471E+03   -0.31701E-02   -0.31004E-02 18290   0.977E-01    0.800E+00
DAV:  49    -0.510681015207E+03   -0.16487E-02   -0.10045E-02 18930   0.681E-01    0.920E+00
DAV:  50    -0.510681266078E+03   -0.25087E-03   -0.51124E-03 16600   0.464E-01    0.957E+00
DAV:  51    -0.510681620099E+03   -0.35402E-03   -0.31677E-03 17920   0.389E-01    0.101E+01
DAV:  52    -0.510681876139E+03   -0.25604E-03   -0.18793E-03 14410   0.484E-01    0.112E+01
DAV:  53    -0.510681542493E+03    0.33365E-03   -0.16060E-03 15200   0.338E-01    0.109E+01
DAV:  54    -0.510681479642E+03    0.62850E-04   -0.10386E-03 14470   0.274E-01    0.108E+01
DAV:  55    -0.510681774114E+03   -0.29447E-03   -0.70888E-04 13970   0.494E-01    0.117E+01
DAV:  56    -0.510681687658E+03    0.86456E-04   -0.20622E-04 13710   0.178E-01    0.126E+01
DAV:  57    -0.510677755236E+03    0.39324E-02   -0.45007E-03 13060   0.143E+00    0.880E+00
DAV:  58    -0.510678042081E+03   -0.28684E-03   -0.50797E-03 13830   0.116E+00    0.899E+00
DAV:  59    -0.510674349871E+03    0.36922E-02   -0.44665E-03 14940   0.581E-01    0.683E+00
DAV:  60    -0.510673170027E+03    0.11798E-02   -0.17200E-03 14080   0.566E-01    0.618E+00
DAV:  61    -0.510671866246E+03    0.13038E-02   -0.14356E-03 17750   0.187E-01    0.558E+00
DAV:  62    -0.510672642656E+03   -0.77641E-03   -0.13950E-03 13310   0.788E-01    0.603E+00
DAV:  63    -0.510676744447E+03   -0.41018E-02   -0.86269E-04 15270   0.366E-01    0.817E+00
DAV:  64    -0.510670984623E+03    0.57598E-02   -0.70451E-04 14010   0.451E-01    0.530E+00
DAV:  65    -0.510665325004E+03    0.56596E-02   -0.21293E-03 13540   0.604E-01    0.220E+00
DAV:  66    -0.510662882196E+03    0.24428E-02   -0.23980E-03 14120   0.548E-01    0.745E-01
DAV:  67    -0.510661865765E+03    0.10164E-02   -0.24038E-03 15680   0.383E-01    0.538E-01
DAV:  68    -0.510662928132E+03   -0.10624E-02   -0.12682E-03 13650   0.575E-01    0.959E-01
DAV:  69    -0.510665905373E+03   -0.29772E-02   -0.14126E-03 14330   0.526E-01    0.273E+00
DAV:  70    -0.510664909700E+03    0.99567E-03   -0.95448E-04 15700   0.209E-01    0.225E+00
DAV:  71    -0.510664829230E+03    0.80470E-04   -0.13560E-04 12420   0.155E-01    0.224E+00
DAV:  72    -0.510662814176E+03    0.20151E-02   -0.33691E-04 13210   0.462E-01    0.130E+00
DAV:  73    -0.510662898957E+03   -0.84780E-04   -0.35750E-04 15470   0.174E-01    0.131E+00
DAV:  74    -0.510662957158E+03   -0.58201E-04   -0.26979E-04 17120   0.153E-01    0.133E+00
DAV:  75    -0.510663145398E+03   -0.18824E-03   -0.77517E-05  9150   0.808E-02    0.143E+00
DAV:  76    -0.510663508215E+03   -0.36282E-03   -0.11136E-04 11840   0.147E-01    0.162E+00
DAV:  77    -0.510662596121E+03    0.91209E-03   -0.16111E-04 10970   0.245E-01    0.112E+00
DAV:  78    -0.510662353776E+03    0.24235E-03   -0.33538E-05  7450   0.518E-02    0.977E-01
DAV:  79    -0.510662127324E+03    0.22645E-03   -0.24696E-05  7470   0.642E-02    0.840E-01
DAV:  80    -0.510661812184E+03    0.31514E-03   -0.10301E-04  7950   0.611E-02    0.584E-01
DAV:  81    -0.510661752954E+03    0.59230E-04   -0.64002E-05  8070   0.653E-02    0.524E-01
DAV:  82    -0.510661393698E+03    0.35926E-03   -0.29127E-04 13100   0.201E-01    0.184E-01
DAV:  83    -0.510661352860E+03    0.40838E-04   -0.23791E-04 13370   0.930E-02    0.733E-02
DAV:  84    -0.510661332615E+03    0.20245E-04   -0.10962E-04 10680   0.697E-02    0.316E-02
DAV:  85    -0.510661367224E+03   -0.34609E-04   -0.43013E-05  8800   0.693E-02    0.331E-02
DAV:  86    -0.510661393914E+03   -0.26690E-04   -0.13943E-05  7140   0.529E-02    0.422E-02
DAV:  87    -0.510661409390E+03   -0.15476E-04   -0.10355E-05  6970   0.526E-02    0.402E-02
DAV:  88    -0.510661385309E+03    0.24082E-04   -0.79050E-06  6780   0.390E-02    0.197E-02
DAV:  89    -0.510661382864E+03    0.24453E-05   -0.58978E-06  6740   0.371E-02
   1 F= -.51066138E+03 E0= -.51063265E+03  d E =-.574728E-01
```

Its density was then held while many empty bands were found on other meshes. ε₂ is the sum of the squared dipoles of all the vertical transitions at each energy, broadened by Gaussians of 0.2 eV, and ε₁ follows from it by the Kramers–Kronig relation. This treats electrons and holes as independent, so it has no excitons, no local fields and no transitions that need a phonon. These are the optical run's main settings.

```
ENCUT = 600
NBANDS = 538
ISMEAR = 0
SIGMA = 0.2
METAGGA = R2SCAN
LUSE_VDW = True
BPARAM = 11.95
CPARAM = 0.0093
ICHARG = 11
LOPTICS = True
OMEGAMAX = 120
NEDOS = 12001
CSHIFT = 0.01
```

#### Convergence

Bands cross the Fermi level, so there is no gap, and the free electrons screen light with a plasma energy ωp, which their velocities at the Fermi level set. The run has no spin. Magnetic order or a larger cell, which it doesn't allow, could open a gap. A run is complete up to its top band's lowest level, measured from the Fermi level, and VASP rounds the number of bands up to suit its processors.

On the 2×2×2 mesh VASP gives this tensor of ωp², in eV²:

```
 plasma frequency squared (from intraband transitions)
       0.000      -0.000      -0.000
      -0.000       0.000       0.000
      -0.000       0.000       0.000
```

On the 3×2×2 mesh VASP gives this tensor of ωp², in eV²:

```
 plasma frequency squared (from intraband transitions)
       4.234       1.120       0.247
       1.120       7.784      -1.980
       0.247      -1.980       3.208
```

On the 4×2×2 mesh VASP gives this tensor of ωp², in eV²:

```
 plasma frequency squared (from intraband transitions)
       4.103       0.318      -0.563
       0.318       1.946      -0.422
      -0.563      -0.422       2.405
```

| Mesh | Distinct points | Bands | Complete to (eV) | ωp² along x (eV²) | Along y | Along z |
| --- | --- | --- | --- | --- | --- | --- |
| 2×2×2 | 8 | 540 | 18.29 | 0.00 | 0.00 | 0.00 |
| 3×2×2 | 8 | 540 | 18.21 | 4.23 | 7.78 | 3.21 |
| 4×2×2 | 12 | 540 | 17.86 | 4.10 | 1.95 | 2.40 |

A metal's sums are rough, so the meshes are averaged. Symmetry cancels the velocity at every point of the 2×2×2 mesh, so its ωp² is left out of the mean, and it takes the others'. The free electrons add −ωp² / (ω (ω + iγ)) to the tensor, with an assumed damping γ of 0.1 eV. VASP's mean ωp² is 3.947 eV², whose root is 1.99 eV.

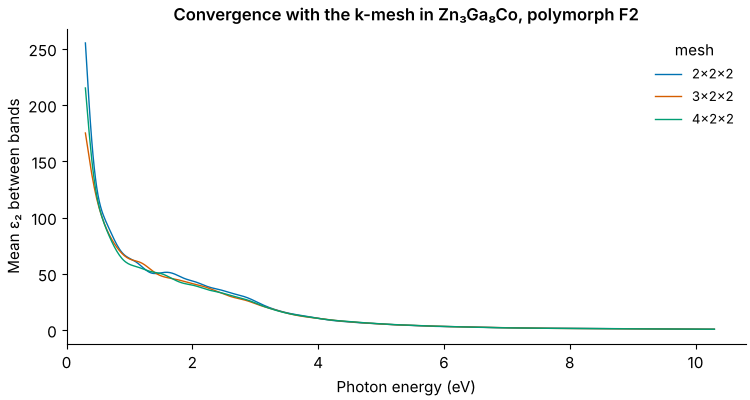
Ordering F2-183 (P1). The mean ε₂ of transitions between bands on each k-mesh, as calculated, with no shift and no further smoothing.

#### The spectrum

 These are rows of VASP's imaginary part, every 0.1 eV and then every 0.5, on the 4×2×2 mesh, which has only the transitions between bands.

```
  frequency dependent IMAGINARY DIELECTRIC FUNCTION (independent particle, no local field effects) density-density
     E(ev)      X         Y         Z
    0.100000  222.619542  196.763296  159.022362
    0.200000  297.246711  261.961383  217.191726
    0.300000  244.111190  217.685167  183.597095
    0.400000  164.383295  159.651842  132.178734
    0.500000  110.734074  128.160089  102.864386
    0.600000   82.534945  110.931069   89.859553
    0.700000   67.441877   94.847991   80.431381
    0.800000   59.933876   78.754444   71.329345
    0.900000   58.282514   65.435326   63.667903
    1.000000   59.405029   57.289080   58.612782
    1.100000   59.604116   54.114028   55.848280
    1.200000   57.469892   52.698038   53.660157
    1.300000   54.867463   50.611473   52.161681
    1.400000   53.541604   48.229888   52.214560
    1.500000   52.018521   46.049176   52.529329
    1.600000   48.475641   43.663660   51.850955
    1.700000   43.917886   41.309616   50.093698
    1.800000   40.577504   39.500314   47.678226
    1.900000   39.213907   38.061125   45.785614
    2.000000   38.784663   36.578713   44.472139
    2.100000   38.159481   35.038272   42.086180
    2.200000   37.439024   33.794160   38.441453
    2.300000   37.089891   32.931985   35.116366
    2.400000   36.552562   32.094431   32.935856
    2.500000   35.053587   30.819441   31.693482
    2.600000   32.895623   29.034887   30.888899
    2.700000   30.799798   27.255789   30.097297
    2.800000   28.837347   25.805250   29.123828
    2.900000   26.766876   24.304589   27.644233
    3.000000   24.670689   22.353163   25.309844
    3.100000   22.723117   20.255497   22.518744
    3.200000   20.840255   18.543818   20.019940
    3.300000   18.948765   17.160971   17.974397
    3.400000   17.166307   15.863045   16.235227
    3.500000   15.565623   14.742193   14.791266
    3.600000   14.178756   13.855063   13.621015
    3.700000   13.066641   13.047951   12.612186
    3.800000   12.176071   12.193805   11.709120
    3.900000   11.327705   11.291393   10.917234
    4.000000   10.399486   10.424702   10.229233
    4.100000    9.450184    9.647843    9.653906
    4.200000    8.642705    8.942523    9.206589
    4.300000    8.056350    8.312704    8.835653
    4.400000    7.620914    7.810181    8.396599
    4.500000    7.194648    7.432680    7.818411
    4.600000    6.741026    7.087525    7.227940
    4.700000    6.349612    6.701959    6.744280
    4.800000    6.020168    6.281831    6.339748
    4.900000    5.692284    5.864114    5.961096
    5.000000    5.383249    5.473572    5.604040
    5.100000    5.084154    5.127788    5.283875
    5.200000    4.757737    4.852632    5.010030
    5.300000    4.442715    4.634689    4.779760
    5.400000    4.177756    4.410675    4.584639
    5.500000    3.948793    4.136657    4.394669
    5.600000    3.765508    3.821142    4.156730
    5.700000    3.660138    3.521785    3.868702
    5.800000    3.606071    3.308609    3.609180
    5.900000    3.520230    3.192962    3.441463
    6.000000    3.367988    3.107618    3.322677
    6.100000    3.194732    2.987327    3.169103
    6.200000    3.021560    2.836009    2.972206
    6.300000    2.820813    2.691646    2.791858
    6.400000    2.603421    2.575945    2.662064
    6.500000    2.420653    2.479994    2.551881
    6.600000    2.296901    2.378638    2.423197
    6.700000    2.211039    2.262077    2.280349
    6.800000    2.128649    2.148141    2.156662
    6.900000    2.041025    2.056074    2.066246
    7.000000    1.966496    1.973612    1.984376
    7.100000    1.911983    1.878333    1.889151
    7.200000    1.866751    1.775322    1.791105
    7.300000    1.821457    1.684261    1.711335
    7.400000    1.761260    1.613296    1.654337
    7.500000    1.676341    1.559324    1.606235
    7.600000    1.588755    1.519340    1.560026
    7.700000    1.526903    1.489893    1.523667
    7.800000    1.485294    1.461326    1.501367
    7.900000    1.439519    1.426437    1.484768
    8.000000    1.384798    1.389344    1.461518
    8.100000    1.338029    1.356660    1.428894
    8.200000    1.304855    1.327892    1.394925
    8.300000    1.272318    1.298500    1.365569
    8.400000    1.234541    1.266180    1.333089
    8.500000    1.194163    1.233355    1.283587
    8.600000    1.150514    1.203092    1.222806
    8.700000    1.107577    1.174247    1.177650
    8.800000    1.074502    1.144352    1.157904
    8.900000    1.052003    1.110282    1.140209
    9.000000    1.031888    1.069642    1.101224
    9.100000    1.006078    1.027401    1.046067
    9.200000    0.974018    0.989902    0.994693
    9.300000    0.939986    0.956491    0.956675
    9.400000    0.907075    0.923982    0.928569
    9.500000    0.878666    0.891970    0.902395
    9.600000    0.857402    0.863775    0.873413
    9.700000    0.841880    0.841477    0.844402
    9.800000    0.825374    0.820407    0.819325
    9.900000    0.802232    0.796015    0.795609
   10.000000    0.773422    0.770608    0.770218
   10.100000    0.741273    0.747108    0.746438
   10.200000    0.708240    0.725192    0.725490
   10.300000    0.679148    0.704286    0.702955
   10.500000    0.642177    0.669077    0.651892
   11.000000    0.575160    0.567107    0.591303
   11.500000    0.508564    0.518098    0.520972
   12.000000    0.477331    0.459069    0.490512
   12.500000    0.421373    0.412863    0.435192
   13.000000    0.390911    0.386454    0.402452
   13.500000    0.369020    0.368161    0.381740
   14.000000    0.344050    0.363625    0.368278
   14.500000    0.304751    0.321552    0.332150
   15.000000    0.301340    0.305435    0.314704
   15.500000    0.369249    0.370314    0.375943
   16.000000    0.400581    0.406436    0.403689
   16.500000    0.396655    0.399672    0.402598
   17.000000    0.388294    0.396106    0.387890
   17.500000    0.391309    0.381425    0.395803
```

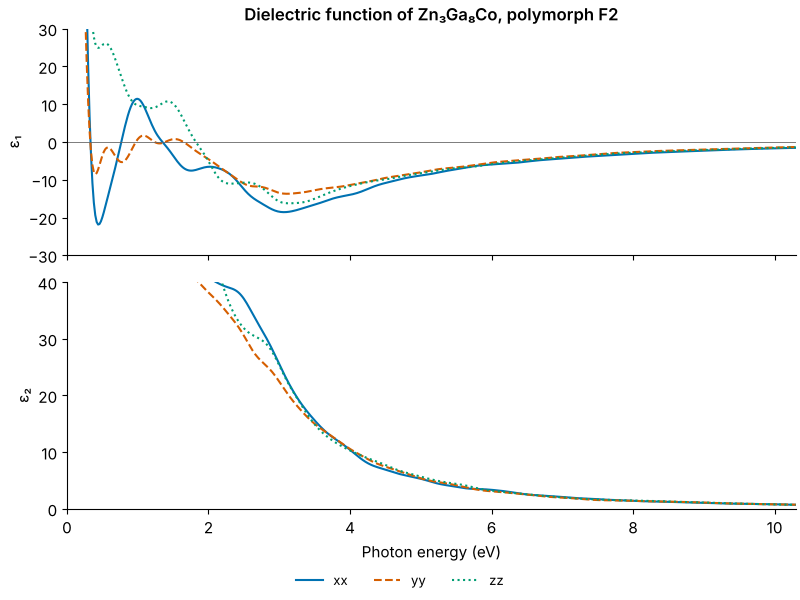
Ordering F2-183 (P1). The real (top) and imaginary (bottom) diagonal parts of the dielectric tensor from independent transitions in r²SCAN+rVV10, with the free electrons' term. It is drawn from 0.1 eV, with the scales cut.

The table gives the tensor that results, in the axes above, each value as a mean over 0.02 eV. The complex index is n + ik = √ε, the absorption coefficient is α = 4πk/λ, and the reflectance face on is |(√ε − 1)/(√ε + 1)|². In the table n, k and α are those of the mean of the tensor's diagonal, and R is the mean over its three principal polarisations.

| Energy (eV) | ε₁ xx | ε₁ yy | ε₁ zz | ε₂ xx | ε₂ yy | ε₂ zz | n | k | α (1/µm) | R (%) |
| --- | --- | --- | --- | --- | --- | --- | --- | --- | --- | --- |
| 0.2 | 127.31 | 78.51 | 105.10 | 365.76 | 306.52 | 215.80 | 14.444 | 10.247 | 20.77 | 83.0 |
| 0.3 | 19.70 | 10.52 | 47.61 | 283.22 | 228.60 | 172.95 | 11.306 | 10.094 | 30.69 | 81.9 |
| 0.4 | -19.36 | -8.55 | 26.07 | 194.29 | 157.15 | 126.28 | 8.906 | 8.940 | 36.25 | 79.7 |
| 0.5 | -19.95 | -3.63 | 25.65 | 136.85 | 118.75 | 99.87 | 7.719 | 7.675 | 38.89 | 77.0 |
| 0.6 | -12.89 | -1.60 | 25.35 | 104.48 | 100.86 | 89.10 | 7.136 | 6.877 | 41.82 | 75.0 |
| 0.7 | -5.44 | -4.24 | 21.02 | 84.41 | 87.03 | 82.66 | 6.655 | 6.364 | 45.15 | 73.3 |
| 0.8 | 2.60 | -5.22 | 15.49 | 72.51 | 73.29 | 75.87 | 6.257 | 5.904 | 47.87 | 71.6 |
| 0.9 | 9.19 | -2.57 | 11.33 | 68.01 | 62.71 | 68.21 | 6.023 | 5.505 | 50.21 | 69.9 |
| 1.0 | 11.42 | 0.72 | 9.68 | 68.15 | 57.20 | 61.25 | 5.912 | 5.261 | 53.32 | 68.7 |
| 1.1 | 8.97 | 1.64 | 9.23 | 68.59 | 54.69 | 56.29 | 5.781 | 5.177 | 57.72 | 68.2 |
| 1.2 | 4.57 | 0.48 | 8.97 | 66.57 | 51.95 | 52.40 | 5.560 | 5.123 | 62.31 | 67.8 |
| 1.3 | 1.17 | -0.38 | 9.67 | 62.84 | 48.16 | 49.47 | 5.343 | 5.006 | 65.96 | 67.2 |
| 1.4 | -1.13 | 0.10 | 10.68 | 59.46 | 44.95 | 48.74 | 5.214 | 4.896 | 69.47 | 66.6 |
| 1.5 | -3.62 | 0.73 | 10.15 | 56.43 | 43.35 | 49.79 | 5.116 | 4.873 | 74.09 | 66.5 |
| 1.6 | -6.06 | 0.45 | 7.59 | 52.72 | 42.65 | 50.83 | 4.970 | 4.903 | 79.51 | 66.7 |
| 1.7 | -7.41 | -0.67 | 3.96 | 48.53 | 41.91 | 50.58 | 4.778 | 4.919 | 84.76 | 66.9 |
| 1.8 | -7.50 | -2.08 | 0.63 | 44.84 | 40.78 | 49.12 | 4.584 | 4.899 | 89.37 | 66.8 |
| 1.9 | -6.95 | -3.36 | -2.10 | 42.31 | 39.42 | 47.52 | 4.424 | 4.869 | 93.77 | 66.7 |
| 2.0 | -6.57 | -4.54 | -5.14 | 40.89 | 38.17 | 45.94 | 4.278 | 4.870 | 98.72 | 66.8 |
| 2.1 | -6.74 | -5.84 | -8.39 | 40.05 | 36.95 | 43.26 | 4.105 | 4.883 | 103.92 | 67.0 |
| 2.2 | -7.37 | -7.21 | -10.47 | 39.43 | 35.58 | 39.52 | 3.920 | 4.870 | 108.58 | 67.3 |
| 2.3 | -8.48 | -8.51 | -11.04 | 38.99 | 34.08 | 36.06 | 3.756 | 4.843 | 112.89 | 67.4 |
| 2.4 | -10.28 | -9.81 | -10.93 | 38.40 | 32.48 | 33.55 | 3.604 | 4.830 | 117.49 | 67.6 |
| 2.5 | -12.51 | -11.03 | -10.74 | 37.06 | 30.55 | 31.86 | 3.438 | 4.821 | 122.17 | 67.9 |
| 2.6 | -14.39 | -11.68 | -10.80 | 34.95 | 28.39 | 30.82 | 3.272 | 4.796 | 126.38 | 68.2 |
| 2.7 | -15.70 | -11.82 | -11.46 | 32.70 | 26.66 | 30.15 | 3.126 | 4.771 | 130.58 | 68.5 |
| 2.8 | -16.83 | -12.13 | -12.80 | 30.53 | 25.44 | 29.28 | 2.977 | 4.773 | 135.46 | 69.1 |
| 2.9 | -17.85 | -12.83 | -14.47 | 28.15 | 24.14 | 27.70 | 2.790 | 4.779 | 140.46 | 69.9 |
| 3.0 | -18.47 | -13.48 | -15.76 | 25.53 | 22.43 | 25.32 | 2.574 | 4.746 | 144.31 | 70.7 |
| 3.1 | -18.56 | -13.71 | -16.22 | 22.97 | 20.59 | 22.77 | 2.369 | 4.666 | 146.62 | 71.3 |
| 3.2 | -18.26 | -13.63 | -16.21 | 20.68 | 18.93 | 20.56 | 2.196 | 4.566 | 148.11 | 71.6 |
| 3.3 | -17.74 | -13.44 | -16.07 | 18.73 | 17.47 | 18.55 | 2.044 | 4.464 | 149.32 | 71.9 |
| 3.4 | -17.17 | -13.15 | -15.70 | 17.07 | 16.13 | 16.60 | 1.906 | 4.356 | 150.10 | 72.1 |
| 3.5 | -16.61 | -12.77 | -15.02 | 15.60 | 14.99 | 14.90 | 1.787 | 4.242 | 150.49 | 72.2 |
| 3.6 | -15.99 | -12.43 | -14.23 | 14.26 | 14.04 | 13.56 | 1.688 | 4.131 | 150.74 | 72.1 |
| 3.7 | -15.33 | -12.18 | -13.47 | 13.14 | 13.17 | 12.50 | 1.605 | 4.030 | 151.12 | 72.0 |
| 3.8 | -14.76 | -11.98 | -12.79 | 12.22 | 12.29 | 11.64 | 1.530 | 3.940 | 151.73 | 72.0 |
| 3.9 | -14.35 | -11.74 | -12.20 | 11.35 | 11.39 | 10.91 | 1.454 | 3.857 | 152.46 | 72.1 |
| 4.0 | -13.99 | -11.40 | -11.68 | 10.40 | 10.55 | 10.28 | 1.378 | 3.776 | 153.08 | 72.2 |
| 4.1 | -13.52 | -11.05 | -11.23 | 9.37 | 9.81 | 9.70 | 1.304 | 3.692 | 153.43 | 72.4 |
| 4.2 | -12.84 | -10.72 | -10.82 | 8.43 | 9.11 | 9.16 | 1.235 | 3.603 | 153.39 | 72.5 |
| 4.3 | -12.06 | -10.33 | -10.45 | 7.74 | 8.44 | 8.69 | 1.180 | 3.513 | 153.10 | 72.4 |
| 4.4 | -11.38 | -9.91 | -10.16 | 7.28 | 7.87 | 8.23 | 1.136 | 3.431 | 153.03 | 72.2 |
| 4.5 | -10.86 | -9.52 | -9.92 | 6.89 | 7.42 | 7.72 | 1.093 | 3.360 | 153.27 | 72.1 |
| 4.6 | -10.39 | -9.21 | -9.60 | 6.49 | 7.01 | 7.18 | 1.047 | 3.291 | 153.42 | 72.1 |
| 4.7 | -9.92 | -8.93 | -9.22 | 6.13 | 6.59 | 6.72 | 1.006 | 3.220 | 153.39 | 72.0 |
| 4.8 | -9.50 | -8.66 | -8.87 | 5.84 | 6.17 | 6.34 | 0.970 | 3.154 | 153.45 | 71.9 |
| 4.9 | -9.17 | -8.36 | -8.56 | 5.58 | 5.75 | 6.01 | 0.934 | 3.093 | 153.62 | 71.9 |
| 5.0 | -8.89 | -8.03 | -8.28 | 5.29 | 5.36 | 5.67 | 0.896 | 3.034 | 153.76 | 72.0 |
| 5.1 | -8.62 | -7.69 | -8.00 | 4.94 | 5.04 | 5.33 | 0.858 | 2.973 | 153.67 | 72.0 |
| 5.2 | -8.28 | -7.35 | -7.70 | 4.57 | 4.79 | 5.03 | 0.825 | 2.908 | 153.28 | 72.0 |
| 5.3 | -7.89 | -7.09 | -7.40 | 4.29 | 4.60 | 4.78 | 0.800 | 2.847 | 152.91 | 71.8 |
| 5.4 | -7.54 | -6.90 | -7.14 | 4.08 | 4.40 | 4.57 | 0.779 | 2.793 | 152.85 | 71.6 |
| 5.5 | -7.23 | -6.73 | -6.93 | 3.87 | 4.15 | 4.40 | 0.754 | 2.745 | 152.99 | 71.6 |
| 5.6 | -6.91 | -6.53 | -6.79 | 3.66 | 3.87 | 4.19 | 0.725 | 2.696 | 153.01 | 71.7 |
| 5.7 | -6.57 | -6.29 | -6.65 | 3.53 | 3.60 | 3.90 | 0.696 | 2.643 | 152.67 | 71.8 |
| 5.8 | -6.29 | -6.02 | -6.41 | 3.48 | 3.36 | 3.60 | 0.673 | 2.587 | 152.05 | 71.6 |
| 5.9 | -6.10 | -5.73 | -6.13 | 3.43 | 3.19 | 3.36 | 0.657 | 2.534 | 151.51 | 71.3 |
| 6.0 | -5.96 | -5.48 | -5.87 | 3.34 | 3.07 | 3.19 | 0.644 | 2.487 | 151.25 | 71.0 |
| 6.1 | -5.83 | -5.28 | -5.65 | 3.21 | 2.98 | 3.05 | 0.629 | 2.446 | 151.25 | 70.8 |
| 6.2 | -5.72 | -5.12 | -5.43 | 3.06 | 2.87 | 2.91 | 0.612 | 2.408 | 151.31 | 70.8 |
| 6.3 | -5.59 | -4.96 | -5.23 | 2.88 | 2.75 | 2.79 | 0.592 | 2.369 | 151.25 | 70.9 |
| 6.4 | -5.41 | -4.81 | -5.06 | 2.68 | 2.63 | 2.69 | 0.572 | 2.328 | 151.03 | 70.9 |
| 6.5 | -5.19 | -4.67 | -4.91 | 2.52 | 2.52 | 2.57 | 0.554 | 2.288 | 150.71 | 71.0 |
| 6.6 | -4.98 | -4.54 | -4.77 | 2.41 | 2.38 | 2.44 | 0.537 | 2.247 | 150.34 | 71.0 |
| 6.7 | -4.80 | -4.40 | -4.61 | 2.33 | 2.24 | 2.31 | 0.520 | 2.207 | 149.88 | 71.0 |
| 6.8 | -4.65 | -4.22 | -4.44 | 2.26 | 2.11 | 2.19 | 0.504 | 2.166 | 149.28 | 71.0 |
| 6.9 | -4.52 | -4.04 | -4.27 | 2.16 | 2.02 | 2.09 | 0.492 | 2.126 | 148.69 | 70.8 |
| 7.0 | -4.38 | -3.90 | -4.12 | 2.06 | 1.97 | 2.00 | 0.481 | 2.090 | 148.28 | 70.6 |
| 7.1 | -4.24 | -3.79 | -3.98 | 1.96 | 1.89 | 1.91 | 0.467 | 2.055 | 147.88 | 70.7 |
| 7.2 | -4.08 | -3.68 | -3.83 | 1.87 | 1.79 | 1.82 | 0.453 | 2.017 | 147.20 | 70.7 |
| 7.3 | -3.94 | -3.54 | -3.67 | 1.82 | 1.68 | 1.74 | 0.442 | 1.978 | 146.35 | 70.5 |
| 7.4 | -3.82 | -3.39 | -3.53 | 1.76 | 1.59 | 1.69 | 0.433 | 1.941 | 145.59 | 70.2 |
| 7.5 | -3.72 | -3.23 | -3.40 | 1.69 | 1.53 | 1.63 | 0.424 | 1.905 | 144.81 | 70.0 |
| 7.6 | -3.59 | -3.08 | -3.27 | 1.61 | 1.49 | 1.58 | 0.418 | 1.868 | 143.87 | 69.6 |
| 7.7 | -3.46 | -2.96 | -3.14 | 1.55 | 1.47 | 1.54 | 0.416 | 1.833 | 143.04 | 68.9 |
| 7.8 | -3.35 | -2.86 | -3.03 | 1.51 | 1.46 | 1.52 | 0.415 | 1.804 | 142.58 | 68.4 |
| 7.9 | -3.26 | -2.78 | -2.94 | 1.45 | 1.43 | 1.50 | 0.410 | 1.777 | 142.31 | 68.0 |
| 8.0 | -3.15 | -2.69 | -2.85 | 1.38 | 1.39 | 1.46 | 0.403 | 1.749 | 141.85 | 67.9 |
| 8.1 | -3.03 | -2.60 | -2.77 | 1.33 | 1.35 | 1.43 | 0.398 | 1.720 | 141.20 | 67.5 |
| 8.2 | -2.92 | -2.51 | -2.69 | 1.31 | 1.32 | 1.39 | 0.396 | 1.692 | 140.64 | 67.0 |
| 8.3 | -2.83 | -2.43 | -2.62 | 1.28 | 1.30 | 1.36 | 0.394 | 1.668 | 140.34 | 66.6 |
| 8.4 | -2.75 | -2.36 | -2.56 | 1.25 | 1.28 | 1.32 | 0.390 | 1.646 | 140.17 | 66.3 |
| 8.5 | -2.68 | -2.29 | -2.50 | 1.21 | 1.25 | 1.27 | 0.384 | 1.625 | 139.95 | 66.2 |
| 8.6 | -2.61 | -2.24 | -2.43 | 1.17 | 1.23 | 1.22 | 0.377 | 1.602 | 139.60 | 66.2 |
| 8.7 | -2.53 | -2.18 | -2.34 | 1.13 | 1.20 | 1.18 | 0.370 | 1.578 | 139.11 | 66.0 |
| 8.8 | -2.45 | -2.13 | -2.26 | 1.09 | 1.17 | 1.15 | 0.365 | 1.555 | 138.67 | 65.8 |
| 8.9 | -2.38 | -2.09 | -2.21 | 1.05 | 1.13 | 1.13 | 0.360 | 1.534 | 138.38 | 65.7 |
| 9.0 | -2.30 | -2.04 | -2.16 | 1.02 | 1.09 | 1.10 | 0.353 | 1.514 | 138.09 | 65.7 |
| 9.1 | -2.23 | -1.98 | -2.10 | 0.99 | 1.03 | 1.05 | 0.344 | 1.492 | 137.60 | 65.9 |
| 9.2 | -2.16 | -1.92 | -2.04 | 0.95 | 0.99 | 1.01 | 0.335 | 1.468 | 136.88 | 65.9 |
| 9.3 | -2.09 | -1.85 | -1.98 | 0.92 | 0.96 | 0.97 | 0.329 | 1.443 | 136.06 | 65.8 |
| 9.4 | -2.02 | -1.79 | -1.91 | 0.90 | 0.92 | 0.93 | 0.323 | 1.419 | 135.23 | 65.6 |
| 9.5 | -1.96 | -1.74 | -1.85 | 0.88 | 0.89 | 0.90 | 0.319 | 1.396 | 134.42 | 65.4 |
| 9.6 | -1.89 | -1.68 | -1.79 | 0.86 | 0.86 | 0.87 | 0.315 | 1.373 | 133.61 | 65.1 |
| 9.7 | -1.83 | -1.62 | -1.73 | 0.84 | 0.84 | 0.85 | 0.312 | 1.351 | 132.82 | 64.8 |
| 9.8 | -1.78 | -1.56 | -1.68 | 0.83 | 0.82 | 0.83 | 0.310 | 1.331 | 132.16 | 64.4 |
| 9.9 | -1.74 | -1.51 | -1.63 | 0.81 | 0.80 | 0.80 | 0.306 | 1.312 | 131.62 | 64.2 |
| 10.0 | -1.69 | -1.47 | -1.58 | 0.78 | 0.78 | 0.77 | 0.301 | 1.293 | 131.04 | 64.2 |
| 10.1 | -1.65 | -1.42 | -1.53 | 0.75 | 0.76 | 0.74 | 0.295 | 1.273 | 130.35 | 64.2 |
| 10.2 | -1.60 | -1.38 | -1.48 | 0.72 | 0.74 | 0.71 | 0.289 | 1.253 | 129.51 | 64.2 |
| 10.5 | -1.44 | -1.25 | -1.32 | 0.65 | 0.67 | 0.64 | 0.275 | 1.189 | 126.51 | 63.7 |
| 11.0 | -1.20 | -1.02 | -1.07 | 0.58 | 0.55 | 0.58 | 0.263 | 1.081 | 120.56 | 61.8 |
| 11.5 | -1.00 | -0.83 | -0.90 | 0.49 | 0.51 | 0.52 | 0.257 | 0.989 | 115.27 | 59.7 |
| 12.0 | -0.81 | -0.67 | -0.73 | 0.46 | 0.46 | 0.48 | 0.260 | 0.896 | 108.98 | 56.5 |
| 12.5 | -0.66 | -0.51 | -0.58 | 0.42 | 0.42 | 0.44 | 0.263 | 0.808 | 102.39 | 53.1 |
| 13.0 | -0.52 | -0.39 | -0.45 | 0.39 | 0.39 | 0.40 | 0.272 | 0.727 | 95.74 | 49.2 |
| 13.5 | -0.40 | -0.26 | -0.32 | 0.37 | 0.37 | 0.38 | 0.293 | 0.641 | 87.66 | 43.6 |
| 14.0 | -0.30 | -0.17 | -0.23 | 0.35 | 0.36 | 0.38 | 0.315 | 0.575 | 81.64 | 38.8 |
| 14.5 | -0.18 | -0.09 | -0.13 | 0.30 | 0.33 | 0.33 | 0.327 | 0.490 | 72.05 | 34.7 |
| 15.0 | -0.03 | 0.05 | 0.00 | 0.30 | 0.30 | 0.31 | 0.394 | 0.386 | 58.65 | 24.8 |
| 15.5 | 0.05 | 0.14 | 0.09 | 0.37 | 0.38 | 0.38 | 0.492 | 0.384 | 60.26 | 17.2 |
| 16.0 | 0.08 | 0.15 | 0.10 | 0.40 | 0.41 | 0.41 | 0.516 | 0.395 | 64.08 | 16.0 |
| 16.5 | 0.10 | 0.16 | 0.14 | 0.40 | 0.40 | 0.40 | 0.525 | 0.377 | 63.13 | 14.9 |
| 17.0 | 0.14 | 0.20 | 0.17 | 0.39 | 0.39 | 0.38 | 0.544 | 0.354 | 61.08 | 13.3 |
| 17.5 | 0.16 | 0.23 | 0.19 | 0.40 | 0.38 | 0.40 | 0.563 | 0.349 | 61.86 | 12.2 |

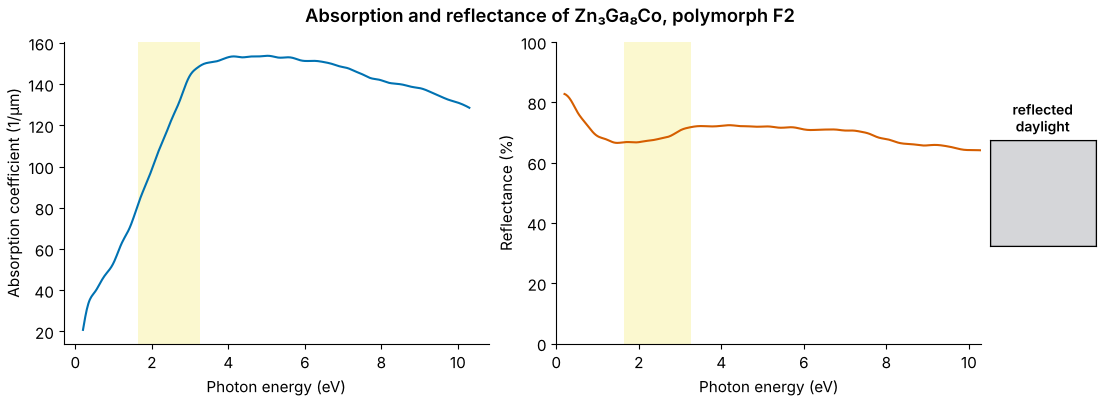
Ordering F2-183 (P1). The absorption coefficient of the mean permittivity (left), and the reflectance face on as a mean over polarisations, smoothed by 0.05 eV (middle). Yellow marks the visible range. The square is the colour of reflected daylight.

Reflected daylight has the CIELAB coordinates L* 86, a* 0, b* -1, which is light grey.

#### Energy loss and films

A fast electron loses energy in proportion to −Im(1/ε), which peaks at a plasmon, where ε₁ passes through zero. A peak at which ε₁ stays far from zero comes from transitions between bands, and the main plasmon can lie above the range shown. Local fields, which are left out, move such peaks.

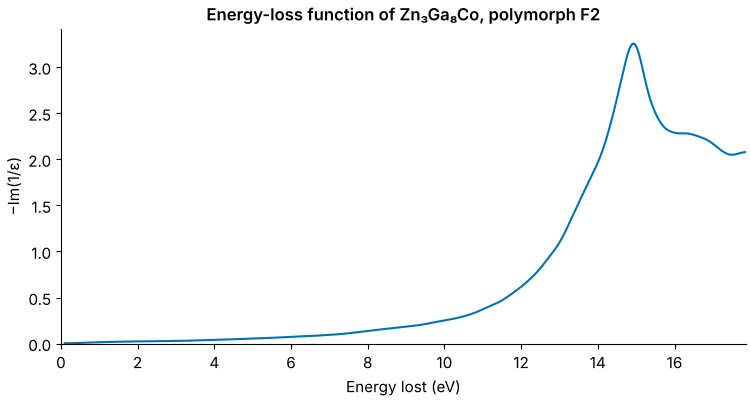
Ordering F2-183 (P1). The loss function of the mean permittivity, as fast electrons would see it at small angles, smoothed by 0.1 eV.

| Peak (eV) | −Im(1/ε) | ε₁ there | ε₂ there |
| --- | --- | --- | --- |
| 14.92 | 3.26 | -0.02 | 0.30 |

A free-standing film of thickness d passes the share |(1 − r²) e^(iδ) / (1 − r² e^(2iδ))|² of the light, with r = (√ε − 1)/(√ε + 1) and δ = 2π √ε d/λ. The table gives it in %, for the mean permittivity.

| Wavelength (nm) | 5 nm | 20 nm | 50 nm |
| --- | --- | --- | --- |
| 193 | 57.0 | 6.9 | 0.1 |
| 248 | 45.0 | 4.4 | 0.0 |
| 355 | 29.4 | 2.4 | 0.0 |
| 405 | 24.2 | 2.0 | 0.0 |
| 486 | 22.7 | 2.4 | 0.1 |
| 589 | 23.0 | 2.9 | 0.1 |
| 656 | 24.0 | 3.4 | 0.2 |
| 1064 | 29.0 | 5.1 | 0.8 |
| 1550 | 32.7 | 6.3 | 1.2 |
| 2500 | 32.6 | 6.2 | 1.3 |

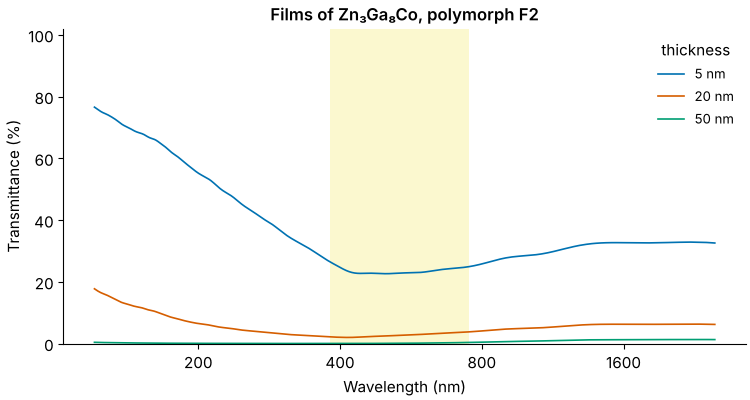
Ordering F2-183 (P1). The transmittance of free-standing films of fine grains. Yellow marks the visible range.

#### Error bars

Each value was found again on each mesh alone. Its error bar is their standard deviation. The meshes are close to each other, and all have the same count along a₂ and a₃, so that covers only part of the sampling's error, and not the smearing, the functional or the assumed damping.

|  | Value | 2×2×2 | 3×2×2 | 4×2×2 | ± |
| --- | --- | --- | --- | --- | --- |
| Plasma energy of the free electrons, as a root mean square (eV) | 1.99 | left out | 2.25 | 1.68 | 0.41 |
| Least principal plasma energy (eV) | 1.50 | left out | 1.50 | 1.30 | 0.14 |
| Greatest principal plasma energy (eV) | 2.40 | left out | 2.95 | 2.09 | 0.61 |
| Reflectance at 193 nm (%) | 71.0 | 71.6 | 70.2 | 71.0 | 0.7 |
| Reflectance at 450 nm (%) | 68.8 | 69.5 | 68.4 | 68.2 | 0.7 |
| Reflectance at 589 nm (%) | 67.1 | 67.9 | 67.0 | 66.3 | 0.8 |
| Reflectance at 1550 nm (%) | 71.6 | 72.6 | 71.1 | 70.8 | 1.0 |

### Ordering F2-2 (P-1)

#### Set-up

The cell has 24 atoms, and these vectors in Å, which fix the axes x, y and z and all fractional coordinates: a₁ = (6.0894, 0.0005, -0.0033); a₂ = (-3.0400, 5.6701, 0.0023); a₃ = (-0.0274, -2.8580, 11.3371). The ground state is that of r²SCAN+rVV10 in VASP, at 600 eV on a 6×6×3 mesh, with 314 valence electrons.

```
       N       E                     dE             d eps       ncg     rms          rms(c)
DAV:   1    -0.257300647407E+03   -0.25730E+03   -0.11774E+01 33500   0.502E+01    0.143E+01
DAV:   2    -0.282355154008E+03   -0.25055E+02   -0.66937E+01 34100   0.197E+02    0.652E+01
DAV:   3    -0.254148676222E+03    0.28206E+02   -0.53661E+01 35660   0.801E+01    0.337E+00
DAV:   4    -0.255462965496E+03   -0.13143E+01   -0.78113E+00 30420   0.963E+00    0.505E+00
DAV:   5    -0.255484671123E+03   -0.21706E-01   -0.87331E-01 36090   0.681E+00    0.714E+00
DAV:   6    -0.255484598667E+03    0.72456E-04   -0.25261E-01 33330   0.433E+00    0.930E+00
DAV:   7    -0.255487975590E+03   -0.33769E-02   -0.14046E-01 39600   0.229E+00    0.938E+00
DAV:   8    -0.255486045822E+03    0.19298E-02   -0.91965E-02 38360   0.200E+00    0.642E+00
DAV:   9    -0.255502203758E+03   -0.16158E-01   -0.22251E-01 38760   0.653E+00    0.798E+00
DAV:  10    -0.255503674236E+03   -0.14705E-02   -0.14511E-01 32180   0.165E+00    0.331E+00
DAV:  11    -0.255508710770E+03   -0.50365E-02   -0.94523E-02 39440   0.132E+00    0.210E+00
DAV:  12    -0.255515906492E+03   -0.71957E-02   -0.46331E-02 33790   0.862E-01    0.286E+00
DAV:  13    -0.255517574125E+03   -0.16676E-02   -0.27968E-02 38260   0.605E-01    0.387E+00
DAV:  14    -0.255518035578E+03   -0.46145E-03   -0.15338E-02 32000   0.492E-01    0.408E+00
DAV:  15    -0.255510392873E+03    0.76427E-02   -0.24428E-02 39770   0.242E+00    0.295E+00
DAV:  16    -0.255508226884E+03    0.21660E-02   -0.11662E-02 31770   0.149E+00    0.280E+00
DAV:  17    -0.255506927755E+03    0.12991E-02   -0.38652E-03 35800   0.487E-01    0.255E+00
DAV:  18    -0.255506738679E+03    0.18908E-03   -0.22001E-03 34430   0.329E-01    0.276E+00
DAV:  19    -0.255506533623E+03    0.20506E-03   -0.13165E-03 28020   0.397E-01    0.317E+00
DAV:  20    -0.255504360640E+03    0.21730E-02   -0.14701E-03 31480   0.552E-01    0.256E+00
DAV:  21    -0.255501188224E+03    0.31724E-02   -0.28257E-03 32430   0.784E-01    0.805E-01
DAV:  22    -0.255501219133E+03   -0.30908E-04   -0.88282E-04 32840   0.255E-01    0.592E-01
DAV:  23    -0.255501279392E+03   -0.60259E-04   -0.30674E-04 29370   0.120E-01    0.509E-01
DAV:  24    -0.255500939532E+03    0.33986E-03   -0.25767E-04 28580   0.211E-01    0.216E-01
DAV:  25    -0.255500880526E+03    0.59006E-04   -0.16587E-04 27450   0.196E-01    0.158E-01
DAV:  26    -0.255501061606E+03   -0.18108E-03   -0.22391E-04 32530   0.289E-01    0.186E-01
DAV:  27    -0.255501095737E+03   -0.34132E-04   -0.74147E-05 26510   0.894E-02    0.242E-01
DAV:  28    -0.255501000658E+03    0.95079E-04   -0.75489E-05 22590   0.122E-01    0.138E-01
DAV:  29    -0.255501007548E+03   -0.68901E-05   -0.89176E-06 15430   0.648E-02
   1 F= -.25550101E+03 E0= -.25548769E+03  d E =-.266360E-01
```

Its density was then held while many empty bands were found on other meshes. ε₂ is the sum of the squared dipoles of all the vertical transitions at each energy, broadened by Gaussians of 0.2 eV, and ε₁ follows from it by the Kramers–Kronig relation. This treats electrons and holes as independent, so it has no excitons, no local fields and no transitions that need a phonon. These are the optical run's main settings.

```
ENCUT = 600
NBANDS = 279
ISMEAR = 0
SIGMA = 0.2
METAGGA = R2SCAN
LUSE_VDW = True
BPARAM = 11.95
CPARAM = 0.0093
ICHARG = 11
LOPTICS = True
OMEGAMAX = 120
NEDOS = 12001
CSHIFT = 0.01
```

#### Convergence

Bands cross the Fermi level, so there is no gap, and the free electrons screen light with a plasma energy ωp, which their velocities at the Fermi level set. The run has no spin. Magnetic order or a larger cell, which it doesn't allow, could open a gap. A run is complete up to its top band's lowest level, measured from the Fermi level, and VASP rounds the number of bands up to suit its processors.

On the 4×4×2 mesh VASP gives this tensor of ωp², in eV²:

```
 plasma frequency squared (from intraband transitions)
      10.014      -0.108       0.026
      -0.108       8.447       1.106
       0.026       1.106       7.252
```

On the 5×4×2 mesh VASP gives this tensor of ωp², in eV²:

```
 plasma frequency squared (from intraband transitions)
      10.942       1.036      -0.750
       1.036      11.580       2.041
      -0.750       2.041       8.286
```

On the 5×5×2 mesh VASP gives this tensor of ωp², in eV²:

```
 plasma frequency squared (from intraband transitions)
      14.365       1.834      -0.198
       1.834      15.079       0.280
      -0.198       0.280      10.453
```

| Mesh | Distinct points | Bands | Complete to (eV) | ωp² along x (eV²) | Along y | Along z |
| --- | --- | --- | --- | --- | --- | --- |
| 4×4×2 | 20 | 280 | 18.92 | 10.01 | 8.45 | 7.25 |
| 5×4×2 | 22 | 280 | 18.96 | 10.94 | 11.58 | 8.29 |
| 5×5×2 | 26 | 300 | 21.63 | 14.37 | 15.08 | 10.45 |

A metal's sums are rough, so the meshes are averaged. The free electrons add −ωp² / (ω (ω + iγ)) to the tensor, with an assumed damping γ of 0.1 eV. VASP's mean ωp² is 10.713 eV², whose root is 3.27 eV. That is rough, and its filling is smeared by 0.2 eV. The calculation of the carriers, which interpolates the bands to a far denser mesh, gave principal plasma energies of 2.536, 3.119 and 3.535 eV. Those are used from here on, along their own axes: 2.536 eV along (-0.17, 0.38, 0.91), 3.119 eV along (0.23, 0.91, -0.34) and 3.535 eV along (0.96, -0.15, 0.24).

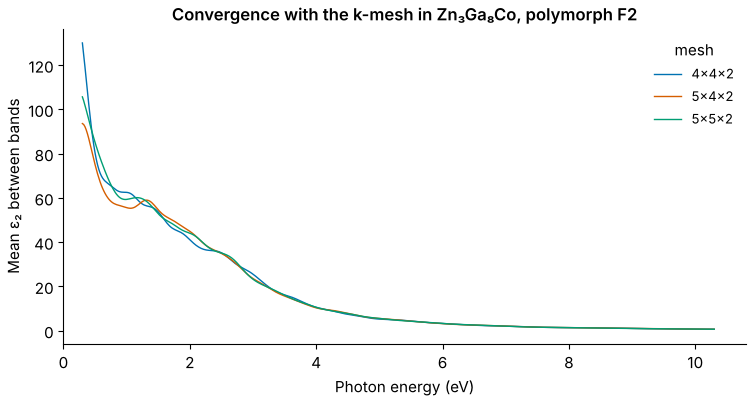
Ordering F2-2 (P-1). The mean ε₂ of transitions between bands on each k-mesh, as calculated, with no shift and no further smoothing.

#### The spectrum

These are rows of VASP's imaginary part, every 0.1 eV and then every 0.5, on the 5×5×2 mesh, which has only the transitions between bands.

```
  frequency dependent IMAGINARY DIELECTRIC FUNCTION (independent particle, no local field effects) density-density
     E(ev)      X         Y         Z        XY        YZ        ZX
    0.100000   87.641183   62.182551   60.997704  -10.603166  -11.184083   -8.211708
    0.200000  119.605746   93.402288  100.800171  -13.049681  -18.609468   -5.726431
    0.300000  106.777897   94.209965  116.135241   -6.556124  -18.332921    0.723722
    0.400000   88.216120   83.540233  114.554866    2.698378  -12.524212    0.594798
    0.500000   77.804997   72.658066  105.000930    8.272337   -8.309686   -5.188290
    0.600000   70.244413   64.865083   94.474696    8.686600   -7.363599   -8.529641
    0.700000   62.182417   60.192646   85.256922    6.050956   -5.597812   -5.810473
    0.800000   56.032054   57.462087   76.649870    2.795788   -2.917611   -0.974753
    0.900000   54.525323   57.592347   67.932763    0.271985   -2.818213    1.666438
    1.000000   56.948634   59.955883   61.137150   -1.482026   -4.587652    1.900599
    1.100000   60.390373   60.716704   58.765035   -2.763063   -4.607822    0.771163
    1.200000   62.816897   58.698287   58.665860   -3.487928   -2.203806   -0.224054
    1.300000   62.920920   56.118912   57.361298   -3.315849    0.465382    0.522751
    1.400000   59.389959   53.874900   55.128104   -2.842775    1.883253    2.032690
    1.500000   53.810522   50.518422   54.302511   -3.151617    2.443575    2.285835
    1.600000   49.775991   45.978976   55.475620   -3.531217    3.035790    1.661986
    1.700000   47.337940   42.736066   56.192792   -2.555004    3.769354    1.554897
    1.800000   44.302404   41.734244   54.660306   -0.584152    4.202148    1.798639
    1.900000   41.514887   41.481206   52.548913    0.727387    4.223543    1.764703
    2.000000   40.737360   40.510046   50.994001    0.401190    4.241160    1.577999
    2.100000   40.553058   38.773235   48.273964   -1.140438    4.113094    1.329899
    2.200000   38.888423   37.709667   43.478951   -2.676126    2.899808    0.721822
    2.300000   36.124453   38.138353   38.480869   -3.090517    0.575823   -0.118339
    2.400000   33.949268   38.818946   35.307055   -2.185507   -1.435379   -0.657748
    2.500000   33.223844   38.103341   34.029484   -0.805058   -2.105721   -0.636884
    2.600000   32.970687   35.857118   33.290832    0.129297   -1.575357   -0.183175
    2.700000   31.468898   33.075015   31.500947    0.442452   -0.427994    0.244673
    2.800000   28.387167   30.342875   28.262917    0.495177    0.638388    0.270967
    2.900000   24.898733   27.649756   24.901349    0.575214    1.172630    0.036632
    3.000000   22.008494   25.123058   22.693671    0.541983    1.142074   -0.111924
    3.100000   19.818766   23.081323   21.511359    0.161004    0.729580   -0.095345
    3.200000   18.205937   21.568257   20.542934   -0.322151    0.315784   -0.142882
    3.300000   17.025083   20.152462   19.368866   -0.475401    0.207046   -0.382382
    3.400000   15.944891   18.384148   18.142544   -0.332287    0.312062   -0.600585
    3.500000   14.852820   16.288845   17.047365   -0.191445    0.374197   -0.590720
    3.600000   13.872755   14.320953   15.957457   -0.093495    0.286536   -0.437207
    3.700000   12.939959   12.924057   14.775698    0.050444    0.107220   -0.304472
    3.800000   11.872295   12.071958   13.626713    0.207603   -0.026365   -0.230872
    3.900000   10.642248   11.370410   12.588503    0.345230    0.005388   -0.211880
    4.000000    9.515197   10.575735   11.655938    0.442760    0.131851   -0.225828
    4.100000    8.898251    9.713328   10.815127    0.436482    0.146590   -0.247483
    4.200000    8.868341    8.843623    9.986902    0.368976   -0.023128   -0.308833
    4.300000    9.087955    8.032888    9.145308    0.376568   -0.296828   -0.377703
    4.400000    9.141979    7.373320    8.401135    0.462746   -0.570650   -0.347229
    4.500000    8.795226    6.852006    7.790720    0.470111   -0.731430   -0.218001
    4.600000    8.097208    6.377465    7.268799    0.317539   -0.706210   -0.110896
    4.700000    7.270727    5.939631    6.838485    0.133326   -0.528663   -0.128184
    4.800000    6.520685    5.632966    6.484402    0.075293   -0.274677   -0.239653
    4.900000    5.963688    5.509505    6.105052    0.124775   -0.019392   -0.318704
    5.000000    5.603235    5.452917    5.622450    0.165857    0.155630   -0.295698
    5.100000    5.348203    5.296146    5.113188    0.173055    0.204866   -0.204132
    5.200000    5.093917    5.011691    4.751343    0.185167    0.143371   -0.120134
    5.300000    4.783945    4.659739    4.626732    0.186391    0.032603   -0.108134
    5.400000    4.441740    4.327196    4.645531    0.140253   -0.055646   -0.153640
    5.500000    4.118432    4.119718    4.612795    0.065113   -0.088835   -0.171383
    5.600000    3.851235    4.030734    4.424782    0.004877   -0.082607   -0.124792
    5.700000    3.683381    3.930010    4.149971   -0.026943   -0.068117   -0.061418
    5.800000    3.599956    3.738590    3.876590   -0.024017   -0.059177   -0.028372
    5.900000    3.513597    3.493969    3.599634    0.014122   -0.051100   -0.027759
    6.000000    3.377655    3.243180    3.307378    0.042540   -0.047440   -0.036228
    6.100000    3.219191    3.017775    3.057947    0.032473   -0.072375   -0.034629
    6.200000    3.054110    2.874019    2.898644    0.015128   -0.144193   -0.026023
    6.300000    2.875824    2.818338    2.781469    0.027302   -0.225532   -0.024128
    6.400000    2.707407    2.781959    2.649391    0.071846   -0.244486   -0.037991
    6.500000    2.557298    2.692025    2.530626    0.119070   -0.194596   -0.058940
    6.600000    2.402989    2.515141    2.475310    0.130574   -0.138314   -0.063766
    6.700000    2.274012    2.295527    2.456138    0.096914   -0.109200   -0.049911
    6.800000    2.220643    2.112916    2.398782    0.051978   -0.088951   -0.036503
    6.900000    2.194976    1.987378    2.290999    0.029964   -0.065301   -0.033060
    7.000000    2.106895    1.892680    2.176282    0.026907   -0.048665   -0.036102
    7.100000    1.964787    1.808338    2.065901    0.027420   -0.040327   -0.037915
    7.200000    1.845682    1.722802    1.949301    0.026564   -0.031529   -0.033324
    7.300000    1.764061    1.635320    1.846205    0.021562   -0.024255   -0.024158
    7.400000    1.674288    1.559536    1.779415    0.016251   -0.028783   -0.016484
    7.500000    1.575853    1.505107    1.744536    0.021317   -0.050075   -0.012564
    7.600000    1.511266    1.462743    1.725017    0.033013   -0.076981   -0.008741
    7.700000    1.492686    1.419273    1.693276    0.033055   -0.087022   -0.003905
    7.800000    1.491899    1.377508    1.629776    0.022058   -0.072459   -0.001741
    7.900000    1.476493    1.349324    1.557297    0.017532   -0.051277   -0.006355
    8.000000    1.439157    1.333437    1.512036    0.018850   -0.038848   -0.016304
    8.100000    1.400500    1.310105    1.487732    0.016705   -0.029385   -0.019619
    8.200000    1.375747    1.266890    1.449443    0.017692   -0.016347   -0.010549
    8.300000    1.351405    1.220175    1.395625    0.021597   -0.004410   -0.003378
    8.400000    1.312864    1.193363    1.351890    0.013233    0.002994   -0.007267
    8.500000    1.262361    1.181468    1.317017   -0.005767    0.009534   -0.012166
    8.600000    1.206195    1.158474    1.276158   -0.014523    0.016274   -0.014183
    8.700000    1.146583    1.118704    1.233026   -0.004832    0.016249   -0.020199
    8.800000    1.084066    1.078359    1.191745    0.009221    0.006874   -0.026281
    8.900000    1.027068    1.039500    1.147879    0.014376   -0.003075   -0.024142
    9.000000    0.987786    0.992780    1.097848    0.011490   -0.007341   -0.017034
    9.100000    0.968674    0.944704    1.043703    0.007753   -0.008614   -0.012188
    9.200000    0.961024    0.911021    0.995146    0.007309   -0.006796   -0.011770
    9.300000    0.950761    0.895485    0.961139    0.007892    0.002111   -0.013579
    9.400000    0.930733    0.892100    0.940974    0.007268    0.013573   -0.013725
    9.500000    0.909123    0.889473    0.921389    0.007119    0.018233   -0.009515
    9.600000    0.894323    0.869934    0.888297    0.008973    0.014347   -0.003458
    9.700000    0.879958    0.831122    0.847498    0.011377    0.006021   -0.001653
    9.800000    0.857528    0.789371    0.815861    0.008910   -0.003625   -0.005231
    9.900000    0.826336    0.753979    0.791855    0.000487   -0.011035   -0.009982
   10.000000    0.788618    0.728418    0.762345   -0.005803   -0.011626   -0.011206
   10.100000    0.748098    0.716091    0.728777   -0.005183   -0.004457   -0.006780
   10.200000    0.707473    0.707683    0.699356   -0.002176    0.007083   -0.001415
   10.300000    0.667238    0.689995    0.674290   -0.001397    0.017099   -0.001246
   10.500000    0.616337    0.651045    0.635901    0.000783    0.017726   -0.003753
   11.000000    0.565185    0.579849    0.612061    0.008106    0.009523   -0.009380
   11.500000    0.515537    0.506612    0.543471    0.005184   -0.004977    0.002177
   12.000000    0.487210    0.457588    0.476517    0.010681   -0.000089    0.003997
   12.500000    0.430407    0.422976    0.464123    0.009587    0.009041    0.001099
   13.000000    0.376198    0.392600    0.402111    0.006412    0.008116   -0.006464
   13.500000    0.358576    0.364665    0.367772    0.008087    0.000099   -0.001373
   14.000000    0.321406    0.312290    0.348449    0.003607   -0.007010   -0.000556
   14.500000    0.310913    0.296715    0.328416    0.008593   -0.000650    0.000825
   15.000000    0.324496    0.320866    0.344319    0.002755   -0.002197   -0.003900
   15.500000    0.374233    0.368750    0.387272    0.007870    0.002477   -0.001659
   16.000000    0.410204    0.385363    0.418908    0.008220   -0.018055   -0.009334
   16.500000    0.394394    0.394077    0.406071    0.000410   -0.014151   -0.007045
   17.000000    0.382358    0.371952    0.385596    0.002606   -0.017787   -0.003618
   17.500000    0.373741    0.367081    0.370324    0.003465   -0.006344    0.000423
   18.000000    0.361152    0.364193    0.364154   -0.002483   -0.012026   -0.002995
   18.500000    0.356665    0.371576    0.368417   -0.006058   -0.002739    0.000234
```

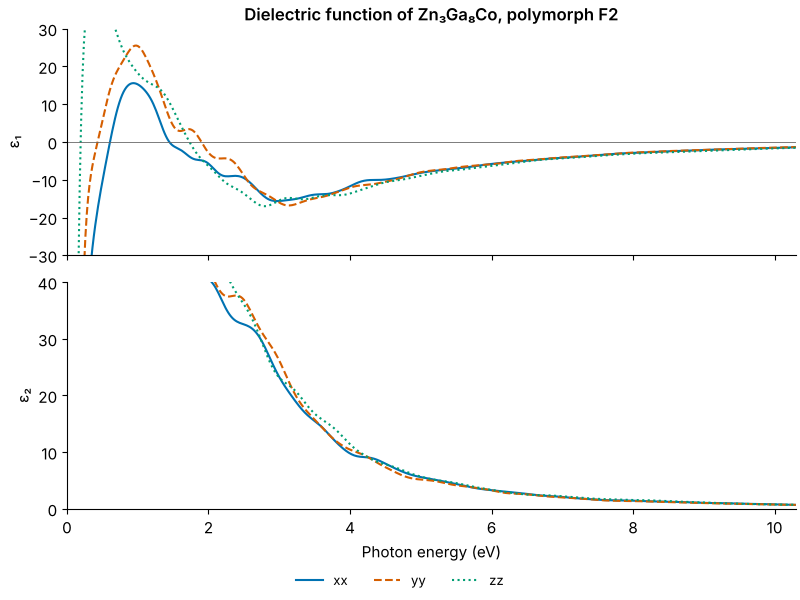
Ordering F2-2 (P-1). The real (top) and imaginary (bottom) diagonal parts of the dielectric tensor from independent transitions in r²SCAN+rVV10, with the free electrons' term. It is drawn from 0.1 eV, with the scales cut.

The table gives the tensor that results, in the axes above, each value as a mean over 0.02 eV. The complex index is n + ik = √ε, the absorption coefficient is α = 4πk/λ, and the reflectance face on is |(√ε − 1)/(√ε + 1)|². In the table n, k and α are those of the mean of the tensor's diagonal, and R is the mean over its three principal polarisations.

| Energy (eV) | ε₁ xx | ε₁ yy | ε₁ zz | ε₁ xy | ε₁ xz | ε₁ yz | ε₂ xx | ε₂ yy | ε₂ zz | ε₂ xy | ε₂ xz | ε₂ yz | n | k | α (1/µm) | R (%) |
| --- | --- | --- | --- | --- | --- | --- | --- | --- | --- | --- | --- | --- | --- | --- | --- | --- |
| 0.2 | -102.21 | -61.84 | 5.34 | 2.60 | -28.86 | 13.87 | 258.58 | 194.79 | 162.37 | -17.00 | -1.93 | -25.60 | 8.918 | 11.508 | 23.33 | 83.9 |
| 0.3 | -41.05 | -14.61 | 37.32 | 8.53 | -9.50 | 7.93 | 168.19 | 130.93 | 125.73 | -9.20 | -8.06 | -19.39 | 8.235 | 8.598 | 26.14 | 79.1 |
| 0.4 | -22.04 | -2.67 | 37.59 | 8.11 | -1.06 | 9.55 | 122.30 | 97.64 | 107.14 | -0.82 | -5.48 | -15.83 | 7.530 | 7.239 | 29.35 | 76.1 |
| 0.5 | -10.53 | 5.54 | 36.17 | 3.31 | 1.86 | 11.43 | 93.71 | 75.48 | 93.62 | 3.66 | -2.11 | -10.30 | 7.022 | 6.238 | 31.61 | 73.2 |
| 0.6 | -0.76 | 13.30 | 34.03 | -1.61 | 1.99 | 10.44 | 75.59 | 62.90 | 86.69 | 3.44 | 0.91 | -4.69 | 6.789 | 5.529 | 33.62 | 70.6 |
| 0.7 | 7.76 | 18.43 | 28.96 | -4.14 | -0.02 | 7.39 | 65.80 | 56.64 | 81.75 | 0.70 | 2.44 | -1.25 | 6.667 | 5.105 | 36.22 | 68.6 |
| 0.8 | 13.26 | 21.74 | 24.02 | -4.11 | -2.18 | 3.96 | 61.92 | 52.98 | 75.84 | -2.25 | 1.35 | -0.42 | 6.566 | 4.841 | 39.26 | 67.4 |
| 0.9 | 15.42 | 24.63 | 20.74 | -2.48 | -2.35 | 1.54 | 60.72 | 51.97 | 70.46 | -4.08 | -1.08 | -1.92 | 6.503 | 4.694 | 42.81 | 66.7 |
| 1.0 | 15.25 | 25.41 | 18.24 | -0.38 | -0.57 | 1.62 | 60.34 | 53.88 | 66.13 | -4.48 | -2.71 | -4.68 | 6.437 | 4.669 | 47.33 | 66.5 |
| 1.1 | 13.67 | 23.01 | 16.41 | 1.41 | 1.85 | 4.48 | 60.18 | 56.18 | 62.50 | -3.62 | -2.62 | -6.19 | 6.320 | 4.717 | 52.59 | 66.7 |
| 1.2 | 10.85 | 19.00 | 15.29 | 2.26 | 3.60 | 7.92 | 60.23 | 57.22 | 59.94 | -1.88 | -0.87 | -4.63 | 6.167 | 4.794 | 58.31 | 67.0 |
| 1.3 | 6.28 | 14.26 | 14.18 | 1.65 | 3.65 | 9.32 | 59.51 | 57.28 | 58.86 | -0.07 | 1.53 | -1.03 | 5.969 | 4.905 | 64.62 | 67.4 |
| 1.4 | 1.49 | 8.80 | 12.02 | -0.08 | 2.27 | 8.40 | 56.29 | 55.72 | 58.79 | 0.56 | 3.10 | 2.26 | 5.695 | 4.999 | 70.93 | 67.6 |
| 1.5 | -1.01 | 4.35 | 8.62 | -1.42 | 0.70 | 6.50 | 51.85 | 51.76 | 58.49 | -0.49 | 3.40 | 4.22 | 5.393 | 5.010 | 76.16 | 67.5 |
| 1.6 | -2.03 | 2.90 | 4.77 | -1.19 | -0.36 | 4.58 | 48.72 | 47.20 | 57.28 | -1.99 | 3.10 | 5.18 | 5.147 | 4.961 | 80.45 | 67.1 |
| 1.7 | -3.43 | 3.36 | 1.10 | -0.04 | -1.10 | 2.81 | 46.32 | 44.96 | 55.30 | -2.42 | 2.71 | 5.62 | 4.960 | 4.925 | 84.86 | 66.7 |
| 1.8 | -4.55 | 2.69 | -2.12 | 0.64 | -1.73 | 1.10 | 43.59 | 44.98 | 52.71 | -1.88 | 2.22 | 5.63 | 4.785 | 4.922 | 89.79 | 66.7 |
| 1.9 | -4.87 | 0.02 | -4.54 | 0.55 | -2.21 | -0.36 | 41.53 | 44.66 | 49.87 | -1.40 | 1.52 | 5.26 | 4.601 | 4.929 | 94.92 | 66.8 |
| 2.0 | -5.74 | -2.82 | -6.35 | 0.30 | -2.39 | -1.81 | 40.53 | 42.62 | 47.38 | -1.48 | 0.65 | 4.82 | 4.406 | 4.938 | 100.09 | 67.0 |
| 2.1 | -7.58 | -4.24 | -8.22 | 0.45 | -2.17 | -3.60 | 39.02 | 39.81 | 45.22 | -1.83 | -0.20 | 3.72 | 4.196 | 4.928 | 104.89 | 67.1 |
| 2.2 | -8.91 | -4.35 | -10.12 | 0.97 | -1.59 | -4.71 | 36.49 | 37.88 | 42.79 | -1.98 | -0.85 | 1.21 | 4.002 | 4.879 | 108.80 | 67.2 |
| 2.3 | -9.07 | -4.59 | -11.48 | 1.55 | -0.78 | -3.74 | 34.24 | 37.47 | 40.18 | -1.75 | -1.08 | -1.57 | 3.863 | 4.827 | 112.53 | 67.1 |
| 2.4 | -8.99 | -6.17 | -12.47 | 1.98 | -0.05 | -1.38 | 33.05 | 37.63 | 37.98 | -1.26 | -0.81 | -2.70 | 3.752 | 4.826 | 117.39 | 67.3 |
| 2.5 | -9.56 | -8.88 | -13.66 | 2.16 | 0.28 | 0.54 | 32.54 | 36.88 | 36.08 | -0.54 | -0.23 | -2.09 | 3.609 | 4.871 | 123.43 | 67.9 |
| 2.6 | -10.96 | -11.36 | -15.15 | 1.86 | 0.15 | 1.37 | 31.95 | 34.79 | 33.93 | 0.19 | 0.33 | -0.92 | 3.414 | 4.914 | 129.49 | 68.7 |
| 2.7 | -12.88 | -12.82 | -16.49 | 1.22 | -0.26 | 1.44 | 30.66 | 32.30 | 31.14 | 0.47 | 0.58 | 0.12 | 3.187 | 4.921 | 134.67 | 69.5 |
| 2.8 | -14.61 | -13.75 | -17.01 | 0.83 | -0.65 | 1.12 | 28.45 | 30.23 | 27.90 | 0.30 | 0.45 | 0.90 | 2.955 | 4.884 | 138.60 | 70.1 |
| 2.9 | -15.52 | -14.84 | -16.46 | 0.79 | -0.76 | 0.51 | 25.74 | 28.39 | 25.02 | 0.21 | 0.15 | 1.40 | 2.743 | 4.809 | 141.36 | 70.5 |
| 3.0 | -15.63 | -16.05 | -15.46 | 0.65 | -0.64 | -0.28 | 23.25 | 26.16 | 23.14 | 0.31 | -0.03 | 1.46 | 2.562 | 4.720 | 143.52 | 70.7 |
| 3.1 | -15.44 | -16.77 | -14.85 | 0.40 | -0.55 | -0.88 | 21.23 | 23.42 | 22.09 | 0.23 | -0.02 | 0.98 | 2.401 | 4.632 | 145.53 | 70.9 |
| 3.2 | -15.20 | -16.65 | -14.90 | 0.35 | -0.62 | -0.94 | 19.46 | 20.74 | 21.14 | 0.01 | -0.01 | 0.34 | 2.250 | 4.544 | 147.37 | 71.1 |
| 3.3 | -14.82 | -16.03 | -15.16 | 0.46 | -0.66 | -0.64 | 17.83 | 18.63 | 19.77 | -0.06 | -0.14 | 0.01 | 2.107 | 4.447 | 148.75 | 71.4 |
| 3.4 | -14.30 | -15.40 | -15.08 | 0.49 | -0.59 | -0.37 | 16.50 | 17.06 | 18.15 | 0.01 | -0.27 | 0.00 | 1.984 | 4.343 | 149.68 | 71.4 |
| 3.5 | -13.94 | -14.95 | -14.64 | 0.42 | -0.50 | -0.26 | 15.49 | 15.74 | 16.78 | 0.01 | -0.32 | 0.11 | 1.883 | 4.249 | 150.74 | 71.4 |
| 3.6 | -13.86 | -14.58 | -14.23 | 0.40 | -0.44 | -0.29 | 14.44 | 14.42 | 15.80 | -0.08 | -0.36 | 0.22 | 1.784 | 4.172 | 152.22 | 71.6 |
| 3.7 | -13.71 | -14.07 | -14.07 | 0.51 | -0.35 | -0.42 | 13.14 | 13.10 | 14.94 | -0.15 | -0.41 | 0.25 | 1.677 | 4.094 | 153.53 | 72.0 |
| 3.8 | -13.27 | -13.40 | -14.10 | 0.68 | -0.23 | -0.53 | 11.81 | 11.97 | 13.94 | -0.09 | -0.37 | 0.15 | 1.569 | 4.007 | 154.31 | 72.3 |
| 3.9 | -12.58 | -12.71 | -14.04 | 0.78 | -0.20 | -0.55 | 10.65 | 11.09 | 12.68 | 0.12 | -0.28 | 0.03 | 1.468 | 3.907 | 154.45 | 72.5 |
| 4.0 | -11.73 | -12.08 | -13.65 | 0.70 | -0.27 | -0.56 | 9.75 | 10.44 | 11.39 | 0.36 | -0.25 | -0.06 | 1.386 | 3.796 | 153.89 | 72.4 |
| 4.1 | -10.85 | -11.63 | -13.03 | 0.50 | -0.32 | -0.56 | 9.26 | 9.95 | 10.32 | 0.47 | -0.33 | -0.19 | 1.334 | 3.690 | 153.35 | 72.0 |
| 4.2 | -10.26 | -11.41 | -12.40 | 0.34 | -0.28 | -0.49 | 9.11 | 9.45 | 9.48 | 0.46 | -0.45 | -0.34 | 1.294 | 3.611 | 153.70 | 71.7 |
| 4.3 | -10.07 | -11.24 | -11.79 | 0.26 | -0.14 | -0.37 | 8.96 | 8.76 | 8.77 | 0.45 | -0.53 | -0.44 | 1.244 | 3.547 | 154.61 | 71.8 |
| 4.4 | -10.05 | -10.93 | -11.18 | 0.14 | 0.02 | -0.26 | 8.55 | 8.01 | 8.22 | 0.46 | -0.51 | -0.50 | 1.186 | 3.483 | 155.31 | 72.0 |
| 4.5 | -9.96 | -10.54 | -10.68 | -0.01 | 0.13 | -0.10 | 7.96 | 7.33 | 7.83 | 0.40 | -0.39 | -0.56 | 1.128 | 3.415 | 155.76 | 72.2 |
| 4.6 | -9.72 | -10.13 | -10.34 | -0.11 | 0.14 | 0.11 | 7.34 | 6.70 | 7.47 | 0.24 | -0.27 | -0.55 | 1.071 | 3.348 | 156.08 | 72.4 |
| 4.7 | -9.39 | -9.64 | -10.07 | -0.06 | 0.10 | 0.32 | 6.76 | 6.10 | 7.02 | 0.07 | -0.20 | -0.41 | 1.011 | 3.275 | 156.00 | 72.6 |
| 4.8 | -8.99 | -9.07 | -9.75 | 0.07 | 0.07 | 0.40 | 6.26 | 5.61 | 6.51 | 0.01 | -0.20 | -0.17 | 0.959 | 3.192 | 155.30 | 72.7 |
| 4.9 | -8.57 | -8.48 | -9.35 | 0.16 | 0.09 | 0.34 | 5.87 | 5.30 | 6.05 | 0.08 | -0.19 | 0.07 | 0.923 | 3.107 | 154.31 | 72.3 |
| 5.0 | -8.18 | -8.01 | -8.94 | 0.14 | 0.11 | 0.16 | 5.58 | 5.15 | 5.67 | 0.17 | -0.15 | 0.21 | 0.902 | 3.032 | 153.64 | 71.8 |
| 5.1 | -7.87 | -7.69 | -8.55 | 0.07 | 0.10 | -0.03 | 5.35 | 5.04 | 5.35 | 0.19 | -0.10 | 0.21 | 0.884 | 2.970 | 153.51 | 71.4 |
| 5.2 | -7.63 | -7.49 | -8.18 | 0.01 | 0.04 | -0.15 | 5.13 | 4.89 | 5.10 | 0.16 | -0.07 | 0.11 | 0.863 | 2.917 | 153.76 | 71.2 |
| 5.3 | -7.42 | -7.31 | -7.85 | -0.02 | -0.01 | -0.17 | 4.88 | 4.64 | 4.90 | 0.12 | -0.10 | -0.01 | 0.838 | 2.869 | 154.10 | 71.1 |
| 5.4 | -7.21 | -7.07 | -7.61 | -0.02 | 0.01 | -0.13 | 4.63 | 4.36 | 4.74 | 0.07 | -0.16 | -0.08 | 0.811 | 2.820 | 154.37 | 71.1 |
| 5.5 | -7.01 | -6.79 | -7.44 | -0.01 | 0.07 | -0.07 | 4.38 | 4.14 | 4.53 | 0.03 | -0.18 | -0.11 | 0.784 | 2.773 | 154.61 | 71.2 |
| 5.6 | -6.82 | -6.54 | -7.26 | 0.02 | 0.12 | -0.03 | 4.11 | 3.99 | 4.26 | 0.00 | -0.13 | -0.09 | 0.755 | 2.728 | 154.85 | 71.3 |
| 5.7 | -6.59 | -6.36 | -7.04 | 0.06 | 0.12 | -0.03 | 3.83 | 3.83 | 3.98 | -0.01 | -0.07 | -0.06 | 0.724 | 2.680 | 154.86 | 71.5 |
| 5.8 | -6.31 | -6.19 | -6.78 | 0.08 | 0.08 | -0.05 | 3.58 | 3.66 | 3.75 | 0.00 | -0.04 | -0.06 | 0.696 | 2.630 | 154.59 | 71.5 |
| 5.9 | -6.04 | -6.04 | -6.55 | 0.10 | 0.05 | -0.05 | 3.41 | 3.47 | 3.54 | 0.02 | -0.04 | -0.08 | 0.673 | 2.582 | 154.40 | 71.5 |
| 6.0 | -5.81 | -5.91 | -6.34 | 0.11 | 0.04 | -0.04 | 3.27 | 3.25 | 3.33 | 0.03 | -0.05 | -0.08 | 0.647 | 2.537 | 154.29 | 71.7 |
| 6.1 | -5.61 | -5.70 | -6.10 | 0.13 | 0.04 | -0.04 | 3.13 | 2.98 | 3.12 | 0.06 | -0.05 | -0.06 | 0.619 | 2.488 | 153.82 | 71.9 |
| 6.2 | -5.43 | -5.42 | -5.86 | 0.12 | 0.04 | -0.08 | 3.00 | 2.78 | 2.94 | 0.10 | -0.05 | -0.07 | 0.597 | 2.435 | 153.00 | 71.8 |
| 6.3 | -5.25 | -5.16 | -5.63 | 0.08 | 0.04 | -0.09 | 2.88 | 2.68 | 2.78 | 0.13 | -0.05 | -0.12 | 0.583 | 2.385 | 152.29 | 71.5 |
| 6.4 | -5.10 | -4.97 | -5.40 | 0.04 | 0.04 | -0.05 | 2.76 | 2.62 | 2.62 | 0.13 | -0.06 | -0.16 | 0.570 | 2.341 | 151.86 | 71.3 |
| 6.5 | -4.96 | -4.83 | -5.15 | 0.01 | 0.04 | 0.00 | 2.62 | 2.54 | 2.49 | 0.11 | -0.06 | -0.16 | 0.555 | 2.300 | 151.51 | 71.2 |
| 6.6 | -4.80 | -4.71 | -4.90 | 0.00 | 0.06 | 0.03 | 2.46 | 2.41 | 2.43 | 0.10 | -0.05 | -0.14 | 0.539 | 2.257 | 151.00 | 71.1 |
| 6.7 | -4.61 | -4.56 | -4.70 | -0.01 | 0.06 | 0.05 | 2.33 | 2.27 | 2.40 | 0.09 | -0.04 | -0.11 | 0.527 | 2.214 | 150.37 | 70.9 |
| 6.8 | -4.43 | -4.38 | -4.58 | -0.02 | 0.06 | 0.05 | 2.25 | 2.16 | 2.37 | 0.08 | -0.04 | -0.09 | 0.519 | 2.176 | 149.97 | 70.5 |
| 6.9 | -4.30 | -4.22 | -4.47 | -0.02 | 0.06 | 0.04 | 2.18 | 2.08 | 2.29 | 0.07 | -0.03 | -0.08 | 0.509 | 2.143 | 149.86 | 70.4 |
| 7.0 | -4.19 | -4.08 | -4.36 | -0.03 | 0.06 | 0.04 | 2.08 | 2.00 | 2.20 | 0.05 | -0.02 | -0.08 | 0.496 | 2.111 | 149.78 | 70.4 |
| 7.1 | -4.07 | -3.96 | -4.23 | -0.04 | 0.05 | 0.04 | 1.96 | 1.92 | 2.10 | 0.03 | 0.00 | -0.08 | 0.480 | 2.078 | 149.53 | 70.5 |
| 7.2 | -3.92 | -3.85 | -4.11 | -0.04 | 0.04 | 0.05 | 1.85 | 1.84 | 2.00 | 0.01 | 0.01 | -0.07 | 0.464 | 2.044 | 149.13 | 70.6 |
| 7.3 | -3.78 | -3.74 | -3.97 | -0.02 | 0.02 | 0.05 | 1.76 | 1.74 | 1.90 | -0.01 | 0.01 | -0.06 | 0.449 | 2.008 | 148.55 | 70.7 |
| 7.4 | -3.64 | -3.61 | -3.83 | 0.00 | 0.01 | 0.03 | 1.68 | 1.63 | 1.81 | -0.02 | 0.00 | -0.05 | 0.433 | 1.970 | 147.75 | 70.8 |
| 7.5 | -3.49 | -3.46 | -3.68 | 0.02 | 0.00 | 0.02 | 1.59 | 1.54 | 1.74 | -0.01 | -0.01 | -0.06 | 0.421 | 1.929 | 146.67 | 70.7 |
| 7.6 | -3.34 | -3.31 | -3.54 | 0.02 | 0.00 | 0.02 | 1.53 | 1.47 | 1.69 | 0.00 | -0.02 | -0.08 | 0.414 | 1.888 | 145.47 | 70.3 |
| 7.7 | -3.18 | -3.16 | -3.42 | 0.02 | 0.00 | 0.03 | 1.49 | 1.42 | 1.65 | 0.01 | -0.03 | -0.09 | 0.411 | 1.851 | 144.46 | 69.7 |
| 7.8 | -3.06 | -3.03 | -3.31 | 0.03 | 0.01 | 0.06 | 1.49 | 1.39 | 1.60 | 0.01 | -0.04 | -0.09 | 0.410 | 1.818 | 143.74 | 69.1 |
| 7.9 | -2.98 | -2.92 | -3.19 | 0.03 | 0.02 | 0.08 | 1.47 | 1.36 | 1.55 | 0.02 | -0.04 | -0.08 | 0.408 | 1.788 | 143.17 | 68.5 |
| 8.0 | -2.91 | -2.82 | -3.08 | 0.02 | 0.03 | 0.09 | 1.42 | 1.35 | 1.53 | 0.02 | -0.03 | -0.06 | 0.407 | 1.761 | 142.75 | 68.0 |
| 8.1 | -2.82 | -2.74 | -2.99 | 0.02 | 0.03 | 0.09 | 1.37 | 1.33 | 1.52 | 0.02 | -0.02 | -0.05 | 0.404 | 1.736 | 142.52 | 67.6 |
| 8.2 | -2.72 | -2.67 | -2.93 | 0.01 | 0.03 | 0.10 | 1.32 | 1.28 | 1.49 | 0.02 | -0.02 | -0.03 | 0.399 | 1.712 | 142.31 | 67.4 |
| 8.3 | -2.62 | -2.59 | -2.87 | 0.01 | 0.03 | 0.10 | 1.29 | 1.23 | 1.45 | 0.02 | -0.01 | -0.01 | 0.393 | 1.688 | 141.96 | 67.2 |
| 8.4 | -2.54 | -2.49 | -2.81 | 0.00 | 0.03 | 0.09 | 1.27 | 1.20 | 1.40 | 0.02 | -0.01 | 0.01 | 0.388 | 1.663 | 141.62 | 67.0 |
| 8.5 | -2.48 | -2.42 | -2.75 | 0.00 | 0.02 | 0.07 | 1.25 | 1.17 | 1.34 | 0.00 | 0.00 | 0.02 | 0.382 | 1.641 | 141.38 | 66.8 |
| 8.6 | -2.42 | -2.35 | -2.67 | 0.01 | 0.02 | 0.05 | 1.21 | 1.14 | 1.28 | 0.00 | 0.00 | 0.03 | 0.374 | 1.619 | 141.09 | 66.8 |
| 8.7 | -2.36 | -2.28 | -2.59 | 0.02 | 0.01 | 0.03 | 1.17 | 1.10 | 1.23 | 0.00 | -0.01 | 0.03 | 0.366 | 1.595 | 140.65 | 66.8 |
| 8.8 | -2.30 | -2.21 | -2.52 | 0.02 | 0.01 | 0.02 | 1.12 | 1.06 | 1.20 | 0.00 | -0.01 | 0.01 | 0.358 | 1.571 | 140.15 | 66.8 |
| 8.9 | -2.22 | -2.14 | -2.46 | 0.02 | 0.02 | 0.02 | 1.06 | 1.03 | 1.15 | 0.01 | -0.01 | 0.00 | 0.350 | 1.547 | 139.56 | 66.8 |
| 9.0 | -2.13 | -2.07 | -2.40 | 0.02 | 0.02 | 0.03 | 1.03 | 1.00 | 1.10 | 0.01 | 0.00 | -0.01 | 0.343 | 1.522 | 138.84 | 66.7 |
| 9.1 | -2.05 | -2.01 | -2.32 | 0.01 | 0.01 | 0.04 | 1.01 | 0.97 | 1.05 | 0.01 | 0.00 | -0.01 | 0.337 | 1.498 | 138.12 | 66.5 |
| 9.2 | -2.00 | -1.95 | -2.25 | 0.01 | 0.01 | 0.04 | 1.00 | 0.93 | 1.00 | 0.01 | -0.01 | 0.00 | 0.332 | 1.474 | 137.49 | 66.3 |
| 9.3 | -1.95 | -1.88 | -2.18 | 0.01 | 0.01 | 0.05 | 0.98 | 0.90 | 0.96 | 0.01 | -0.01 | 0.01 | 0.326 | 1.452 | 136.88 | 66.2 |
| 9.4 | -1.90 | -1.81 | -2.11 | 0.01 | 0.01 | 0.04 | 0.94 | 0.88 | 0.92 | 0.00 | -0.02 | 0.02 | 0.319 | 1.430 | 136.20 | 66.2 |
| 9.5 | -1.84 | -1.75 | -2.04 | 0.01 | 0.02 | 0.03 | 0.90 | 0.86 | 0.88 | 0.00 | -0.01 | 0.02 | 0.313 | 1.406 | 135.35 | 66.1 |
| 9.6 | -1.78 | -1.70 | -1.96 | 0.02 | 0.02 | 0.02 | 0.87 | 0.84 | 0.84 | 0.00 | -0.01 | 0.01 | 0.308 | 1.381 | 134.39 | 65.9 |
| 9.7 | -1.72 | -1.65 | -1.89 | 0.01 | 0.02 | 0.02 | 0.85 | 0.82 | 0.81 | 0.00 | -0.01 | 0.01 | 0.305 | 1.358 | 133.52 | 65.5 |
| 9.8 | -1.67 | -1.61 | -1.82 | 0.01 | 0.01 | 0.01 | 0.83 | 0.79 | 0.80 | 0.00 | -0.01 | 0.01 | 0.302 | 1.338 | 132.87 | 65.3 |
| 9.9 | -1.63 | -1.56 | -1.76 | 0.01 | 0.01 | 0.01 | 0.81 | 0.76 | 0.78 | 0.00 | -0.01 | 0.00 | 0.296 | 1.318 | 132.21 | 65.3 |
| 10.0 | -1.58 | -1.50 | -1.70 | 0.02 | 0.01 | 0.01 | 0.77 | 0.73 | 0.75 | 0.00 | -0.01 | 0.00 | 0.290 | 1.295 | 131.30 | 65.3 |
| 10.1 | -1.53 | -1.44 | -1.64 | 0.02 | 0.01 | 0.02 | 0.74 | 0.71 | 0.73 | 0.01 | -0.01 | -0.01 | 0.285 | 1.272 | 130.20 | 65.1 |
| 10.2 | -1.47 | -1.39 | -1.58 | 0.01 | 0.01 | 0.03 | 0.71 | 0.70 | 0.71 | 0.01 | -0.01 | 0.00 | 0.282 | 1.249 | 129.13 | 64.7 |
| 10.5 | -1.30 | -1.24 | -1.42 | 0.01 | 0.01 | 0.01 | 0.64 | 0.65 | 0.65 | 0.00 | -0.01 | 0.02 | 0.274 | 1.182 | 125.82 | 63.6 |
| 11.0 | -1.09 | -1.05 | -1.18 | 0.01 | 0.01 | 0.01 | 0.58 | 0.58 | 0.61 | 0.01 | -0.01 | 0.00 | 0.271 | 1.086 | 121.11 | 61.2 |
| 11.5 | -0.89 | -0.87 | -1.00 | 0.01 | 0.02 | 0.00 | 0.52 | 0.50 | 0.54 | 0.00 | 0.00 | 0.00 | 0.261 | 0.993 | 115.73 | 59.4 |
| 12.0 | -0.72 | -0.67 | -0.80 | 0.02 | 0.01 | 0.01 | 0.47 | 0.46 | 0.49 | 0.01 | 0.01 | 0.00 | 0.265 | 0.895 | 108.85 | 55.8 |
| 12.5 | -0.59 | -0.54 | -0.67 | 0.01 | 0.00 | 0.00 | 0.43 | 0.43 | 0.45 | 0.01 | 0.00 | 0.00 | 0.268 | 0.818 | 103.59 | 52.9 |
| 13.0 | -0.44 | -0.42 | -0.53 | 0.01 | 0.00 | 0.01 | 0.38 | 0.40 | 0.41 | 0.01 | 0.00 | 0.01 | 0.271 | 0.733 | 96.60 | 49.7 |
| 13.5 | -0.32 | -0.31 | -0.40 | 0.01 | 0.01 | -0.01 | 0.35 | 0.35 | 0.36 | 0.01 | -0.01 | 0.00 | 0.274 | 0.645 | 88.31 | 46.3 |
| 14.0 | -0.20 | -0.19 | -0.27 | 0.01 | 0.00 | 0.00 | 0.33 | 0.31 | 0.35 | 0.00 | 0.00 | -0.01 | 0.298 | 0.554 | 78.64 | 40.1 |
| 14.5 | -0.08 | -0.06 | -0.15 | 0.01 | 0.00 | 0.00 | 0.31 | 0.30 | 0.34 | 0.01 | 0.00 | -0.01 | 0.344 | 0.464 | 68.21 | 31.8 |
| 15.0 | 0.03 | 0.06 | -0.04 | 0.01 | 0.00 | 0.00 | 0.32 | 0.32 | 0.34 | 0.01 | 0.00 | 0.00 | 0.414 | 0.394 | 59.85 | 23.1 |
| 15.5 | 0.11 | 0.12 | 0.05 | 0.00 | 0.00 | -0.01 | 0.37 | 0.37 | 0.39 | 0.00 | 0.00 | -0.01 | 0.492 | 0.383 | 60.16 | 17.1 |
| 16.0 | 0.15 | 0.17 | 0.08 | 0.01 | 0.00 | -0.01 | 0.40 | 0.39 | 0.42 | 0.01 | -0.01 | -0.02 | 0.526 | 0.383 | 62.06 | 15.0 |
| 16.5 | 0.17 | 0.18 | 0.09 | 0.00 | 0.00 | 0.00 | 0.40 | 0.39 | 0.41 | 0.01 | 0.00 | -0.01 | 0.534 | 0.377 | 62.97 | 14.4 |
| 17.0 | 0.20 | 0.22 | 0.12 | 0.00 | 0.00 | 0.01 | 0.39 | 0.37 | 0.38 | 0.00 | 0.00 | -0.01 | 0.547 | 0.345 | 59.50 | 13.0 |
| 17.5 | 0.23 | 0.26 | 0.19 | 0.00 | 0.00 | 0.00 | 0.38 | 0.36 | 0.37 | 0.00 | 0.00 | -0.01 | 0.576 | 0.323 | 57.28 | 11.0 |
| 18.0 | 0.26 | 0.29 | 0.21 | 0.00 | 0.01 | 0.01 | 0.36 | 0.37 | 0.38 | 0.00 | 0.00 | -0.01 | 0.593 | 0.312 | 56.91 | 10.0 |
| 18.5 | 0.31 | 0.31 | 0.25 | 0.00 | 0.01 | 0.01 | 0.36 | 0.37 | 0.36 | 0.00 | 0.00 | 0.00 | 0.614 | 0.298 | 55.86 | 8.9 |

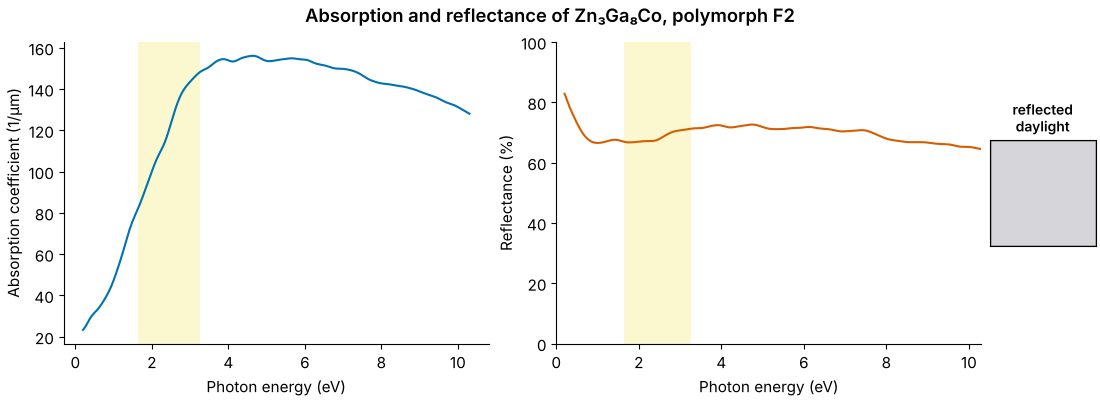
Ordering F2-2 (P-1). The absorption coefficient of the mean permittivity (left), and the reflectance face on as a mean over polarisations, smoothed by 0.05 eV (middle). Yellow marks the visible range. The square is the colour of reflected daylight.

Reflected daylight has the CIELAB coordinates L* 86, a* 1, b* -2, which is light grey.

#### Energy loss and films

A fast electron loses energy in proportion to −Im(1/ε), which peaks at a plasmon, where ε₁ passes through zero. A peak at which ε₁ stays far from zero comes from transitions between bands, and the main plasmon can lie above the range shown. Local fields, which are left out, move such peaks.

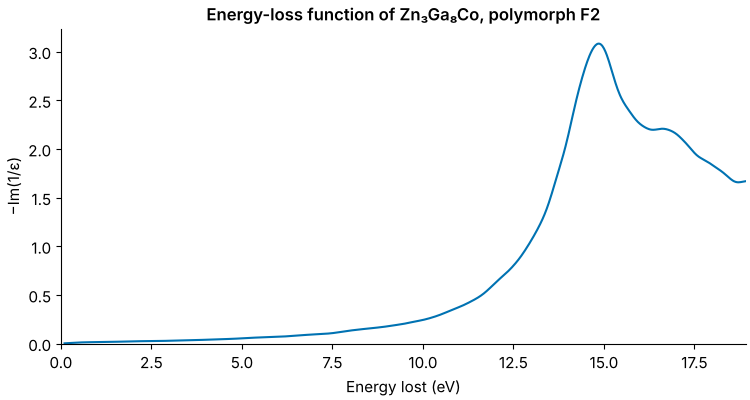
Ordering F2-2 (P-1). The loss function of the mean permittivity, as fast electrons would see it at small angles, smoothed by 0.1 eV.

| Peak (eV) | −Im(1/ε) | ε₁ there | ε₂ there |
| --- | --- | --- | --- |
| 14.86 | 3.08 | -0.02 | 0.32 |

A free-standing film of thickness d passes the share |(1 − r²) e^(iδ) / (1 − r² e^(2iδ))|² of the light, with r = (√ε − 1)/(√ε + 1) and δ = 2π √ε d/λ. The table gives it in %, for the mean permittivity.

| Wavelength (nm) | 5 nm | 20 nm | 50 nm |
| --- | --- | --- | --- |
| 193 | 56.8 | 6.8 | 0.1 |
| 248 | 45.0 | 4.4 | 0.0 |
| 355 | 28.5 | 2.3 | 0.0 |
| 405 | 24.4 | 2.1 | 0.0 |
| 486 | 21.3 | 2.2 | 0.1 |
| 589 | 22.3 | 2.8 | 0.1 |
| 656 | 22.8 | 3.1 | 0.2 |
| 1064 | 28.1 | 5.0 | 1.0 |
| 1550 | 36.6 | 7.7 | 1.9 |
| 2500 | 41.3 | 9.7 | 2.3 |

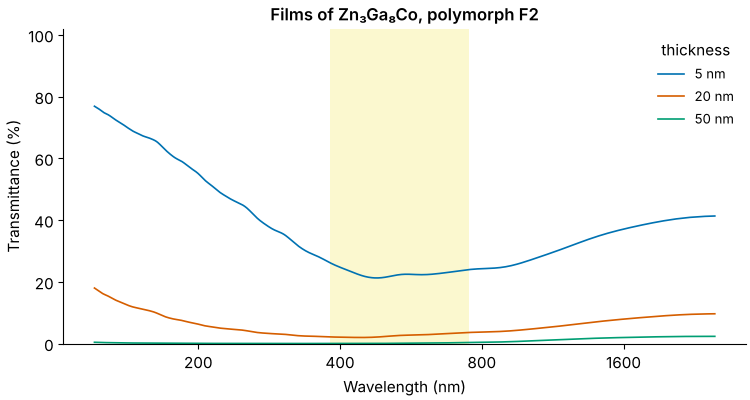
Ordering F2-2 (P-1). The transmittance of free-standing films of fine grains. Yellow marks the visible range.

#### Error bars

Each value was found again on each mesh alone. Its error bar is their standard deviation. The meshes are close to each other, and all have the same count along a₃, so that covers only part of the sampling's error, and not the smearing, the functional or the assumed damping. Every mesh has the carriers' plasma energies, whose own error is left out.

|  | Value | 4×4×2 | 5×4×2 | 5×5×2 | ± |
| --- | --- | --- | --- | --- | --- |
| Plasma edge along x, where ε₁ first rises through zero (eV) | 0.61 | 0.70 | 0.51 | 0.49 | 0.11 |
| Plasma edge along y, where ε₁ first rises through zero (eV) | 0.43 | 0.54 | 0.33 | 0.34 | 0.12 |
| Plasma edge along z, where ε₁ first rises through zero (eV) | 0.19 | 0.22 | 0.19 | 0.18 | 0.02 |
| Reflectance at 193 nm (%) | 71.3 | 71.8 | 71.0 | 71.2 | 0.4 |
| Reflectance at 450 nm (%) | 69.9 | 68.9 | 70.2 | 70.6 | 0.9 |
| Reflectance at 589 nm (%) | 67.1 | 66.3 | 67.7 | 67.3 | 0.7 |
| Reflectance at 1550 nm (%) | 67.4 | 68.1 | 66.0 | 68.0 | 1.2 |

### Means over the orderings

The weights are scaled to add to one: 0.975 and 0.025. The spread is the weighted standard deviation, and the error bar is the weighted mean of the orderings' own.

|  | F2-183 (P1) | F2-2 (P-1) | Weighted mean | Spread |
| --- | --- | --- | --- | --- |
| Plasma energy of the free electrons, as a root mean square (eV) | 1.99 | 3.09 | 2.01 | 0.17 |
| Least principal plasma energy (eV) | 1.50 | 2.54 | 1.52 | 0.16 |
| Greatest principal plasma energy (eV) | 2.40 | 3.54 | 2.43 | 0.18 |
| Reflectance at 193 nm (%) | 71.0 | 71.3 | 71.0 ± 0.7 | 0.1 |
| Reflectance at 450 nm (%) | 68.8 | 69.9 | 68.8 ± 0.7 | 0.2 |
| Reflectance at 589 nm (%) | 67.1 | 67.1 | 67.1 ± 0.8 | 0.0 |
| Reflectance at 1550 nm (%) | 71.6 | 67.4 | 71.5 ± 1.0 | 0.7 |

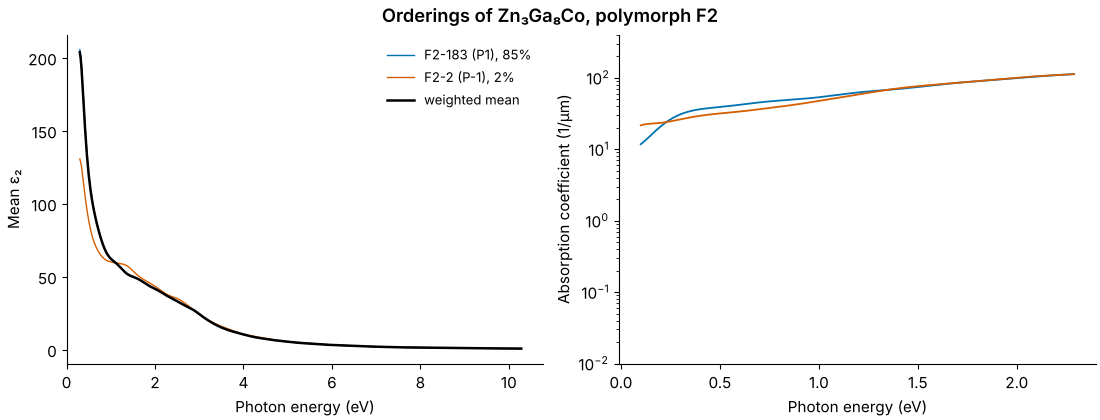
The mean ε₂ of each ordering, with the weight that it stands for at 300 K, and their weighted mean, smoothed by 0.05 eV (left), and each one's absorption near its edge (right). Any shift is each ordering's own.

### Limits

The means and the spread mix two methods: the principal plasma energies are BoltzTraP2's in F2-2 (P-1) (2.536, 3.119 and 3.535 eV, from a separate interpolation of the bands), and VASP's rougher ones in F2-183 (P1).

The filling is smeared by 0.2 eV, which lowers the plasma energy of a band not much wider than that. The error bars don't cover it.

Along an axis with only two k-points symmetry can cancel the velocity, so VASP's plasma energy along it is probably too low, and a value near zero isn't a result.

n, k, α, the loss function and the films use the plain mean of ε, which is rough wherever ε₁ has unlike signs along the axes.



Further known sources of error: the limited number of empty bands.

## Field gradients at the nuclei of Zn3Ga8Co, polymorph F2

A nucleus with a spin above 1/2 isn't spherical, so its energy depends on its direction in the gradient of the electric field at its site. That gradient is a traceless tensor, zero at a cubic site, and comes mostly from the atom's own p and d electrons close to the nucleus. It is therefore a sensitive mark of how a site is bonded. Its principal values are ordered so that |Vxx| ≤ |Vyy| ≤ |Vzz|, and it is described by Vzz and the asymmetry η = |Vxx − Vyy|/|Vzz|. The sign of Vzz means little where η is near 1.

VASP finds the tensor from the all-electron density that the PAW method rebuilds inside each atom. The structures are held as they were relaxed in r²SCAN+rVV10, and the dispersion term, which hardly touches the density, is left out here. Each run is made in r²SCAN and again in LAK, a meta-GGA of another design, and the difference is the error bar. Each functional has its own zero of total energy, so the two energies can't be compared. The bar shows how far a value hangs on the functional, and leaves out the error of the structure, vibrations and spin–orbit coupling. Like atoms' values are averaged. A gradient under 0.005×10²¹ V/m² is within the numerical noise, and gets no η or coupling.

The coupling C_Q = eQVzz/h sets the levels of H = h C_Q [3Iz² − I(I + 1) + η(Ix² − Iy²)]/(4I(2I − 1)), whose transitions in no magnetic field are the lines of quadrupole resonance. Nuclear constants, which are inputs: ⁵⁹Co, spin 7/2, Q = 420 mb; ⁶⁷Zn, spin 5/2, Q = 122 mb; ⁶⁹Ga, spin 3/2, Q = 171 mb.

Orderings of polymorph F2: F2-183, P1, 48 atoms, standing for orderings with 85% of the polymorph's weight at 300 K; F2-567, P1, 48 atoms, standing for orderings with 12% of the polymorph's weight at 300 K. Taken as metals: Zn3Ga8Co, ZnGa, ZnGa11Co4, Ga.

For reference, ZnGa, ZnGa11Co4 and Ga are relaxed in the same way and put through the same calculation. They made up the lowest mixture of competing phases at 0 K in the learned potential of the structure search. DFT may favour another mixture, so a sample that split could hold other phases, with other spectra.

### Zn3Ga8Co, polymorph F2, ordering F2-183

Within 0.02 Å its space group is P1, and its cell of 48 atoms has these vectors in Å, which fix x, y and z: a₁ = (6.4118, 0.0015, -0.0022); a₂ = (0.4732, 10.8360, 0.0162); a₃ = (1.1330, 4.1914, 11.2856). Each atom's number in VASP's tables for this cell (a supercell has its own), its site and its fractional coordinates are:

```
  1 Co1   0.89927 0.68302 0.84361
  2 Co2   0.10831 0.30987 0.15413
  3 Co3   0.40976 0.18143 0.84215
  4 Co4   0.58943 0.81226 0.15175
  5 Zn1   0.10735 0.25241 0.37898
  6 Zn2   0.15983 0.88301 0.44812
  7 Zn3   0.95383 0.93017 0.75292
  8 Zn4   0.75466 0.36124 0.24359
  9 Zn5   0.60683 0.99203 0.23273
 10 Zn6   0.62014 0.74290 0.37155
 11 Zn7   0.65637 0.40454 0.44880
 12 Zn8   0.34100 0.59529 0.55341
 13 Zn9   0.44569 0.42887 0.75830
 14 Zn10  0.26585 0.46050 0.42602
 15 Zn11  0.07283 0.29881 0.78120
 16 Zn12  0.92392 0.70325 0.21950
 17 Ga1   0.05686 0.07124 0.25011
 18 Ga2   0.89458 0.75877 0.62440
 19 Ga3   0.85106 0.10722 0.55328
 20 Ga4   0.76674 0.96431 0.42801
 21 Ga5   0.52711 0.19008 0.43801
 22 Ga6   0.37856 0.01019 0.75871
 23 Ga7   0.24710 0.63426 0.75854
 24 Ga8   0.47771 0.81112 0.56456
 25 Ga9   0.57621 0.80245 0.77131
 26 Ga10  0.24050 0.03312 0.56128
 27 Ga11  0.56572 0.55154 0.90192
 28 Ga12  0.80200 0.22462 0.10277
 29 Ga13  0.43282 0.44699 0.10583
 30 Ga14  0.49700 0.99809 0.99977
 31 Ga15  0.18933 0.77367 0.90135
 32 Ga16  0.75375 0.74933 0.99985
 33 Ga17  0.42931 0.19888 0.23337
 34 Ga18  0.55901 0.57161 0.24881
 35 Ga19  0.38035 0.27994 0.62754
 36 Ga20  0.24928 0.86057 0.23801
 37 Ga21  0.04184 0.67002 0.42356
 38 Ga22  0.87252 0.50096 0.76866
 39 Ga23  0.75860 0.13887 0.76075
 40 Ga24  0.96903 0.32944 0.57133
 41 Ga25  0.73322 0.54882 0.56747
 42 Ga26  0.07458 0.04971 0.90083
 43 Ga27  0.30087 0.72012 0.09698
 44 Ga28  0.91855 0.94942 0.10159
 45 Ga29  0.99580 0.49598 0.00218
 46 Ga30  0.69255 0.27245 0.90649
 47 Ga31  0.24802 0.25442 0.99191
 48 Ga32  0.10431 0.49222 0.23404
```

| Site | Atoms in the cell | Neighbours (within 1.2 times either atom's nearest, as they are or scaled by covalent radii, with no atom but hydrogen between; a cation among anions lists only those) |
| --- | --- | --- |
| Co1 | 1 | 8 Ga at 2.35–2.53 Å; 1 Zn at 2.54 Å |
| Co2 | 1 | 7 Ga at 2.34–2.51 Å; 2 Zn at 2.54–2.57 Å |
| Co3 | 1 | 7 Ga at 2.31–2.54 Å; 2 Zn at 2.50–2.53 Å |
| Co4 | 1 | 6 Ga at 2.30–2.54 Å; 3 Zn at 2.47–2.52 Å |
| Zn1 | 1 | 1 Co at 2.57 Å; 7 Ga at 2.58–2.95 Å; 2 Zn at 2.77–2.88 Å |
| Zn2 | 1 | 7 Ga at 2.52–2.66 Å |
| Zn3 | 1 | 1 Co at 2.54 Å; 8 Ga at 2.55–2.91 Å |
| Zn4 | 1 | 1 Co at 2.54 Å; 6 Ga at 2.57–2.83 Å; 2 Zn at 2.70–2.88 Å |
| Zn5 | 1 | 6 Ga at 2.47–2.94 Å; 1 Co at 2.48 Å; 1 Zn at 2.63 Å |
| Zn6 | 1 | 1 Co at 2.52 Å; 3 Zn at 2.63–2.76 Å; 6 Ga at 2.69–2.98 Å |
| Zn7 | 1 | 5 Ga at 2.54–2.66 Å; 2 Zn at 2.57–2.70 Å |
| Zn8 | 1 | 4 Ga at 2.52–2.67 Å; 3 Zn at 2.55–2.76 Å |
| Zn9 | 1 | 7 Ga at 2.52–2.99 Å; 1 Co at 2.53 Å; 2 Zn at 2.63–2.77 Å |
| Zn10 | 1 | 5 Ga at 2.54–2.68 Å; 3 Zn at 2.55–2.77 Å |
| Zn11 | 1 | 7 Ga at 2.46–2.80 Å; 1 Co at 2.50 Å; 1 Zn at 2.77 Å |
| Zn12 | 1 | 1 Co at 2.47 Å; 7 Ga at 2.48–2.84 Å; 1 Zn at 2.68 Å |
| Ga1 | 1 | 1 Co at 2.46 Å; 5 Ga at 2.59–2.80 Å; 2 Zn at 2.66–2.95 Å |
| Ga2 | 1 | 1 Co at 2.49 Å; 2 Zn at 2.60–2.87 Å; 7 Ga at 2.72–2.98 Å |
| Ga3 | 1 | 5 Ga at 2.56–2.66 Å; 2 Zn at 2.62 Å |
| Ga4 | 1 | 3 Zn at 2.58–2.93 Å; 5 Ga at 2.59–2.87 Å |
| Ga5 | 1 | 5 Ga at 2.54–2.87 Å; 3 Zn at 2.55–2.84 Å |
| Ga6 | 1 | 1 Co at 2.43 Å; 6 Ga at 2.50–2.87 Å; 1 Zn at 2.91 Å |
| Ga7 | 1 | 1 Co at 2.48 Å; 2 Zn at 2.52–2.67 Å; 6 Ga at 2.66–2.91 Å |
| Ga8 | 1 | 3 Zn at 2.52–2.75 Å; 5 Ga at 2.59–2.82 Å |
| Ga9 | 1 | 1 Co at 2.46 Å; 7 Ga at 2.50–2.95 Å; 1 Zn at 2.79 Å |
| Ga10 | 1 | 4 Ga at 2.54–2.78 Å; 3 Zn at 2.56–2.78 Å |
| Ga11 | 1 | 4 Ga at 2.41–2.72 Å; 1 Co at 2.53 Å; 1 Zn at 2.71 Å |
| Ga12 | 1 | 3 Ga at 2.41–2.71 Å; 1 Co at 2.43 Å; 2 Zn at 2.61–2.74 Å |
| Ga13 | 1 | 4 Ga at 2.41–2.73 Å; 1 Co at 2.51 Å; 1 Zn at 2.70 Å |
| Ga14 | 1 | 2 Co at 2.30–2.31 Å; 1 Zn at 2.94 Å |
| Ga15 | 1 | 4 Ga at 2.40–2.79 Å; 1 Co at 2.41 Å; 1 Zn at 2.55 Å |
| Ga16 | 1 | 2 Co at 2.33–2.35 Å; 1 Zn at 2.84 Å; 1 Ga at 2.95 Å |
| Ga17 | 1 | 1 Co at 2.44 Å; 3 Zn at 2.47–2.83 Å; 4 Ga at 2.58–2.77 Å |
| Ga18 | 1 | 1 Co at 2.46 Å; 5 Zn at 2.57–2.81 Å; 2 Ga at 2.64–2.73 Å |
| Ga19 | 1 | 1 Co at 2.46 Å; 4 Zn at 2.63–2.70 Å; 3 Ga at 2.77–2.86 Å |
| Ga20 | 1 | 1 Co at 2.45 Å; 4 Ga at 2.59–2.74 Å; 4 Zn at 2.64–2.98 Å |
| Ga21 | 1 | 5 Zn at 2.52–2.85 Å; 3 Ga at 2.58–2.98 Å |
| Ga22 | 1 | 1 Zn at 2.46 Å; 1 Co at 2.46 Å; 5 Ga at 2.54–2.83 Å; 1 Zn at 2.90 Å |
| Ga23 | 1 | 1 Co at 2.45 Å; 2 Zn at 2.57–2.80 Å; 5 Ga at 2.64–2.87 Å |
| Ga24 | 1 | 4 Zn at 2.54–2.79 Å; 4 Ga at 2.64–2.77 Å |
| Ga25 | 1 | 4 Ga at 2.54–2.86 Å; 4 Zn at 2.55–2.78 Å |
| Ga26 | 1 | 3 Ga at 2.42–2.69 Å; 1 Co at 2.54 Å; 2 Zn at 2.58–2.73 Å |
| Ga27 | 1 | 1 Co at 2.39 Å; 4 Ga at 2.40–2.73 Å; 1 Zn at 2.69 Å |
| Ga28 | 1 | 3 Ga at 2.42–2.80 Å; 1 Co at 2.54 Å; 2 Zn at 2.55–2.56 Å |
| Ga29 | 1 | 2 Co at 2.34–2.36 Å; 1 Ga at 2.94 Å |
| Ga30 | 1 | 3 Ga at 2.41–2.69 Å; 1 Co at 2.41 Å; 2 Zn at 2.60–2.72 Å |
| Ga31 | 1 | 2 Co at 2.34–2.36 Å; 2 Zn at 2.76–2.99 Å |
| Ga32 | 1 | 4 Zn at 2.48–2.68 Å; 1 Co at 2.49 Å; 3 Ga at 2.63–2.94 Å |

The main run is in r²SCAN, on a 7×4×4 mesh of k-points. Its settings, its last cycles and its gradients are:

```
ENCUT = 600
LASPH = True
EDIFF = 9.6e-06
ISMEAR = 0
SIGMA = 0.1
METAGGA = R2SCAN
LEFG = True

       N       E                     dE             d eps       ncg     rms          rms(c)
DAV:  18    -0.532055807389E+03   -0.34948E-05   -0.24818E-04 60900   0.143E-01    0.462E-02
DAV:  19    -0.532055793717E+03    0.13672E-04   -0.95136E-05 48750   0.159E-01    0.177E-02
DAV:  20    -0.532055796081E+03   -0.23633E-05   -0.88049E-05 50790   0.699E-02
   1 F= -.53205580E+03 E0= -.53202630E+03  d E =-.590001E-01

Electric field gradients (V/A^2)
---------------------------------------------------------------------
 ion       V_xx      V_yy      V_zz      V_xy      V_xz      V_yz
---------------------------------------------------------------------
   1      -6.502    -7.691    14.193   -11.143    -5.056    -0.910
   2     -14.791     7.358     7.432    -3.966     0.338    -5.142
   3     -11.303    -0.891    12.194    -5.226    -8.339     6.069
   4      -9.462     3.357     6.105    -4.127   -12.807    -4.360
   5      35.379    11.508   -46.887    -2.984     3.385     5.825
   6      -1.439     5.970    -4.531   -15.827   -14.583   -11.938
   7      25.280   -34.772     9.491     0.521   -12.138    22.021
   8     -25.670     5.593    20.076    21.240    10.951   -20.481
   9      29.520   -55.147    25.628     5.877     2.925   -20.582
  10      30.734    24.160   -54.894    10.837    -7.023    -0.298
  11      -4.901    13.034    -8.133   -14.226   -23.921    -6.307
  12     -13.456    16.141    -2.684   -13.736   -29.119   -12.238
  13      26.815   -40.569    13.754     1.947   -16.139    18.969
  14       1.949     8.211   -10.160   -16.799    -0.316   -16.094
  15     -19.582    -2.428    22.009    32.369   -16.826    11.132
  16     -23.504    -1.391    24.895    29.052   -18.995    14.562
  17      32.795   -47.704    14.909     3.961    -5.117    37.589
  18      34.952    44.806   -79.758    -2.853     5.910     4.637
  19     -12.034    13.037    -1.003   -11.648   -13.475    -8.054
  20      -6.379    29.864   -23.485   -39.254    16.103   -15.760
  21     -17.814    40.884   -23.071   -42.950   -10.042    13.637
  22      35.567   -53.714    18.147    11.531   -12.815   -37.206
  23     -19.512    -0.788    20.300    42.507    11.824   -33.994
  24     -13.307    35.187   -21.881   -25.531   -18.482    -1.464
  25     -17.681   -12.600    30.281    45.158   -22.619    14.596
  26       0.846    20.858   -21.704   -22.008     4.754   -16.143
  27       4.354    47.199   -51.553   -31.508    42.697    16.949
  28     -17.355    40.083   -22.727   -47.302   -59.892   -28.663
  29       1.873    39.927   -41.799   -36.926    34.890    24.675
  30      76.112   -10.720   -65.392    53.262   -69.675   134.736
  31     -18.833    44.939   -26.106   -45.504   -71.269   -21.340
  32      50.123     7.896   -58.019    64.585    64.411  -125.694
  33     -25.923   -16.068    41.991    46.175   -23.331    15.663
  34      48.075   -53.139     5.064     0.802   -14.401    37.381
  35      28.348    62.302   -90.650    11.175    -1.091     2.699
  36     -30.884     6.034    24.850    29.482    19.974   -28.670
  37     -33.180    42.935    -9.755    -9.319   -31.310    37.390
  38      39.136   -55.233    16.097    16.300    -6.184   -20.002
  39     -29.600     8.832    20.768    36.260    13.257   -29.664
  40     -28.005    46.473   -18.468   -10.507   -23.694    13.613
  41      -3.446    28.814   -25.368   -18.676    -7.847   -13.432
  42       1.269    46.789   -48.058   -29.185    40.909    22.162
  43     -22.153    45.749   -23.596   -56.143   -61.278   -24.124
  44      -1.962    39.705   -37.743   -27.126    50.099    25.301
  45      70.575   -13.498   -57.077    56.564   -69.002   120.890
  46     -17.131    44.881   -27.750   -50.706   -64.246   -21.487
  47      56.313     8.455   -64.768    60.437    60.060  -123.537
  48      42.910   -62.998    20.087    11.484   -11.929    -9.875
```

For an error bar it is repeated in LAK, on a 7×4×4 mesh of k-points. Its settings, its last cycles and its gradients are:

```
ENCUT = 600
LASPH = True
EDIFF = 9.6e-06
ISMEAR = 0
SIGMA = 0.1
METAGGA = LAK
LEFG = True

       N       E                     dE             d eps       ncg     rms          rms(c)
DAV:  21     0.628642110475E+03    0.39933E-04   -0.98866E-06 26055   0.652E-02    0.520E-03
DAV:  22     0.628642135024E+03    0.24549E-04   -0.60228E-06 25995   0.422E-02    0.234E-03
DAV:  23     0.628642144442E+03    0.94186E-05   -0.45597E-06 25860   0.315E-02
   1 F= 0.62864214E+03 E0= 0.62867004E+03  d E =-.557945E-01

Electric field gradients (V/A^2)
---------------------------------------------------------------------
 ion       V_xx      V_yy      V_zz      V_xy      V_xz      V_yz
---------------------------------------------------------------------
   1      -7.891    -9.336    17.227   -12.550    -4.573    -1.030
   2     -16.862     6.874     9.988    -5.532     0.578    -4.968
   3     -13.592    -1.405    14.997    -6.491    -8.017     5.530
   4     -11.340     3.275     8.065    -5.468   -14.572    -5.245
   5      37.560    10.968   -48.527    -2.242     3.614     6.559
   6      -2.347     6.861    -4.514   -17.239   -15.085   -12.260
   7      25.976   -35.685     9.708     0.531   -12.419    22.825
   8     -26.731     5.551    21.180    21.710    11.225   -21.060
   9      30.637   -56.136    25.499     5.698     2.905   -20.747
  10      31.933    24.900   -56.833    11.797    -7.533    -0.427
  11      -5.198    13.681    -8.483   -16.268   -24.859    -6.285
  12     -15.082    17.592    -2.509   -15.523   -30.792   -13.184
  13      27.818   -41.914    14.096     1.946   -16.873    19.544
  14       2.790     8.210   -11.000   -17.885    -0.292   -16.362
  15     -19.884    -1.637    21.521    32.599   -16.982    10.977
  16     -23.986    -0.944    24.930    29.156   -19.275    14.815
  17      33.338   -48.418    15.080     3.823    -6.450    38.201
  18      35.658    46.433   -82.091    -3.179     6.408     4.666
  19     -11.861    13.103    -1.243   -12.939   -13.192    -7.307
  20      -7.578    32.304   -24.726   -41.238    15.489   -16.637
  21     -18.227    42.220   -23.993   -45.346    -9.455    14.333
  22      35.966   -54.273    18.307    10.669   -12.980   -37.920
  23     -19.052    -1.652    20.704    42.765    11.874   -35.938
  24     -14.092    36.729   -22.637   -27.264   -18.906    -2.361
  25     -18.809   -11.554    30.363    44.537   -22.998    14.698
  26       1.558    21.732   -23.289   -22.148     5.929   -16.150
  27       3.816    48.351   -52.168   -33.358    43.121    16.606
  28     -17.995    40.005   -22.010   -49.887   -60.527   -29.168
  29       0.387    41.091   -41.478   -38.421    34.447    25.499
  30      78.808   -10.959   -67.848    55.244   -72.612   139.326
  31     -20.366    46.176   -25.810   -47.540   -72.732   -21.486
  32      52.306     8.347   -60.653    66.818    66.666  -130.365
  33     -27.483   -16.242    43.725    46.493   -23.200    15.843
  34      49.998   -54.522     4.524     0.514   -14.648    37.959
  35      28.949    65.607   -94.556    12.176    -0.400     3.101
  36     -32.581     7.210    25.371    28.550    19.509   -30.356
  37     -35.400    45.161    -9.761   -10.482   -34.032    39.065
  38      39.715   -56.469    16.754    16.157    -6.144   -20.600
  39     -30.187     7.859    22.328    36.090    13.373   -30.803
  40     -29.189    49.652   -20.463   -11.349   -24.165    13.095
  41      -4.336    29.765   -25.429   -19.235    -7.622   -13.459
  42       1.469    47.750   -49.220   -31.030    41.175    22.398
  43     -24.263    47.604   -23.340   -58.750   -61.371   -24.599
  44      -2.641    40.488   -37.848   -28.212    51.021    25.691
  45      73.403   -14.032   -59.371    58.597   -71.761   125.753
  46     -19.210    47.106   -27.896   -52.577   -65.238   -21.511
  47      58.853     9.498   -68.351    62.652    62.283  -128.202
  48      43.952   -63.648    19.696    11.049   -13.064    -9.992
```

At Ga14, atom 30 of the table, the tensor's principal values are 98.08, 104.98 and -203.06 V/Å². As 1 V/Å² is 10²⁰ V/m², Vzz = -20.306×10²¹ V/m², and η = |9.808 − (10.498)|/20.306 = 0.03. Its coupling is C_Q = eQVzz/h = 0.02418 × (171) × (-20.306) = -83.961 MHz.

| Site | Atoms | Vzz (10²¹ V/m²) | η |
| --- | --- | --- | --- |
| Co1 | 1 | -1.878 ± 0.280 | 0.65 ± 0.03 |
| Co2 | 1 | -1.549 ± 0.260 | 0.66 ± 0.10 |
| Co3 | 1 | +1.781 ± 0.170 | 0.66 ± 0.12 |
| Co4 | 1 | -1.820 ± 0.312 | 0.50 ± 0.02 |
| Zn1 | 1 | -4.762 ± 0.179 | 0.50 ± 0.03 |
| Zn2 | 1 | -2.869 ± 0.157 | 0.29 ± 0.04 |
| Zn3 | 1 | -4.425 ± 0.133 | 0.52 ± <0.01 |
| Zn4 | 1 | -4.248 ± 0.130 | 0.64 ± 0.01 |
| Zn5 | 1 | -6.054 ± 0.098 | 0.05 ± <0.01 |
| Zn6 | 1 | -5.547 ± 0.200 | 0.41 ± 0.02 |
| Zn7 | 1 | -3.484 ± 0.191 | 0.33 ± 0.06 |
| Zn8 | 1 | -4.336 ± 0.331 | 0.03 ± 0.01 |
| Zn9 | 1 | -4.717 ± 0.154 | 0.65 ± 0.01 |
| Zn10 | 1 | +2.655 ± 0.120 | 0.75 ± <0.01 |
| Zn11 | 1 | -5.011 ± 0.017 | 0.12 ± 0.02 |
| Zn12 | 1 | -5.106 ± 0.046 | 0.27 ± <0.01 |
| Ga1 | 1 | -6.565 ± 0.107 | 0.09 ± 0.04 |
| Ga2 | 1 | -8.024 ± 0.238 | 0.14 ± 0.01 |
| Ga3 | 1 | -2.619 ± 0.015 | 0.39 ± 0.04 |
| Ga4 | 1 | +6.072 ± 0.309 | 0.17 ± 0.03 |
| Ga5 | 1 | +6.668 ± 0.293 | 0.23 ± <0.01 |
| Ga6 | 1 | -6.981 ± 0.087 | 0.47 ± 0.01 |
| Ga7 | 1 | -6.507 ± 0.123 | 0.55 ± 0.02 |
| Ga8 | 1 | +4.670 ± 0.232 | 0.75 ± <0.01 |
| Ga9 | 1 | -6.755 ± 0.027 | 0.18 ± 0.01 |
| Ga10 | 1 | +3.933 ± 0.110 | 0.40 ± 0.02 |
| Ga11 | 1 | -8.176 ± 0.115 | 0.57 ± 0.04 |
| Ga12 | 1 | -10.050 ± 0.205 | 0.34 ± 0.01 |
| Ga13 | 1 | -7.519 ± 0.068 | 0.66 ± 0.03 |
| Ga14 | 1 | -20.306 ± 0.730 | 0.03 ± <0.01 |
| Ga15 | 1 | -10.833 ± 0.270 | 0.34 ± 0.01 |
| Ga16 | 1 | -18.925 ± 0.706 | 0.16 ± <0.01 |
| Ga17 | 1 | -7.411 ± 0.112 | 0.33 ± 0.02 |
| Ga18 | 1 | -7.183 ± 0.165 | 0.49 ± 0.02 |
| Ga19 | 1 | -9.071 ± 0.391 | 0.45 ± 0.02 |
| Ga20 | 1 | -5.931 ± 0.029 | 0.54 ± 0.07 |
| Ga21 | 1 | +6.774 ± 0.391 | 0.69 ± 0.02 |
| Ga22 | 1 | -6.247 ± 0.133 | 0.45 ± 0.01 |
| Ga23 | 1 | -6.058 ± 0.079 | 0.58 ± 0.02 |
| Ga24 | 1 | +5.223 ± 0.284 | 0.82 ± 0.02 |
| Ga25 | 1 | +3.868 ± 0.109 | 0.75 ± 0.04 |
| Ga26 | 1 | -8.022 ± 0.148 | 0.52 ± 0.03 |
| Ga27 | 1 | -10.583 ± 0.229 | 0.49 ± 0.02 |
| Ga28 | 1 | -8.377 ± 0.155 | 0.27 ± 0.01 |
| Ga29 | 1 | -18.881 ± 0.749 | 0.07 ± <0.01 |
| Ga30 | 1 | -10.419 ± 0.251 | 0.45 ± 0.02 |
| Ga31 | 1 | -18.634 ± 0.734 | 0.15 ± <0.01 |
| Ga32 | 1 | -6.510 ± 0.056 | 0.53 ± 0.03 |

| Site | Nucleus | C_Q (MHz) | Lines with no applied or hyperfine field (MHz) |
| --- | --- | --- | --- |
| Co1 | ⁵⁹Co | -19.07 ± 2.84 | 2.68, 2.48, 3.90 |
| Co2 | ⁵⁹Co | -15.73 ± 2.64 | 2.23, 2.04, 3.22 |
| Co3 | ⁵⁹Co | +18.08 ± 1.73 | 2.56, 2.35, 3.70 |
| Co4 | ⁵⁹Co | -18.48 ± 3.17 | 2.18, 2.44, 3.86 |
| Zn1 | ⁶⁷Zn | -14.05 ± 0.53 | 2.63, 4.03 |
| Zn2 | ⁶⁷Zn | -8.46 ± 0.46 | 1.38, 2.50 |
| Zn3 | ⁶⁷Zn | -13.05 ± 0.39 | 2.47, 3.74 |
| Zn4 | ⁶⁷Zn | -12.53 ± 0.38 | 2.58, 3.52 |
| Zn5 | ⁶⁷Zn | -17.86 ± 0.29 | 2.69, 5.36 |
| Zn6 | ⁶⁷Zn | -16.36 ± 0.59 | 2.87, 4.76 |
| Zn7 | ⁶⁷Zn | -10.28 ± 0.56 | 1.72, 3.02 |
| Zn8 | ⁶⁷Zn | -12.79 ± 0.98 | 1.92, 3.84 |
| Zn9 | ⁶⁷Zn | -13.92 ± 0.45 | 2.88, 3.90 |
| Zn10 | ⁶⁷Zn | +7.83 ± 0.36 | 1.75, 2.16 |
| Zn11 | ⁶⁷Zn | -14.78 ± 0.05 | 2.25, 4.42 |
| Zn12 | ⁶⁷Zn | -15.06 ± 0.14 | 2.44, 4.45 |
| Ga1 | ⁶⁹Ga | -27.15 ± 0.44 | 13.59 |
| Ga2 | ⁶⁹Ga | -33.2 ± 1.0 | 16.6 |
| Ga3 | ⁶⁹Ga | -10.83 ± 0.06 | 5.55 |
| Ga4 | ⁶⁹Ga | +25.11 ± 1.28 | 12.61 |
| Ga5 | ⁶⁹Ga | +27.57 ± 1.21 | 13.90 |
| Ga6 | ⁶⁹Ga | -28.87 ± 0.36 | 14.95 |
| Ga7 | ⁶⁹Ga | -26.91 ± 0.51 | 14.12 |
| Ga8 | ⁶⁹Ga | +19.31 ± 0.96 | 10.52 |
| Ga9 | ⁶⁹Ga | -27.93 ± 0.11 | 14.04 |
| Ga10 | ⁶⁹Ga | +16.26 ± 0.45 | 8.34 |
| Ga11 | ⁶⁹Ga | -33.8 ± 0.5 | 17.8 |
| Ga12 | ⁶⁹Ga | -41.6 ± 0.8 | 21.2 |
| Ga13 | ⁶⁹Ga | -31.1 ± 0.3 | 16.6 |
| Ga14 | ⁶⁹Ga | -84.0 ± 3.0 | 42.0 |
| Ga15 | ⁶⁹Ga | -44.8 ± 1.1 | 22.8 |
| Ga16 | ⁶⁹Ga | -78.3 ± 2.9 | 39.3 |
| Ga17 | ⁶⁹Ga | -30.6 ± 0.5 | 15.6 |
| Ga18 | ⁶⁹Ga | -29.70 ± 0.68 | 15.44 |
| Ga19 | ⁶⁹Ga | -37.5 ± 1.6 | 19.4 |
| Ga20 | ⁶⁹Ga | -24.52 ± 0.12 | 12.84 |
| Ga21 | ⁶⁹Ga | +28.01 ± 1.62 | 15.07 |
| Ga22 | ⁶⁹Ga | -25.83 ± 0.55 | 13.34 |
| Ga23 | ⁶⁹Ga | -25.05 ± 0.33 | 13.21 |
| Ga24 | ⁶⁹Ga | +21.60 ± 1.18 | 11.94 |
| Ga25 | ⁶⁹Ga | +15.99 ± 0.45 | 8.72 |
| Ga26 | ⁶⁹Ga | -33.2 ± 0.6 | 17.3 |
| Ga27 | ⁶⁹Ga | -43.8 ± 0.9 | 22.7 |
| Ga28 | ⁶⁹Ga | -34.6 ± 0.6 | 17.5 |
| Ga29 | ⁶⁹Ga | -78.1 ± 3.1 | 39.1 |
| Ga30 | ⁶⁹Ga | -43.1 ± 1.0 | 22.3 |
| Ga31 | ⁶⁹Ga | -77.0 ± 3.0 | 38.7 |
| Ga32 | ⁶⁹Ga | -26.92 ± 0.23 | 14.08 |

### Zn3Ga8Co, polymorph F2, ordering F2-567

Within 0.02 Å its space group is P1, and its cell of 48 atoms has these vectors in Å, which fix x, y and z: a₁ = (6.4129, 0.0000, 0.0000); a₂ = (0.5183, 10.8278, 0.0000); a₃ = (1.1692, 4.0841, 11.3047). Each atom's number in VASP's tables for this cell (a supercell has its own), its site and its fractional coordinates are:

```
  1 Co1   0.89133 0.68343 0.84988
  2 Co2   0.08743 0.31567 0.15685
  3 Co3   0.39536 0.18672 0.84304
  4 Co4   0.60480 0.80303 0.16675
  5 Zn1   0.06199 0.06903 0.24094
  6 Zn2   0.15943 0.90551 0.44638
  7 Zn3   0.90563 0.75826 0.62502
  8 Zn4   0.84522 0.09614 0.55733
  9 Zn5   0.95455 0.92660 0.75421
 10 Zn6   0.24139 0.63320 0.76012
 11 Zn7   0.49920 0.99761 0.00429
 12 Zn8   0.42534 0.19796 0.22552
 13 Zn9   0.38949 0.25558 0.62287
 14 Zn10  0.46108 0.43164 0.74587
 15 Zn11  0.03049 0.69256 0.43465
 16 Zn12  0.74416 0.54527 0.56458
 17 Ga1   0.10610 0.22980 0.37216
 18 Ga2   0.77338 0.96036 0.42776
 19 Ga3   0.73921 0.35650 0.24016
 20 Ga4   0.53724 0.17867 0.43011
 21 Ga5   0.37333 0.00198 0.77609
 22 Ga6   0.46914 0.83064 0.56789
 23 Ga7   0.58536 0.80475 0.76849
 24 Ga8   0.24024 0.04378 0.57081
 25 Ga9   0.55669 0.55681 0.89500
 26 Ga10  0.80967 0.22061 0.09395
 27 Ga11  0.42507 0.44063 0.09644
 28 Ga12  0.19121 0.76501 0.90140
 29 Ga13  0.75246 0.75527 0.00115
 30 Ga14  0.61656 0.99449 0.23001
 31 Ga15  0.62816 0.73976 0.38067
 32 Ga16  0.54288 0.56754 0.24437
 33 Ga17  0.64604 0.40042 0.44932
 34 Ga18  0.34368 0.61069 0.55476
 35 Ga19  0.24846 0.46749 0.43483
 36 Ga20  0.25340 0.85676 0.24701
 37 Ga21  0.87273 0.51071 0.76244
 38 Ga22  0.74125 0.13418 0.75975
 39 Ga23  0.96273 0.31755 0.56916
 40 Ga24  0.08745 0.31118 0.77159
 41 Ga25  0.05944 0.06102 0.89736
 42 Ga26  0.31459 0.73886 0.08905
 43 Ga27  0.93120 0.94562 0.09927
 44 Ga28  0.98838 0.49576 0.99842
 45 Ga29  0.68448 0.27353 0.90145
 46 Ga30  0.25943 0.23900 0.00898
 47 Ga31  0.12494 0.49434 0.23144
 48 Ga32  0.93820 0.69802 0.23038
```

| Site | Atoms in the cell | Neighbours (within 1.2 times either atom's nearest, as they are or scaled by covalent radii, with no atom but hydrogen between; a cation among anions lists only those) |
| --- | --- | --- |
| Co1 | 1 | 6 Ga at 2.31–2.52 Å; 3 Zn at 2.52–2.55 Å |
| Co2 | 1 | 7 Ga at 2.33–2.52 Å; 2 Zn at 2.52 Å |
| Co3 | 1 | 6 Ga at 2.34–2.51 Å; 3 Zn at 2.41–2.55 Å |
| Co4 | 1 | 8 Ga at 2.34–2.56 Å; 1 Zn at 2.46 Å |
| Zn1 | 1 | 1 Co at 2.52 Å; 6 Ga at 2.54–2.97 Å; 2 Zn at 2.62–2.73 Å |
| Zn2 | 1 | 4 Ga at 2.52–2.65 Å; 3 Zn at 2.54–2.66 Å |
| Zn3 | 1 | 1 Co at 2.55 Å; 4 Ga at 2.63–2.95 Å; 5 Zn at 2.66–2.91 Å |
| Zn4 | 1 | 6 Ga at 2.56–2.68 Å; 1 Zn at 2.59 Å |
| Zn5 | 1 | 1 Co at 2.52 Å; 6 Ga at 2.58–2.91 Å; 2 Zn at 2.59–2.82 Å |
| Zn6 | 1 | 1 Co at 2.52 Å; 6 Ga at 2.56–2.98 Å; 2 Zn at 2.59–2.83 Å |
| Zn7 | 1 | 2 Co at 2.41–2.46 Å; 1 Ga at 2.89 Å |
| Zn8 | 1 | 7 Ga at 2.46–2.80 Å; 1 Co at 2.52 Å; 1 Zn at 2.73 Å |
| Zn9 | 1 | 1 Co at 2.51 Å; 8 Ga at 2.62–2.92 Å; 1 Zn at 2.87 Å |
| Zn10 | 1 | 1 Co at 2.55 Å; 5 Ga at 2.57–2.86 Å; 3 Zn at 2.59–2.87 Å |
| Zn11 | 1 | 3 Zn at 2.53–2.67 Å; 5 Ga at 2.54–2.75 Å |
| Zn12 | 1 | 5 Ga at 2.50–2.77 Å; 3 Zn at 2.53–2.91 Å |
| Ga1 | 1 | 1 Co at 2.46 Å; 3 Zn at 2.66–2.77 Å; 4 Ga at 2.74–2.91 Å |
| Ga2 | 1 | 4 Zn at 2.53–2.80 Å; 4 Ga at 2.58–2.86 Å |
| Ga3 | 1 | 1 Co at 2.44 Å; 6 Ga at 2.57–2.93 Å; 1 Zn at 2.76 Å |
| Ga4 | 1 | 3 Zn at 2.56–2.80 Å; 5 Ga at 2.57–2.90 Å |
| Ga5 | 1 | 1 Co at 2.42 Å; 5 Ga at 2.50–2.77 Å; 2 Zn at 2.74–2.91 Å |
| Ga6 | 1 | 1 Zn at 2.52 Å; 5 Ga at 2.52–2.85 Å; 2 Zn at 2.89–2.95 Å |
| Ga7 | 1 | 1 Co at 2.41 Å; 4 Ga at 2.50–2.83 Å; 3 Zn at 2.70–2.98 Å |
| Ga8 | 1 | 4 Zn at 2.56–2.81 Å; 4 Ga at 2.57–2.74 Å |
| Ga9 | 1 | 3 Ga at 2.41–2.60 Å; 1 Co at 2.52 Å; 2 Zn at 2.64–2.73 Å |
| Ga10 | 1 | 3 Ga at 2.40–2.72 Å; 1 Co at 2.41 Å; 2 Zn at 2.60–2.77 Å |
| Ga11 | 1 | 4 Ga at 2.41–2.77 Å; 1 Co at 2.52 Å; 1 Zn at 2.56 Å |
| Ga12 | 1 | 1 Co at 2.37 Å; 1 Ga at 2.39 Å; 2 Zn at 2.56–2.58 Å; 2 Ga at 2.75–2.83 Å |
| Ga13 | 1 | 2 Co at 2.31–2.34 Å |
| Ga14 | 1 | 1 Co at 2.45 Å; 1 Zn at 2.46 Å; 5 Ga at 2.58–2.78 Å; 1 Zn at 2.89 Å |
| Ga15 | 1 | 1 Co at 2.45 Å; 2 Zn at 2.63–2.70 Å; 5 Ga at 2.68–2.86 Å |
| Ga16 | 1 | 1 Co at 2.44 Å; 7 Ga at 2.57–2.92 Å |
| Ga17 | 1 | 5 Ga at 2.56–2.73 Å; 2 Zn at 2.56–2.62 Å |
| Ga18 | 1 | 4 Zn at 2.54–2.63 Å; 3 Ga at 2.58–2.68 Å |
| Ga19 | 1 | 5 Ga at 2.56–2.77 Å; 2 Zn at 2.75–2.81 Å |
| Ga20 | 1 | 1 Co at 2.49 Å; 3 Zn at 2.54–2.68 Å; 4 Ga at 2.63–2.78 Å |
| Ga21 | 1 | 1 Co at 2.46 Å; 3 Ga at 2.48–2.80 Å; 4 Zn at 2.50–2.86 Å |
| Ga22 | 1 | 1 Co at 2.47 Å; 3 Zn at 2.59–2.92 Å; 4 Ga at 2.63–2.79 Å |
| Ga23 | 1 | 5 Ga at 2.56–2.91 Å; 3 Zn at 2.60–2.87 Å |
| Ga24 | 1 | 1 Co at 2.40 Å; 4 Ga at 2.48–2.86 Å; 2 Zn at 2.70–2.72 Å |
| Ga25 | 1 | 4 Ga at 2.41–2.67 Å; 1 Co at 2.51 Å; 1 Zn at 2.76 Å |
| Ga26 | 1 | 5 Ga at 2.39–2.87 Å; 1 Co at 2.40 Å |
| Ga27 | 1 | 4 Ga at 2.41–2.78 Å; 1 Co at 2.56 Å; 1 Zn at 2.72 Å |
| Ga28 | 1 | 2 Co at 2.31–2.33 Å |
| Ga29 | 1 | 1 Co at 2.39 Å; 4 Ga at 2.40–2.86 Å; 1 Zn at 2.57 Å |
| Ga30 | 1 | 2 Co at 2.34–2.38 Å; 2 Zn at 2.80–2.97 Å |
| Ga31 | 1 | 1 Co at 2.43 Å; 7 Ga at 2.46–2.93 Å |
| Ga32 | 1 | 1 Co at 2.44 Å; 6 Ga at 2.46–2.92 Å; 1 Zn at 2.57 Å |

The main run is in r²SCAN, on a 7×4×4 mesh of k-points. Its settings, its last cycles and its gradients are:

```
ENCUT = 600
LASPH = True
EDIFF = 9.6e-06
ISMEAR = 0
SIGMA = 0.1
METAGGA = R2SCAN
LEFG = True

       N       E                     dE             d eps       ncg     rms          rms(c)
DAV:  18    -0.531991956274E+03   -0.85120E-05   -0.61526E-04 66285   0.213E-01    0.567E-02
DAV:  19    -0.531991926918E+03    0.29356E-04   -0.11088E-04 48960   0.162E-01    0.158E-02
DAV:  20    -0.531991920965E+03    0.59525E-05   -0.22563E-05 28455   0.711E-02
   1 F= -.53199192E+03 E0= -.53196555E+03  d E =-.527378E-01

Electric field gradients (V/A^2)
---------------------------------------------------------------------
 ion       V_xx      V_yy      V_zz      V_xy      V_xz      V_yz
---------------------------------------------------------------------
   1      -9.257     5.508     3.749    -5.822     0.315    -0.738
   2     -10.146    -3.087    13.233    -6.462    -7.395     4.373
   3       2.669    -6.893     4.224    -6.615   -15.337    10.059
   4      -2.349     0.257     2.092    -0.762    -9.061     3.755
   5      31.594   -41.074     9.480     2.093    -9.784    19.989
   6     -12.137    14.642    -2.505   -13.701   -23.467   -13.192
   7      40.939    19.005   -59.944     3.709     3.143    -1.878
   8      -2.841    15.597   -12.756    -7.790   -18.935    -9.387
   9      21.403   -34.150    12.748    -5.250   -12.471    28.168
  10     -31.021    18.969    12.052    31.340     8.284   -32.116
  11      43.464    -9.576   -33.888    31.914   -42.403    74.151
  12     -16.289    -6.193    22.482    25.337   -17.258     9.745
  13      34.161    20.919   -55.080    -0.113     3.488    -2.518
  14      23.078   -32.224     9.145    -9.014   -12.705    28.009
  15     -14.679    29.660   -14.981   -15.562    -4.625     0.089
  16       9.114    16.355   -25.468   -24.053    -7.443    -6.206
  17      39.826    51.652   -91.478    11.220     1.875    -0.452
  18      -9.542    28.039   -18.497   -24.294     3.605   -15.271
  19     -27.047     3.627    23.421    31.695    16.201   -20.143
  20      -9.785    36.849   -27.064   -21.730    -9.114    14.753
  21      26.205   -62.970    36.765    11.670     5.124   -30.444
  22     -15.314    40.885   -25.570   -11.329   -32.904    15.593
  23     -23.534     1.181    22.353    49.672   -37.033     9.254
  24      -0.030    17.646   -17.616   -30.292     6.153   -25.725
  25      -8.293    49.757   -41.464   -38.752    28.440    24.022
  26     -16.464    42.627   -26.163   -51.112   -71.275   -19.397
  27       3.743    41.047   -44.790   -28.033    45.066    31.888
  28     -26.570    42.967   -16.397   -55.268   -70.772   -32.213
  29      54.131     8.626   -62.757    57.332    69.541  -128.226
  30      41.917   -70.233    28.316    18.265    -0.461   -27.022
  31      22.144    53.794   -75.938     9.088    -6.871    11.186
  32      32.110   -52.674    20.564     2.486   -16.654    30.855
  33     -17.658    11.736     5.922   -23.504   -24.947    -3.919
  34       4.588    11.859   -16.447   -12.055   -27.320   -15.948
  35       5.013    20.738   -25.751   -30.091     6.037   -18.047
  36     -15.461     2.105    13.356    27.296    23.462   -26.667
  37      28.946   -45.105    16.159    11.158   -17.050   -24.796
  38     -29.963    10.996    18.967    44.054     8.972   -38.435
  39     -22.894    42.573   -19.679   -32.513   -20.311    23.877
  40     -34.198   -14.397    48.596    60.350   -27.930    18.919
  41      -7.766    49.349   -41.583   -35.167    37.389    26.890
  42     -24.862    53.479   -28.617   -50.698   -72.422   -41.839
  43      11.930    39.903   -51.833   -29.471    41.230    19.063
  44      76.048   -15.754   -60.294    53.402   -71.004   132.631
  45     -24.482    47.941   -23.459   -50.472   -77.900   -21.843
  46      49.233     9.790   -59.022    57.182    61.275  -118.201
  47      31.477   -59.619    28.142    20.467    -3.133   -39.549
  48     -18.304   -17.988    36.292    46.617   -28.422     3.650
```

For an error bar it is repeated in LAK, on a 7×4×4 mesh of k-points. Its settings, its last cycles and its gradients are:

```
ENCUT = 600
LASPH = True
EDIFF = 9.6e-06
ISMEAR = 0
SIGMA = 0.1
METAGGA = LAK
LEFG = True

       N       E                     dE             d eps       ncg     rms          rms(c)
DAV:  20     0.628644361523E+03    0.55465E-04   -0.10083E-04 43335   0.208E-01    0.373E-02
DAV:  21     0.628644331745E+03   -0.29777E-04   -0.46291E-05 34290   0.104E-01    0.315E-03
DAV:  22     0.628644332482E+03    0.73717E-06   -0.32246E-05 33870   0.529E-02
   1 F= 0.62864433E+03 E0= 0.62866934E+03  d E =-.500104E-01

Electric field gradients (V/A^2)
---------------------------------------------------------------------
 ion       V_xx      V_yy      V_zz      V_xy      V_xz      V_yz
---------------------------------------------------------------------
   1     -10.982     5.640     5.343    -7.094     1.542    -0.628
   2     -12.141    -3.567    15.708    -7.374    -7.102     3.718
   3       2.833    -7.953     5.120    -7.338   -16.373    11.909
   4      -2.778     0.176     2.602    -1.090    -9.940     4.998
   5      32.679   -42.358     9.679     2.143    -9.959    20.505
   6     -14.095    16.522    -2.427   -15.038   -24.666   -14.784
   7      43.119    19.092   -62.211     4.326     3.090    -1.887
   8      -3.812    16.850   -13.038    -9.133   -19.385   -10.078
   9      22.060   -35.523    13.463    -5.256   -12.791    29.030
  10     -32.243    19.787    12.456    32.124     8.447   -33.491
  11      44.295    -9.860   -34.435    32.607   -43.622    76.188
  12     -16.501    -5.585    22.086    25.361   -17.509     9.458
  13      35.863    21.150   -57.013     0.713     3.785    -2.715
  14      23.993   -33.237     9.244    -9.787   -13.904    29.219
  15     -16.681    32.259   -15.579   -15.954    -5.027    -0.150
  16       9.988    16.515   -26.503   -25.032    -8.815    -6.561
  17      41.395    53.545   -94.940    12.606     2.599    -0.812
  18     -10.112    29.316   -19.204   -24.522     4.211   -14.878
  19     -27.797     3.486    24.312    31.356    15.803   -21.142
  20      -9.606    39.034   -29.428   -22.871   -10.118    13.941
  21      26.366   -63.448    37.082    10.508     4.945   -30.576
  22     -15.999    42.887   -26.888   -12.079   -33.431    16.541
  23     -25.302     2.439    22.863    49.111   -37.069     9.151
  24      -0.978    18.674   -17.696   -32.359     6.457   -27.095
  25      -9.648    51.499   -41.851   -40.944    28.060    23.894
  26     -17.868    44.578   -26.710   -52.984   -72.323   -19.162
  27       3.477    42.036   -45.512   -29.702    45.336    32.823
  28     -27.900    44.577   -16.676   -57.605   -72.049   -32.405
  29      56.248     8.800   -65.048    59.564    72.298  -132.562
  30      42.413   -71.683    29.270    18.106    -0.691   -27.877
  31      22.278    55.786   -78.064    10.193    -7.233    12.101
  32      32.290   -53.212    20.923     1.746   -17.422    31.306
  33     -17.997    12.297     5.700   -25.796   -24.834    -4.189
  34       3.200    13.391   -16.591   -11.776   -27.920   -15.739
  35       4.801    21.418   -26.219   -29.779     6.828   -18.149
  36     -14.777     1.595    13.182    27.241    24.634   -27.647
  37      29.359   -44.360    15.001     9.458   -18.413   -25.142
  38     -30.244    10.993    19.252    45.348     8.702   -40.612
  39     -23.366    43.605   -20.239   -34.916   -21.179    24.282
  40     -35.739   -13.769    49.508    59.796   -27.636    18.790
  41      -8.863    50.563   -41.700   -37.650    37.560    27.009
  42     -26.166    55.534   -29.369   -53.328   -73.152   -42.613
  43      11.748    40.374   -52.122   -31.202    41.164    18.640
  44      79.007   -16.482   -62.525    55.351   -73.361   137.695
  45     -26.459    49.915   -23.456   -53.030   -79.007   -21.848
  46      51.847    10.407   -62.254    59.241    63.448  -122.357
  47      31.836   -59.824    27.988    20.075    -3.095   -39.914
  48     -18.860   -16.543    35.402    46.787   -29.645     3.300
```

At Ga28, atom 44 of the table, the tensor's principal values are 94.18, 106.75 and -200.93 V/Å². As 1 V/Å² is 10²⁰ V/m², Vzz = -20.093×10²¹ V/m², and η = |9.418 − (10.675)|/20.093 = 0.06. Its coupling is C_Q = eQVzz/h = 0.02418 × (171) × (-20.093) = -83.078 MHz.

| Site | Atoms | Vzz (10²¹ V/m²) | η |
| --- | --- | --- | --- |
| Co1 | 1 | -1.128 ± 0.240 | 0.36 ± 0.10 |
| Co2 | 1 | +1.722 ± 0.154 | 0.70 ± 0.11 |
| Co3 | 1 | +2.345 ± 0.252 | 0.17 ± 0.03 |
| Co4 | 1 | +1.038 ± 0.167 | 0.88 ± 0.08 |
| Zn1 | 1 | -4.836 ± 0.145 | 0.48 ± <0.01 |
| Zn2 | 1 | -3.810 ± 0.313 | 0.15 ± 0.05 |
| Zn3 | 1 | -6.009 ± 0.226 | 0.39 ± 0.02 |
| Zn4 | 1 | -3.059 ± 0.152 | 0.23 ± 0.06 |
| Zn5 | 1 | -4.736 ± 0.166 | 0.58 ± 0.01 |
| Zn6 | 1 | -5.392 ± 0.171 | 0.94 ± 0.01 |
| Zn7 | 1 | -11.463 ± 0.294 | 0.09 ± <0.01 |
| Zn8 | 1 | -4.292 ± 0.003 | 0.35 ± 0.01 |
| Zn9 | 1 | -5.530 ± 0.196 | 0.24 ± 0.02 |
| Zn10 | 1 | -4.644 ± 0.177 | 0.66 ± 0.03 |
| Zn11 | 1 | +3.462 ± 0.241 | 0.29 ± 0.02 |
| Zn12 | 1 | +3.706 ± 0.145 | 0.64 ± 0.04 |
| Ga1 | 1 | -9.151 ± 0.349 | 0.28 ± 0.02 |
| Ga2 | 1 | +4.373 ± 0.097 | 0.16 ± 0.04 |
| Ga3 | 1 | -5.465 ± 0.027 | 0.33 ± 0.05 |
| Ga4 | 1 | +4.923 ± 0.232 | 0.28 ± 0.04 |
| Ga5 | 1 | -7.313 ± 0.020 | 0.24 ± 0.01 |
| Ga6 | 1 | -5.397 ± 0.159 | 0.87 ± 0.04 |
| Ga7 | 1 | -7.512 ± 0.015 | 0.40 ± 0.01 |
| Ga8 | 1 | +4.936 ± 0.289 | 0.41 ± 0.01 |
| Ga9 | 1 | -7.173 ± 0.105 | 0.95 ± 0.04 |
| Ga10 | 1 | -10.902 ± 0.235 | 0.43 ± 0.02 |
| Ga11 | 1 | -8.553 ± 0.166 | 0.33 ± 0.02 |
| Ga12 | 1 | -11.697 ± 0.293 | 0.27 ± 0.02 |
| Ga13 | 1 | -19.299 ± 0.695 | 0.10 ± <0.01 |
| Ga14 | 1 | -7.970 ± 0.161 | 0.17 ± 0.01 |
| Ga15 | 1 | -7.748 ± 0.232 | 0.47 ± 0.02 |
| Ga16 | 1 | -6.463 ± 0.065 | 0.46 ± 0.03 |
| Ga17 | 1 | -4.256 ± 0.164 | 0.40 ± 0.02 |
| Ga18 | 1 | -4.254 ± 0.061 | 0.11 ± 0.04 |
| Ga19 | 1 | +4.837 ± 0.030 | 0.35 ± <0.01 |
| Ga20 | 1 | -5.353 ± 0.110 | 0.31 ± <0.01 |
| Ga21 | 1 | -5.418 ± 0.052 | 0.73 ± 0.04 |
| Ga22 | 1 | -6.804 ± 0.195 | 0.79 ± 0.03 |
| Ga23 | 1 | +6.641 ± 0.270 | 0.29 ± <0.01 |
| Ga24 | 1 | -9.338 ± 0.008 | 0.22 ± 0.01 |
| Ga25 | 1 | -7.944 ± 0.137 | 0.68 ± 0.04 |
| Ga26 | 1 | -12.337 ± 0.287 | 0.28 ± 0.03 |
| Ga27 | 1 | -7.982 ± 0.039 | 0.48 ± 0.04 |
| Ga28 | 1 | -20.093 ± 0.748 | 0.06 ± <0.01 |
| Ga29 | 1 | -11.791 ± 0.289 | 0.34 ± 0.02 |
| Ga30 | 1 | -17.828 ± 0.675 | 0.14 ± <0.01 |
| Ga31 | 1 | -7.779 ± 0.030 | 0.28 ± <0.01 |
| Ga32 | 1 | -6.977 ± 0.016 | 0.52 ± 0.02 |

| Site | Nucleus | C_Q (MHz) | Lines with no applied or hyperfine field (MHz) |
| --- | --- | --- | --- |
| Co1 | ⁵⁹Co | -11.45 ± 2.44 | 1.14, 1.55, 2.42 |
| Co2 | ⁵⁹Co | +17.49 ± 1.56 | 2.59, 2.27, 3.55 |
| Co3 | ⁵⁹Co | +23.81 ± 2.56 | 1.87, 3.35, 5.09 |
| Co4 | ⁵⁹Co | +10.54 ± 1.70 | 1.84, 1.39, 2.07 |
| Zn1 | ⁶⁷Zn | -14.27 ± 0.43 | 2.61, 4.11 |
| Zn2 | ⁶⁷Zn | -11.24 ± 0.92 | 1.73, 3.36 |
| Zn3 | ⁶⁷Zn | -17.73 ± 0.67 | 3.06, 5.17 |
| Zn4 | ⁶⁷Zn | -9.02 ± 0.45 | 1.43, 2.68 |
| Zn5 | ⁶⁷Zn | -13.97 ± 0.49 | 2.75, 3.96 |
| Zn6 | ⁶⁷Zn | -15.91 ± 0.50 | 4.03, 4.25 |
| Zn7 | ⁶⁷Zn | -33.8 ± 0.9 | 5.1, 10.1 |
| Zn8 | ⁶⁷Zn | -12.66 ± 0.01 | 2.14, 3.71 |
| Zn9 | ⁶⁷Zn | -16.31 ± 0.58 | 2.60, 4.84 |
| Zn10 | ⁶⁷Zn | -13.70 ± 0.52 | 2.87, 3.83 |
| Zn11 | ⁶⁷Zn | +10.21 ± 0.71 | 1.66, 3.02 |
| Zn12 | ⁶⁷Zn | +10.93 ± 0.43 | 2.26, 3.07 |
| Ga1 | ⁶⁹Ga | -37.8 ± 1.4 | 19.2 |
| Ga2 | ⁶⁹Ga | +18.08 ± 0.40 | 9.08 |
| Ga3 | ⁶⁹Ga | -22.60 ± 0.11 | 11.50 |
| Ga4 | ⁶⁹Ga | +20.36 ± 0.96 | 10.31 |
| Ga5 | ⁶⁹Ga | -30.2 ± 0.1 | 15.3 |
| Ga6 | ⁶⁹Ga | -22.31 ± 0.66 | 12.48 |
| Ga7 | ⁶⁹Ga | -31.1 ± 0.1 | 15.9 |
| Ga8 | ⁶⁹Ga | +20.41 ± 1.20 | 10.48 |
| Ga9 | ⁶⁹Ga | -29.66 ± 0.43 | 16.91 |
| Ga10 | ⁶⁹Ga | -45.1 ± 1.0 | 23.2 |
| Ga11 | ⁶⁹Ga | -35.4 ± 0.7 | 18.0 |
| Ga12 | ⁶⁹Ga | -48.4 ± 1.2 | 24.5 |
| Ga13 | ⁶⁹Ga | -79.8 ± 2.9 | 40.0 |
| Ga14 | ⁶⁹Ga | -33.0 ± 0.7 | 16.6 |
| Ga15 | ⁶⁹Ga | -32.0 ± 1.0 | 16.6 |
| Ga16 | ⁶⁹Ga | -26.72 ± 0.27 | 13.82 |
| Ga17 | ⁶⁹Ga | -17.60 ± 0.68 | 9.04 |
| Ga18 | ⁶⁹Ga | -17.59 ± 0.25 | 8.81 |
| Ga19 | ⁶⁹Ga | +20.00 ± 0.12 | 10.20 |
| Ga20 | ⁶⁹Ga | -22.14 ± 0.46 | 11.24 |
| Ga21 | ⁶⁹Ga | -22.40 ± 0.22 | 12.16 |
| Ga22 | ⁶⁹Ga | -28.13 ± 0.81 | 15.45 |
| Ga23 | ⁶⁹Ga | +27.46 ± 1.12 | 13.92 |
| Ga24 | ⁶⁹Ga | -38.6 ± <0.1 | 19.5 |
| Ga25 | ⁶⁹Ga | -32.8 ± 0.6 | 17.7 |
| Ga26 | ⁶⁹Ga | -51.0 ± 1.2 | 25.8 |
| Ga27 | ⁶⁹Ga | -33.0 ± 0.2 | 17.1 |
| Ga28 | ⁶⁹Ga | -83.1 ± 3.1 | 41.6 |
| Ga29 | ⁶⁹Ga | -48.8 ± 1.2 | 24.8 |
| Ga30 | ⁶⁹Ga | -73.7 ± 2.8 | 37.0 |
| Ga31 | ⁶⁹Ga | -32.2 ± 0.1 | 16.3 |
| Ga32 | ⁶⁹Ga | -28.85 ± 0.07 | 15.06 |

### ZnGa, a competing phase

Within 0.02 Å its space group is Cmcm, and its cell of 4 atoms has these vectors in Å, which fix x, y and z: a₁ = (2.6432, 0.0000, 0.0000); a₂ = (0.0000, 0.0000, 3.1026); a₃ = (1.3216, -7.7079, 0.0000). Each atom's number in VASP's tables for this cell (a supercell has its own), its site and its fractional coordinates are:

```
  1 Zn1   0.19249 0.25000 0.61502
  2 Zn1   0.80751 0.75000 0.38498
  3 Ga1   0.42764 0.25000 0.14472
  4 Ga1   0.57236 0.75000 0.85528
```

| Site | Atoms in the cell | Neighbours (within 1.2 times either atom's nearest, as they are or scaled by covalent radii, with no atom but hydrogen between; a cation among anions lists only those) |
| --- | --- | --- |
| Zn1 | 2 | 6 Zn at 2.64–2.70 Å; 4 Ga at 2.75 Å; 2 Zn at 3.10 Å |
| Ga1 | 2 | 4 Ga at 2.64–2.72 Å; 4 Zn at 2.75 Å; 2 Ga at 3.10 Å |

The main run is in r²SCAN, on a 16×13×6 mesh of k-points. Its settings, its last cycles and its gradients are:

```
ENCUT = 600
LASPH = True
EDIFF = 8e-07
ISMEAR = 0
SIGMA = 0.1
METAGGA = R2SCAN
LEFG = True

       N       E                     dE             d eps       ncg     rms          rms(c)
DAV:  19    -0.404799052333E+02    0.13200E-05   -0.23414E-07 17640   0.788E-03    0.134E-02
DAV:  20    -0.404799070457E+02   -0.18125E-05   -0.12047E-07 16880   0.708E-03    0.563E-03
DAV:  21    -0.404799072887E+02   -0.24296E-06   -0.76055E-08 16096   0.507E-03
   1 F= -.40479907E+02 E0= -.40476976E+02  d E =-.586271E-02

Electric field gradients (V/A^2)
---------------------------------------------------------------------
 ion       V_xx      V_yy      V_zz      V_xy      V_xz      V_yz
---------------------------------------------------------------------
   1     -23.910     0.927    22.983    -0.001    -0.000     0.000
   2     -23.910     0.927    22.983    -0.001    -0.000     0.000
   3     -29.935    -3.949    33.884    -0.000     0.000     0.000
   4     -29.935    -3.949    33.884    -0.000    -0.000     0.000
```

For an error bar it is repeated in LAK, on a 16×13×6 mesh of k-points. Its settings, its last cycles and its gradients are:

```
ENCUT = 600
LASPH = True
EDIFF = 8e-07
ISMEAR = 0
SIGMA = 0.1
METAGGA = LAK
LEFG = True

       N       E                     dE             d eps       ncg     rms          rms(c)
DAV:  15     0.568311737132E+02    0.16556E-04   -0.13857E-07 18152   0.628E-03    0.120E-03
DAV:  16     0.568311668352E+02   -0.68780E-05   -0.83683E-08 18168   0.539E-03    0.266E-04
DAV:  17     0.568311662214E+02   -0.61380E-06   -0.55810E-08 17944   0.420E-03
   1 F= 0.56831166E+02 E0= 0.56834368E+02  d E =-.640381E-02

Electric field gradients (V/A^2)
---------------------------------------------------------------------
 ion       V_xx      V_yy      V_zz      V_xy      V_xz      V_yz
---------------------------------------------------------------------
   1     -26.244     0.913    25.331    -0.001     0.000     0.000
   2     -26.244     0.913    25.331    -0.001    -0.000     0.000
   3     -32.492    -4.921    37.413    -0.000     0.000     0.000
   4     -32.492    -4.921    37.413    -0.000    -0.000    -0.000
```

At Ga1, atom 3 of the table, the tensor's principal values are -3.95, -29.94 and 33.88 V/Å². As 1 V/Å² is 10²⁰ V/m², Vzz = 3.388×10²¹ V/m², and η = |-0.395 − (-2.994)|/3.388 = 0.77. Its coupling is C_Q = eQVzz/h = 0.02418 × (171) × (3.388) = 14.010 MHz.

| Site | Atoms | Vzz (10²¹ V/m²) | η |
| --- | --- | --- | --- |
| Zn1 | 2 | -2.391 ± 0.233 | 0.92 ± 0.01 |
| Ga1 | 2 | +3.388 ± 0.353 | 0.77 ± 0.03 |

| Site | Nucleus | C_Q (MHz) | Lines with no applied or hyperfine field (MHz) |
| --- | --- | --- | --- |
| Zn1 | ⁶⁷Zn | -7.05 ± 0.69 | 1.77, 1.89 |
| Ga1 | ⁶⁹Ga | +14.01 ± 1.46 | 7.66 |

### ZnGa11Co4, a competing phase

Within 0.02 Å its space group is P2/m, and its cell of 16 atoms has these vectors in Å, which fix x, y and z: a₁ = (-6.1611, 0.0000, -0.0091); a₂ = (0.0175, 0.0000, -6.2147); a₃ = (0.0000, -6.3059, 0.0000). Each atom's number in VASP's tables for this cell (a supercell has its own), its site and its fractional coordinates are:

```
  1 Co1   0.84462 0.65646 0.50000
  2 Co1   0.15538 0.34354 0.50000
  3 Co2   0.65812 0.14732 0.00000
  4 Co2   0.34188 0.85268 0.00000
  5 Zn1   0.50000 0.50000 0.00000
  6 Ga1   0.64935 0.83906 0.23645
  7 Ga1   0.35065 0.16094 0.23645
  8 Ga2   0.84570 0.35081 0.74630
  9 Ga2   0.15430 0.64919 0.74630
 10 Ga1   0.35065 0.16094 0.76355
 11 Ga1   0.64935 0.83906 0.76355
 12 Ga2   0.15430 0.64919 0.25370
 13 Ga2   0.84570 0.35081 0.25370
 14 Ga3   0.00000 0.00000 0.50000
 15 Ga4   0.00000 0.00000 0.00000
 16 Ga5   0.50000 0.50000 0.50000
```

| Site | Atoms in the cell | Neighbours (within 1.2 times either atom's nearest, as they are or scaled by covalent radii, with no atom but hydrogen between; a cation among anions lists only those) |
| --- | --- | --- |
| Co1 | 2 | 8 Ga at 2.33–2.46 Å; 1 Co at 2.73 Å |
| Co2 | 2 | 7 Ga at 2.30–2.43 Å; 1 Zn at 2.40 Å; 1 Co at 2.67 Å |
| Zn1 | 1 | 2 Co at 2.40 Å; 8 Ga at 2.74–2.82 Å |
| Ga1 | 4 | 3 Co at 2.35–2.43 Å; 2 Ga at 2.72–2.81 Å; 1 Zn at 2.74 Å |
| Ga2 | 4 | 3 Co at 2.34–2.46 Å; 2 Ga at 2.65–2.80 Å; 1 Zn at 2.82 Å |
| Ga3 | 1 | 2 Co at 2.34 Å |
| Ga4 | 1 | 2 Co at 2.30 Å; 4 Ga at 2.81 Å |
| Ga5 | 1 | 2 Co at 2.33 Å; 4 Ga at 2.80 Å |

The main run is in r²SCAN, on a 7×7×7 mesh of k-points. Its settings, its last cycles and its gradients are:

```
ENCUT = 600
LASPH = True
EDIFF = 3.2e-06
ISMEAR = 0
SIGMA = 0.1
METAGGA = R2SCAN
LEFG = True

       N       E                     dE             d eps       ncg     rms          rms(c)
DAV:  36    -0.195403858931E+03   -0.32358E-05   -0.41068E-06 18328   0.382E-02    0.274E-03
DAV:  37    -0.195403855221E+03    0.37100E-05   -0.32143E-06 17784   0.339E-02    0.453E-03
DAV:  38    -0.195403853301E+03    0.19197E-05   -0.26798E-06 17688   0.335E-02
   1 F= -.19540385E+03 E0= -.19539056E+03  d E =-.265830E-01

Electric field gradients (V/A^2)
---------------------------------------------------------------------
 ion       V_xx      V_yy      V_zz      V_xy      V_xz      V_yz
---------------------------------------------------------------------
   1       3.090    -8.717     5.627    -0.000     4.502     0.000
   2       3.090    -8.717     5.627    -0.000     4.502    -0.000
   3       2.499     0.558    -3.057    -0.000   -12.551     0.000
   4       2.499     0.558    -3.057    -0.000   -12.551     0.000
   5      37.931    63.218  -101.148    -0.000    49.712    -0.000
   6      -0.679    -1.252     1.931   -89.745    11.661    86.641
   7      -0.679    -1.252     1.931    89.745    11.661   -86.641
   8      -0.762     1.737    -0.975    78.374   -27.094    82.212
   9      -0.762     1.737    -0.975   -78.374   -27.094   -82.212
  10      -0.679    -1.252     1.931   -89.745    11.661    86.641
  11      -0.679    -1.252     1.931    89.745    11.661   -86.641
  12      -0.762     1.737    -0.975    78.374   -27.094    82.212
  13      -0.762     1.737    -0.975   -78.374   -27.094   -82.212
  14      57.166    94.927  -152.092     0.000   -76.902    -0.000
  15    -162.776   102.508    60.268     0.000    76.494    -0.000
  16    -143.338    94.282    49.056     0.000   -72.756     0.000
```

For an error bar it is repeated in LAK, on a 7×7×7 mesh of k-points. Its settings, its last cycles and its gradients are:

```
ENCUT = 600
LASPH = True
EDIFF = 3.2e-06
ISMEAR = 0
SIGMA = 0.1
METAGGA = LAK
LEFG = True

       N       E                     dE             d eps       ncg     rms          rms(c)
DAV:  24     0.181321709939E+03    0.61456E-04   -0.17515E-05 24840   0.113E-01    0.586E-02
DAV:  25     0.181321706548E+03   -0.33918E-05   -0.52175E-06 18384   0.427E-02    0.606E-02
DAV:  26     0.181321709292E+03    0.27442E-05   -0.32249E-06 17968   0.407E-02
   1 F= 0.18132171E+03 E0= 0.18133455E+03  d E =-.256901E-01

Electric field gradients (V/A^2)
---------------------------------------------------------------------
 ion       V_xx      V_yy      V_zz      V_xy      V_xz      V_yz
---------------------------------------------------------------------
   1       4.215   -11.000     6.785    -0.000     5.250     0.000
   2       4.215   -11.000     6.785    -0.000     5.250    -0.000
   3       3.325    -0.991    -2.334    -0.000   -16.284     0.000
   4       3.325    -0.991    -2.334    -0.000   -16.284     0.000
   5      39.716    64.518  -104.235    -0.000    49.596    -0.000
   6      -0.491    -1.444     1.934   -91.940    10.554    88.588
   7      -0.491    -1.444     1.934    91.940    10.554   -88.588
   8      -0.893     1.890    -0.997    79.651   -27.426    83.486
   9      -0.893     1.890    -0.997   -79.651   -27.426   -83.486
  10      -0.491    -1.444     1.934   -91.940    10.554    88.588
  11      -0.491    -1.444     1.934    91.940    10.554   -88.588
  12      -0.893     1.890    -0.997    79.651   -27.426    83.486
  13      -0.893     1.890    -0.997   -79.651   -27.426   -83.486
  14      58.771    97.879  -156.650    -0.000   -77.721     0.000
  15    -167.859   106.063    61.795    -0.000    77.039     0.000
  16    -146.779    96.852    49.927     0.000   -73.080    -0.000
```

At Ga4, atom 15 of the table, the tensor's principal values are 83.98, 102.51 and -186.49 V/Å². As 1 V/Å² is 10²⁰ V/m², Vzz = -18.649×10²¹ V/m², and η = |8.398 − (10.251)|/18.649 = 0.10. Its coupling is C_Q = eQVzz/h = 0.02418 × (171) × (-18.649) = -77.109 MHz.

| Site | Atoms | Vzz (10²¹ V/m²) | η |
| --- | --- | --- | --- |
| Co1 | 2 | +0.904 ± 0.196 | 0.93 ± 0.05 |
| Co2 | 2 | -1.313 ± 0.389 | 0.92 ± 0.03 |
| Zn1 | 1 | -11.709 ± 0.258 | 0.08 ± <0.01 |
| Ga1 | 4 | -13.101 ± 0.240 | 0.81 ± 0.02 |
| Ga2 | 4 | -12.765 ± 0.195 | 0.59 ± <0.01 |
| Ga3 | 1 | -17.731 ± 0.445 | 0.07 ± 0.01 |
| Ga4 | 1 | -18.649 ± 0.482 | 0.10 ± 0.01 |
| Ga5 | 1 | -16.775 ± 0.320 | 0.12 ± 0.01 |

| Site | Nucleus | C_Q (MHz) | Lines with no applied or hyperfine field (MHz) |
| --- | --- | --- | --- |
| Co1 | ⁵⁹Co | +9.18 ± 1.99 | 1.66, 1.22, 1.78 |
| Co2 | ⁵⁹Co | -13.34 ± 3.95 | 2.39, 1.76, 2.60 |
| Zn1 | ⁶⁷Zn | -34.5 ± 0.8 | 5.2, 10.3 |
| Ga1 | ⁶⁹Ga | -54.2 ± 1.0 | 29.9 |
| Ga2 | ⁶⁹Ga | -52.8 ± 0.8 | 27.9 |
| Ga3 | ⁶⁹Ga | -73.3 ± 1.8 | 36.7 |
| Ga4 | ⁶⁹Ga | -77.1 ± 2.0 | 38.6 |
| Ga5 | ⁶⁹Ga | -69.4 ± 1.3 | 34.8 |

### Ga, a competing phase

Within 0.02 Å its space group is Cmce, and its cell of 4 atoms has these vectors in Å, which fix x, y and z: a₁ = (2.2186, -3.7771, 0.0000); a₂ = (2.2186, 3.7771, 0.0000); a₃ = (0.0000, 0.0000, 4.5170). Each atom's number in VASP's tables for this cell (a supercell has its own), its site and its fractional coordinates are:

```
  1 Ga1   0.15553 0.84447 0.41329
  2 Ga1   0.34447 0.65553 0.91329
  3 Ga1   0.84447 0.15553 0.58672
  4 Ga1   0.65553 0.34447 0.08672
```

| Site | Atoms in the cell | Neighbours (within 1.2 times either atom's nearest, as they are or scaled by covalent radii, with no atom but hydrogen between; a cation among anions lists only those) |
| --- | --- | --- |
| Ga1 | 4 | 7 Ga at 2.48–2.75 Å |

The main run is in r²SCAN, on a 11×11×9 mesh of k-points. Its settings, its last cycles and its gradients are:

```
ENCUT = 600
LASPH = True
EDIFF = 8e-07
ISMEAR = 0
SIGMA = 0.1
METAGGA = R2SCAN
LEFG = True

       N       E                     dE             d eps       ncg     rms          rms(c)
DAV:  15    -0.457952716654E+02    0.30225E-05   -0.12109E-07  9115   0.415E-03    0.270E-03
DAV:  16    -0.457952706962E+02    0.96926E-06   -0.96016E-08  9573   0.233E-03    0.117E-03
DAV:  17    -0.457952709408E+02   -0.24464E-06   -0.72139E-08  9027   0.225E-03
   1 F= -.45795271E+02 E0= -.45793336E+02  d E =-.387046E-02

Electric field gradients (V/A^2)
---------------------------------------------------------------------
 ion       V_xx      V_yy      V_zz      V_xy      V_xz      V_yz
---------------------------------------------------------------------
   1      23.683   -31.067     7.384    -0.000     0.000   -27.645
   2      23.683   -31.067     7.384    -0.000    -0.000    27.645
   3      23.683   -31.067     7.384    -0.000     0.000   -27.645
   4      23.683   -31.067     7.384    -0.000    -0.000    27.645
```

For an error bar it is repeated in LAK, on a 11×11×9 mesh of k-points. Its settings, its last cycles and its gradients are:

```
ENCUT = 600
LASPH = True
EDIFF = 8e-07
ISMEAR = 0
SIGMA = 0.1
METAGGA = LAK
LEFG = True

       N       E                     dE             d eps       ncg     rms          rms(c)
DAV:  15     0.542545756752E+02    0.23227E-05   -0.55792E-08  9208   0.297E-03    0.142E-04
DAV:  16     0.542545729207E+02   -0.27545E-05   -0.39191E-08  9294   0.211E-03    0.151E-04
DAV:  17     0.542545723017E+02   -0.61904E-06   -0.29342E-08  9008   0.165E-03
   1 F= 0.54254572E+02 E0= 0.54256466E+02  d E =-.378719E-02

Electric field gradients (V/A^2)
---------------------------------------------------------------------
 ion       V_xx      V_yy      V_zz      V_xy      V_xz      V_yz
---------------------------------------------------------------------
   1      23.803   -32.465     8.663    -0.000     0.000   -28.430
   2      23.803   -32.465     8.663    -0.000    -0.000    28.430
   3      23.803   -32.465     8.663     0.000     0.000   -28.430
   4      23.803   -32.465     8.663    -0.000    -0.000    28.430
```

At Ga1, atom 1 of the table, the tensor's principal values are 21.83, 23.68 and -45.51 V/Å². As 1 V/Å² is 10²⁰ V/m², Vzz = -4.551×10²¹ V/m², and η = |2.183 − (2.368)|/4.551 = 0.04. Its coupling is C_Q = eQVzz/h = 0.02418 × (171) × (-4.551) = -18.819 MHz.

| Site | Atoms | Vzz (10²¹ V/m²) | η |
| --- | --- | --- | --- |
| Ga1 | 4 | -4.551 ± 0.147 | 0.04 ± 0.03 |

| Site | Nucleus | C_Q (MHz) | Lines with no applied or hyperfine field (MHz) |
| --- | --- | --- | --- |
| Ga1 | ⁶⁹Ga | -18.82 ± 0.61 | 9.41 |

### Mössbauer parameters from our DFT code

A Mössbauer spectrum senses three things at a nucleus. The electrons' density there moves the centre of the lines, which is the isomer shift. An electric field gradient splits them through the nucleus's quadrupole moment, and a magnetic field splits them through its magnetic moment.

The VASP runs don't give the electrons' total density at a nucleus, so a second plane-wave program, our DFT code, was given the same cell and atomic positions for F2-183, F2-567, ZnGa and ZnGa11Co4. It was set to use r²SCAN and HSE06, a cutoff of 500 eV, Gaussian smearing and no spin–orbit coupling, with the atoms held still. Its PAW datasets are its own defaults, not VASP's. It was given no Hubbard U. HSE06 wasn't run for F2-183, F2-567 and ZnGa11Co4, as this study leaves it out for a phase that is taken as a metal and has more than 12 atoms in its cell.

Our DFT code returns values at every nucleus. Those at Zn, which this study treats as a Mössbauer element, are listed below, rounded and with the atoms numbered as in VASP's tables. The column 'density' is the electrons' density at the nucleus in e/Å³. The last six columns are the Cartesian components of the electric field gradient in 10²¹ V/m².

```
F2-183, r²SCAN, 5×3×3 k-points, smearing of 0.1 eV
warnings on these values: none
atom site       density       xx       yy       zz       xy       xz       yz
   5 Zn1     166463.269    3.713    1.161   -4.874   -0.357    0.308    0.444
   6 Zn2     166468.252   -0.179    0.588   -0.409   -1.583   -1.415   -1.171
   7 Zn3     166463.410    2.495   -3.524    1.029   -0.062   -1.160    2.199
   8 Zn4     166463.115   -2.770    0.707    2.063    2.302    1.086   -2.118
   9 Zn5     166465.944    2.913   -5.684    2.771    0.604    0.260   -2.188
  10 Zn6     166463.036    3.190    2.553   -5.743    1.078   -0.725   -0.053
  11 Zn7     166468.047   -0.534    1.395   -0.861   -1.377   -2.407   -0.633
  12 Zn8     166467.368   -1.490    1.655   -0.165   -1.397   -2.888   -1.198
  13 Zn9     166463.513    2.722   -4.122    1.400    0.097   -1.590    1.916
  14 Zn10    166469.317    0.329    0.738   -1.068   -2.008    0.107   -1.736
  15 Zn11    166465.805   -2.099   -0.129    2.228    3.326   -1.762    1.093
  16 Zn12    166465.785   -2.476    0.010    2.466    3.028   -1.931    1.510
```

```
F2-567, r²SCAN, 5×3×3 k-points, smearing of 0.1 eV
warnings on these values: none
atom site       density       xx       yy       zz       xy       xz       yz
   5 Zn1     166464.159    3.248   -4.205    0.958    0.083   -0.969    1.982
   6 Zn2     166468.191   -1.299    1.488   -0.189   -1.417   -2.347   -1.338
   7 Zn3     166463.273    4.351    1.983   -6.334    0.397    0.261   -0.303
   8 Zn4     166467.718   -0.400    1.688   -1.288   -0.701   -1.892   -0.946
   9 Zn5     166463.215    2.204   -3.583    1.379   -0.612   -1.196    2.828
  10 Zn6     166464.119   -3.394    2.124    1.271    3.399    0.799   -3.205
  11 Zn7     166468.844    4.577   -0.995   -3.582    3.412   -4.446    7.814
  12 Zn8     166465.200   -1.866   -0.364    2.229    2.591   -1.783    1.009
  13 Zn9     166463.429    3.605    2.098   -5.703   -0.048    0.321   -0.337
  14 Zn10    166463.369    2.458   -3.477    1.019   -1.023   -1.211    2.827
  15 Zn11    166468.336   -1.650    3.174   -1.524   -1.620   -0.394   -0.134
  16 Zn12    166470.204    1.000    1.666   -2.666   -2.687   -0.648   -0.703
```

```
ZnGa, r²SCAN, 12×10×4 k-points, smearing of 0.1 eV
warnings on these values: symmetry_narrowed_by_mesh
atom site       density       xx       yy       zz       xy       xz       yz
   1 Zn1     166463.747   -2.736    0.119    2.618    0.063    0.000    0.000
   2 Zn1     166463.747   -2.736    0.119    2.618    0.063    0.000    0.000

ZnGa, HSE06, 12×10×4 k-points, smearing of 0.1 eV
warnings on these values: symmetry_narrowed_by_mesh, filled_band_counts_differ_across_k_points
atom site       density       xx       yy       zz       xy       xz       yz
   1 Zn1     166422.594   -2.818    0.172    2.645    0.079    0.000    0.000
   2 Zn1     166422.594   -2.818    0.172    2.645    0.079    0.000    0.000
```

```
ZnGa11Co4, r²SCAN, 5×5×5 k-points, smearing of 0.1 eV
warnings on these values: none
atom site       density       xx       yy       zz       xy       xz       yz
   5 Zn1     166469.893    3.848    6.710  -10.558    0.000    5.238    0.000
```

The warning filled_band_counts_differ_across_k_points means that more bands are filled at some k-points than at others, as in a metal. The warning symmetry_narrowed_by_mesh means that the k-mesh has less symmetry than the crystal and the electrons take the mesh's, so like atoms can differ and a gradient can gain parts that the crystal's symmetry forbids.

Where a site has several atoms, its value is their mean. Where r²SCAN gives a and HSE06 gives b, the result is (a + b)/2 ± |a − b|/2. That ± shows how much the choice of functional matters. It leaves out any error that both runs share, such as from the structure or from the atoms' vibrations. A value that rests on one functional names it and has no ±, which doesn't make it more certain.

The isomer shift between two sites of one isotope is δ = α Δρ, where Δρ is the difference between the electrons' densities at their nuclei. The factor α depends on how the nucleus's size changes when it is excited, and can have either sign. These runs don't give α, so no shift is stated in mm/s, and whether a spectrometer would resolve two sites is left open. The ratios between one element's differences in density are still those between its differences in isomer shift. A measured line also moves with the atoms' vibrations (the second-order Doppler shift), which isn't included.

Nearly all of the density at a nucleus comes from the innermost shells, which bonding hardly changes, and its total depends on the functional. So a difference is only taken within one functional, from a calculated site that serves as the element's zero. The zero for Zn is Zn1 of ZnGa. There r²SCAN's total minus HSE06's is 166463.747 − 166422.594 = +41.153 e/Å³.

| Phase | Site | Atoms | r²SCAN | HSE06 | Density difference Δρ (e/Å³) |
| --- | --- | --- | --- | --- | --- |
| F2-183 | Zn1 | 1 | 166463.269 − 166463.747 = -0.478 | none | -0.48 (r²SCAN) |
| F2-183 | Zn2 | 1 | 166468.252 − 166463.747 = +4.505 | none | +4.50 (r²SCAN) |
| F2-183 | Zn3 | 1 | 166463.410 − 166463.747 = -0.337 | none | -0.34 (r²SCAN) |
| F2-183 | Zn4 | 1 | 166463.115 − 166463.747 = -0.632 | none | -0.63 (r²SCAN) |
| F2-183 | Zn5 | 1 | 166465.944 − 166463.747 = +2.197 | none | +2.20 (r²SCAN) |
| F2-183 | Zn6 | 1 | 166463.036 − 166463.747 = -0.711 | none | -0.71 (r²SCAN) |
| F2-183 | Zn7 | 1 | 166468.047 − 166463.747 = +4.300 | none | +4.30 (r²SCAN) |
| F2-183 | Zn8 | 1 | 166467.368 − 166463.747 = +3.621 | none | +3.62 (r²SCAN) |
| F2-183 | Zn9 | 1 | 166463.513 − 166463.747 = -0.234 | none | -0.23 (r²SCAN) |
| F2-183 | Zn10 | 1 | 166469.317 − 166463.747 = +5.570 | none | +5.57 (r²SCAN) |
| F2-183 | Zn11 | 1 | 166465.805 − 166463.747 = +2.058 | none | +2.06 (r²SCAN) |
| F2-183 | Zn12 | 1 | 166465.785 − 166463.747 = +2.038 | none | +2.04 (r²SCAN) |
| F2-567 | Zn1 | 1 | 166464.159 − 166463.747 = +0.412 | none | +0.41 (r²SCAN) |
| F2-567 | Zn2 | 1 | 166468.191 − 166463.747 = +4.444 | none | +4.44 (r²SCAN) |
| F2-567 | Zn3 | 1 | 166463.273 − 166463.747 = -0.474 | none | -0.47 (r²SCAN) |
| F2-567 | Zn4 | 1 | 166467.718 − 166463.747 = +3.971 | none | +3.97 (r²SCAN) |
| F2-567 | Zn5 | 1 | 166463.215 − 166463.747 = -0.532 | none | -0.53 (r²SCAN) |
| F2-567 | Zn6 | 1 | 166464.119 − 166463.747 = +0.372 | none | +0.37 (r²SCAN) |
| F2-567 | Zn7 | 1 | 166468.844 − 166463.747 = +5.097 | none | +5.10 (r²SCAN) |
| F2-567 | Zn8 | 1 | 166465.200 − 166463.747 = +1.453 | none | +1.45 (r²SCAN) |
| F2-567 | Zn9 | 1 | 166463.429 − 166463.747 = -0.318 | none | -0.32 (r²SCAN) |
| F2-567 | Zn10 | 1 | 166463.369 − 166463.747 = -0.378 | none | -0.38 (r²SCAN) |
| F2-567 | Zn11 | 1 | 166468.336 − 166463.747 = +4.589 | none | +4.59 (r²SCAN) |
| F2-567 | Zn12 | 1 | 166470.204 − 166463.747 = +6.457 | none | +6.46 (r²SCAN) |
| ZnGa | Zn1 | 2 | 166463.747 − 166463.747 = +0.000 | 166422.594 − 166422.594 = +0.000 | 0 (by definition) |
| ZnGa11Co4 | Zn1 | 1 | 166469.893 − 166463.747 = +6.146 | none | +6.15 (r²SCAN) |

Among the sites of Zn in F2-183, Zn6 and Zn10 lie farthest apart in density, and so in isomer shift. Their difference is 166463.036 − 166469.317 = -6.281 e/Å³ in r²SCAN. Between F2-183 and a competing phase, the two sites of Zn in the table that an isomer shift would separate least are Zn9 of F2-183 and Zn1 of ZnGa. Their difference is 166463.513 − 166463.747 = -0.234 e/Å³ in r²SCAN. Among the sites of Zn in F2-567, Zn5 and Zn12 lie farthest apart in density, and so in isomer shift. Their difference is 166463.215 − 166470.204 = -6.989 e/Å³ in r²SCAN. Between F2-567 and a competing phase, the two sites of Zn in the table that an isomer shift would separate least are Zn12 of F2-567 and Zn1 of ZnGa11Co4. Their difference is 166470.204 − 166469.893 = +0.311 e/Å³ in r²SCAN.

The field gradient sets the quadrupole splitting, and our DFT code's is a second program's value to set beside VASP's. Each atom's tensor above is diagonalised by itself, and the site's eigenvalues are named so that |Vzz| ≥ |Vyy| ≥ |Vxx|. The asymmetry is η = (Vxx − Vyy)/Vzz. The eigenvalues are in 10²¹ V/m².

| Phase | Site | Functional | Vxx | Vyy | Vzz | η |
| --- | --- | --- | --- | --- | --- | --- |
| F2-183 | Zn1 | r²SCAN | +1.150 | +3.769 | -4.919 | (1.150 − 3.769)/(-4.919) = 0.532 |
| F2-183 | Zn2 | r²SCAN | +0.987 | +1.835 | -2.822 | (0.987 − 1.835)/(-2.822) = 0.300 |
| F2-183 | Zn3 | r²SCAN | +1.080 | +3.354 | -4.434 | (1.080 − 3.354)/(-4.434) = 0.513 |
| F2-183 | Zn4 | r²SCAN | +0.849 | +3.655 | -4.503 | (0.849 − 3.655)/(-4.503) = 0.623 |
| F2-183 | Zn5 | r²SCAN | +2.927 | +3.335 | -6.262 | (2.927 − 3.335)/(-6.262) = 0.065 |
| F2-183 | Zn6 | r²SCAN | +1.767 | +4.034 | -5.802 | (1.767 − 4.034)/(-5.802) = 0.391 |
| F2-183 | Zn7 | r²SCAN | +1.205 | +2.311 | -3.516 | (1.205 − 2.311)/(-3.516) = 0.315 |
| F2-183 | Zn8 | r²SCAN | +2.101 | +2.253 | -4.354 | (2.101 − 2.253)/(-4.354) = 0.035 |
| F2-183 | Zn9 | r²SCAN | +0.851 | +3.916 | -4.767 | (0.851 − 3.916)/(-4.767) = 0.643 |
| F2-183 | Zn10 | r²SCAN | -0.492 | -2.543 | +3.033 | (-0.492 − (-2.543))/3.033 = 0.676 |
| F2-183 | Zn11 | r²SCAN | +2.297 | +2.864 | -5.161 | (2.297 − 2.864)/(-5.161) = 0.110 |
| F2-183 | Zn12 | r²SCAN | +2.017 | +3.262 | -5.278 | (2.017 − 3.262)/(-5.278) = 0.236 |
| F2-567 | Zn1 | r²SCAN | +1.241 | +3.657 | -4.897 | (1.241 − 3.657)/(-4.897) = 0.493 |
| F2-567 | Zn2 | r²SCAN | +1.623 | +2.238 | -3.861 | (1.623 − 2.238)/(-3.861) = 0.159 |
| F2-567 | Zn3 | r²SCAN | +1.932 | +4.420 | -6.352 | (1.932 − 4.420)/(-6.352) = 0.392 |
| F2-567 | Zn4 | r²SCAN | +1.098 | +1.980 | -3.078 | (1.098 − 1.980)/(-3.078) = 0.287 |
| F2-567 | Zn5 | r²SCAN | +1.071 | +3.793 | -4.865 | (1.071 − 3.793)/(-4.865) = 0.560 |
| F2-567 | Zn6 | r²SCAN | +0.248 | +5.466 | -5.713 | (0.248 − 5.466)/(-5.713) = 0.913 |
| F2-567 | Zn7 | r²SCAN | +5.558 | +6.532 | -12.089 | (5.558 − 6.532)/(-12.089) = 0.081 |
| F2-567 | Zn8 | r²SCAN | +1.535 | +2.897 | -4.433 | (1.535 − 2.897)/(-4.433) = 0.307 |
| F2-567 | Zn9 | r²SCAN | +2.110 | +3.618 | -5.728 | (2.110 − 3.618)/(-5.728) = 0.263 |
| F2-567 | Zn10 | r²SCAN | +0.898 | +3.965 | -4.863 | (0.898 − 3.965)/(-4.863) = 0.631 |
| F2-567 | Zn11 | r²SCAN | -1.315 | -2.352 | +3.668 | (-1.315 − (-2.352))/3.668 = 0.283 |
| F2-567 | Zn12 | r²SCAN | -0.871 | -3.171 | +4.042 | (-0.871 − (-3.171))/4.042 = 0.569 |
| ZnGa | Zn1 | r²SCAN | +0.120 | +2.618 | -2.737 | (0.120 − 2.618)/(-2.737) = 0.913 |
| ZnGa | Zn1 | HSE06 | +0.174 | +2.645 | -2.820 | (0.174 − 2.645)/(-2.820) = 0.876 |
| ZnGa11Co4 | Zn1 | r²SCAN | +5.551 | +6.710 | -12.261 | (5.551 − 6.710)/(-12.261) = 0.095 |

Taken together, the runs give these gradients.

| Phase | Site | Atoms | Vzz (10²¹ V/m²) | η |
| --- | --- | --- | --- | --- |
| F2-183 | Zn1 | 1 | -4.92 (r²SCAN) | 0.53 (r²SCAN) |
| F2-183 | Zn2 | 1 | -2.82 (r²SCAN) | 0.30 (r²SCAN) |
| F2-183 | Zn3 | 1 | -4.43 (r²SCAN) | 0.51 (r²SCAN) |
| F2-183 | Zn4 | 1 | -4.50 (r²SCAN) | 0.62 (r²SCAN) |
| F2-183 | Zn5 | 1 | -6.26 (r²SCAN) | 0.07 (r²SCAN) |
| F2-183 | Zn6 | 1 | -5.80 (r²SCAN) | 0.39 (r²SCAN) |
| F2-183 | Zn7 | 1 | -3.52 (r²SCAN) | 0.32 (r²SCAN) |
| F2-183 | Zn8 | 1 | -4.35 (r²SCAN) | 0.04 (r²SCAN) |
| F2-183 | Zn9 | 1 | -4.77 (r²SCAN) | 0.64 (r²SCAN) |
| F2-183 | Zn10 | 1 | +3.03 (r²SCAN) | 0.68 (r²SCAN) |
| F2-183 | Zn11 | 1 | -5.16 (r²SCAN) | 0.11 (r²SCAN) |
| F2-183 | Zn12 | 1 | -5.28 (r²SCAN) | 0.24 (r²SCAN) |
| F2-567 | Zn1 | 1 | -4.90 (r²SCAN) | 0.49 (r²SCAN) |
| F2-567 | Zn2 | 1 | -3.86 (r²SCAN) | 0.16 (r²SCAN) |
| F2-567 | Zn3 | 1 | -6.35 (r²SCAN) | 0.39 (r²SCAN) |
| F2-567 | Zn4 | 1 | -3.08 (r²SCAN) | 0.29 (r²SCAN) |
| F2-567 | Zn5 | 1 | -4.87 (r²SCAN) | 0.56 (r²SCAN) |
| F2-567 | Zn6 | 1 | -5.71 (r²SCAN) | 0.91 (r²SCAN) |
| F2-567 | Zn7 | 1 | -12.09 (r²SCAN) | 0.08 (r²SCAN) |
| F2-567 | Zn8 | 1 | -4.43 (r²SCAN) | 0.31 (r²SCAN) |
| F2-567 | Zn9 | 1 | -5.73 (r²SCAN) | 0.26 (r²SCAN) |
| F2-567 | Zn10 | 1 | -4.86 (r²SCAN) | 0.63 (r²SCAN) |
| F2-567 | Zn11 | 1 | +3.67 (r²SCAN) | 0.28 (r²SCAN) |
| F2-567 | Zn12 | 1 | +4.04 (r²SCAN) | 0.57 (r²SCAN) |
| ZnGa | Zn1 | 2 | -2.78 ± 0.04 | 0.89 ± 0.02 |
| ZnGa11Co4 | Zn1 | 1 | -12.26 (r²SCAN) | 0.10 (r²SCAN) |

The DFT code runs printed above had no spin, so they give no magnetic field at a nucleus.

### Pictures

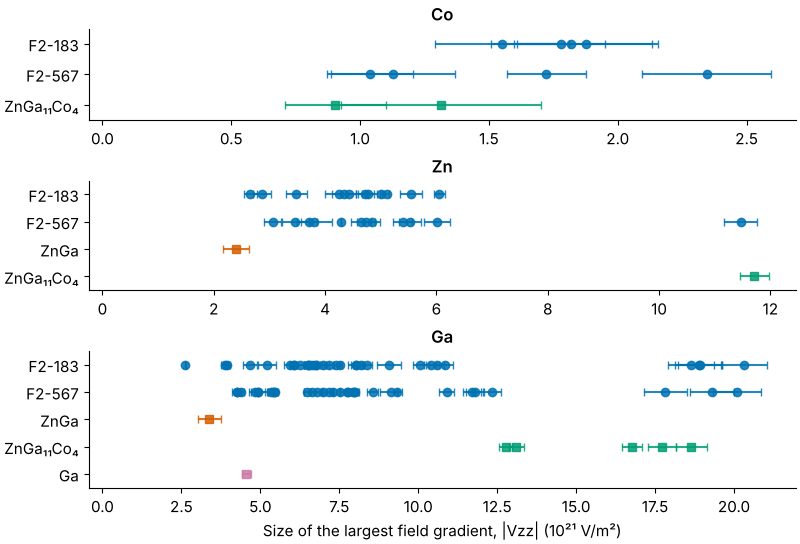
The size of the largest principal field gradient, |Vzz|, at each site of Zn3Ga8Co (F2), as circles, and of its competing phases, as squares, in VASP's r²SCAN. A bar is the change to LAK. Each element has its own scale.


Each is the whole time from the start to the converged result. Like runs can differ several times over from one machine to another.

```
Our DFT code, r²SCAN, densities at the nuclei, Zn3Ga8Co (F2-183), 48 atoms, 500 eV, 5×3×3 k-points: 2.8 min on 16 virtual CPU cores (Intel(R) Xeon(R) Processor)
Our DFT code, r²SCAN, densities at the nuclei, Zn3Ga8Co (F2-567), 48 atoms, 500 eV, 5×3×3 k-points: 2.9 min on 16 virtual CPU cores (Intel(R) Xeon(R) Processor @ 2.30GHz)
Our DFT code, r²SCAN, densities at the nuclei, ZnGa, 4 atoms, 500 eV, 12×10×4 k-points: 0.07 min on 16 virtual CPU cores (Intel(R) Xeon(R) Processor @ 2.30GHz)
Our DFT code, HSE06, densities at the nuclei, ZnGa, 4 atoms, 500 eV, 12×10×4 k-points: 0.48 min on 16 virtual CPU cores (Intel(R) Xeon(R) Processor)
Our DFT code, r²SCAN, densities at the nuclei, ZnGa11Co4, 16 atoms, 500 eV, 5×5×5 k-points: 0.23 min on 16 virtual CPU cores (Intel(R) Xeon(R) Processor @ 2.30GHz)
```

Further known sources of error: the mesh of k-points or wave vectors; the PAW files or their frozen cores.

